# Simulated properties of Au5I4Cl, polymorph F1 (part 3 of 3)

The nominal charges in Au5I4Cl are Au +1, I -1 and Cl -1. A structure search gave the polymorphs and their orderings their names. “The learned potential” is the interatomic potential of that search. PET-MAD and PET-OMat are open learned potentials, and are named wherever they're used. Our DFT code, like VASP, is a plane-wave DFT code. These logs supplement a report on the compound, whose other calculations supply the inputs that aren't derived here.

F1-219, an ordering of polymorph F1, as relaxed in r²SCAN+rVV10 with no U, in fractional coordinates:
P1; a 9.499, b 9.500, c 14.406, α 82.7, β 74.5, γ 89.8
Au 0.056 0.400 0.246
Au 0.955 0.097 0.253
Au 0.952 0.103 0.753
Au 0.651 0.202 0.754
Au 0.651 0.200 0.249
Au 0.553 0.901 0.246
Au 0.550 0.903 0.755
Au 0.253 0.005 0.754
Au 0.245 0.002 0.252
Au 0.150 0.703 0.246
Au 0.147 0.697 0.754
Au 0.849 0.802 0.758
Au 0.858 0.798 0.246
Au 0.757 0.498 0.247
Au 0.746 0.497 0.755
Au 0.447 0.599 0.756
Au 0.453 0.602 0.246
Au 0.351 0.303 0.246
Au 0.349 0.299 0.754
Au 0.048 0.397 0.750
I 0.846 0.926 0.911
I 0.061 0.278 0.593
I 0.268 0.385 0.088
I 0.648 0.822 0.400
I 0.430 0.725 0.910
I 0.667 0.081 0.599
I 0.870 0.171 0.097
I 0.238 0.630 0.401
I 0.035 0.512 0.907
I 0.260 0.882 0.601
I 0.452 0.985 0.095
I 0.842 0.412 0.404
I 0.859 0.679 0.603
I 0.433 0.218 0.403
I 0.459 0.478 0.600
I 0.669 0.580 0.092
Cl 0.045 0.023 0.391
Cl 0.640 0.323 0.891
Cl 0.059 0.774 0.108
Cl 0.250 0.125 0.891
Au has 2 I/Cl at 2.39–2.64 Å.
By those neighbours, the Au polyhedra share corners with one another and form chains. All the bonds between cations and anions together form chains.

A calculation below may use another cell or other axes, or relax the structure again.

## Molecular dynamics of Au5I4Cl, polymorph F1

Classical molecular dynamics in a learned interatomic potential, by velocity Verlet with stochastic rescaling of the velocities and of the cell, which sample the constant-temperature, constant-pressure ensemble. It asks whether the structure survives heat, where it melts, and how its atoms move. The nuclei are classical, which overstates the heat capacity and the expansion of light or stiffly bound atoms near room temperature, and understates their motion. The potential has no explicit electrons. The runs last tens of picoseconds in small boxes, so surviving them shows that nothing happens quickly, and says nothing of slow decomposition.

Polymorph F1 has several orderings. Those run were F1-219 (35%) and F1-58 (33%), with the shares that they stand for at 300 K, by which the averages are weighted. No run is long enough for the orderings to come to equilibrium, so each keeps the one that it began with unless atoms are seen to move.

### Ordering F1-219

#### The box

Relaxed again in the learned potential, the cell has 40 atoms, with a = 9.502, b = 9.510 and c = 14.014 Å, α = 82.5°, β = 74.2° and γ = 89.9°. Its volume is 30.189 Å³ per atom, 2.8% less than in r²SCAN+rVV10. This is the smallest cell with its shortest edges, and all directions below refer to it.

| Atom | Element | x | y | z |
| --- | --- | --- | --- | --- |
| 1 | Au | 0.0559 | 0.3996 | 0.2455 |
| 2 | Au | 0.9543 | 0.0959 | 0.2549 |
| 3 | Au | 0.9531 | 0.1027 | 0.7524 |
| 4 | Au | 0.6520 | 0.2024 | 0.7539 |
| 5 | Cl | 0.0434 | 0.0209 | 0.3950 |
| 6 | I | 0.8452 | 0.9249 | 0.9126 |
| 7 | I | 0.0631 | 0.2785 | 0.5898 |
| 8 | I | 0.2697 | 0.3836 | 0.0863 |
| 9 | Au | 0.6518 | 0.1991 | 0.2501 |
| 10 | Au | 0.5515 | 0.9016 | 0.2463 |
| 11 | Au | 0.5505 | 0.9030 | 0.7552 |
| 12 | Au | 0.2523 | 0.0043 | 0.7547 |
| 13 | I | 0.6480 | 0.8203 | 0.4010 |
| 14 | I | 0.4288 | 0.7244 | 0.9121 |
| 15 | I | 0.6695 | 0.0816 | 0.5968 |
| 16 | I | 0.8716 | 0.1734 | 0.0963 |
| 17 | Au | 0.2441 | 0.0022 | 0.2536 |
| 18 | Au | 0.1501 | 0.7034 | 0.2438 |
| 19 | Au | 0.1474 | 0.6979 | 0.7536 |
| 20 | Au | 0.8483 | 0.8012 | 0.7576 |
| 21 | I | 0.2362 | 0.6297 | 0.4017 |
| 22 | I | 0.0344 | 0.5122 | 0.9091 |
| 23 | I | 0.2606 | 0.8842 | 0.5987 |
| 24 | I | 0.4524 | 0.9875 | 0.0938 |
| 25 | Au | 0.8582 | 0.7979 | 0.2438 |
| 26 | Au | 0.7553 | 0.4979 | 0.2471 |
| 27 | Au | 0.7455 | 0.4971 | 0.7556 |
| 28 | Au | 0.4466 | 0.6000 | 0.7554 |
| 29 | I | 0.8419 | 0.4126 | 0.4051 |
| 30 | Cl | 0.6396 | 0.3224 | 0.8933 |
| 31 | I | 0.8590 | 0.6793 | 0.6003 |
| 32 | Cl | 0.0594 | 0.7753 | 0.1043 |
| 33 | Au | 0.4523 | 0.6024 | 0.2458 |
| 34 | Au | 0.3520 | 0.3021 | 0.2468 |
| 35 | Au | 0.3489 | 0.2980 | 0.7541 |
| 36 | Au | 0.0485 | 0.3966 | 0.7494 |
| 37 | I | 0.4338 | 0.2173 | 0.4065 |
| 38 | Cl | 0.2489 | 0.1246 | 0.8932 |
| 39 | I | 0.4598 | 0.4787 | 0.5975 |
| 40 | I | 0.6682 | 0.5800 | 0.0894 |

It was repeated 2×2×2 times, which gives 320 atoms and a box 18.3 Å wide at its narrowest. The time step was 3 fs, set by the lightest atom.

#### Heating until it flows

Three independent runs began at 100 K and were heated at 20 K/ps at zero pressure, with the cell free to change size and shape. The first run's table has every element. Each row is a mean over 2 ps. An element's order is the projection of its 20 strongest Bragg amplitudes on those of the crystal at rest, Re Σ F(hkl) F₀(hkl)* / Σ |F₀(hkl)|². Vibration lowers it gently, and melting takes it to 0. Its move is the mean squared shift, in Å², of its atoms' mean positions since two rows before. The order counts as lost from where its mean over the atoms stays under 0.25, which sliding layers or turning groups can bring about too. The box flows from where every element's move stays over 1.5 Å².

| T (K) | Enthalpy (meV/atom) | V (Å³/atom) | Au order | Cl order | I order | Mean order | Au move | Cl move | I move |
| --- | --- | --- | --- | --- | --- | --- | --- | --- | --- |
| 120 | 0.0 | 30.527 | 0.96 | 0.97 | 0.96 | 0.96 | 0.00 | 0.00 | 0.00 |
| 160 | 10.1 | 30.710 | 0.95 | 0.96 | 0.95 | 0.95 | 0.00 | 0.00 | 0.00 |
| 199 | 21.2 | 30.879 | 0.94 | 0.95 | 0.93 | 0.94 | 0.01 | 0.01 | 0.00 |
| 239 | 31.2 | 30.885 | 0.92 | 0.94 | 0.92 | 0.93 | 0.01 | 0.01 | 0.01 |
| 279 | 42.2 | 31.217 | 0.91 | 0.94 | 0.91 | 0.91 | 0.01 | 0.01 | 0.01 |
| 319 | 52.2 | 31.100 | 0.90 | 0.91 | 0.89 | 0.90 | 0.01 | 0.01 | 0.01 |
| 358 | 66.0 | 31.338 | 0.88 | 0.90 | 0.88 | 0.88 | 0.01 | 0.01 | 0.01 |
| 398 | 76.6 | 31.596 | 0.86 | 0.89 | 0.86 | 0.86 | 0.01 | 0.02 | 0.01 |
| 438 | 89.2 | 31.695 | 0.85 | 0.88 | 0.86 | 0.85 | 0.02 | 0.02 | 0.01 |
| 478 | 95.2 | 31.652 | 0.86 | 0.89 | 0.86 | 0.86 | 0.02 | 0.02 | 0.01 |
| 518 | 109.3 | 31.885 | 0.83 | 0.88 | 0.84 | 0.84 | 0.02 | 0.03 | 0.02 |
| 557 | 118.6 | 32.239 | 0.79 | 0.85 | 0.80 | 0.80 | 0.03 | 0.02 | 0.02 |
| 597 | 134.4 | 32.220 | 0.78 | 0.83 | 0.78 | 0.78 | 0.03 | 0.04 | 0.03 |
| 637 | 146.8 | 32.579 | 0.76 | 0.85 | 0.77 | 0.78 | 0.04 | 0.03 | 0.03 |
| 677 | 156.2 | 32.699 | 0.73 | 0.81 | 0.73 | 0.74 | 0.08 | 0.06 | 0.05 |
| 716 | 167.1 | 32.547 | 0.71 | 0.79 | 0.73 | 0.72 | 0.05 | 0.04 | 0.04 |
| 756 | 181.3 | 33.223 | 0.67 | 0.77 | 0.70 | 0.69 | 0.11 | 0.07 | 0.07 |
| 796 | 205.1 | 33.799 | 0.64 | 0.75 | 0.66 | 0.66 | 0.10 | 0.10 | 0.07 |
| 836 | 210.0 | 33.778 | 0.61 | 0.72 | 0.63 | 0.63 | 0.20 | 0.12 | 0.09 |
| 876 | 223.1 | 33.558 | 0.62 | 0.74 | 0.65 | 0.64 | 0.20 | 0.10 | 0.10 |
| 915 | 243.3 | 33.498 | 0.55 | 0.69 | 0.61 | 0.58 | 0.38 | 0.17 | 0.12 |
| 955 | 260.8 | 33.332 | 0.52 | 0.66 | 0.59 | 0.56 | 0.46 | 0.16 | 0.13 |
| 995 | 280.7 | 32.884 | 0.41 | 0.66 | 0.55 | 0.49 | 1.45 | 0.27 | 0.23 |
| 1035 | 303.0 | 32.848 | 0.37 | 0.62 | 0.54 | 0.46 | 1.70 | 0.20 | 0.22 |
| 1074 | 320.1 | 32.880 | 0.23 | 0.61 | 0.46 | 0.36 | 2.91 | 0.52 | 0.48 |
| 1114 | 352.1 | 33.641 | 0.13 | 0.42 | 0.33 | 0.24 | 5.82 | 0.91 | 1.11 |
| 1154 | 373.9 | 34.102 | 0.07 | 0.30 | 0.17 | 0.13 | 7.38 | 2.32 | 2.34 |
| 1194 | 396.5 | 34.598 | 0.02 | 0.11 | 0.04 | 0.04 | 9.61 | 6.08 | 5.35 |
| 1234 | 417.4 | 34.093 | 0.01 | 0.04 | 0.02 | 0.02 | 12.01 | 8.07 | 6.92 |
| 1273 | 426.7 | 35.093 | 0.01 | 0.02 | 0.01 | 0.01 | 13.87 | 9.44 | 7.12 |
| 1313 | 433.8 | 35.534 | 0.01 | 0.02 | -0.01 | 0.00 | 14.28 | 9.32 | 7.08 |
| 1353 | 445.8 | 36.442 | 0.01 | 0.01 | 0.01 | 0.01 | 16.61 | 11.81 | 8.63 |

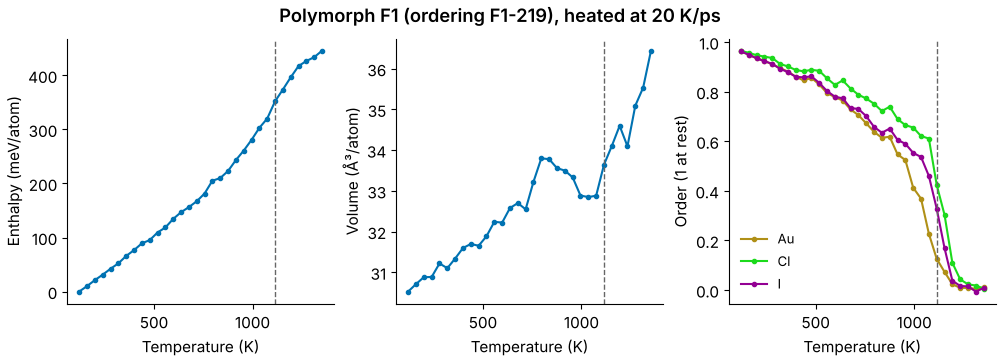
The enthalpy (from the first point), volume and each element's order as polymorph F1 (ordering F1-219) is heated at 20 K/ps in the learned potential. The dashed line, at 1114 K, is where the order's mean over the atoms falls under 0.25 for good.

Heated at 20 K/ps, the crystal lost its order at about 1114 K, and all its atoms flowed from about 1154 K. A perfect crystal with no surface superheats at this rate, so it would melt below where it flowed.

Another run, with the order's mean over the atoms, and the least move among the elements:

| T (K) | Enthalpy (meV/atom) | V (Å³/atom) | Mean order | Move |
| --- | --- | --- | --- | --- |
| 120 | 0.0 | 30.488 | 0.96 | 0.00 |
| 160 | 11.0 | 30.672 | 0.95 | 0.00 |
| 199 | 21.5 | 31.012 | 0.93 | 0.01 |
| 239 | 34.2 | 31.388 | 0.92 | 0.01 |
| 279 | 42.1 | 31.364 | 0.91 | 0.01 |
| 319 | 51.9 | 31.482 | 0.90 | 0.01 |
| 358 | 62.8 | 31.572 | 0.88 | 0.01 |
| 398 | 79.1 | 31.650 | 0.86 | 0.01 |
| 438 | 89.3 | 31.895 | 0.85 | 0.01 |
| 478 | 100.0 | 31.942 | 0.83 | 0.03 |
| 518 | 107.5 | 32.022 | 0.83 | 0.02 |
| 557 | 119.3 | 32.026 | 0.82 | 0.03 |
| 597 | 128.3 | 32.354 | 0.79 | 0.03 |
| 637 | 147.3 | 32.625 | 0.78 | 0.03 |
| 677 | 161.5 | 32.792 | 0.76 | 0.05 |
| 716 | 173.6 | 33.227 | 0.73 | 0.05 |
| 756 | 185.6 | 32.977 | 0.70 | 0.06 |
| 796 | 190.9 | 32.923 | 0.70 | 0.08 |
| 836 | 212.8 | 33.413 | 0.64 | 0.12 |
| 876 | 225.6 | 33.346 | 0.59 | 0.15 |
| 915 | 253.3 | 33.337 | 0.55 | 0.13 |
| 955 | 270.8 | 33.562 | 0.51 | 0.20 |
| 995 | 297.6 | 33.426 | 0.41 | 0.34 |
| 1035 | 311.3 | 34.001 | 0.35 | 0.43 |
| 1074 | 342.6 | 34.193 | 0.24 | 0.84 |
| 1114 | 365.1 | 34.780 | 0.14 | 1.93 |
| 1154 | 377.5 | 35.906 | 0.06 | 4.03 |
| 1194 | 391.2 | 36.763 | 0.01 | 5.41 |
| 1234 | 414.5 | 36.975 | 0.01 | 6.75 |
| 1273 | 427.6 | 37.534 | 0.01 | 6.12 |

Another run, with the order's mean over the atoms, and the least move among the elements:

| T (K) | Enthalpy (meV/atom) | V (Å³/atom) | Mean order | Move |
| --- | --- | --- | --- | --- |
| 120 | 0.0 | 30.505 | 0.96 | 0.00 |
| 160 | 9.8 | 30.593 | 0.95 | 0.00 |
| 199 | 20.9 | 30.621 | 0.93 | 0.01 |
| 239 | 31.9 | 30.711 | 0.92 | 0.00 |
| 279 | 40.4 | 31.019 | 0.91 | 0.01 |
| 319 | 55.3 | 31.304 | 0.89 | 0.01 |
| 358 | 64.7 | 31.297 | 0.88 | 0.01 |
| 398 | 73.9 | 31.557 | 0.87 | 0.01 |
| 438 | 87.5 | 31.842 | 0.86 | 0.02 |
| 478 | 91.4 | 31.693 | 0.86 | 0.01 |
| 518 | 109.7 | 32.011 | 0.83 | 0.02 |
| 557 | 119.8 | 32.128 | 0.82 | 0.02 |
| 597 | 125.7 | 31.737 | 0.81 | 0.02 |
| 637 | 139.9 | 32.451 | 0.79 | 0.03 |
| 677 | 152.7 | 32.509 | 0.77 | 0.02 |
| 716 | 174.6 | 32.751 | 0.74 | 0.04 |
| 756 | 181.4 | 32.640 | 0.72 | 0.04 |
| 796 | 190.7 | 32.340 | 0.71 | 0.07 |
| 836 | 200.0 | 32.644 | 0.70 | 0.06 |
| 876 | 214.2 | 32.832 | 0.64 | 0.10 |
| 915 | 243.3 | 33.108 | 0.60 | 0.11 |
| 955 | 258.8 | 33.622 | 0.57 | 0.15 |
| 995 | 278.6 | 33.735 | 0.48 | 0.25 |
| 1035 | 303.5 | 33.165 | 0.40 | 0.29 |
| 1074 | 322.6 | 33.261 | 0.33 | 0.43 |
| 1114 | 353.9 | 33.849 | 0.27 | 0.67 |
| 1154 | 364.7 | 33.945 | 0.17 | 1.37 |
| 1194 | 387.6 | 34.328 | 0.05 | 4.20 |
| 1234 | 401.5 | 34.917 | 0.01 | 5.54 |
| 1273 | 418.6 | 35.809 | 0.01 | 6.40 |
| 1313 | 435.7 | 36.787 | 0.01 | 6.80 |
| 1353 | 457.3 | 37.750 | 0.00 | 9.14 |

Read in the same way, the runs give:

| Run | Order lost (K) | Flows (K) |
| --- | --- | --- |
| 1 | 1114 | 1154 |
| 2 | 1074 | 1114 |
| 3 | 1154 | 1194 |

Over 3 independent heating runs the order was lost at 1114 ± 23 K. That error is the runs' scatter, and leaves out the potential's own. It is the standard error of the mean, or half the step between rows if that is larger.

#### The crystal beside its own melt

A second copy of the box was melted, and cooled to 840 K. That melt and the crystal were each followed there for 8 ps at zero pressure. The enthalpy is from the crystal at rest. Errors are from five blocks, and are doubled, since blocks so short are correlated.

|  | Enthalpy (meV/atom) | V (Å³/atom) |
| --- | --- | --- |
| Crystal | 247.0 ± 4.9 | 33.629 ± 0.030 |
| Melt | 318.3 ± 2.7 | 35.114 ± 0.180 |

So the heat of melting at that temperature is 318.3 − 247.0 = 71 ± 6 meV per atom, and the volume changes by 35.114/33.629 − 1 = 4%. A melt that is thick at that temperature may not have had time to settle, which those errors leave out.

A surface takes away the barrier to melting, so such a melt was stacked on a slab of the crystal 39.9 Å thick, cut across the b axis where that leaves the least dipole. That gave 960 atoms, 61.9 Å long, with two interfaces of 542 Å². Copies settled for 4 ps at each temperature and then ran for 40 ps at zero pressure. Melting takes up heat and freezing gives it out, so the enthalpy shows which side grows. The table has it in meV per atom, from the mean of each run's first three values.

| Time (ps) | 670 K | 750 K | 840 K | 920 K | 1000 K | 1090 K |
| --- | --- | --- | --- | --- | --- | --- |
| 1 | -0.2 | 1.3 | -1.8 | -2.5 | -4.3 | -6.6 |
| 3 | -0.7 | 0.4 | 3.4 | -0.8 | -0.3 | 6.1 |
| 5 | 0.9 | -1.8 | -1.6 | 3.3 | 4.6 | 0.4 |
| 7 | 0.1 | 1.4 | 0.2 | 4.8 | 7.9 | 1.4 |
| 9 | 1.9 | 0.3 | 3.2 | 5.6 | 11.3 | 2.8 |
| 11 | -4.3 | -4.8 | 7.4 | 7.7 | 14.6 | 11.4 |
| 13 | -3.7 | 2.1 | 9.8 | 9.2 | 18.7 | 7.2 |
| 15 | -6.1 | 2.4 | 8.8 | 16.9 | 9.9 | 8.0 |
| 17 | -5.6 | 2.2 | 14.1 | 15.6 | 10.5 | 5.6 |
| 19 | -5.2 | 1.6 | 8.7 | 10.8 | 15.5 | 4.5 |
| 21 | -5.0 | 1.1 | 8.2 | 18.3 | 19.9 | 12.5 |
| 23 | -2.9 | 1.3 | 6.0 | 24.3 | 20.4 | 16.1 |
| 25 | -7.1 | 5.5 | 9.1 | 22.3 | 13.0 | 9.4 |
| 27 | -3.4 | 8.5 | 12.7 | 26.7 | 17.8 | 6.2 |
| 29 | -7.7 | 5.1 | 8.7 | 17.3 | 20.9 | 2.5 |
| 31 | -3.4 | 8.0 | 16.7 | 25.4 | 19.2 | 10.9 |
| 33 | -6.5 | 6.1 | 15.6 | 22.3 | 16.7 | 8.1 |
| 35 | 1.4 | 6.6 | 18.9 | 26.9 | 17.9 | 12.6 |
| 37 | -3.8 | 6.9 | 20.1 | 26.9 | 16.0 | 14.1 |
| 39 | -5.2 | 4.3 | 19.7 | 20.7 | 22.1 | 19.4 |

The mean of the last three values, over the heat of melting of 71 meV per atom, is the run's rise, which is about the share of the box that melted between those times. It misses what melted sooner, so it can be small in a hot run whose slab has gone. Its error is from the scatter between successive values, taken 1.6 times since they are correlated. The table also gives the share of each element's atoms in the slab that ended within 1.5 Å of where they began, and the share of the melt's atoms within 0.7 Å of the crystal's lattice, carried on beyond its faces, at the start and at the end. A run melts if its rise is over 6% and over twice its error. If instead no element kept 30% of its places, its slab counts as gone, by melting while it settled, provided that a colder run melted. Otherwise it has only left its places, as sliding would do too. It grows if half the melt ends on the lattice, or if the enthalpy fell by 6% and the share on the lattice rose by 10 points, since a cold melt also gives out heat by relaxing.

| T (K) | Rise (%) | Au kept (%) | Cl kept (%) | I kept (%) | Melt on the lattice (%) | Verdict |
| --- | --- | --- | --- | --- | --- | --- |
| 670 | -4 ± 4 | 85 | 100 | 93 | 2 to 1 | steady |
| 750 | 8 ± 4 | 62 | 84 | 82 | 3 to 1 | melts |
| 840 | 27 ± 5 | 42 | 78 | 71 | 3 to 1 | melts |
| 920 | 35 ± 6 | 3 | 2 | 4 | 3 to 3 | melts |
| 1000 | 26 ± 5 | 1 | 2 | 4 | 3 to 2 | melts |
| 1090 | 22 ± 7 | 0 | 0 | 2 | 2 to 2 | melts |

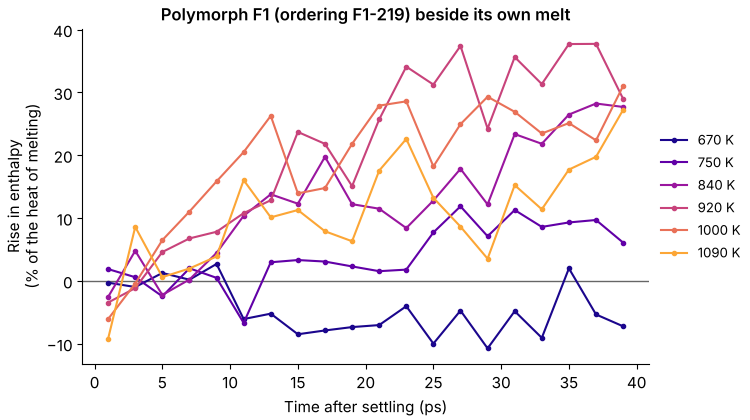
The enthalpy of a box of polymorph F1 (ordering F1-219) and its melt against time, at 6 temperatures, from each run's start and as a share of the heat of melting. A rising line is melting, and a falling one is growth or a relaxing melt. A level line is a slab that neither melts nor grows, or one that has already gone.

Beside its own melt it melted from 750 K, and at 670 K did not clearly melt in 40 ps. It was never seen to grow, so the melting point may be well below 750 K, and below runs in which the slab stood. A complex crystal grows far more slowly than it melts, and a slab this thin can melt a little below the bulk. This is melting to a liquid of the same composition, and a real sample may first split into other compounds, which takes longer than any of these runs.

#### Runs at fixed temperatures

Independent runs began from the crystal at rest. Each settled for 10 ps and was measured for 20 ps at zero pressure, and then ran for 20 ps in its mean cell with a weak thermostat, so that the vibrations are undisturbed. The temperatures were chosen from the runs above. The enthalpy is measured from the crystal at rest, and errors are from five blocks.

| T set (K) | T found (K) | Enthalpy (meV/atom) | V (Å³/atom) | a (Å) | b (Å) | c (Å) | α (°) | β (°) | γ (°) |
| --- | --- | --- | --- | --- | --- | --- | --- | --- | --- |
| 300 | 304 | 81.5 ± 1.0 | 31.466 ± 0.048 | 9.687 ± 0.010 | 9.746 ± 0.033 | 14.039 ± 0.032 | 82.45 ± 0.19 | 73.52 ± 0.16 | 90.28 ± 0.27 |
| 400 | 405 | 108.5 ± 1.1 | 31.587 ± 0.046 | 9.781 ± 0.009 | 9.756 ± 0.023 | 13.920 ± 0.044 | 82.63 ± 0.05 | 73.80 ± 0.24 | 90.43 ± 0.12 |
| 500 | 496 | 134.7 ± 0.6 | 32.143 ± 0.076 | 9.793 ± 0.009 | 9.853 ± 0.024 | 14.035 ± 0.037 | 81.80 ± 0.20 | 73.76 ± 0.13 | 89.99 ± 0.19 |
| 600 | 600 | 165.7 ± 1.2 | 32.549 ± 0.118 | 9.953 ± 0.052 | 9.871 ± 0.020 | 13.947 ± 0.045 | 82.00 ± 0.28 | 73.78 ± 0.37 | 89.37 ± 0.11 |
| 700 | 688 | 194.9 ± 1.1 | 32.812 ± 0.122 | 9.884 ± 0.035 | 9.960 ± 0.038 | 14.036 ± 0.022 | 82.85 ± 0.15 | 73.48 ± 0.34 | 90.73 ± 0.24 |

A run that is still changing shows a drift. These are successive tenths of each measured stretch, as the enthalpy in meV per atom and V in Å³ per atom.

| Tenth | 300 K | 400 K | 500 K | 600 K | 700 K |
| --- | --- | --- | --- | --- | --- |
| 1 | 82.1, 31.336 | 112.1, 31.668 | 134.1, 32.154 | 158.1, 32.197 | 192.9, 32.403 |
| 2 | 80.2, 31.355 | 108.9, 31.768 | 132.7, 32.102 | 164.3, 32.346 | 196.9, 32.390 |
| 3 | 79.6, 31.286 | 108.9, 31.507 | 133.2, 32.304 | 169.0, 32.474 | 194.1, 32.914 |
| 4 | 79.6, 31.479 | 110.4, 31.498 | 139.5, 32.442 | 163.4, 32.670 | 190.5, 32.923 |
| 5 | 82.1, 31.460 | 110.4, 31.558 | 137.8, 32.321 | 164.7, 32.931 | 191.3, 32.748 |
| 6 | 83.8, 31.649 | 110.9, 31.376 | 133.4, 31.962 | 168.0, 32.732 | 193.6, 33.005 |
| 7 | 85.0, 31.507 | 106.3, 31.693 | 135.9, 32.233 | 169.3, 32.233 | 197.0, 32.993 |
| 8 | 83.5, 31.677 | 103.4, 31.573 | 131.3, 32.123 | 168.3, 32.349 | 198.6, 33.279 |
| 9 | 79.0, 31.585 | 108.4, 31.694 | 131.8, 31.826 | 163.5, 32.806 | 195.9, 32.859 |
| 10 | 79.7, 31.330 | 105.3, 31.540 | 137.5, 31.968 | 168.1, 32.758 | 198.3, 32.609 |

Straight lines were put through the runs at 300, 400, 500 and 600 K. They take the two coldest runs, and further ones for as long as the framework stands, no element diffuses and the relaxed frame stays within 3 meV per atom of the coldest's (below). A line's slope is Σ (T − T̄) y / Σ (T − T̄)², where T is the temperature found and Σ (T − T̄)² = 47951 K². With y = ln V, the volume's expansion is 5.809/47951 = 121 ± 20 × 10⁻⁶/K. The same for a, b and c gives 85 ± 18, 49 ± 13 and -12 ± 23 × 10⁻⁶/K. With y the enthalpy in meV, the heat capacity is 13657/47951 = 0.2848 meV/K per atom, or 3.31 ± 0.06 k. The errors are from the blocks' errors, or from the points' scatter about the line where that is larger. These are means over that range with classical nuclei, and a classical harmonic crystal has exactly 3 k.

#### Whether it survives

The last frame of each run was relaxed at 0 K, cell and all. A crystal that only vibrated returns to its starting energy, one that gathered defects ends above it, and an end below it is a lower structure or distortion that this box can hold. The framework counts as standing if the order's mean over the atoms is over 0.2 and some element's is over 0.3.

| T (K) | Au order | Cl order | I order | Mean order | Relaxed energy (meV/atom) | Relaxed V (Å³/atom) | Atoms off their sites |
| --- | --- | --- | --- | --- | --- | --- | --- |
| 300 | 0.89 | 0.92 | 0.90 | 0.90 | 0.0 | 30.186 | 0 |
| 400 | 0.86 | 0.90 | 0.87 | 0.87 | 0.0 | 30.188 | 0 |
| 500 | 0.82 | 0.88 | 0.82 | 0.83 | 0.0 | 30.186 | 0 |
| 600 | 0.77 | 0.83 | 0.78 | 0.78 | 0.0 | 30.189 | 0 |
| 700 | 0.70 | 0.81 | 0.72 | 0.72 | 4.4 | 30.381 | 6 Au |

The framework stood for 50 ps at 300, 400, 500, 600 and 700 K. Relaxed at 0 K, the last frame from 300, 400, 500 and 600 K returned to the starting structure. That from 700 K ended 4.4 meV per atom above the starting structure, with 6 atoms more than 0.7 Å from any starting site of their element. No element's own diffusion was resolved while the framework stood.

#### Thermal motion

The atoms' paths were followed over the last 40 ps of each run.

The mean squared displacement of Au, in Å²:

| Time (ps) | 300 K | 400 K | 500 K | 600 K | 700 K |
| --- | --- | --- | --- | --- | --- |
| 0.05 | 0.009 | 0.013 | 0.016 | 0.019 | 0.022 |
| 0.10 | 0.033 | 0.044 | 0.054 | 0.067 | 0.076 |
| 0.15 | 0.065 | 0.088 | 0.106 | 0.132 | 0.150 |
| 0.26 | 0.142 | 0.194 | 0.235 | 0.296 | 0.338 |
| 0.46 | 0.238 | 0.334 | 0.412 | 0.546 | 0.641 |
| 0.77 | 0.242 | 0.343 | 0.434 | 0.613 | 0.756 |
| 1.33 | 0.200 | 0.278 | 0.376 | 0.556 | 0.699 |
| 2.29 | 0.187 | 0.254 | 0.334 | 0.478 | 0.602 |
| 3.98 | 0.192 | 0.273 | 0.353 | 0.509 | 0.650 |
| 6.02 | 0.183 | 0.256 | 0.343 | 0.491 | 0.644 |
| 8.01 | 0.191 | 0.257 | 0.334 | 0.484 | 0.665 |
| 10.00 | 0.192 | 0.264 | 0.347 | 0.507 | 0.674 |
| 11.98 | 0.209 | 0.277 | 0.363 | 0.511 | 0.674 |
| 13.97 | 0.182 | 0.258 | 0.355 | 0.493 | 0.689 |
| 16.01 | 0.205 | 0.266 | 0.342 | 0.511 | 0.691 |

The mean squared displacement of Cl, in Å²:

| Time (ps) | 300 K | 400 K | 500 K | 600 K | 700 K |
| --- | --- | --- | --- | --- | --- |
| 0.05 | 0.038 | 0.051 | 0.071 | 0.082 | 0.088 |
| 0.10 | 0.081 | 0.111 | 0.151 | 0.170 | 0.193 |
| 0.15 | 0.125 | 0.171 | 0.232 | 0.261 | 0.301 |
| 0.26 | 0.163 | 0.226 | 0.296 | 0.356 | 0.417 |
| 0.46 | 0.250 | 0.338 | 0.424 | 0.530 | 0.608 |
| 0.77 | 0.272 | 0.374 | 0.479 | 0.651 | 0.771 |
| 1.33 | 0.231 | 0.335 | 0.476 | 0.653 | 0.756 |
| 2.29 | 0.238 | 0.305 | 0.395 | 0.524 | 0.613 |
| 3.98 | 0.200 | 0.295 | 0.414 | 0.584 | 0.658 |
| 6.02 | 0.218 | 0.299 | 0.403 | 0.564 | 0.660 |
| 8.01 | 0.223 | 0.317 | 0.396 | 0.552 | 0.657 |
| 10.00 | 0.219 | 0.285 | 0.409 | 0.558 | 0.675 |
| 11.98 | 0.249 | 0.331 | 0.440 | 0.544 | 0.665 |
| 13.97 | 0.206 | 0.313 | 0.409 | 0.583 | 0.669 |
| 16.01 | 0.222 | 0.331 | 0.387 | 0.586 | 0.662 |

The mean squared displacement of I, in Å²:

| Time (ps) | 300 K | 400 K | 500 K | 600 K | 700 K |
| --- | --- | --- | --- | --- | --- |
| 0.05 | 0.014 | 0.019 | 0.024 | 0.028 | 0.033 |
| 0.10 | 0.043 | 0.059 | 0.073 | 0.088 | 0.102 |
| 0.15 | 0.072 | 0.100 | 0.124 | 0.151 | 0.175 |
| 0.26 | 0.140 | 0.192 | 0.239 | 0.296 | 0.342 |
| 0.46 | 0.219 | 0.304 | 0.384 | 0.501 | 0.585 |
| 0.77 | 0.237 | 0.325 | 0.413 | 0.566 | 0.669 |
| 1.33 | 0.189 | 0.262 | 0.351 | 0.515 | 0.629 |
| 2.29 | 0.184 | 0.247 | 0.322 | 0.446 | 0.523 |
| 3.98 | 0.176 | 0.257 | 0.342 | 0.476 | 0.568 |
| 6.02 | 0.180 | 0.248 | 0.330 | 0.467 | 0.561 |
| 8.01 | 0.189 | 0.244 | 0.325 | 0.447 | 0.562 |
| 10.00 | 0.192 | 0.251 | 0.331 | 0.463 | 0.574 |
| 11.98 | 0.204 | 0.259 | 0.357 | 0.464 | 0.591 |
| 13.97 | 0.173 | 0.242 | 0.333 | 0.469 | 0.598 |
| 16.01 | 0.199 | 0.261 | 0.328 | 0.471 | 0.594 |

U is the variance of an atom's position along one direction, for the atoms that kept to one site, with their mean position over each picosecond within 1 Å of it, and B = 8π²U is the thermal factor that diffraction would measure. Their errors are from the scatter among copies of one site, and from how far the run was off its temperature, and are doubled, since the copies don't move independently. The counts and the furthest move compare an atom's mean position in the last picosecond with that in the first, so they leave out vibration and fast turning. D is a sixth of the slope of the mean squared displacement, between a tenth and four tenths of the run. It is resolved if it's over three times its error, from resampling the atoms, and ten atoms went beyond 2 Å, or if it's over twice its error and five went beyond 6 Å. The element then diffuses if two went beyond 6 Å, and otherwise D is an upper limit. Short of that, it changes place if any atom went beyond 2 Å, and strays if over a quarter of its atoms didn't keep to one site. Otherwise it vibrates, off its site if half its atoms ended over 0.5 Å from any.

| T (K) | Element | Atoms | Kept one site | Median from a site (Å) | U (Å²) | B (Å²) | Over 2 Å | Over 6 Å | Furthest (Å) | D (cm²/s) | Verdict |
| --- | --- | --- | --- | --- | --- | --- | --- | --- | --- | --- | --- |
| 300 | Au | 160 | 160 | 0.14 | 0.0321 ± 0.0011 | 2.53 ± 0.09 | 0 | 0 | 0.5 | not resolved | vibrates |
| 300 | Cl | 32 | 32 | 0.14 | 0.0375 ± 0.0017 | 2.96 ± 0.13 | 0 | 0 | 0.5 | not resolved | vibrates |
| 300 | I | 128 | 128 | 0.14 | 0.0313 ± 0.0011 | 2.47 ± 0.08 | 0 | 0 | 0.5 | not resolved | vibrates |
| 400 | Au | 160 | 160 | 0.15 | 0.0448 ± 0.0013 | 3.54 ± 0.11 | 0 | 0 | 0.6 | not resolved | vibrates |
| 400 | Cl | 32 | 32 | 0.16 | 0.0517 ± 0.0021 | 4.08 ± 0.16 | 0 | 0 | 0.5 | not resolved | vibrates |
| 400 | I | 128 | 128 | 0.15 | 0.0430 ± 0.0013 | 3.39 ± 0.10 | 0 | 0 | 0.5 | not resolved | vibrates |
| 500 | Au | 160 | 159 | 0.17 | 0.0578 ± 0.0014 | 4.57 ± 0.11 | 0 | 0 | 0.7 | not resolved | vibrates |
| 500 | Cl | 32 | 32 | 0.18 | 0.0687 ± 0.0033 | 5.42 ± 0.26 | 0 | 0 | 0.5 | not resolved | vibrates |
| 500 | I | 128 | 128 | 0.19 | 0.0558 ± 0.0014 | 4.41 ± 0.11 | 0 | 0 | 0.6 | not resolved | vibrates |
| 600 | Au | 160 | 155 | 0.24 | 0.0813 ± 0.0014 | 6.42 ± 0.11 | 0 | 0 | 0.7 | not resolved | vibrates |
| 600 | Cl | 32 | 32 | 0.29 | 0.0917 ± 0.0029 | 7.24 ± 0.23 | 0 | 0 | 0.6 | not resolved | vibrates |
| 600 | I | 128 | 128 | 0.25 | 0.0769 ± 0.0014 | 6.07 ± 0.11 | 0 | 0 | 0.7 | not resolved | vibrates |
| 700 | Au | 160 | 135 | 0.26 | 0.0970 ± 0.0041 | 7.66 ± 0.32 | 1 | 0 | 2.6 | not resolved | changes place |
| 700 | Cl | 32 | 31 | 0.27 | 0.1073 ± 0.0052 | 8.47 ± 0.41 | 0 | 0 | 0.8 | not resolved | vibrates |
| 700 | I | 128 | 122 | 0.25 | 0.0923 ± 0.0037 | 7.29 ± 0.29 | 0 | 0 | 0.8 | not resolved | vibrates |

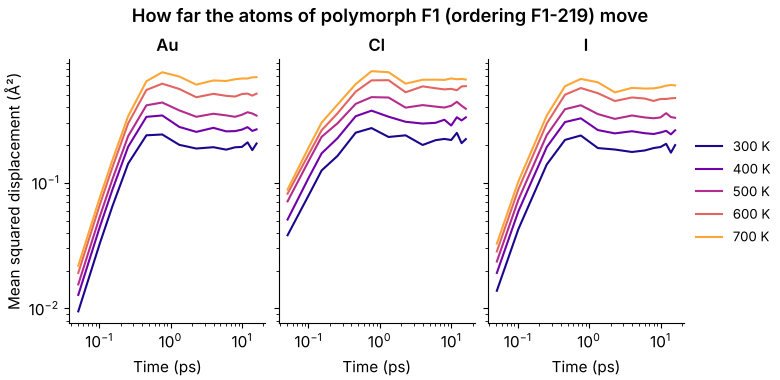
Each element's mean squared displacement against time in polymorph F1 (ordering F1-219), with no defects put in. A level line is bounded motion, such as vibration or a group's turning, and one that keeps rising is hopping, diffusion or the sliding of layers or chains.

#### Radial distributions

g(r) is the density of one element's atoms at a distance r from another's, over their mean density. It was gathered in the mean cell in steps of 0.05 Å, and is printed in steps of 0.1 Å from the first that isn't empty.

At 300 K:

| r (Å) | Au–Au | Au–Cl | Au–I | Cl–Cl | Cl–I | I–I |
| --- | --- | --- | --- | --- | --- | --- |
| 2.15 | 0 | 0.01 | 0 | 0 | 0 | 0 |
| 2.25 | 0 | 1.98 | 0 | 0 | 0 | 0 |
| 2.35 | 0 | 10.65 | 0 | 0 | 0 | 0 |
| 2.45 | 0 | 4.85 | 0.69 | 0 | 0 | 0 |
| 2.55 | 0 | 0.32 | 7.50 | 0 | 0 | 0 |
| 2.65 | 0.06 | 0 | 6.00 | 0 | 0 | 0 |
| 2.75 | 0.86 | 0 | 0.65 | 0 | 0 | 0 |
| 2.85 | 2.92 | 0 | 0.02 | 0 | 0 | 0 |
| 2.95 | 4.60 | 0 | 0 | 0 | 0 | 0 |
| 3.05 | 4.64 | 0 | 0 | 0 | 0 | 0 |
| 3.15 | 3.61 | 0 | 0 | 0 | 0 | 0 |
| 3.25 | 2.18 | 0.01 | 0 | 0 | 0 | 0 |
| 3.35 | 1.25 | 0.08 | 0.03 | 0 | 0.01 | 0.01 |
| 3.45 | 0.64 | 0.28 | 0.11 | 0 | 0.09 | 0.02 |
| 3.55 | 0.30 | 0.64 | 0.32 | 0.10 | 0.34 | 0.14 |
| 3.65 | 0.14 | 1.21 | 0.68 | 0.22 | 0.64 | 0.48 |
| 3.75 | 0.11 | 1.97 | 1.25 | 0.50 | 1.41 | 1.11 |
| 3.85 | 0.18 | 2.24 | 1.91 | 0.82 | 1.91 | 1.97 |
| 3.95 | 0.45 | 2.14 | 2.28 | 1.04 | 2.70 | 2.51 |
| 4.05 | 0.85 | 1.92 | 2.18 | 1.46 | 3.30 | 2.88 |
| 4.15 | 1.35 | 1.23 | 1.72 | 2.11 | 3.53 | 2.96 |
| 4.25 | 1.76 | 0.74 | 1.15 | 2.17 | 3.41 | 2.74 |
| 4.35 | 1.88 | 0.41 | 0.67 | 2.21 | 2.91 | 2.55 |
| 4.45 | 1.61 | 0.24 | 0.46 | 1.53 | 2.06 | 2.03 |
| 4.55 | 1.16 | 0.32 | 0.51 | 1.03 | 1.48 | 1.46 |
| 4.65 | 0.71 | 0.60 | 0.64 | 0.97 | 0.97 | 0.95 |
| 4.75 | 0.37 | 0.91 | 0.95 | 1.11 | 1.04 | 0.63 |
| 4.85 | 0.14 | 1.14 | 1.18 | 1.01 | 2.30 | 0.60 |
| 4.95 | 0.05 | 1.33 | 1.29 | 0.78 | 2.93 | 0.65 |
| 5.05 | 0.02 | 1.26 | 1.22 | 0.84 | 1.51 | 1.10 |
| 5.15 | 0.01 | 1.02 | 0.99 | 0.52 | 0.62 | 2.27 |
| 5.25 | 0 | 0.81 | 0.78 | 0.35 | 0.40 | 1.64 |
| 5.35 | 0 | 0.69 | 0.67 | 0.17 | 0.27 | 0.62 |
| 5.45 | 0 | 0.80 | 0.79 | 0.12 | 0.12 | 0.28 |
| 5.55 | 0.03 | 1.06 | 1.10 | 0.04 | 0.11 | 0.18 |
| 5.65 | 0.08 | 1.58 | 1.50 | 0.02 | 0.13 | 0.22 |
| 5.75 | 0.23 | 1.79 | 1.76 | 0.05 | 0.25 | 0.32 |
| 5.85 | 0.45 | 1.93 | 1.83 | 0.20 | 0.38 | 0.49 |
| 5.95 | 0.71 | 1.68 | 1.66 | 0.39 | 0.57 | 0.67 |

At 400 K:

| r (Å) | Au–Au | Au–Cl | Au–I | Cl–Cl | Cl–I | I–I |
| --- | --- | --- | --- | --- | --- | --- |
| 2.15 | 0 | 0.06 | 0 | 0 | 0 | 0 |
| 2.25 | 0 | 2.57 | 0 | 0 | 0 | 0 |
| 2.35 | 0 | 9.63 | 0.01 | 0 | 0 | 0 |
| 2.45 | 0 | 4.82 | 1.13 | 0 | 0 | 0 |
| 2.55 | 0.01 | 0.70 | 6.96 | 0 | 0 | 0 |
| 2.65 | 0.18 | 0.08 | 5.69 | 0 | 0 | 0 |
| 2.75 | 1.20 | 0 | 1.05 | 0 | 0 | 0 |
| 2.85 | 3.00 | 0 | 0.07 | 0 | 0 | 0 |
| 2.95 | 3.93 | 0 | 0 | 0 | 0 | 0 |
| 3.05 | 4.04 | 0 | 0 | 0 | 0 | 0 |
| 3.15 | 3.15 | 0.03 | 0.01 | 0 | 0 | 0 |
| 3.25 | 2.27 | 0.08 | 0.02 | 0 | 0.02 | 0 |
| 3.35 | 1.46 | 0.18 | 0.09 | 0 | 0.10 | 0.01 |
| 3.45 | 0.94 | 0.37 | 0.23 | 0.05 | 0.18 | 0.10 |
| 3.55 | 0.50 | 0.88 | 0.49 | 0.23 | 0.54 | 0.28 |
| 3.65 | 0.31 | 1.18 | 0.84 | 0.36 | 0.96 | 0.70 |
| 3.75 | 0.24 | 1.65 | 1.24 | 0.64 | 1.59 | 1.32 |
| 3.85 | 0.32 | 1.80 | 1.69 | 0.86 | 1.98 | 1.81 |
| 3.95 | 0.48 | 1.94 | 1.90 | 1.48 | 2.57 | 2.31 |
| 4.05 | 0.82 | 1.79 | 1.85 | 1.41 | 2.84 | 2.52 |
| 4.15 | 1.17 | 1.38 | 1.60 | 1.45 | 3.10 | 2.72 |
| 4.25 | 1.46 | 0.85 | 1.27 | 1.44 | 2.96 | 2.57 |
| 4.35 | 1.54 | 0.63 | 0.93 | 1.73 | 2.60 | 2.33 |
| 4.45 | 1.49 | 0.43 | 0.72 | 1.70 | 2.09 | 2.01 |
| 4.55 | 1.25 | 0.53 | 0.66 | 1.23 | 1.64 | 1.53 |
| 4.65 | 0.81 | 0.66 | 0.76 | 1.41 | 1.30 | 1.16 |
| 4.75 | 0.55 | 0.97 | 0.90 | 1.22 | 1.35 | 0.89 |
| 4.85 | 0.28 | 1.11 | 1.06 | 1.24 | 2.44 | 0.81 |
| 4.95 | 0.13 | 1.16 | 1.12 | 0.90 | 2.60 | 0.78 |
| 5.05 | 0.07 | 1.06 | 1.10 | 0.65 | 1.50 | 1.30 |
| 5.15 | 0.02 | 1.00 | 0.99 | 0.53 | 0.71 | 1.96 |
| 5.25 | 0.01 | 0.82 | 0.90 | 0.27 | 0.43 | 1.51 |
| 5.35 | 0 | 0.92 | 0.87 | 0.19 | 0.29 | 0.63 |
| 5.45 | 0.01 | 1.01 | 0.97 | 0.13 | 0.20 | 0.33 |
| 5.55 | 0.04 | 1.26 | 1.15 | 0.09 | 0.16 | 0.26 |
| 5.65 | 0.12 | 1.38 | 1.40 | 0.08 | 0.19 | 0.29 |
| 5.75 | 0.25 | 1.62 | 1.52 | 0.07 | 0.29 | 0.36 |
| 5.85 | 0.44 | 1.61 | 1.58 | 0.15 | 0.41 | 0.44 |
| 5.95 | 0.64 | 1.49 | 1.50 | 0.28 | 0.52 | 0.57 |

At 500 K:

| r (Å) | Au–Au | Au–Cl | Au–I | Cl–Cl | Cl–I | I–I |
| --- | --- | --- | --- | --- | --- | --- |
| 2.15 | 0 | 0.17 | 0 | 0 | 0 | 0 |
| 2.25 | 0 | 3.30 | 0 | 0 | 0 | 0 |
| 2.35 | 0 | 8.28 | 0.02 | 0 | 0 | 0 |
| 2.45 | 0 | 5.06 | 1.52 | 0 | 0 | 0 |
| 2.55 | 0.03 | 1.12 | 6.44 | 0 | 0 | 0 |
| 2.65 | 0.33 | 0.16 | 5.45 | 0 | 0 | 0 |
| 2.75 | 1.49 | 0.02 | 1.49 | 0 | 0 | 0 |
| 2.85 | 2.93 | 0.01 | 0.20 | 0 | 0 | 0 |
| 2.95 | 3.58 | 0.01 | 0.02 | 0 | 0 | 0 |
| 3.05 | 3.60 | 0.03 | 0.01 | 0 | 0 | 0 |
| 3.15 | 2.99 | 0.05 | 0.02 | 0 | 0.01 | 0 |
| 3.25 | 2.23 | 0.15 | 0.07 | 0.03 | 0.04 | 0 |
| 3.35 | 1.55 | 0.29 | 0.14 | 0.09 | 0.05 | 0.02 |
| 3.45 | 1.04 | 0.61 | 0.32 | 0.14 | 0.29 | 0.09 |
| 3.55 | 0.73 | 0.88 | 0.55 | 0.31 | 0.55 | 0.27 |
| 3.65 | 0.49 | 1.17 | 0.90 | 0.49 | 0.96 | 0.67 |
| 3.75 | 0.41 | 1.56 | 1.20 | 0.56 | 1.34 | 1.20 |
| 3.85 | 0.42 | 1.68 | 1.53 | 0.88 | 1.87 | 1.68 |
| 3.95 | 0.58 | 1.65 | 1.75 | 1.21 | 2.36 | 2.10 |
| 4.05 | 0.79 | 1.45 | 1.66 | 1.13 | 2.65 | 2.39 |
| 4.15 | 1.08 | 1.24 | 1.56 | 1.46 | 2.81 | 2.54 |
| 4.25 | 1.28 | 0.98 | 1.24 | 1.43 | 2.67 | 2.53 |
| 4.35 | 1.36 | 0.78 | 0.99 | 1.81 | 2.50 | 2.26 |
| 4.45 | 1.32 | 0.63 | 0.84 | 1.40 | 2.21 | 1.98 |
| 4.55 | 1.16 | 0.68 | 0.71 | 1.64 | 1.84 | 1.70 |
| 4.65 | 0.92 | 0.67 | 0.76 | 1.19 | 1.66 | 1.44 |
| 4.75 | 0.64 | 0.88 | 0.87 | 1.21 | 1.85 | 1.11 |
| 4.85 | 0.42 | 1.04 | 1.00 | 0.93 | 2.56 | 0.87 |
| 4.95 | 0.24 | 1.04 | 1.08 | 0.82 | 2.46 | 0.94 |
| 5.05 | 0.12 | 1.00 | 1.09 | 0.82 | 1.61 | 1.44 |
| 5.15 | 0.08 | 0.98 | 1.02 | 0.67 | 0.78 | 1.80 |
| 5.25 | 0.03 | 1.01 | 0.97 | 0.45 | 0.49 | 1.44 |
| 5.35 | 0.02 | 0.93 | 0.91 | 0.24 | 0.33 | 0.82 |
| 5.45 | 0.03 | 1.07 | 0.98 | 0.20 | 0.24 | 0.40 |
| 5.55 | 0.07 | 1.16 | 1.12 | 0.13 | 0.22 | 0.27 |
| 5.65 | 0.15 | 1.30 | 1.30 | 0.14 | 0.22 | 0.31 |
| 5.75 | 0.27 | 1.46 | 1.42 | 0.18 | 0.29 | 0.35 |
| 5.85 | 0.42 | 1.47 | 1.49 | 0.21 | 0.39 | 0.45 |
| 5.95 | 0.58 | 1.49 | 1.46 | 0.30 | 0.48 | 0.55 |

At 600 K:

| r (Å) | Au–Au | Au–Cl | Au–I | Cl–Cl | Cl–I | I–I |
| --- | --- | --- | --- | --- | --- | --- |
| 2.15 | 0 | 0.19 | 0 | 0 | 0 | 0 |
| 2.25 | 0 | 3.50 | 0 | 0 | 0 | 0 |
| 2.35 | 0 | 7.86 | 0.05 | 0 | 0 | 0 |
| 2.45 | 0 | 4.98 | 1.69 | 0 | 0 | 0 |
| 2.55 | 0.05 | 1.43 | 6.23 | 0 | 0 | 0 |
| 2.65 | 0.52 | 0.28 | 5.25 | 0 | 0 | 0 |
| 2.75 | 1.53 | 0.03 | 1.70 | 0 | 0 | 0 |
| 2.85 | 2.82 | 0.02 | 0.31 | 0 | 0 | 0 |
| 2.95 | 3.19 | 0.02 | 0.06 | 0 | 0 | 0 |
| 3.05 | 3.13 | 0.02 | 0.03 | 0 | 0 | 0 |
| 3.15 | 2.72 | 0.09 | 0.06 | 0.03 | 0.01 | 0 |
| 3.25 | 2.06 | 0.25 | 0.11 | 0.06 | 0.07 | 0.01 |
| 3.35 | 1.66 | 0.39 | 0.24 | 0.18 | 0.17 | 0.05 |
| 3.45 | 1.22 | 0.63 | 0.38 | 0.20 | 0.39 | 0.14 |
| 3.55 | 0.94 | 0.88 | 0.64 | 0.23 | 0.66 | 0.39 |
| 3.65 | 0.75 | 1.14 | 0.92 | 0.32 | 1.01 | 0.69 |
| 3.75 | 0.56 | 1.27 | 1.16 | 0.59 | 1.46 | 1.08 |
| 3.85 | 0.54 | 1.48 | 1.35 | 1.00 | 1.89 | 1.56 |
| 3.95 | 0.64 | 1.56 | 1.53 | 0.95 | 2.11 | 1.89 |
| 4.05 | 0.77 | 1.42 | 1.56 | 1.14 | 2.30 | 2.20 |
| 4.15 | 0.91 | 1.26 | 1.45 | 1.21 | 2.57 | 2.36 |
| 4.25 | 1.05 | 1.05 | 1.24 | 1.55 | 2.45 | 2.30 |
| 4.35 | 1.18 | 0.83 | 1.08 | 1.62 | 2.50 | 2.19 |
| 4.45 | 1.21 | 0.80 | 0.97 | 1.35 | 2.05 | 1.95 |
| 4.55 | 1.11 | 0.81 | 0.86 | 1.36 | 1.80 | 1.80 |
| 4.65 | 0.99 | 0.80 | 0.87 | 1.29 | 1.75 | 1.54 |
| 4.75 | 0.73 | 0.92 | 0.90 | 1.38 | 2.00 | 1.28 |
| 4.85 | 0.53 | 0.97 | 0.94 | 1.08 | 2.72 | 1.11 |
| 4.95 | 0.35 | 0.94 | 0.99 | 0.84 | 2.49 | 1.21 |
| 5.05 | 0.24 | 0.95 | 1.02 | 1.00 | 1.67 | 1.53 |
| 5.15 | 0.13 | 0.99 | 1.03 | 0.46 | 0.89 | 1.80 |
| 5.25 | 0.09 | 0.96 | 1.00 | 0.47 | 0.53 | 1.35 |
| 5.35 | 0.06 | 1.05 | 1.00 | 0.44 | 0.38 | 0.77 |
| 5.45 | 0.06 | 1.04 | 1.05 | 0.19 | 0.31 | 0.46 |
| 5.55 | 0.10 | 1.23 | 1.14 | 0.26 | 0.29 | 0.33 |
| 5.65 | 0.18 | 1.32 | 1.22 | 0.22 | 0.32 | 0.35 |
| 5.75 | 0.27 | 1.42 | 1.27 | 0.24 | 0.36 | 0.37 |
| 5.85 | 0.39 | 1.33 | 1.34 | 0.31 | 0.42 | 0.43 |
| 5.95 | 0.54 | 1.35 | 1.34 | 0.28 | 0.47 | 0.50 |

At 700 K:

| r (Å) | Au–Au | Au–Cl | Au–I | Cl–Cl | Cl–I | I–I |
| --- | --- | --- | --- | --- | --- | --- |
| 2.15 | 0 | 0.28 | 0 | 0 | 0 | 0 |
| 2.25 | 0 | 3.91 | 0 | 0 | 0 | 0 |
| 2.35 | 0 | 7.06 | 0.07 | 0 | 0 | 0 |
| 2.45 | 0.01 | 4.94 | 1.86 | 0 | 0 | 0 |
| 2.55 | 0.12 | 1.61 | 5.88 | 0 | 0 | 0 |
| 2.65 | 0.60 | 0.37 | 5.14 | 0 | 0 | 0 |
| 2.75 | 1.61 | 0.10 | 1.90 | 0 | 0 | 0 |
| 2.85 | 2.68 | 0.06 | 0.43 | 0 | 0 | 0 |
| 2.95 | 3.02 | 0.07 | 0.12 | 0 | 0 | 0 |
| 3.05 | 2.82 | 0.10 | 0.09 | 0.04 | 0.01 | 0 |
| 3.15 | 2.42 | 0.17 | 0.13 | 0 | 0.02 | 0 |
| 3.25 | 1.94 | 0.28 | 0.24 | 0.06 | 0.09 | 0 |
| 3.35 | 1.54 | 0.48 | 0.36 | 0.12 | 0.22 | 0.05 |
| 3.45 | 1.18 | 0.69 | 0.53 | 0.25 | 0.47 | 0.17 |
| 3.55 | 0.99 | 0.89 | 0.74 | 0.48 | 0.80 | 0.37 |
| 3.65 | 0.85 | 1.12 | 0.97 | 0.47 | 1.07 | 0.68 |
| 3.75 | 0.75 | 1.33 | 1.17 | 0.59 | 1.46 | 1.07 |
| 3.85 | 0.70 | 1.34 | 1.23 | 0.70 | 1.79 | 1.48 |
| 3.95 | 0.73 | 1.44 | 1.39 | 1.06 | 1.89 | 1.82 |
| 4.05 | 0.80 | 1.35 | 1.37 | 1.34 | 2.26 | 2.07 |
| 4.15 | 0.93 | 1.15 | 1.33 | 1.64 | 2.38 | 2.22 |
| 4.25 | 0.99 | 1.06 | 1.16 | 1.32 | 2.24 | 2.19 |
| 4.35 | 1.08 | 0.90 | 1.06 | 1.35 | 2.22 | 2.11 |
| 4.45 | 1.04 | 0.86 | 0.96 | 1.63 | 2.13 | 2.06 |
| 4.55 | 1.00 | 0.85 | 0.92 | 1.39 | 1.87 | 1.89 |
| 4.65 | 0.86 | 0.85 | 0.89 | 1.22 | 1.73 | 1.60 |
| 4.75 | 0.76 | 0.89 | 0.87 | 1.27 | 2.18 | 1.34 |
| 4.85 | 0.58 | 0.91 | 0.93 | 1.25 | 2.70 | 1.24 |
| 4.95 | 0.42 | 0.93 | 0.99 | 0.75 | 2.45 | 1.28 |
| 5.05 | 0.32 | 0.92 | 1.00 | 0.67 | 1.70 | 1.61 |
| 5.15 | 0.25 | 0.98 | 0.98 | 0.63 | 1.00 | 1.70 |
| 5.25 | 0.21 | 0.99 | 1.01 | 0.46 | 0.67 | 1.36 |
| 5.35 | 0.19 | 1.02 | 1.02 | 0.33 | 0.50 | 0.83 |
| 5.45 | 0.19 | 1.10 | 1.09 | 0.24 | 0.39 | 0.53 |
| 5.55 | 0.24 | 1.13 | 1.12 | 0.26 | 0.35 | 0.40 |
| 5.65 | 0.31 | 1.24 | 1.16 | 0.25 | 0.31 | 0.38 |
| 5.75 | 0.40 | 1.33 | 1.23 | 0.19 | 0.35 | 0.39 |
| 5.85 | 0.53 | 1.35 | 1.28 | 0.34 | 0.40 | 0.46 |
| 5.95 | 0.60 | 1.30 | 1.30 | 0.32 | 0.48 | 0.49 |

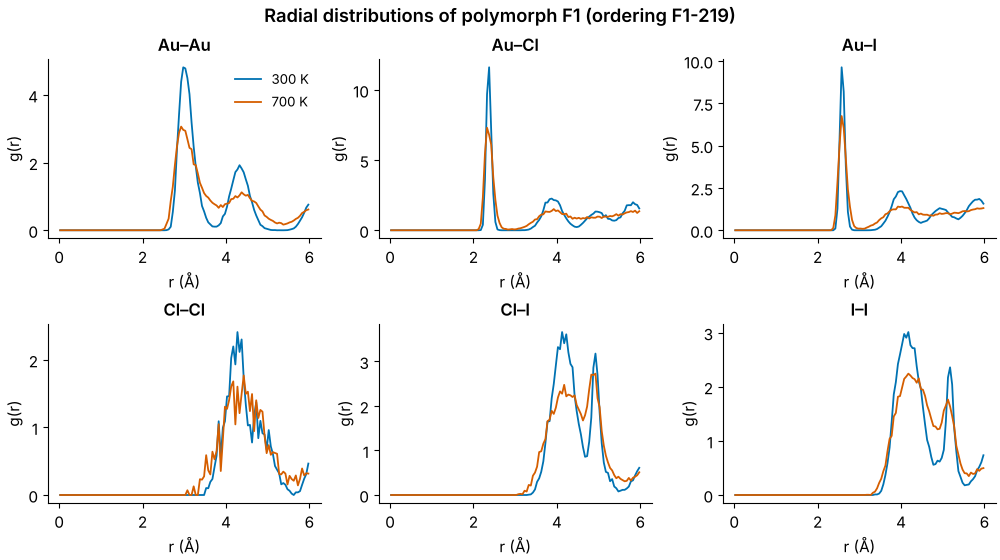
The radial distribution of each pair of elements in polymorph F1 (ordering F1-219), at 300 and 700 K.

The number of neighbours is the integral of 4πr²ρ g(r) out to the minimum after the first peak, on the finer steps. A peak under 0.8 doesn't count, and a pair is left out unless g(r), smoothed, then falls to under 1 and under 0.6 of the peak within the range gathered.

| T (K) | Pair | Peak (Å) | Height | Minimum (Å) | Of the second round the first | Of the first round the second |
| --- | --- | --- | --- | --- | --- | --- |
| 300 | Au–Au | 2.98 | 4.8 | 3.75 | 4.01 | 4.01 |
| 400 | Au–Au | 3.03 | 4.3 | 3.75 | 4.01 | 4.01 |
| 500 | Au–Au | 3.03 | 3.8 | 3.80 | 4.04 | 4.04 |
| 600 | Au–Au | 3.03 | 3.4 | 3.85 | 4.06 | 4.06 |
| 700 | Au–Au | 2.93 | 3.1 | 3.85 | 3.95 | 3.95 |
| 300 | Au–Cl | 2.38 | 11.6 | 2.80 | 0.40 | 2.00 |
| 400 | Au–Cl | 2.38 | 10.0 | 2.90 | 0.40 | 2.00 |
| 500 | Au–Cl | 2.38 | 8.6 | 2.90 | 0.40 | 2.00 |
| 600 | Au–Cl | 2.38 | 8.3 | 3.00 | 0.40 | 2.00 |
| 700 | Au–Cl | 2.33 | 7.3 | 2.90 | 0.40 | 1.99 |
| 300 | Au–I | 2.58 | 9.6 | 3.05 | 1.60 | 2.00 |
| 400 | Au–I | 2.58 | 8.1 | 3.05 | 1.60 | 2.00 |
| 500 | Au–I | 2.58 | 7.5 | 3.05 | 1.60 | 2.00 |
| 600 | Au–I | 2.58 | 7.1 | 3.05 | 1.60 | 2.00 |
| 700 | Au–I | 2.58 | 6.7 | 3.05 | 1.61 | 2.02 |
| 300 | Cl–Cl | 4.28 | 2.4 | 5.65 | 1.50 | 1.50 |
| 400 | Cl–Cl | 4.38 | 1.8 | 5.70 | 1.52 | 1.52 |
| 500 | Cl–Cl | 4.33 | 1.9 | 5.60 | 1.49 | 1.49 |
| 600 | Cl–Cl | 4.38 | 1.9 | 5.65 | 1.50 | 1.50 |
| 700 | Cl–Cl | 4.42 | 1.8 | 5.70 | 1.51 | 1.51 |
| 300 | I–I | 4.17 | 3.0 | 4.85 | 6.40 | 6.40 |
| 400 | I–I | 4.17 | 2.8 | 4.90 | 6.53 | 6.53 |
| 500 | I–I | 4.23 | 2.6 | 4.90 | 6.42 | 6.42 |

#### Vibrational spectra

Each element's spectrum is the power of the Fourier transform of its velocities, in overlapping windows of 4 ps, with the frequencies corrected for the time step. For comparison the 960 harmonic modes of the same box were found at 0 K by finite displacements, up to 9.1 THz, and none is imaginary beyond 0.3i THz. The difference between the two is from expansion and anharmonic motion.

The spectrum of Au in 1/THz, smoothed by a Gaussian of σ = 0.15 THz, up to 10.4 THz and without the empty rows:

| THz | Harmonic | 300 K | 400 K | 500 K | 600 K | 700 K |
| --- | --- | --- | --- | --- | --- | --- |
| 0.12 | 0.020 | 0.039 | 0.041 | 0.056 | 0.074 | 0.088 |
| 0.38 | 0.119 | 0.170 | 0.183 | 0.213 | 0.249 | 0.278 |
| 0.62 | 0.319 | 0.385 | 0.413 | 0.432 | 0.457 | 0.490 |
| 0.88 | 0.495 | 0.534 | 0.569 | 0.562 | 0.563 | 0.583 |
| 1.12 | 0.564 | 0.593 | 0.600 | 0.586 | 0.586 | 0.573 |
| 1.38 | 0.528 | 0.557 | 0.525 | 0.512 | 0.508 | 0.462 |
| 1.62 | 0.365 | 0.436 | 0.397 | 0.364 | 0.338 | 0.297 |
| 1.88 | 0.396 | 0.280 | 0.248 | 0.216 | 0.186 | 0.172 |
| 2.12 | 0.358 | 0.127 | 0.118 | 0.112 | 0.099 | 0.102 |
| 2.38 | 0.116 | 0.058 | 0.063 | 0.067 | 0.064 | 0.067 |
| 2.62 | 0.010 | 0.041 | 0.047 | 0.049 | 0.048 | 0.049 |
| 2.88 | 0.010 | 0.030 | 0.033 | 0.034 | 0.036 | 0.037 |
| 3.12 | 0.003 | 0.019 | 0.022 | 0.024 | 0.026 | 0.029 |
| 3.38 | 0.003 | 0.015 | 0.017 | 0.020 | 0.022 | 0.025 |
| 3.62 | 0.009 | 0.015 | 0.017 | 0.020 | 0.021 | 0.024 |
| 3.88 | 0.015 | 0.018 | 0.019 | 0.022 | 0.023 | 0.026 |
| 4.12 | 0.018 | 0.018 | 0.022 | 0.025 | 0.025 | 0.028 |
| 4.38 | 0.016 | 0.021 | 0.027 | 0.030 | 0.032 | 0.033 |
| 4.62 | 0.031 | 0.036 | 0.040 | 0.042 | 0.045 | 0.044 |
| 4.88 | 0.066 | 0.055 | 0.053 | 0.057 | 0.058 | 0.057 |
| 5.12 | 0.048 | 0.060 | 0.059 | 0.066 | 0.066 | 0.070 |
| 5.38 | 0.047 | 0.064 | 0.069 | 0.078 | 0.078 | 0.085 |
| 5.62 | 0.062 | 0.083 | 0.089 | 0.094 | 0.092 | 0.094 |
| 5.88 | 0.098 | 0.103 | 0.098 | 0.092 | 0.086 | 0.078 |
| 6.12 | 0.107 | 0.082 | 0.071 | 0.059 | 0.053 | 0.046 |
| 6.38 | 0.053 | 0.035 | 0.032 | 0.027 | 0.026 | 0.024 |
| 6.62 | 0.008 | 0.016 | 0.018 | 0.019 | 0.019 | 0.016 |
| 6.88 | 0.032 | 0.019 | 0.019 | 0.019 | 0.017 | 0.013 |
| 7.12 | 0.032 | 0.015 | 0.015 | 0.013 | 0.012 | 0.010 |
| 7.38 | 0.003 | 0.007 | 0.008 | 0.007 | 0.008 | 0.008 |
| 7.62 | 0.000 | 0.003 | 0.004 | 0.005 | 0.006 | 0.006 |
| 7.88 | 0.000 | 0.003 | 0.003 | 0.004 | 0.005 | 0.006 |
| 8.12 | 0.000 | 0.003 | 0.003 | 0.005 | 0.006 | 0.007 |
| 8.38 | 0.000 | 0.003 | 0.004 | 0.006 | 0.007 | 0.008 |
| 8.62 | 0.001 | 0.007 | 0.007 | 0.011 | 0.009 | 0.009 |
| 8.88 | 0.018 | 0.015 | 0.011 | 0.012 | 0.010 | 0.009 |
| 9.12 | 0.023 | 0.013 | 0.009 | 0.009 | 0.008 | 0.007 |
| 9.38 | 0.002 | 0.005 | 0.004 | 0.004 | 0.004 | 0.004 |
| 9.62 | 0.000 | 0.002 | 0.002 | 0.002 | 0.003 | 0.003 |
| 9.88 | 0.000 | 0.001 | 0.001 | 0.002 | 0.002 | 0.002 |
| 10.12 | 0.000 | 0.001 | 0.001 | 0.001 | 0.001 | 0.002 |
| 10.38 | 0.000 | 0.001 | 0.001 | 0.001 | 0.001 | 0.001 |

The spectrum of Cl in 1/THz, smoothed by a Gaussian of σ = 0.15 THz, up to 10.4 THz and without the empty rows:

| THz | Harmonic | 300 K | 400 K | 500 K | 600 K | 700 K |
| --- | --- | --- | --- | --- | --- | --- |
| 0.12 | 0.004 | 0.009 | 0.009 | 0.010 | 0.015 | 0.015 |
| 0.38 | 0.026 | 0.038 | 0.039 | 0.039 | 0.048 | 0.048 |
| 0.62 | 0.069 | 0.077 | 0.074 | 0.069 | 0.077 | 0.078 |
| 0.88 | 0.078 | 0.079 | 0.075 | 0.067 | 0.072 | 0.073 |
| 1.12 | 0.048 | 0.066 | 0.064 | 0.056 | 0.060 | 0.060 |
| 1.38 | 0.057 | 0.064 | 0.059 | 0.052 | 0.054 | 0.052 |
| 1.62 | 0.049 | 0.051 | 0.047 | 0.043 | 0.044 | 0.046 |
| 1.88 | 0.037 | 0.034 | 0.035 | 0.034 | 0.037 | 0.050 |
| 2.12 | 0.022 | 0.028 | 0.038 | 0.045 | 0.058 | 0.090 |
| 2.38 | 0.008 | 0.102 | 0.144 | 0.184 | 0.199 | 0.232 |
| 2.62 | 0.226 | 0.369 | 0.402 | 0.418 | 0.395 | 0.374 |
| 2.88 | 0.751 | 0.413 | 0.392 | 0.357 | 0.319 | 0.282 |
| 3.12 | 0.190 | 0.150 | 0.130 | 0.114 | 0.104 | 0.104 |
| 3.38 | 0.007 | 0.024 | 0.027 | 0.031 | 0.032 | 0.043 |
| 3.62 | 0.011 | 0.016 | 0.019 | 0.022 | 0.024 | 0.032 |
| 3.88 | 0.016 | 0.018 | 0.020 | 0.023 | 0.025 | 0.030 |
| 4.12 | 0.016 | 0.018 | 0.022 | 0.024 | 0.026 | 0.032 |
| 4.38 | 0.014 | 0.022 | 0.032 | 0.030 | 0.033 | 0.038 |
| 4.62 | 0.040 | 0.049 | 0.057 | 0.051 | 0.054 | 0.055 |
| 4.88 | 0.091 | 0.086 | 0.084 | 0.076 | 0.076 | 0.075 |
| 5.12 | 0.084 | 0.086 | 0.080 | 0.076 | 0.074 | 0.074 |
| 5.38 | 0.046 | 0.055 | 0.057 | 0.060 | 0.056 | 0.060 |
| 5.62 | 0.028 | 0.040 | 0.047 | 0.050 | 0.046 | 0.051 |
| 5.88 | 0.038 | 0.035 | 0.042 | 0.044 | 0.046 | 0.052 |
| 6.12 | 0.020 | 0.032 | 0.044 | 0.052 | 0.064 | 0.068 |
| 6.38 | 0.006 | 0.051 | 0.080 | 0.092 | 0.109 | 0.099 |
| 6.62 | 0.052 | 0.140 | 0.163 | 0.165 | 0.169 | 0.129 |
| 6.88 | 0.397 | 0.251 | 0.239 | 0.212 | 0.192 | 0.145 |
| 7.12 | 0.419 | 0.216 | 0.211 | 0.167 | 0.154 | 0.137 |
| 7.38 | 0.042 | 0.100 | 0.122 | 0.099 | 0.109 | 0.115 |
| 7.62 | 0.000 | 0.055 | 0.077 | 0.074 | 0.090 | 0.103 |
| 7.88 | 0.000 | 0.048 | 0.062 | 0.073 | 0.091 | 0.108 |
| 8.12 | 0.000 | 0.051 | 0.061 | 0.082 | 0.106 | 0.130 |
| 8.38 | 0.000 | 0.064 | 0.083 | 0.123 | 0.141 | 0.160 |
| 8.62 | 0.026 | 0.169 | 0.177 | 0.226 | 0.202 | 0.194 |
| 8.88 | 0.446 | 0.376 | 0.283 | 0.272 | 0.222 | 0.185 |
| 9.12 | 0.574 | 0.325 | 0.215 | 0.178 | 0.150 | 0.126 |
| 9.38 | 0.060 | 0.107 | 0.077 | 0.072 | 0.069 | 0.070 |
| 9.62 | 0.000 | 0.022 | 0.023 | 0.028 | 0.032 | 0.039 |
| 9.88 | 0.000 | 0.009 | 0.011 | 0.015 | 0.018 | 0.025 |
| 10.12 | 0.000 | 0.006 | 0.008 | 0.011 | 0.013 | 0.017 |
| 10.38 | 0.000 | 0.005 | 0.006 | 0.008 | 0.010 | 0.012 |

The spectrum of I in 1/THz, smoothed by a Gaussian of σ = 0.15 THz, up to 10.4 THz and without the empty rows:

| THz | Harmonic | 300 K | 400 K | 500 K | 600 K | 700 K |
| --- | --- | --- | --- | --- | --- | --- |
| 0.12 | 0.013 | 0.025 | 0.026 | 0.033 | 0.044 | 0.047 |
| 0.38 | 0.075 | 0.109 | 0.114 | 0.122 | 0.145 | 0.153 |
| 0.62 | 0.199 | 0.228 | 0.230 | 0.230 | 0.250 | 0.259 |
| 0.88 | 0.276 | 0.274 | 0.283 | 0.275 | 0.290 | 0.303 |
| 1.12 | 0.260 | 0.308 | 0.325 | 0.316 | 0.330 | 0.350 |
| 1.38 | 0.346 | 0.385 | 0.391 | 0.383 | 0.374 | 0.378 |
| 1.62 | 0.446 | 0.379 | 0.367 | 0.353 | 0.322 | 0.306 |
| 1.88 | 0.368 | 0.240 | 0.222 | 0.206 | 0.184 | 0.176 |
| 2.12 | 0.117 | 0.089 | 0.083 | 0.079 | 0.076 | 0.081 |
| 2.38 | 0.012 | 0.027 | 0.033 | 0.037 | 0.041 | 0.046 |
| 2.62 | 0.004 | 0.022 | 0.028 | 0.032 | 0.038 | 0.042 |
| 2.88 | 0.013 | 0.024 | 0.030 | 0.036 | 0.041 | 0.047 |
| 3.12 | 0.015 | 0.044 | 0.047 | 0.060 | 0.062 | 0.068 |
| 3.38 | 0.104 | 0.109 | 0.100 | 0.122 | 0.111 | 0.111 |
| 3.62 | 0.212 | 0.185 | 0.163 | 0.184 | 0.165 | 0.160 |
| 3.88 | 0.229 | 0.206 | 0.193 | 0.198 | 0.195 | 0.179 |
| 4.12 | 0.171 | 0.169 | 0.178 | 0.179 | 0.185 | 0.172 |
| 4.38 | 0.115 | 0.129 | 0.150 | 0.156 | 0.156 | 0.157 |
| 4.62 | 0.105 | 0.128 | 0.144 | 0.147 | 0.150 | 0.148 |
| 4.88 | 0.161 | 0.162 | 0.161 | 0.157 | 0.159 | 0.150 |
| 5.12 | 0.164 | 0.164 | 0.154 | 0.149 | 0.148 | 0.144 |
| 5.38 | 0.111 | 0.128 | 0.129 | 0.130 | 0.130 | 0.136 |
| 5.62 | 0.099 | 0.124 | 0.130 | 0.130 | 0.127 | 0.128 |
| 5.88 | 0.144 | 0.139 | 0.131 | 0.117 | 0.110 | 0.098 |
| 6.12 | 0.145 | 0.106 | 0.089 | 0.071 | 0.064 | 0.055 |
| 6.38 | 0.068 | 0.042 | 0.036 | 0.028 | 0.027 | 0.025 |
| 6.62 | 0.006 | 0.011 | 0.013 | 0.013 | 0.014 | 0.013 |
| 6.88 | 0.008 | 0.008 | 0.008 | 0.009 | 0.009 | 0.009 |
| 7.12 | 0.007 | 0.005 | 0.006 | 0.007 | 0.007 | 0.007 |
| 7.38 | 0.001 | 0.003 | 0.004 | 0.005 | 0.005 | 0.005 |
| 7.62 | 0.000 | 0.002 | 0.003 | 0.003 | 0.004 | 0.004 |
| 7.88 | 0.000 | 0.002 | 0.002 | 0.003 | 0.003 | 0.003 |
| 8.12 | 0.000 | 0.001 | 0.002 | 0.002 | 0.003 | 0.003 |
| 8.38 | 0.000 | 0.001 | 0.002 | 0.002 | 0.003 | 0.003 |
| 8.62 | 0.000 | 0.001 | 0.002 | 0.002 | 0.002 | 0.002 |
| 8.88 | 0.001 | 0.001 | 0.002 | 0.002 | 0.002 | 0.002 |
| 9.12 | 0.001 | 0.001 | 0.002 | 0.002 | 0.002 | 0.002 |
| 9.38 | 0.000 | 0.001 | 0.002 | 0.002 | 0.002 | 0.002 |
| 9.62 | 0.000 | 0.001 | 0.001 | 0.002 | 0.002 | 0.002 |
| 9.88 | 0.000 | 0.001 | 0.001 | 0.001 | 0.002 | 0.002 |
| 10.12 | 0.000 | 0.001 | 0.001 | 0.001 | 0.001 | 0.001 |
| 10.38 | 0.000 | 0.001 | 0.001 | 0.001 | 0.001 | 0.001 |

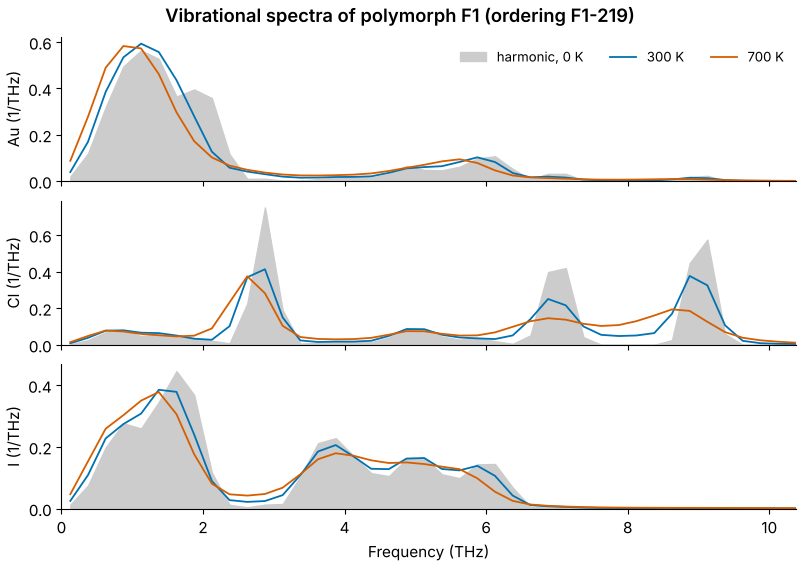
Each element's vibrational spectrum in polymorph F1 (ordering F1-219), from its velocities at 300 and 700 K, over the harmonic spectrum of the same box at 0 K (grey). Each curve has an area of 1.

Each element's mean frequency is the first moment of its spectrum before smoothing, from 0.2 THz to a quarter above the highest harmonic mode. Broad tails count in it, so it can rise while the peaks fall. The table has it in THz, with the error from the scatter between parts of the run, and its change from the harmonic one.

| Element | Harmonic | 300 K | 400 K | 500 K | 600 K | 700 K |
| --- | --- | --- | --- | --- | --- | --- |
| Au | 2.13 | 2.06 ± 0.02 (−3.1%) | 2.04 ± 0.02 (−3.9%) | 2.05 ± 0.02 (−3.5%) | 2.01 ± 0.02 (−5.5%) | 1.99 ± 0.02 (−6.6%) |
| Cl | 5.57 | 5.56 ± 0.04 (−0.3%) | 5.40 ± 0.06 (−3.2%) | 5.44 ± 0.13 (−2.4%) | 5.39 ± 0.05 (−3.3%) | 5.33 ± 0.06 (−4.4%) |
| I | 2.94 | 2.92 ± 0.01 (−0.6%) | 2.91 ± 0.02 (−1.1%) | 2.90 ± 0.02 (−1.3%) | 2.87 ± 0.02 (−2.6%) | 2.81 ± 0.02 (−4.4%) |

### Ordering F1-58

#### The box

Relaxed again in the learned potential, the cell has 40 atoms, with a = 9.490, b = 9.541 and c = 13.987 Å, α = 105.9°, β = 97.9° and γ = 90.2°. Its volume is 30.137 Å³ per atom, 2.9% less than in r²SCAN+rVV10. This is the smallest cell with its shortest edges, and all directions below refer to it.

| Atom | Element | x | y | z |
| --- | --- | --- | --- | --- |
| 1 | Au | 0.4020 | 0.0444 | 0.7447 |
| 2 | Au | 0.1023 | 0.9527 | 0.7544 |
| 3 | Au | 0.0964 | 0.9498 | 0.2454 |
| 4 | Au | 0.1980 | 0.6508 | 0.2476 |
| 5 | I | 0.0273 | 0.0442 | 0.5971 |
| 6 | I | 0.9059 | 0.8417 | 0.0904 |
| 7 | I | 0.2861 | 0.0603 | 0.4009 |
| 8 | I | 0.3867 | 0.2549 | 0.9029 |
| 9 | Au | 0.2009 | 0.6513 | 0.7529 |
| 10 | Au | 0.9049 | 0.5463 | 0.7598 |
| 11 | Au | 0.9014 | 0.5517 | 0.2481 |
| 12 | Au | 0.0010 | 0.2511 | 0.2457 |
| 13 | I | 0.8177 | 0.6447 | 0.6090 |
| 14 | I | 0.7235 | 0.4288 | 0.0875 |
| 15 | I | 0.0826 | 0.6684 | 0.4087 |
| 16 | I | 0.1758 | 0.8613 | 0.9116 |
| 17 | Au | 0.0040 | 0.2535 | 0.7552 |
| 18 | Au | 0.7038 | 0.1524 | 0.7571 |
| 19 | Au | 0.6953 | 0.1474 | 0.2443 |
| 20 | Au | 0.7932 | 0.8491 | 0.2504 |
| 21 | I | 0.6185 | 0.2320 | 0.5981 |
| 22 | Cl | 0.5203 | 0.0432 | 0.1039 |
| 23 | I | 0.8772 | 0.2613 | 0.4018 |
| 24 | Cl | 0.9805 | 0.4507 | 0.8966 |
| 25 | Au | 0.8004 | 0.8645 | 0.7608 |
| 26 | Au | 0.4972 | 0.7572 | 0.7454 |
| 27 | Au | 0.4985 | 0.7486 | 0.2481 |
| 28 | Au | 0.6011 | 0.4488 | 0.2457 |
| 29 | Cl | 0.4196 | 0.8431 | 0.6040 |
| 30 | I | 0.3158 | 0.6371 | 0.0884 |
| 31 | I | 0.6781 | 0.8598 | 0.4107 |
| 32 | Cl | 0.7836 | 0.0692 | 0.8987 |
| 33 | Au | 0.6016 | 0.4527 | 0.7529 |
| 34 | Au | 0.3016 | 0.3532 | 0.7498 |
| 35 | Au | 0.3023 | 0.3509 | 0.2464 |
| 36 | Au | 0.4024 | 0.0493 | 0.2432 |
| 37 | I | 0.2225 | 0.4436 | 0.5918 |
| 38 | I | 0.1201 | 0.2371 | 0.0871 |
| 39 | I | 0.4834 | 0.4679 | 0.4063 |
| 40 | I | 0.5833 | 0.6772 | 0.9041 |

It was repeated 2×2×2 times, which gives 320 atoms and a box 18.3 Å wide at its narrowest. The time step was 3 fs, set by the lightest atom.

#### Heating until it flows

Three independent runs began at 100 K and were heated at 20 K/ps at zero pressure, with the cell free to change size and shape. The first run's table has every element. Each row is a mean over 2 ps. An element's order is the projection of its 20 strongest Bragg amplitudes on those of the crystal at rest, Re Σ F(hkl) F₀(hkl)* / Σ |F₀(hkl)|². Vibration lowers it gently, and melting takes it to 0. Its move is the mean squared shift, in Å², of its atoms' mean positions since two rows before. The order counts as lost from where its mean over the atoms stays under 0.25, which sliding layers or turning groups can bring about too. The box flows from where every element's move stays over 1.5 Å².

| T (K) | Enthalpy (meV/atom) | V (Å³/atom) | Au order | I order | Cl order | Mean order | Au move | I move | Cl move |
| --- | --- | --- | --- | --- | --- | --- | --- | --- | --- |
| 120 | 0.0 | 30.598 | 0.97 | 0.96 | 0.98 | 0.97 | 0.00 | 0.00 | 0.00 |
| 160 | 10.7 | 30.520 | 0.95 | 0.95 | 0.97 | 0.95 | 0.00 | 0.00 | 0.00 |
| 199 | 20.3 | 30.681 | 0.94 | 0.93 | 0.96 | 0.94 | 0.01 | 0.01 | 0.01 |
| 239 | 32.3 | 30.749 | 0.93 | 0.93 | 0.96 | 0.93 | 0.00 | 0.00 | 0.01 |
| 279 | 41.9 | 30.940 | 0.92 | 0.91 | 0.95 | 0.92 | 0.01 | 0.01 | 0.01 |
| 319 | 49.7 | 31.069 | 0.91 | 0.90 | 0.95 | 0.91 | 0.01 | 0.01 | 0.01 |
| 358 | 66.2 | 31.301 | 0.89 | 0.88 | 0.93 | 0.89 | 0.01 | 0.01 | 0.01 |
| 398 | 76.3 | 31.600 | 0.87 | 0.86 | 0.92 | 0.87 | 0.01 | 0.02 | 0.01 |
| 438 | 85.0 | 31.761 | 0.86 | 0.86 | 0.92 | 0.86 | 0.02 | 0.01 | 0.01 |
| 478 | 98.6 | 31.949 | 0.84 | 0.83 | 0.91 | 0.84 | 0.02 | 0.02 | 0.02 |
| 518 | 110.3 | 32.427 | 0.82 | 0.82 | 0.90 | 0.83 | 0.03 | 0.03 | 0.02 |
| 557 | 115.6 | 32.035 | 0.83 | 0.82 | 0.88 | 0.83 | 0.02 | 0.02 | 0.02 |
| 597 | 134.6 | 32.208 | 0.79 | 0.80 | 0.87 | 0.80 | 0.03 | 0.03 | 0.03 |
| 637 | 149.5 | 32.741 | 0.78 | 0.78 | 0.85 | 0.79 | 0.04 | 0.03 | 0.03 |
| 677 | 151.6 | 32.377 | 0.76 | 0.76 | 0.85 | 0.77 | 0.04 | 0.03 | 0.04 |
| 716 | 167.7 | 32.505 | 0.72 | 0.73 | 0.83 | 0.73 | 0.06 | 0.04 | 0.04 |
| 756 | 190.1 | 33.031 | 0.68 | 0.69 | 0.81 | 0.70 | 0.12 | 0.08 | 0.07 |
| 796 | 196.7 | 33.143 | 0.66 | 0.69 | 0.80 | 0.68 | 0.17 | 0.06 | 0.07 |
| 836 | 215.0 | 32.666 | 0.61 | 0.67 | 0.78 | 0.65 | 0.21 | 0.08 | 0.08 |
| 876 | 223.9 | 32.969 | 0.57 | 0.62 | 0.77 | 0.61 | 0.35 | 0.10 | 0.10 |
| 915 | 239.6 | 33.718 | 0.53 | 0.61 | 0.77 | 0.59 | 0.48 | 0.12 | 0.13 |
| 955 | 254.2 | 33.765 | 0.47 | 0.58 | 0.72 | 0.54 | 0.78 | 0.18 | 0.18 |
| 995 | 274.4 | 33.945 | 0.41 | 0.52 | 0.68 | 0.48 | 0.93 | 0.17 | 0.15 |
| 1035 | 304.5 | 33.786 | 0.34 | 0.49 | 0.67 | 0.43 | 1.34 | 0.24 | 0.19 |
| 1074 | 329.9 | 34.068 | 0.25 | 0.44 | 0.62 | 0.36 | 2.39 | 0.39 | 0.28 |
| 1114 | 353.5 | 34.530 | 0.16 | 0.33 | 0.58 | 0.27 | 4.14 | 0.73 | 0.49 |
| 1154 | 362.3 | 35.088 | 0.06 | 0.16 | 0.34 | 0.13 | 7.28 | 1.79 | 1.47 |
| 1194 | 395.6 | 36.298 | 0.03 | 0.06 | 0.15 | 0.06 | 7.90 | 4.70 | 5.20 |
| 1234 | 422.4 | 36.685 | 0.01 | 0.05 | 0.09 | 0.03 | 8.22 | 5.59 | 5.87 |
| 1273 | 428.3 | 37.806 | 0.01 | 0.02 | 0.04 | 0.02 | 10.22 | 5.43 | 8.17 |
| 1313 | 432.8 | 38.083 | 0.01 | 0.01 | 0.03 | 0.01 | 13.29 | 9.57 | 10.06 |
| 1353 | 461.0 | 39.104 | 0.00 | 0.00 | 0.00 | 0.00 | 13.16 | 10.94 | 11.49 |

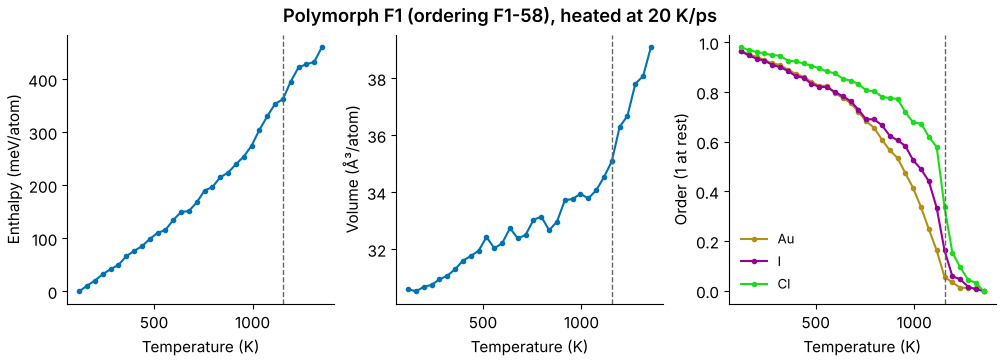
The enthalpy (from the first point), volume and each element's order as polymorph F1 (ordering F1-58) is heated at 20 K/ps in the learned potential. The dashed line, at 1154 K, is where the order's mean over the atoms falls under 0.25 for good.

Heated at 20 K/ps, the crystal lost its order at about 1154 K, and all its atoms flowed from about 1194 K. A perfect crystal with no surface superheats at this rate, so it would melt below where it flowed.

Another run, with the order's mean over the atoms, and the least move among the elements:

| T (K) | Enthalpy (meV/atom) | V (Å³/atom) | Mean order | Move |
| --- | --- | --- | --- | --- |
| 120 | 0.0 | 30.539 | 0.96 | 0.00 |
| 160 | 11.4 | 30.475 | 0.95 | 0.00 |
| 199 | 22.2 | 30.609 | 0.94 | 0.00 |
| 239 | 32.5 | 30.817 | 0.93 | 0.00 |
| 279 | 41.4 | 31.029 | 0.92 | 0.00 |
| 319 | 51.8 | 31.244 | 0.91 | 0.01 |
| 358 | 63.5 | 31.309 | 0.89 | 0.01 |
| 398 | 73.3 | 31.317 | 0.88 | 0.01 |
| 438 | 85.6 | 31.672 | 0.86 | 0.01 |
| 478 | 95.6 | 31.703 | 0.85 | 0.02 |
| 518 | 106.3 | 31.796 | 0.83 | 0.02 |
| 557 | 118.8 | 31.812 | 0.81 | 0.02 |
| 597 | 131.3 | 32.224 | 0.79 | 0.03 |
| 637 | 143.4 | 32.084 | 0.78 | 0.03 |
| 677 | 155.8 | 32.446 | 0.76 | 0.03 |
| 716 | 173.8 | 32.749 | 0.70 | 0.04 |
| 756 | 180.1 | 33.167 | 0.70 | 0.07 |
| 796 | 199.1 | 33.031 | 0.66 | 0.08 |
| 836 | 198.5 | 33.055 | 0.67 | 0.09 |
| 876 | 218.6 | 33.286 | 0.64 | 0.12 |
| 915 | 232.7 | 33.586 | 0.65 | 0.10 |
| 955 | 261.0 | 33.867 | 0.55 | 0.10 |
| 995 | 279.5 | 34.168 | 0.48 | 0.22 |
| 1035 | 304.9 | 34.025 | 0.40 | 0.46 |
| 1074 | 327.0 | 34.327 | 0.28 | 1.11 |
| 1114 | 340.7 | 34.889 | 0.17 | 1.79 |
| 1154 | 388.2 | 35.632 | 0.08 | 3.09 |
| 1194 | 397.8 | 36.094 | 0.03 | 4.43 |
| 1234 | 409.5 | 35.750 | 0.02 | 5.58 |
| 1273 | 419.3 | 35.536 | 0.01 | 6.24 |
| 1313 | 429.1 | 36.625 | -0.01 | 6.72 |

Another run, with the order's mean over the atoms, and the least move among the elements:

| T (K) | Enthalpy (meV/atom) | V (Å³/atom) | Mean order | Move |
| --- | --- | --- | --- | --- |
| 120 | 0.0 | 30.524 | 0.96 | 0.00 |
| 160 | 9.1 | 30.584 | 0.95 | 0.00 |
| 199 | 22.1 | 30.822 | 0.94 | 0.00 |
| 239 | 29.4 | 30.852 | 0.93 | 0.00 |
| 279 | 39.5 | 30.981 | 0.92 | 0.00 |
| 319 | 50.2 | 31.161 | 0.91 | 0.00 |
| 358 | 64.1 | 31.432 | 0.89 | 0.01 |
| 398 | 73.6 | 31.636 | 0.88 | 0.01 |
| 438 | 87.7 | 31.737 | 0.86 | 0.01 |
| 478 | 100.1 | 31.702 | 0.85 | 0.02 |
| 518 | 109.5 | 31.979 | 0.83 | 0.02 |
| 557 | 115.1 | 31.876 | 0.82 | 0.02 |
| 597 | 134.6 | 32.455 | 0.79 | 0.03 |
| 637 | 141.5 | 32.634 | 0.78 | 0.04 |
| 677 | 157.9 | 32.809 | 0.76 | 0.04 |
| 716 | 169.2 | 32.863 | 0.74 | 0.05 |
| 756 | 174.3 | 32.851 | 0.74 | 0.05 |
| 796 | 186.3 | 33.111 | 0.74 | 0.05 |
| 836 | 205.1 | 32.930 | 0.69 | 0.06 |
| 876 | 214.9 | 32.906 | 0.66 | 0.10 |
| 915 | 233.6 | 32.775 | 0.62 | 0.10 |
| 955 | 260.1 | 33.506 | 0.55 | 0.15 |
| 995 | 286.8 | 33.497 | 0.48 | 0.21 |
| 1035 | 309.8 | 33.587 | 0.39 | 0.37 |
| 1074 | 340.1 | 33.955 | 0.30 | 0.62 |
| 1114 | 346.3 | 33.783 | 0.23 | 0.99 |
| 1154 | 368.8 | 34.290 | 0.11 | 1.91 |
| 1194 | 386.7 | 35.462 | 0.05 | 4.19 |
| 1234 | 425.2 | 36.606 | 0.02 | 6.92 |
| 1273 | 414.1 | 36.696 | 0.01 | 11.35 |
| 1313 | 419.9 | 36.656 | 0.01 | 10.91 |
| 1353 | 436.4 | 37.134 | 0.00 | 9.16 |

Read in the same way, the runs give:

| Run | Order lost (K) | Flows (K) |
| --- | --- | --- |
| 1 | 1154 | 1194 |
| 2 | 1114 | 1114 |
| 3 | 1114 | 1154 |

Over 3 independent heating runs the order was lost at 1128 ± 20 K. That error is the runs' scatter, and leaves out the potential's own. It is the standard error of the mean, or half the step between rows if that is larger.

#### The crystal beside its own melt

A second copy of the box was melted, and cooled to 840 K. That melt and the crystal were each followed there for 8 ps at zero pressure. The enthalpy is from the crystal at rest. Errors are from five blocks, and are doubled, since blocks so short are correlated.

|  | Enthalpy (meV/atom) | V (Å³/atom) |
| --- | --- | --- |
| Crystal | 245.4 ± 4.5 | 33.548 ± 0.277 |
| Melt | 323.7 ± 6.5 | 35.649 ± 0.452 |

So the heat of melting at that temperature is 323.7 − 245.4 = 78 ± 8 meV per atom, and the volume changes by 35.649/33.548 − 1 = 6%. A melt that is thick at that temperature may not have had time to settle, which those errors leave out.

A surface takes away the barrier to melting, so such a melt was stacked on a slab of the crystal 51.6 Å thick, cut across the c axis where that leaves the least dipole. That gave 960 atoms, 80.5 Å long, with two interfaces of 405 Å². Copies settled for 4 ps at each temperature and then ran for 40 ps at zero pressure. Melting takes up heat and freezing gives it out, so the enthalpy shows which side grows. The table has it in meV per atom, from the mean of each run's first three values.

| Time (ps) | 670 K | 750 K | 840 K | 920 K | 1000 K | 1090 K |
| --- | --- | --- | --- | --- | --- | --- |
| 1 | -1.9 | 0.9 | 4.4 | -1.9 | 1.0 | -5.1 |
| 3 | 0.1 | -1.4 | -1.9 | -3.6 | -1.3 | -1.0 |
| 5 | 1.7 | 0.5 | -2.5 | 5.5 | 0.4 | 6.0 |
| 7 | -2.3 | 1.7 | -0.5 | 6.5 | 11.0 | -0.5 |
| 9 | -2.5 | -6.0 | 3.7 | 12.2 | 8.4 | 7.2 |
| 11 | -5.2 | -4.2 | 4.3 | 12.5 | 15.6 | 12.5 |
| 13 | -5.7 | -7.5 | 2.6 | 15.2 | 8.3 | 15.1 |
| 15 | -4.6 | -7.3 | 5.0 | 19.7 | 13.3 | 12.7 |
| 17 | -3.8 | -1.3 | 6.6 | 17.5 | 26.8 | 17.3 |
| 19 | -1.8 | -0.4 | 8.0 | 18.2 | 21.6 | 18.9 |
| 21 | -2.0 | -1.6 | 10.7 | 21.6 | 16.2 | 15.3 |
| 23 | -4.6 | 0.5 | 5.9 | 24.8 | 24.4 | 11.2 |
| 25 | -8.7 | -0.3 | 7.5 | 28.6 | 31.3 | 18.7 |
| 27 | -7.0 | 0.0 | 14.1 | 20.4 | 29.2 | 19.6 |
| 29 | -6.5 | -3.4 | 4.3 | 21.5 | 25.6 | 15.2 |
| 31 | -1.6 | -2.3 | 11.4 | 20.8 | 24.8 | 14.1 |
| 33 | -3.3 | -7.0 | 8.6 | 28.1 | 30.8 | 18.0 |
| 35 | -3.8 | -5.9 | 12.9 | 28.7 | 32.3 | 25.2 |
| 37 | -5.7 | -1.1 | 12.5 | 25.9 | 29.2 | 19.0 |
| 39 | -4.5 | 3.2 | 14.0 | 28.9 | 26.5 | 18.9 |

The mean of the last three values, over the heat of melting of 78 meV per atom, is the run's rise, which is about the share of the box that melted between those times. It misses what melted sooner, so it can be small in a hot run whose slab has gone. Its error is from the scatter between successive values, taken 1.6 times since they are correlated. The table also gives the share of each element's atoms in the slab that ended within 1.5 Å of where they began, and the share of the melt's atoms within 0.7 Å of the crystal's lattice, carried on beyond its faces, at the start and at the end. A run melts if its rise is over 6% and over twice its error. If instead no element kept 30% of its places, its slab counts as gone, by melting while it settled, provided that a colder run melted. Otherwise it has only left its places, as sliding would do too. It grows if half the melt ends on the lattice, or if the enthalpy fell by 6% and the share on the lattice rose by 10 points, since a cold melt also gives out heat by relaxing.

| T (K) | Rise (%) | Au kept (%) | I kept (%) | Cl kept (%) | Melt on the lattice (%) | Verdict |
| --- | --- | --- | --- | --- | --- | --- |
| 670 | -6 ± 3 | 95 | 100 | 100 | 3 to 3 | steady |
| 750 | -2 ± 4 | 88 | 97 | 100 | 2 to 1 | steady |
| 840 | 17 ± 5 | 56 | 82 | 80 | 2 to 2 | melts |
| 920 | 36 ± 5 | 25 | 45 | 39 | 0 to 1 | melts |
| 1000 | 37 ± 7 | 3 | 3 | 2 | 3 to 2 | melts |
| 1090 | 27 ± 6 | 2 | 2 | 2 | 1 to 2 | melts |

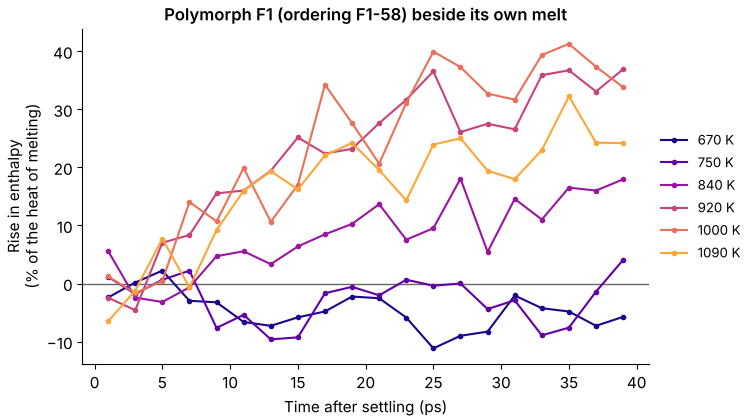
The enthalpy of a box of polymorph F1 (ordering F1-58) and its melt against time, at 6 temperatures, from each run's start and as a share of the heat of melting. A rising line is melting, and a falling one is growth or a relaxing melt. A level line is a slab that neither melts nor grows, or one that has already gone.

Beside its own melt it melted from 840 K, and at 750 K did not clearly melt in 40 ps. It was never seen to grow, so the melting point may be well below 840 K, and below runs in which the slab stood. A complex crystal grows far more slowly than it melts, and a slab this thin can melt a little below the bulk. This is melting to a liquid of the same composition, and a real sample may first split into other compounds, which takes longer than any of these runs.

#### Runs at fixed temperatures

Independent runs began from the crystal at rest. Each settled for 10 ps and was measured for 20 ps at zero pressure, and then ran for 20 ps in its mean cell with a weak thermostat, so that the vibrations are undisturbed. The temperatures were chosen from the runs above. The enthalpy is measured from the crystal at rest, and errors are from five blocks.

| T set (K) | T found (K) | Enthalpy (meV/atom) | V (Å³/atom) | a (Å) | b (Å) | c (Å) | α (°) | β (°) | γ (°) |
| --- | --- | --- | --- | --- | --- | --- | --- | --- | --- |
| 300 | 293 | 77.8 ± 0.7 | 31.153 ± 0.066 | 9.695 ± 0.008 | 9.724 ± 0.020 | 13.916 ± 0.016 | 106.10 ± 0.19 | 98.29 ± 0.18 | 90.03 ± 0.20 |
| 425 | 424 | 114.5 ± 0.5 | 31.707 ± 0.033 | 9.850 ± 0.024 | 9.792 ± 0.028 | 13.859 ± 0.016 | 106.22 ± 0.07 | 98.51 ± 0.13 | 89.66 ± 0.16 |
| 550 | 544 | 148.5 ± 0.7 | 32.082 ± 0.050 | 9.822 ± 0.010 | 9.961 ± 0.018 | 13.864 ± 0.034 | 106.68 ± 0.18 | 98.70 ± 0.17 | 89.72 ± 0.10 |
| 650 | 656 | 184.9 ± 0.9 | 32.777 ± 0.094 | 9.992 ± 0.051 | 10.056 ± 0.033 | 13.855 ± 0.112 | 107.18 ± 0.23 | 98.70 ± 0.22 | 91.22 ± 0.19 |
| 775 | 777 | 222.6 ± 1.8 | 32.932 ± 0.095 | 9.980 ± 0.035 | 9.945 ± 0.037 | 13.989 ± 0.035 | 106.44 ± 0.18 | 97.95 ± 0.24 | 90.20 ± 0.32 |

A run that is still changing shows a drift. These are successive tenths of each measured stretch, as the enthalpy in meV per atom and V in Å³ per atom.

| Tenth | 300 K | 425 K | 550 K | 650 K | 775 K |
| --- | --- | --- | --- | --- | --- |
| 1 | 77.2, 31.076 | 114.1, 31.781 | 147.4, 32.365 | 186.7, 32.693 | 225.8, 33.306 |
| 2 | 79.6, 30.920 | 114.3, 31.705 | 152.5, 31.971 | 178.1, 32.990 | 212.3, 33.131 |
| 3 | 77.5, 30.933 | 113.1, 31.655 | 149.5, 32.011 | 182.0, 33.070 | 218.4, 32.715 |
| 4 | 77.9, 31.058 | 118.7, 31.495 | 146.9, 31.931 | 188.6, 33.104 | 223.8, 32.975 |
| 5 | 76.2, 31.215 | 113.0, 31.685 | 148.1, 31.719 | 186.7, 32.795 | 221.0, 32.927 |
| 6 | 76.7, 31.181 | 115.4, 31.762 | 144.9, 32.241 | 180.2, 32.556 | 221.9, 32.891 |
| 7 | 77.0, 31.230 | 116.7, 31.637 | 147.5, 32.116 | 188.8, 32.731 | 231.0, 32.979 |
| 8 | 76.2, 31.311 | 113.7, 31.870 | 148.2, 32.326 | 183.7, 32.796 | 228.2, 33.101 |
| 9 | 80.0, 31.293 | 112.8, 31.801 | 149.2, 31.797 | 185.3, 32.566 | 223.8, 32.700 |
| 10 | 80.0, 31.316 | 112.9, 31.680 | 150.7, 32.338 | 188.9, 32.470 | 219.6, 32.598 |

Straight lines were put through the runs at 300, 425, 550 and 650 K. They take the two coldest runs, and further ones for as long as the framework stands, no element diffuses and the relaxed frame stays within 3 meV per atom of the coldest's (below). A line's slope is Σ (T − T̄) y / Σ (T − T̄)², where T is the temperature found and Σ (T − T̄)² = 73175 K². With y = ln V, the volume's expansion is 9.908/73175 = 135 ± 12 × 10⁻⁶/K. The same for a, b and c gives 72 ± 23, 97 ± 12 and -11 ± 20 × 10⁻⁶/K. With y the enthalpy in meV, the heat capacity is 21477/73175 = 0.2935 meV/K per atom, or 3.41 ± 0.09 k. The errors are from the blocks' errors, or from the points' scatter about the line where that is larger. These are means over that range with classical nuclei, and a classical harmonic crystal has exactly 3 k.

#### Whether it survives

The last frame of each run was relaxed at 0 K, cell and all. A crystal that only vibrated returns to its starting energy, one that gathered defects ends above it, and an end below it is a lower structure or distortion that this box can hold. The framework counts as standing if the order's mean over the atoms is over 0.2 and some element's is over 0.3.

| T (K) | Au order | I order | Cl order | Mean order | Relaxed energy (meV/atom) | Relaxed V (Å³/atom) | Atoms off their sites |
| --- | --- | --- | --- | --- | --- | --- | --- |
| 300 | 0.89 | 0.88 | 0.94 | 0.89 | 0.0 | 30.137 | 0 |
| 425 | 0.85 | 0.85 | 0.91 | 0.86 | 0.0 | 30.134 | 0 |
| 550 | 0.80 | 0.80 | 0.87 | 0.81 | 0.0 | 30.138 | 0 |
| 650 | 0.73 | 0.75 | 0.84 | 0.75 | 1.5 | 30.167 | 2 Au |
| 775 | 0.61 | 0.67 | 0.80 | 0.65 | 16.7 | 30.585 | 21 Au, 2 I, 1 Cl |

The framework stood for 50 ps at 300, 425, 550, 650 and 775 K. Relaxed at 0 K, the last frame from 300, 425 and 550 K returned to the starting structure. That from 775 K ended 16.7 meV per atom above the starting structure, with 24 atoms more than 0.7 Å from any starting site of their element, and 650 K gave a higher state too. Au changed place at 775 K without travelling far, whether by hops, by groups that turn or by a part that slid.

#### Thermal motion

The atoms' paths were followed over the last 40 ps of each run.

The mean squared displacement of Au, in Å²:

| Time (ps) | 300 K | 425 K | 550 K | 650 K | 775 K |
| --- | --- | --- | --- | --- | --- |
| 0.05 | 0.010 | 0.013 | 0.017 | 0.021 | 0.025 |
| 0.10 | 0.033 | 0.047 | 0.060 | 0.071 | 0.087 |
| 0.15 | 0.065 | 0.092 | 0.120 | 0.142 | 0.172 |
| 0.26 | 0.142 | 0.203 | 0.268 | 0.320 | 0.386 |
| 0.46 | 0.237 | 0.353 | 0.485 | 0.600 | 0.745 |
| 0.77 | 0.240 | 0.361 | 0.524 | 0.676 | 0.921 |
| 1.33 | 0.194 | 0.295 | 0.459 | 0.609 | 0.893 |
| 2.29 | 0.168 | 0.263 | 0.383 | 0.560 | 0.818 |
| 3.98 | 0.201 | 0.290 | 0.419 | 0.589 | 0.910 |
| 6.02 | 0.191 | 0.270 | 0.394 | 0.590 | 0.955 |
| 8.01 | 0.180 | 0.274 | 0.407 | 0.579 | 0.982 |
| 10.00 | 0.184 | 0.282 | 0.424 | 0.610 | 1.054 |
| 11.98 | 0.203 | 0.286 | 0.413 | 0.619 | 1.107 |
| 13.97 | 0.201 | 0.281 | 0.393 | 0.645 | 1.143 |
| 16.01 | 0.190 | 0.290 | 0.412 | 0.643 | 1.179 |

The mean squared displacement of I, in Å²:

| Time (ps) | 300 K | 425 K | 550 K | 650 K | 775 K |
| --- | --- | --- | --- | --- | --- |
| 0.05 | 0.014 | 0.020 | 0.026 | 0.031 | 0.037 |
| 0.10 | 0.043 | 0.062 | 0.080 | 0.096 | 0.115 |
| 0.15 | 0.073 | 0.104 | 0.138 | 0.161 | 0.196 |
| 0.26 | 0.139 | 0.200 | 0.271 | 0.314 | 0.379 |
| 0.46 | 0.214 | 0.311 | 0.441 | 0.531 | 0.655 |
| 0.77 | 0.232 | 0.339 | 0.493 | 0.599 | 0.755 |
| 1.33 | 0.180 | 0.271 | 0.436 | 0.549 | 0.746 |
| 2.29 | 0.163 | 0.252 | 0.367 | 0.489 | 0.627 |
| 3.98 | 0.186 | 0.271 | 0.402 | 0.519 | 0.669 |
| 6.02 | 0.181 | 0.258 | 0.374 | 0.499 | 0.656 |
| 8.01 | 0.172 | 0.257 | 0.386 | 0.488 | 0.661 |
| 10.00 | 0.173 | 0.268 | 0.408 | 0.502 | 0.688 |
| 11.98 | 0.189 | 0.274 | 0.390 | 0.501 | 0.661 |
| 13.97 | 0.192 | 0.264 | 0.390 | 0.526 | 0.653 |
| 16.01 | 0.179 | 0.273 | 0.412 | 0.498 | 0.657 |

The mean squared displacement of Cl, in Å²:

| Time (ps) | 300 K | 425 K | 550 K | 650 K | 775 K |
| --- | --- | --- | --- | --- | --- |
| 0.05 | 0.040 | 0.059 | 0.070 | 0.093 | 0.107 |
| 0.10 | 0.087 | 0.125 | 0.153 | 0.197 | 0.237 |
| 0.15 | 0.135 | 0.192 | 0.241 | 0.308 | 0.367 |
| 0.26 | 0.170 | 0.247 | 0.322 | 0.414 | 0.501 |
| 0.46 | 0.251 | 0.350 | 0.467 | 0.576 | 0.675 |
| 0.77 | 0.263 | 0.379 | 0.544 | 0.683 | 0.842 |
| 1.33 | 0.226 | 0.357 | 0.534 | 0.671 | 0.867 |
| 2.29 | 0.216 | 0.308 | 0.421 | 0.583 | 0.714 |
| 3.98 | 0.218 | 0.319 | 0.460 | 0.600 | 0.760 |
| 6.02 | 0.213 | 0.304 | 0.451 | 0.609 | 0.763 |
| 8.01 | 0.217 | 0.313 | 0.443 | 0.560 | 0.736 |
| 10.00 | 0.220 | 0.317 | 0.484 | 0.596 | 0.770 |
| 11.98 | 0.240 | 0.321 | 0.467 | 0.628 | 0.775 |
| 13.97 | 0.238 | 0.320 | 0.462 | 0.596 | 0.773 |
| 16.01 | 0.224 | 0.319 | 0.473 | 0.617 | 0.728 |

U is the variance of an atom's position along one direction, for the atoms that kept to one site, with their mean position over each picosecond within 1 Å of it, and B = 8π²U is the thermal factor that diffraction would measure. Their errors are from the scatter among copies of one site, and from how far the run was off its temperature, and are doubled, since the copies don't move independently. The counts and the furthest move compare an atom's mean position in the last picosecond with that in the first, so they leave out vibration and fast turning. D is a sixth of the slope of the mean squared displacement, between a tenth and four tenths of the run. It is resolved if it's over three times its error, from resampling the atoms, and ten atoms went beyond 2 Å, or if it's over twice its error and five went beyond 6 Å. The element then diffuses if two went beyond 6 Å, and otherwise D is an upper limit. Short of that, it changes place if any atom went beyond 2 Å, and strays if over a quarter of its atoms didn't keep to one site. Otherwise it vibrates, off its site if half its atoms ended over 0.5 Å from any.

| T (K) | Element | Atoms | Kept one site | Median from a site (Å) | U (Å²) | B (Å²) | Over 2 Å | Over 6 Å | Furthest (Å) | D (cm²/s) | Verdict |
| --- | --- | --- | --- | --- | --- | --- | --- | --- | --- | --- | --- |
| 300 | Au | 160 | 160 | 0.14 | 0.0313 ± 0.0015 | 2.47 ± 0.12 | 0 | 0 | 0.5 | not resolved | vibrates |
| 300 | I | 128 | 128 | 0.14 | 0.0299 ± 0.0015 | 2.36 ± 0.12 | 0 | 0 | 0.4 | not resolved | vibrates |
| 300 | Cl | 32 | 32 | 0.14 | 0.0366 ± 0.0020 | 2.89 ± 0.16 | 0 | 0 | 0.3 | not resolved | vibrates |
| 425 | Au | 160 | 160 | 0.16 | 0.0473 ± 0.0009 | 3.73 ± 0.07 | 0 | 0 | 0.6 | not resolved | vibrates |
| 425 | I | 128 | 128 | 0.16 | 0.0445 ± 0.0008 | 3.52 ± 0.06 | 0 | 0 | 0.6 | not resolved | vibrates |
| 425 | Cl | 32 | 32 | 0.17 | 0.0539 ± 0.0025 | 4.26 ± 0.20 | 0 | 0 | 0.5 | not resolved | vibrates |
| 550 | Au | 160 | 159 | 0.24 | 0.0689 ± 0.0018 | 5.44 ± 0.14 | 0 | 0 | 0.7 | not resolved | vibrates |
| 550 | I | 128 | 128 | 0.22 | 0.0661 ± 0.0017 | 5.22 ± 0.13 | 0 | 0 | 0.7 | not resolved | vibrates |
| 550 | Cl | 32 | 32 | 0.24 | 0.0766 ± 0.0030 | 6.05 ± 0.24 | 0 | 0 | 0.5 | not resolved | vibrates |
| 650 | Au | 160 | 140 | 0.26 | 0.0890 ± 0.0024 | 7.03 ± 0.19 | 3 | 0 | 3.1 | not resolved | changes place |
| 650 | I | 128 | 125 | 0.23 | 0.0833 ± 0.0019 | 6.58 ± 0.15 | 0 | 0 | 1.0 | not resolved | vibrates |
| 650 | Cl | 32 | 32 | 0.27 | 0.1002 ± 0.0044 | 7.91 ± 0.34 | 0 | 0 | 1.0 | not resolved | vibrates |
| 775 | Au | 160 | 95 | 0.28 | 0.1157 ± 0.0028 | 9.14 ± 0.22 | 20 | 0 | 6.0 | at most 3.89e-7 ± 1.25e-7 | changes place |
| 775 | I | 128 | 123 | 0.28 | 0.1090 ± 0.0021 | 8.61 ± 0.17 | 0 | 0 | 1.3 | not resolved | vibrates |
| 775 | Cl | 32 | 31 | 0.27 | 0.1243 ± 0.0041 | 9.81 ± 0.32 | 0 | 0 | 0.8 | not resolved | vibrates |

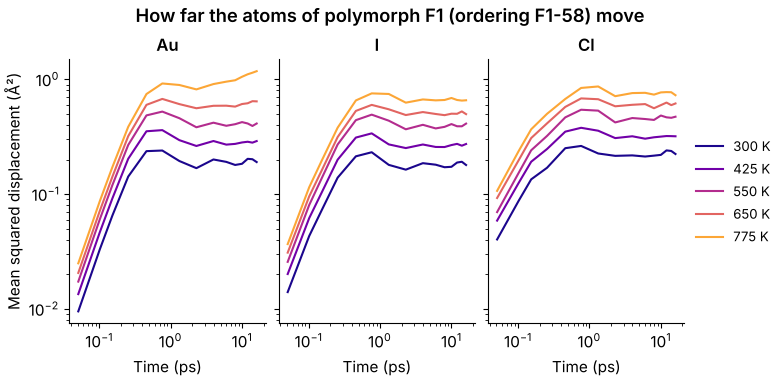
Each element's mean squared displacement against time in polymorph F1 (ordering F1-58), with no defects put in. A level line is bounded motion, such as vibration or a group's turning, and one that keeps rising is hopping, diffusion or the sliding of layers or chains.

#### Radial distributions

g(r) is the density of one element's atoms at a distance r from another's, over their mean density. It was gathered in the mean cell in steps of 0.05 Å, and is printed in steps of 0.1 Å from the first that isn't empty.

At 300 K:

| r (Å) | Au–Au | Au–I | Au–Cl | I–I | I–Cl | Cl–Cl |
| --- | --- | --- | --- | --- | --- | --- |
| 2.25 | 0 | 0 | 2.03 | 0 | 0 | 0 |
| 2.35 | 0 | 0 | 10.59 | 0 | 0 | 0 |
| 2.45 | 0 | 0.73 | 4.67 | 0 | 0 | 0 |
| 2.55 | 0 | 7.43 | 0.36 | 0 | 0 | 0 |
| 2.65 | 0.10 | 5.85 | 0 | 0 | 0 | 0 |
| 2.75 | 0.93 | 0.69 | 0 | 0 | 0 | 0 |
| 2.85 | 3.15 | 0.02 | 0 | 0 | 0 | 0 |
| 2.95 | 4.46 | 0 | 0 | 0 | 0 | 0 |
| 3.05 | 4.45 | 0 | 0 | 0 | 0 | 0 |
| 3.15 | 3.40 | 0 | 0 | 0 | 0 | 0 |
| 3.25 | 2.02 | 0.01 | 0.04 | 0 | 0 | 0 |
| 3.35 | 1.32 | 0.04 | 0.10 | 0 | 0.07 | 0.06 |
| 3.45 | 0.67 | 0.15 | 0.25 | 0.02 | 0.14 | 0.08 |
| 3.55 | 0.36 | 0.36 | 0.61 | 0.20 | 0.52 | 0.30 |
| 3.65 | 0.16 | 0.83 | 1.15 | 0.63 | 1.04 | 0.38 |
| 3.75 | 0.13 | 1.34 | 1.67 | 1.34 | 1.77 | 0.96 |
| 3.85 | 0.22 | 1.89 | 2.16 | 2.03 | 2.38 | 0.98 |
| 3.95 | 0.49 | 2.09 | 2.13 | 2.52 | 2.84 | 1.70 |
| 4.05 | 0.88 | 1.97 | 1.85 | 2.75 | 3.28 | 1.60 |
| 4.15 | 1.34 | 1.71 | 1.42 | 2.85 | 3.21 | 2.04 |
| 4.25 | 1.69 | 1.14 | 0.77 | 2.73 | 2.85 | 1.84 |
| 4.35 | 1.72 | 0.77 | 0.49 | 2.46 | 2.46 | 1.29 |
| 4.45 | 1.58 | 0.56 | 0.37 | 1.97 | 1.98 | 1.34 |
| 4.55 | 1.17 | 0.57 | 0.46 | 1.38 | 1.37 | 1.01 |
| 4.65 | 0.72 | 0.72 | 0.66 | 0.93 | 0.94 | 1.12 |
| 4.75 | 0.35 | 0.94 | 1.03 | 0.71 | 0.94 | 0.63 |
| 4.85 | 0.17 | 1.18 | 1.25 | 0.60 | 2.32 | 0.89 |
| 4.95 | 0.06 | 1.24 | 1.25 | 0.65 | 2.81 | 0.74 |
| 5.05 | 0.02 | 1.19 | 1.16 | 1.15 | 1.52 | 0.86 |
| 5.15 | 0.01 | 0.96 | 0.93 | 2.10 | 0.68 | 0.66 |
| 5.25 | 0 | 0.76 | 0.87 | 1.60 | 0.45 | 0.39 |
| 5.35 | 0 | 0.77 | 0.76 | 0.60 | 0.28 | 0.25 |
| 5.45 | 0 | 0.93 | 0.90 | 0.29 | 0.17 | 0.14 |
| 5.55 | 0.03 | 1.19 | 1.14 | 0.19 | 0.12 | 0.03 |
| 5.65 | 0.09 | 1.56 | 1.51 | 0.22 | 0.15 | 0.05 |
| 5.75 | 0.25 | 1.72 | 1.65 | 0.33 | 0.25 | 0.10 |
| 5.85 | 0.49 | 1.69 | 1.76 | 0.51 | 0.46 | 0.15 |
| 5.95 | 0.70 | 1.52 | 1.61 | 0.67 | 0.63 | 0.29 |

At 425 K:

| r (Å) | Au–Au | Au–I | Au–Cl | I–I | I–Cl | Cl–Cl |
| --- | --- | --- | --- | --- | --- | --- |
| 2.15 | 0 | 0 | 0.05 | 0 | 0 | 0 |
| 2.25 | 0 | 0 | 3.12 | 0 | 0 | 0 |
| 2.35 | 0 | 0.02 | 9.04 | 0 | 0 | 0 |
| 2.45 | 0 | 1.27 | 4.78 | 0 | 0 | 0 |
| 2.55 | 0 | 6.74 | 0.86 | 0 | 0 | 0 |
| 2.65 | 0.24 | 5.60 | 0.08 | 0 | 0 | 0 |
| 2.75 | 1.17 | 1.19 | 0.02 | 0 | 0 | 0 |
| 2.85 | 2.75 | 0.12 | 0 | 0 | 0 | 0 |
| 2.95 | 3.87 | 0.01 | 0 | 0 | 0 | 0 |
| 3.05 | 3.79 | 0 | 0.01 | 0 | 0 | 0 |
| 3.15 | 3.12 | 0.01 | 0.03 | 0 | 0 | 0.03 |
| 3.25 | 2.16 | 0.04 | 0.07 | 0 | 0.04 | 0.03 |
| 3.35 | 1.58 | 0.12 | 0.20 | 0.01 | 0.09 | 0.09 |
| 3.45 | 1.06 | 0.26 | 0.34 | 0.09 | 0.28 | 0.14 |
| 3.55 | 0.63 | 0.49 | 0.71 | 0.26 | 0.65 | 0.15 |
| 3.65 | 0.40 | 0.85 | 1.10 | 0.73 | 1.10 | 0.58 |
| 3.75 | 0.30 | 1.31 | 1.43 | 1.20 | 1.56 | 0.76 |
| 3.85 | 0.31 | 1.59 | 1.70 | 1.78 | 2.18 | 0.95 |
| 3.95 | 0.50 | 1.82 | 1.75 | 2.34 | 2.49 | 1.28 |
| 4.05 | 0.77 | 1.77 | 1.74 | 2.50 | 2.98 | 1.69 |
| 4.15 | 1.06 | 1.57 | 1.44 | 2.55 | 2.84 | 1.87 |
| 4.25 | 1.32 | 1.28 | 1.15 | 2.48 | 2.68 | 1.73 |
| 4.35 | 1.50 | 0.99 | 0.80 | 2.27 | 2.39 | 1.34 |
| 4.45 | 1.44 | 0.81 | 0.68 | 2.01 | 2.00 | 1.32 |
| 4.55 | 1.22 | 0.74 | 0.63 | 1.63 | 1.63 | 1.12 |
| 4.65 | 0.93 | 0.78 | 0.81 | 1.28 | 1.41 | 1.18 |
| 4.75 | 0.61 | 0.89 | 0.93 | 1.08 | 1.55 | 0.84 |
| 4.85 | 0.34 | 1.02 | 1.05 | 0.83 | 2.38 | 0.80 |
| 4.95 | 0.21 | 1.10 | 1.04 | 0.90 | 2.64 | 0.91 |
| 5.05 | 0.09 | 1.10 | 1.04 | 1.35 | 1.41 | 0.76 |
| 5.15 | 0.04 | 1.00 | 0.97 | 1.78 | 0.78 | 0.73 |
| 5.25 | 0.01 | 0.91 | 0.91 | 1.51 | 0.46 | 0.36 |
| 5.35 | 0.01 | 0.90 | 0.89 | 0.68 | 0.34 | 0.37 |
| 5.45 | 0.01 | 0.97 | 0.96 | 0.32 | 0.23 | 0.22 |
| 5.55 | 0.05 | 1.19 | 1.19 | 0.24 | 0.17 | 0.10 |
| 5.65 | 0.12 | 1.37 | 1.42 | 0.25 | 0.23 | 0.15 |
| 5.75 | 0.23 | 1.52 | 1.51 | 0.33 | 0.26 | 0.15 |
| 5.85 | 0.41 | 1.51 | 1.62 | 0.41 | 0.37 | 0.20 |
| 5.95 | 0.58 | 1.41 | 1.48 | 0.55 | 0.53 | 0.29 |

At 550 K:

| r (Å) | Au–Au | Au–I | Au–Cl | I–I | I–Cl | Cl–Cl |
| --- | --- | --- | --- | --- | --- | --- |
| 2.15 | 0 | 0 | 0.14 | 0 | 0 | 0 |
| 2.25 | 0 | 0 | 3.67 | 0 | 0 | 0 |
| 2.35 | 0 | 0.04 | 8.02 | 0 | 0 | 0 |
| 2.45 | 0 | 1.50 | 4.83 | 0 | 0 | 0 |
| 2.55 | 0.04 | 6.44 | 1.31 | 0 | 0 | 0 |
| 2.65 | 0.34 | 5.40 | 0.12 | 0 | 0 | 0 |
| 2.75 | 1.38 | 1.49 | 0.03 | 0 | 0 | 0 |
| 2.85 | 2.65 | 0.21 | 0.02 | 0 | 0 | 0 |
| 2.95 | 3.43 | 0.02 | 0.01 | 0 | 0 | 0 |
| 3.05 | 3.43 | 0.01 | 0.01 | 0 | 0 | 0 |
| 3.15 | 2.68 | 0.03 | 0.08 | 0 | 0.02 | 0 |
| 3.25 | 2.22 | 0.08 | 0.14 | 0 | 0.08 | 0.03 |
| 3.35 | 1.67 | 0.17 | 0.29 | 0.03 | 0.21 | 0.20 |
| 3.45 | 1.21 | 0.34 | 0.46 | 0.12 | 0.51 | 0.27 |
| 3.55 | 0.83 | 0.57 | 0.80 | 0.35 | 0.74 | 0.36 |
| 3.65 | 0.63 | 0.91 | 1.12 | 0.75 | 1.04 | 0.61 |
| 3.75 | 0.43 | 1.18 | 1.44 | 1.21 | 1.66 | 0.72 |
| 3.85 | 0.46 | 1.45 | 1.46 | 1.72 | 1.92 | 0.94 |
| 3.95 | 0.53 | 1.62 | 1.63 | 2.09 | 2.35 | 1.25 |
| 4.05 | 0.74 | 1.64 | 1.50 | 2.26 | 2.44 | 1.53 |
| 4.15 | 0.97 | 1.51 | 1.37 | 2.30 | 2.64 | 1.53 |
| 4.25 | 1.15 | 1.31 | 1.07 | 2.32 | 2.42 | 1.39 |
| 4.35 | 1.28 | 1.13 | 1.01 | 2.25 | 2.30 | 1.41 |
| 4.45 | 1.26 | 0.95 | 0.78 | 2.07 | 2.06 | 1.28 |
| 4.55 | 1.16 | 0.85 | 0.75 | 1.67 | 1.78 | 1.24 |
| 4.65 | 0.93 | 0.85 | 0.87 | 1.43 | 1.62 | 1.06 |
| 4.75 | 0.75 | 0.87 | 0.90 | 1.21 | 1.78 | 1.11 |
| 4.85 | 0.51 | 0.96 | 0.90 | 1.01 | 2.63 | 1.02 |
| 4.95 | 0.31 | 1.03 | 0.98 | 1.05 | 2.44 | 0.89 |
| 5.05 | 0.18 | 1.02 | 1.00 | 1.41 | 1.59 | 0.69 |
| 5.15 | 0.11 | 1.03 | 1.08 | 1.78 | 0.89 | 0.87 |
| 5.25 | 0.05 | 0.99 | 0.96 | 1.39 | 0.51 | 0.39 |
| 5.35 | 0.03 | 1.00 | 0.98 | 0.74 | 0.35 | 0.24 |
| 5.45 | 0.03 | 1.07 | 1.07 | 0.40 | 0.26 | 0.23 |
| 5.55 | 0.07 | 1.15 | 1.17 | 0.31 | 0.22 | 0.19 |
| 5.65 | 0.14 | 1.27 | 1.29 | 0.32 | 0.23 | 0.09 |
| 5.75 | 0.25 | 1.33 | 1.36 | 0.34 | 0.31 | 0.17 |
| 5.85 | 0.39 | 1.39 | 1.35 | 0.46 | 0.37 | 0.23 |
| 5.95 | 0.52 | 1.35 | 1.34 | 0.51 | 0.52 | 0.26 |

At 650 K:

| r (Å) | Au–Au | Au–I | Au–Cl | I–I | I–Cl | Cl–Cl |
| --- | --- | --- | --- | --- | --- | --- |
| 2.05 | 0 | 0 | 0.01 | 0 | 0 | 0 |
| 2.15 | 0 | 0 | 0.44 | 0 | 0 | 0 |
| 2.25 | 0 | 0 | 4.06 | 0 | 0 | 0 |
| 2.35 | 0 | 0.11 | 7.41 | 0 | 0 | 0 |
| 2.45 | 0 | 1.99 | 4.62 | 0 | 0 | 0 |
| 2.55 | 0.06 | 6.04 | 1.54 | 0 | 0 | 0 |
| 2.65 | 0.44 | 5.05 | 0.34 | 0 | 0 | 0 |
| 2.75 | 1.46 | 1.76 | 0.06 | 0 | 0 | 0 |
| 2.85 | 2.50 | 0.40 | 0.02 | 0 | 0 | 0 |
| 2.95 | 2.93 | 0.08 | 0.03 | 0 | 0 | 0 |
| 3.05 | 2.77 | 0.06 | 0.04 | 0 | 0.01 | 0 |
| 3.15 | 2.44 | 0.10 | 0.10 | 0 | 0.02 | 0.03 |
| 3.25 | 2.10 | 0.15 | 0.23 | 0.01 | 0.09 | 0.09 |
| 3.35 | 1.72 | 0.27 | 0.42 | 0.05 | 0.21 | 0.24 |
| 3.45 | 1.33 | 0.46 | 0.51 | 0.14 | 0.44 | 0.36 |
| 3.55 | 1.09 | 0.63 | 0.84 | 0.31 | 0.87 | 0.21 |
| 3.65 | 0.83 | 0.84 | 0.94 | 0.66 | 1.15 | 0.78 |
| 3.75 | 0.69 | 1.14 | 1.29 | 1.09 | 1.41 | 0.66 |
| 3.85 | 0.59 | 1.34 | 1.37 | 1.44 | 1.75 | 1.05 |
| 3.95 | 0.64 | 1.44 | 1.40 | 1.88 | 2.12 | 1.06 |
| 4.05 | 0.71 | 1.47 | 1.44 | 2.06 | 2.31 | 1.44 |
| 4.15 | 0.85 | 1.35 | 1.22 | 2.20 | 2.46 | 1.47 |
| 4.25 | 0.96 | 1.28 | 1.08 | 2.23 | 2.25 | 1.57 |
| 4.35 | 1.09 | 1.14 | 1.06 | 2.19 | 2.11 | 1.57 |
| 4.45 | 1.03 | 1.07 | 0.94 | 2.01 | 2.10 | 1.29 |
| 4.55 | 1.06 | 0.95 | 0.83 | 1.78 | 1.86 | 1.30 |
| 4.65 | 0.98 | 0.92 | 0.88 | 1.65 | 1.83 | 1.46 |
| 4.75 | 0.76 | 0.93 | 0.89 | 1.40 | 2.21 | 1.18 |
| 4.85 | 0.66 | 0.94 | 0.90 | 1.26 | 2.64 | 0.99 |
| 4.95 | 0.49 | 0.98 | 0.98 | 1.37 | 2.47 | 0.80 |
| 5.05 | 0.35 | 1.05 | 0.98 | 1.61 | 1.63 | 0.73 |
| 5.15 | 0.24 | 1.02 | 0.97 | 1.77 | 0.95 | 0.54 |
| 5.25 | 0.15 | 1.03 | 0.99 | 1.28 | 0.60 | 0.47 |
| 5.35 | 0.13 | 1.05 | 1.04 | 0.75 | 0.41 | 0.34 |
| 5.45 | 0.11 | 1.09 | 1.09 | 0.49 | 0.36 | 0.20 |
| 5.55 | 0.15 | 1.12 | 1.19 | 0.32 | 0.30 | 0.12 |
| 5.65 | 0.21 | 1.21 | 1.21 | 0.30 | 0.29 | 0.16 |
| 5.75 | 0.27 | 1.25 | 1.28 | 0.35 | 0.32 | 0.16 |
| 5.85 | 0.39 | 1.24 | 1.36 | 0.39 | 0.37 | 0.27 |
| 5.95 | 0.51 | 1.28 | 1.29 | 0.47 | 0.49 | 0.46 |

At 775 K:

| r (Å) | Au–Au | Au–I | Au–Cl | I–I | I–Cl | Cl–Cl |
| --- | --- | --- | --- | --- | --- | --- |
| 2.05 | 0 | 0 | 0.01 | 0 | 0 | 0 |
| 2.15 | 0 | 0 | 0.44 | 0 | 0 | 0 |
| 2.25 | 0 | 0 | 3.66 | 0 | 0 | 0 |
| 2.35 | 0 | 0.13 | 7.07 | 0 | 0 | 0 |
| 2.45 | 0.01 | 1.97 | 4.60 | 0 | 0 | 0 |
| 2.55 | 0.20 | 5.40 | 1.82 | 0 | 0 | 0 |
| 2.65 | 0.84 | 4.80 | 0.48 | 0 | 0 | 0 |
| 2.75 | 1.94 | 2.12 | 0.16 | 0 | 0 | 0 |
| 2.85 | 2.56 | 0.70 | 0.07 | 0 | 0 | 0 |
| 2.95 | 2.86 | 0.27 | 0.07 | 0 | 0 | 0 |
| 3.05 | 2.66 | 0.19 | 0.14 | 0 | 0.01 | 0 |
| 3.15 | 2.17 | 0.19 | 0.24 | 0 | 0.06 | 0.07 |
| 3.25 | 1.84 | 0.31 | 0.29 | 0.03 | 0.15 | 0.03 |
| 3.35 | 1.42 | 0.41 | 0.45 | 0.04 | 0.27 | 0.18 |
| 3.45 | 1.28 | 0.60 | 0.66 | 0.19 | 0.57 | 0.42 |
| 3.55 | 1.00 | 0.71 | 0.89 | 0.39 | 0.76 | 0.56 |
| 3.65 | 0.85 | 0.94 | 1.04 | 0.74 | 1.31 | 0.60 |
| 3.75 | 0.84 | 1.07 | 1.21 | 1.11 | 1.43 | 0.62 |
| 3.85 | 0.80 | 1.25 | 1.18 | 1.49 | 1.73 | 1.15 |
| 3.95 | 0.77 | 1.29 | 1.35 | 1.72 | 2.01 | 1.01 |
| 4.05 | 0.80 | 1.24 | 1.28 | 1.96 | 2.02 | 1.18 |
| 4.15 | 0.88 | 1.28 | 1.18 | 2.05 | 2.23 | 1.26 |
| 4.25 | 0.94 | 1.20 | 1.10 | 2.20 | 2.18 | 1.26 |
| 4.35 | 0.96 | 1.06 | 0.99 | 2.09 | 2.13 | 1.36 |
| 4.45 | 0.98 | 0.96 | 0.94 | 1.98 | 2.10 | 1.47 |
| 4.55 | 0.90 | 0.92 | 0.88 | 1.81 | 1.92 | 1.16 |
| 4.65 | 0.81 | 0.88 | 0.88 | 1.66 | 1.89 | 1.13 |
| 4.75 | 0.70 | 0.93 | 0.88 | 1.43 | 2.15 | 1.01 |
| 4.85 | 0.62 | 0.99 | 0.93 | 1.28 | 2.56 | 1.01 |
| 4.95 | 0.50 | 0.97 | 1.00 | 1.39 | 2.36 | 1.00 |
| 5.05 | 0.39 | 1.03 | 0.97 | 1.61 | 1.71 | 0.75 |
| 5.15 | 0.31 | 1.02 | 0.97 | 1.69 | 1.06 | 0.62 |
| 5.25 | 0.27 | 0.97 | 1.02 | 1.28 | 0.68 | 0.46 |
| 5.35 | 0.24 | 1.07 | 1.05 | 0.91 | 0.54 | 0.51 |
| 5.45 | 0.27 | 1.09 | 1.07 | 0.58 | 0.41 | 0.35 |
| 5.55 | 0.28 | 1.12 | 1.20 | 0.46 | 0.33 | 0.38 |
| 5.65 | 0.35 | 1.17 | 1.20 | 0.39 | 0.37 | 0.26 |
| 5.75 | 0.42 | 1.22 | 1.21 | 0.40 | 0.37 | 0.30 |
| 5.85 | 0.51 | 1.26 | 1.31 | 0.44 | 0.42 | 0.37 |
| 5.95 | 0.60 | 1.27 | 1.28 | 0.49 | 0.47 | 0.31 |

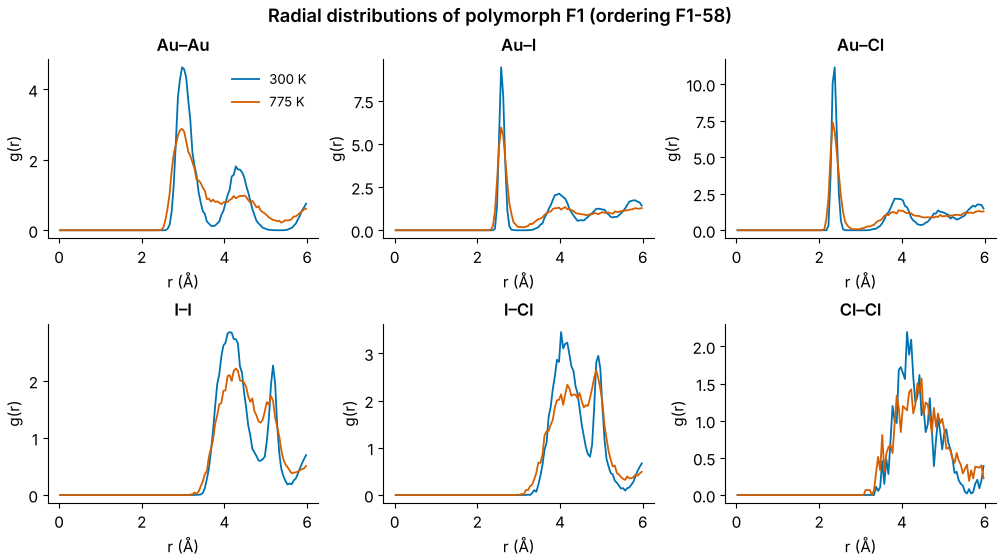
The radial distribution of each pair of elements in polymorph F1 (ordering F1-58), at 300 and 775 K.

The number of neighbours is the integral of 4πr²ρ g(r) out to the minimum after the first peak, on the finer steps. A peak under 0.8 doesn't count, and a pair is left out unless g(r), smoothed, then falls to under 1 and under 0.6 of the peak within the range gathered.

| T (K) | Pair | Peak (Å) | Height | Minimum (Å) | Of the second round the first | Of the first round the second |
| --- | --- | --- | --- | --- | --- | --- |
| 300 | Au–Au | 2.98 | 4.6 | 3.75 | 4.01 | 4.01 |
| 425 | Au–Au | 2.98 | 4.0 | 3.80 | 4.03 | 4.03 |
| 550 | Au–Au | 3.03 | 3.5 | 3.85 | 4.07 | 4.07 |
| 650 | Au–Au | 2.98 | 3.0 | 3.90 | 4.04 | 4.04 |
| 775 | Au–Au | 2.98 | 2.9 | 5.35 | 7.92 | 7.92 |
| 300 | Au–I | 2.58 | 9.4 | 3.10 | 1.60 | 2.00 |
| 425 | Au–I | 2.58 | 7.9 | 3.05 | 1.60 | 2.00 |
| 550 | Au–I | 2.58 | 7.4 | 3.05 | 1.60 | 2.00 |
| 650 | Au–I | 2.58 | 6.7 | 3.05 | 1.61 | 2.01 |
| 775 | Au–I | 2.58 | 6.0 | 3.10 | 1.64 | 2.05 |
| 300 | Au–Cl | 2.38 | 11.1 | 2.80 | 0.40 | 2.00 |
| 425 | Au–Cl | 2.38 | 9.5 | 2.95 | 0.40 | 2.00 |
| 550 | Au–Cl | 2.38 | 8.3 | 2.95 | 0.40 | 2.00 |
| 650 | Au–Cl | 2.38 | 7.6 | 2.90 | 0.40 | 2.00 |
| 775 | Au–Cl | 2.33 | 7.4 | 2.90 | 0.40 | 1.99 |
| 300 | I–I | 4.12 | 2.9 | 4.90 | 6.57 | 6.57 |
| 425 | I–I | 4.12 | 2.6 | 4.90 | 6.53 | 6.53 |
| 300 | I–Cl | 4.03 | 3.5 | 4.70 | 1.70 | 6.81 |
| 300 | Cl–Cl | 4.12 | 2.2 | 5.65 | 1.50 | 1.50 |
| 425 | Cl–Cl | 4.17 | 2.0 | 5.60 | 1.50 | 1.50 |
| 550 | Cl–Cl | 4.17 | 1.7 | 5.65 | 1.49 | 1.49 |
| 650 | Cl–Cl | 4.23 | 1.7 | 5.60 | 1.49 | 1.49 |
| 775 | Cl–Cl | 4.48 | 1.6 | 5.70 | 1.51 | 1.51 |

#### Vibrational spectra

Each element's spectrum is the power of the Fourier transform of its velocities, in overlapping windows of 4 ps, with the frequencies corrected for the time step. For comparison the 960 harmonic modes of the same box were found at 0 K by finite displacements, up to 9.2 THz, and none is imaginary beyond 0.3i THz. The difference between the two is from expansion and anharmonic motion.

The spectrum of Au in 1/THz, smoothed by a Gaussian of σ = 0.15 THz, up to 10.4 THz and without the empty rows:

| THz | Harmonic | 300 K | 425 K | 550 K | 650 K | 775 K |
| --- | --- | --- | --- | --- | --- | --- |
| 0.12 | 0.019 | 0.041 | 0.048 | 0.064 | 0.075 | 0.101 |
| 0.38 | 0.117 | 0.178 | 0.192 | 0.229 | 0.249 | 0.293 |
| 0.62 | 0.320 | 0.396 | 0.412 | 0.442 | 0.482 | 0.499 |
| 0.88 | 0.502 | 0.541 | 0.570 | 0.581 | 0.607 | 0.575 |
| 1.12 | 0.547 | 0.590 | 0.610 | 0.619 | 0.593 | 0.536 |
| 1.38 | 0.520 | 0.550 | 0.531 | 0.527 | 0.468 | 0.424 |
| 1.62 | 0.393 | 0.427 | 0.373 | 0.349 | 0.296 | 0.281 |
| 1.88 | 0.414 | 0.279 | 0.215 | 0.188 | 0.164 | 0.172 |
| 2.12 | 0.348 | 0.138 | 0.106 | 0.095 | 0.092 | 0.109 |
| 2.38 | 0.101 | 0.065 | 0.060 | 0.060 | 0.062 | 0.076 |
| 2.62 | 0.010 | 0.045 | 0.044 | 0.045 | 0.046 | 0.057 |
| 2.88 | 0.010 | 0.033 | 0.031 | 0.032 | 0.033 | 0.044 |
| 3.12 | 0.003 | 0.021 | 0.021 | 0.022 | 0.025 | 0.035 |
| 3.38 | 0.003 | 0.015 | 0.017 | 0.019 | 0.022 | 0.032 |
| 3.62 | 0.008 | 0.015 | 0.018 | 0.018 | 0.022 | 0.031 |
| 3.88 | 0.015 | 0.017 | 0.020 | 0.020 | 0.023 | 0.031 |
| 4.12 | 0.014 | 0.018 | 0.022 | 0.022 | 0.026 | 0.034 |
| 4.38 | 0.018 | 0.022 | 0.028 | 0.027 | 0.033 | 0.041 |
| 4.62 | 0.030 | 0.033 | 0.040 | 0.039 | 0.047 | 0.051 |
| 4.88 | 0.059 | 0.047 | 0.055 | 0.054 | 0.064 | 0.062 |
| 5.12 | 0.053 | 0.057 | 0.067 | 0.067 | 0.079 | 0.072 |
| 5.38 | 0.056 | 0.067 | 0.080 | 0.082 | 0.090 | 0.085 |
| 5.62 | 0.067 | 0.082 | 0.095 | 0.095 | 0.097 | 0.089 |
| 5.88 | 0.086 | 0.096 | 0.101 | 0.088 | 0.084 | 0.068 |
| 6.12 | 0.112 | 0.076 | 0.073 | 0.056 | 0.049 | 0.038 |
| 6.38 | 0.051 | 0.033 | 0.033 | 0.025 | 0.023 | 0.021 |
| 6.62 | 0.006 | 0.016 | 0.019 | 0.016 | 0.016 | 0.015 |
| 6.88 | 0.028 | 0.019 | 0.020 | 0.016 | 0.015 | 0.012 |
| 7.12 | 0.033 | 0.016 | 0.016 | 0.014 | 0.013 | 0.010 |
| 7.38 | 0.006 | 0.008 | 0.009 | 0.009 | 0.010 | 0.008 |
| 7.62 | 0.000 | 0.003 | 0.005 | 0.006 | 0.008 | 0.007 |
| 7.88 | 0.000 | 0.002 | 0.004 | 0.004 | 0.007 | 0.007 |
| 8.12 | 0.000 | 0.002 | 0.004 | 0.005 | 0.007 | 0.007 |
| 8.38 | 0.000 | 0.003 | 0.004 | 0.006 | 0.008 | 0.007 |
| 8.62 | 0.001 | 0.005 | 0.007 | 0.009 | 0.010 | 0.009 |
| 8.88 | 0.012 | 0.011 | 0.011 | 0.012 | 0.010 | 0.009 |
| 9.12 | 0.025 | 0.012 | 0.010 | 0.009 | 0.008 | 0.007 |
| 9.38 | 0.006 | 0.005 | 0.005 | 0.005 | 0.005 | 0.005 |
| 9.62 | 0.000 | 0.002 | 0.003 | 0.003 | 0.003 | 0.003 |
| 9.88 | 0.000 | 0.001 | 0.002 | 0.002 | 0.002 | 0.002 |
| 10.12 | 0.000 | 0.001 | 0.001 | 0.001 | 0.002 | 0.002 |
| 10.38 | 0.000 | 0.001 | 0.001 | 0.001 | 0.001 | 0.001 |

The spectrum of I in 1/THz, smoothed by a Gaussian of σ = 0.15 THz, up to 10.4 THz and without the empty rows:

| THz | Harmonic | 300 K | 425 K | 550 K | 650 K | 775 K |
| --- | --- | --- | --- | --- | --- | --- |
| 0.12 | 0.012 | 0.027 | 0.029 | 0.039 | 0.041 | 0.048 |
| 0.38 | 0.074 | 0.114 | 0.111 | 0.137 | 0.133 | 0.145 |
| 0.62 | 0.197 | 0.234 | 0.215 | 0.239 | 0.237 | 0.243 |
| 0.88 | 0.274 | 0.280 | 0.261 | 0.274 | 0.281 | 0.295 |
| 1.12 | 0.257 | 0.306 | 0.304 | 0.324 | 0.324 | 0.341 |
| 1.38 | 0.340 | 0.389 | 0.388 | 0.400 | 0.363 | 0.357 |
| 1.62 | 0.446 | 0.398 | 0.374 | 0.360 | 0.298 | 0.280 |
| 1.88 | 0.385 | 0.253 | 0.219 | 0.201 | 0.163 | 0.162 |
| 2.12 | 0.113 | 0.097 | 0.080 | 0.076 | 0.071 | 0.086 |
| 2.38 | 0.012 | 0.034 | 0.033 | 0.038 | 0.043 | 0.059 |
| 2.62 | 0.004 | 0.026 | 0.028 | 0.034 | 0.040 | 0.057 |
| 2.88 | 0.013 | 0.031 | 0.032 | 0.037 | 0.043 | 0.065 |
| 3.12 | 0.026 | 0.053 | 0.051 | 0.056 | 0.065 | 0.090 |
| 3.38 | 0.114 | 0.109 | 0.106 | 0.102 | 0.117 | 0.131 |
| 3.62 | 0.195 | 0.163 | 0.169 | 0.152 | 0.172 | 0.164 |
| 3.88 | 0.218 | 0.175 | 0.193 | 0.182 | 0.194 | 0.182 |
| 4.12 | 0.147 | 0.158 | 0.182 | 0.177 | 0.190 | 0.182 |
| 4.38 | 0.142 | 0.137 | 0.160 | 0.155 | 0.178 | 0.165 |
| 4.62 | 0.124 | 0.126 | 0.144 | 0.144 | 0.162 | 0.153 |
| 4.88 | 0.140 | 0.137 | 0.152 | 0.152 | 0.165 | 0.152 |
| 5.12 | 0.141 | 0.150 | 0.158 | 0.157 | 0.168 | 0.144 |
| 5.38 | 0.138 | 0.141 | 0.147 | 0.147 | 0.150 | 0.134 |
| 5.62 | 0.120 | 0.132 | 0.138 | 0.135 | 0.130 | 0.120 |
| 5.88 | 0.124 | 0.135 | 0.130 | 0.114 | 0.104 | 0.086 |
| 6.12 | 0.149 | 0.101 | 0.089 | 0.069 | 0.059 | 0.046 |
| 6.38 | 0.065 | 0.041 | 0.036 | 0.029 | 0.025 | 0.022 |
| 6.62 | 0.005 | 0.012 | 0.013 | 0.013 | 0.013 | 0.013 |
| 6.88 | 0.007 | 0.008 | 0.009 | 0.009 | 0.009 | 0.010 |
| 7.12 | 0.008 | 0.006 | 0.007 | 0.006 | 0.007 | 0.007 |
| 7.38 | 0.001 | 0.003 | 0.004 | 0.004 | 0.005 | 0.006 |
| 7.62 | 0.000 | 0.002 | 0.003 | 0.003 | 0.004 | 0.005 |
| 7.88 | 0.000 | 0.002 | 0.002 | 0.003 | 0.003 | 0.004 |
| 8.12 | 0.000 | 0.001 | 0.002 | 0.002 | 0.003 | 0.003 |
| 8.38 | 0.000 | 0.001 | 0.002 | 0.002 | 0.003 | 0.003 |
| 8.62 | 0.000 | 0.001 | 0.002 | 0.002 | 0.003 | 0.003 |
| 8.88 | 0.000 | 0.001 | 0.002 | 0.002 | 0.003 | 0.003 |
| 9.12 | 0.001 | 0.001 | 0.002 | 0.002 | 0.003 | 0.003 |
| 9.38 | 0.000 | 0.001 | 0.002 | 0.002 | 0.002 | 0.003 |
| 9.62 | 0.000 | 0.001 | 0.002 | 0.002 | 0.002 | 0.002 |
| 9.88 | 0.000 | 0.001 | 0.002 | 0.002 | 0.002 | 0.002 |
| 10.12 | 0.000 | 0.001 | 0.001 | 0.001 | 0.002 | 0.002 |
| 10.38 | 0.000 | 0.001 | 0.001 | 0.001 | 0.001 | 0.001 |

The spectrum of Cl in 1/THz, smoothed by a Gaussian of σ = 0.15 THz, up to 10.4 THz and without the empty rows:

| THz | Harmonic | 300 K | 425 K | 550 K | 650 K | 775 K |
| --- | --- | --- | --- | --- | --- | --- |
| 0.12 | 0.004 | 0.008 | 0.009 | 0.011 | 0.011 | 0.014 |
| 0.38 | 0.025 | 0.035 | 0.035 | 0.042 | 0.038 | 0.045 |
| 0.62 | 0.066 | 0.074 | 0.068 | 0.072 | 0.067 | 0.072 |
| 0.88 | 0.078 | 0.080 | 0.071 | 0.070 | 0.071 | 0.073 |
| 1.12 | 0.051 | 0.063 | 0.061 | 0.059 | 0.061 | 0.062 |
| 1.38 | 0.058 | 0.057 | 0.056 | 0.056 | 0.055 | 0.055 |
| 1.62 | 0.049 | 0.049 | 0.046 | 0.047 | 0.046 | 0.051 |
| 1.88 | 0.039 | 0.035 | 0.033 | 0.037 | 0.042 | 0.060 |
| 2.12 | 0.021 | 0.033 | 0.043 | 0.056 | 0.078 | 0.122 |
| 2.38 | 0.013 | 0.140 | 0.167 | 0.215 | 0.231 | 0.280 |
| 2.62 | 0.259 | 0.466 | 0.401 | 0.447 | 0.376 | 0.367 |
| 2.88 | 0.716 | 0.509 | 0.362 | 0.366 | 0.268 | 0.240 |
| 3.12 | 0.185 | 0.186 | 0.116 | 0.115 | 0.086 | 0.092 |
| 3.38 | 0.007 | 0.028 | 0.026 | 0.029 | 0.031 | 0.043 |
| 3.62 | 0.007 | 0.015 | 0.018 | 0.019 | 0.024 | 0.032 |
| 3.88 | 0.014 | 0.016 | 0.019 | 0.019 | 0.023 | 0.032 |
| 4.12 | 0.011 | 0.018 | 0.022 | 0.023 | 0.025 | 0.036 |
| 4.38 | 0.018 | 0.026 | 0.032 | 0.030 | 0.036 | 0.046 |
| 4.62 | 0.051 | 0.044 | 0.051 | 0.047 | 0.054 | 0.061 |
| 4.88 | 0.078 | 0.066 | 0.071 | 0.071 | 0.076 | 0.076 |
| 5.12 | 0.066 | 0.076 | 0.080 | 0.079 | 0.081 | 0.074 |
| 5.38 | 0.067 | 0.064 | 0.066 | 0.063 | 0.062 | 0.061 |
| 5.62 | 0.042 | 0.043 | 0.046 | 0.045 | 0.046 | 0.054 |
| 5.88 | 0.025 | 0.032 | 0.039 | 0.038 | 0.045 | 0.058 |
| 6.12 | 0.020 | 0.029 | 0.045 | 0.041 | 0.052 | 0.075 |
| 6.38 | 0.005 | 0.045 | 0.081 | 0.066 | 0.078 | 0.102 |
| 6.62 | 0.034 | 0.128 | 0.158 | 0.126 | 0.128 | 0.124 |
| 6.88 | 0.355 | 0.234 | 0.237 | 0.183 | 0.167 | 0.128 |
| 7.12 | 0.446 | 0.218 | 0.217 | 0.172 | 0.162 | 0.122 |
| 7.38 | 0.079 | 0.108 | 0.128 | 0.119 | 0.138 | 0.113 |
| 7.62 | 0.001 | 0.048 | 0.082 | 0.086 | 0.122 | 0.106 |
| 7.88 | 0.000 | 0.040 | 0.073 | 0.075 | 0.115 | 0.104 |
| 8.12 | 0.000 | 0.042 | 0.071 | 0.081 | 0.125 | 0.115 |
| 8.38 | 0.000 | 0.052 | 0.087 | 0.115 | 0.159 | 0.140 |
| 8.62 | 0.014 | 0.117 | 0.159 | 0.199 | 0.204 | 0.177 |
| 8.88 | 0.306 | 0.281 | 0.257 | 0.263 | 0.211 | 0.179 |
| 9.12 | 0.629 | 0.289 | 0.230 | 0.193 | 0.152 | 0.132 |
| 9.38 | 0.154 | 0.121 | 0.104 | 0.082 | 0.077 | 0.081 |
| 9.62 | 0.004 | 0.026 | 0.032 | 0.032 | 0.037 | 0.046 |
| 9.88 | 0.000 | 0.009 | 0.014 | 0.017 | 0.022 | 0.025 |
| 10.12 | 0.000 | 0.006 | 0.009 | 0.012 | 0.014 | 0.016 |
| 10.38 | 0.000 | 0.004 | 0.007 | 0.009 | 0.010 | 0.012 |

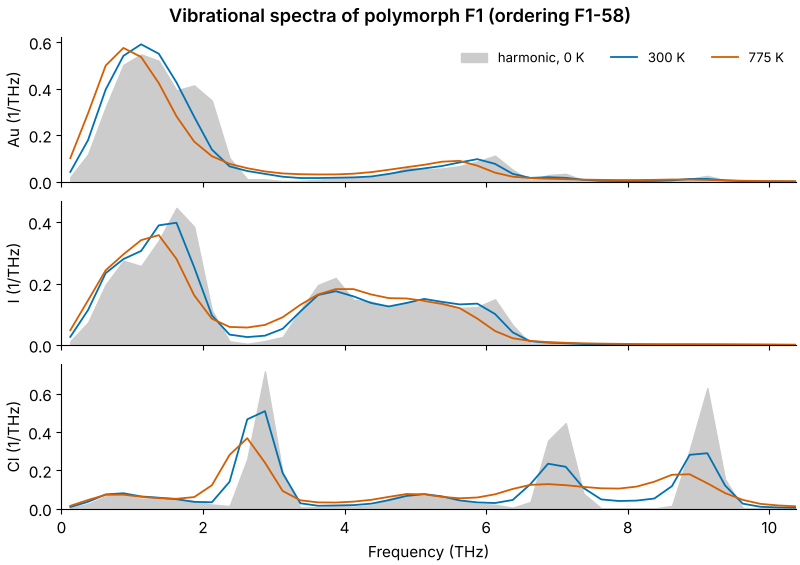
Each element's vibrational spectrum in polymorph F1 (ordering F1-58), from its velocities at 300 and 775 K, over the harmonic spectrum of the same box at 0 K (grey). Each curve has an area of 1.

Each element's mean frequency is the first moment of its spectrum before smoothing, from 0.2 THz to a quarter above the highest harmonic mode. Broad tails count in it, so it can rise while the peaks fall. The table has it in THz, with the error from the scatter between parts of the run, and its change from the harmonic one.

| Element | Harmonic | 300 K | 425 K | 550 K | 650 K | 775 K |
| --- | --- | --- | --- | --- | --- | --- |
| Au | 2.13 | 2.02 ± 0.01 (−4.9%) | 2.08 ± 0.02 (−2.1%) | 2.00 ± 0.03 (−5.7%) | 2.04 ± 0.02 (−4.2%) | 2.00 ± 0.03 (−6.1%) |
| I | 2.94 | 2.87 ± 0.03 (−2.3%) | 2.96 ± 0.05 (+0.7%) | 2.87 ± 0.02 (−2.5%) | 2.95 ± 0.02 (+0.3%) | 2.85 ± 0.04 (−3.1%) |
| Cl | 5.60 | 5.22 ± 0.12 (−6.7%) | 5.48 ± 0.10 (−2.0%) | 5.35 ± 0.08 (−4.5%) | 5.49 ± 0.06 (−1.9%) | 5.26 ± 0.11 (−6.0%) |

### Over the orderings

Averaged over these orderings, with their spread and their mean error in quadrature, the volume at 300 K is 31.314 ± 0.166 Å³ per atom, the volume's expansion is 128 ± 18 × 10⁻⁶/K and the heat capacity is 3.35 ± 0.09 k per atom.

## NMR shieldings of Au5I4Cl, polymorph F1

A magnetic field drives currents in the electrons, whose own field at a nucleus is −σB. The shielding tensor σ has principal values σ₁₁ ≤ σ₂₂ ≤ σ₃₃. Their mean is the isotropic shielding, which places a line under fast spinning. The span σ₃₃ − σ₁₁ and the skew, 3(mean − σ₂₂)/span, give the shape of a powder's line at rest. A spectrum shows shifts and not shieldings, δ = σ(reference) − σ, so each reference here is calculated too.

VASP finds the currents by linear response with gauge-including projectors (GIPAW), at a cutoff of 600 eV and with scalar relativity. It has that response neither for hybrids nor with the kinetic-energy density, so the functional is r²SCAN-L, the form of r²SCAN that takes the density's Laplacian in its place, on the structures as r²SCAN+rVV10 relaxed them. Its gaps are too narrow, which tends to stretch the differences between sites. The k-meshes are moved off Γ, which makes them converge faster, and each crystal is run on two. Their difference is the error bar, which leaves out the functional's error, vibrations and spin–orbit coupling. That last omission matters at and beside I, Au.

VASP lists each atom's tensor without and with the field of the sample's own magnetisation. The first is used here, and that field is added for a sphere from the valence electrons' susceptibility, since spherical cores add nothing to another nucleus's isotropic shielding. VASP has two approximations to that susceptibility, and this is the one called vGv, whereas its own second column takes pGv. The tensors are then averaged over the crystal's symmetry, of which VASP may use only a part.

Orderings of polymorph F1: F1-219, P1, 40 atoms, standing for orderings with 35% of the polymorph's weight at 300 K; F1-58, P1, 40 atoms, standing for orderings with 33% of the polymorph's weight at 300 K. Taken as metals: Au.

For reference, AuI3, Au and AuCl3 are relaxed in the same way and put through the same calculation. They made up the lowest mixture of competing phases at 0 K in the learned potential of the structure search. DFT may favour another mixture, so a sample that split could hold other phases, with other spectra.

### Au5I4Cl, polymorph F1, ordering F1-219

Within 0.02 Å its space group is P1, and its cell of 40 atoms has these vectors in Å, which fix x, y and z: a₁ = (9.4993, 0.0000, 0.0000); a₂ = (0.0339, 9.5001, 0.0000); a₃ = (3.8377, 1.8110, 13.7663). Each atom's number in VASP's tables for this cell (a supercell has its own), its site and its fractional coordinates are:

```
  1 Cl1   0.04469 0.02345 0.39129
  2 Cl2   0.63986 0.32289 0.89092
  3 Cl3   0.05876 0.77424 0.10773
  4 Cl4   0.25025 0.12509 0.89089
  5 I1    0.84581 0.92586 0.91101
  6 I2    0.06146 0.27769 0.59253
  7 I3    0.26817 0.38488 0.08816
  8 I4    0.64824 0.82209 0.39972
  9 I5    0.43042 0.72470 0.91004
 10 I6    0.66714 0.08087 0.59863
 11 I7    0.86989 0.17131 0.09714
 12 I8    0.23768 0.62990 0.40059
 13 I9    0.03481 0.51167 0.90746
 14 I10   0.25957 0.88241 0.60090
 15 I11   0.45207 0.98450 0.09528
 16 I12   0.84230 0.41151 0.40351
 17 I13   0.85857 0.67909 0.60281
 18 I14   0.43338 0.21767 0.40337
 19 I15   0.45916 0.47847 0.59956
 20 I16   0.66887 0.58004 0.09213
 21 Au1   0.05577 0.40017 0.24583
 22 Au2   0.95457 0.09693 0.25275
 23 Au3   0.95239 0.10349 0.75348
 24 Au4   0.65082 0.20156 0.75360
 25 Au5   0.65086 0.19989 0.24872
 26 Au6   0.55293 0.90126 0.24586
 27 Au7   0.55044 0.90304 0.75539
 28 Au8   0.25256 0.00467 0.75352
 29 Au9   0.24482 0.00233 0.25182
 30 Au10  0.15014 0.70337 0.24580
 31 Au11  0.14747 0.69735 0.75434
 32 Au12  0.84882 0.80188 0.75778
 33 Au13  0.85838 0.79835 0.24577
 34 Au14  0.75721 0.49814 0.24709
 35 Au15  0.74564 0.49692 0.75514
 36 Au16  0.44697 0.59925 0.75590
 37 Au17  0.45293 0.60228 0.24629
 38 Au18  0.35071 0.30254 0.24626
 39 Au19  0.34946 0.29854 0.75376
 40 Au20  0.04839 0.39650 0.74976
```

| Site | Atoms in the cell | Neighbours (within 1.2 times either atom's nearest, as they are or scaled by covalent radii, with no atom but hydrogen between; a cation among anions lists only those) |
| --- | --- | --- |
| Cl1 | 1 | 2 Au at 2.40 Å |
| Cl2 | 1 | 2 Au at 2.39 Å |
| Cl3 | 1 | 2 Au at 2.39 Å |
| Cl4 | 1 | 2 Au at 2.39–2.40 Å |
| I1 | 1 | 2 Au at 2.62–2.62 Å |
| I2 | 1 | 2 Au at 2.63–2.64 Å |
| I3 | 1 | 2 Au at 2.62 Å |
| I4 | 1 | 2 Au at 2.59–2.63 Å |
| I5 | 1 | 2 Au at 2.61 Å |
| I6 | 1 | 2 Au at 2.60–2.63 Å |
| I7 | 1 | 2 Au at 2.59–2.63 Å |
| I8 | 1 | 2 Au at 2.60–2.63 Å |
| I9 | 1 | 2 Au at 2.62–2.63 Å |
| I10 | 1 | 2 Au at 2.60–2.62 Å |
| I11 | 1 | 2 Au at 2.59–2.63 Å |
| I12 | 1 | 2 Au at 2.62 Å |
| I13 | 1 | 2 Au at 2.60–2.63 Å |
| I14 | 1 | 2 Au at 2.62–2.63 Å |
| I15 | 1 | 2 Au at 2.60–2.63 Å |
| I16 | 1 | 2 Au at 2.62–2.62 Å |
| Au1 | 1 | 2 I at 2.62 Å |
| Au2 | 1 | 1 Cl at 2.40 Å; 1 I at 2.59 Å |
| Au3 | 1 | 2 I at 2.62–2.64 Å |
| Au4 | 1 | 1 Cl at 2.39 Å; 1 I at 2.60 Å |
| Au5 | 1 | 2 I at 2.63 Å |
| Au6 | 1 | 2 I at 2.63 Å |
| Au7 | 1 | 2 I at 2.61–2.63 Å |
| Au8 | 1 | 1 Cl at 2.40 Å; 1 I at 2.60 Å |
| Au9 | 1 | 1 Cl at 2.40 Å; 1 I at 2.59 Å |
| Au10 | 1 | 1 Cl at 2.40 Å; 1 I at 2.60 Å |
| Au11 | 1 | 2 I at 2.62 Å |
| Au12 | 1 | 2 I at 2.62 Å |
| Au13 | 1 | 1 Cl at 2.39 Å; 1 I at 2.59 Å |
| Au14 | 1 | 2 I at 2.62–2.63 Å |
| Au15 | 1 | 1 Cl at 2.39 Å; 1 I at 2.60 Å |
| Au16 | 1 | 2 I at 2.62–2.63 Å |
| Au17 | 1 | 2 I at 2.62–2.63 Å |
| Au18 | 1 | 2 I at 2.62–2.63 Å |
| Au19 | 1 | 1 Cl at 2.39 Å; 1 I at 2.60 Å |
| Au20 | 1 | 2 I at 2.62–2.63 Å |

The main mesh makes the crystal repeat after at least 14.4 Å, with 4 k-points. On it r²SCAN-L's least direct gap is 2.15 eV. VASP's susceptibility, in 10⁻⁶ cm³ per mole of cells, and its tensors, in ppm, are:

```
Approximate magnetic susceptibility, vGv (10^-6 cm^3/mole)
     1       -845.935632          9.373518        -25.547675
     2         10.978091       -813.011338         15.125054
     3        -25.003327         16.751516       -828.046961

CSA tensor (J. Mason, Solid State Nucl. Magn. Reson. 2, 285 (1993))
  for chemical shielding  (including the isotropic core contribution)
  BDIR labels direction of applied magnetic field (i.e. B0)
  For BDIR==1, B0 along x-axis, etc.
  Induced field listed along cartesian directions for each BDIR
 ------------------------------------------------------------------------------------------
                 EXCLUDING G=0 CONTRIBUTION              INCLUDING G=0 CONTRIBUTION
 ------------------------------------------------------------------------------------------
  ion  BDIR            X           Y           Z                X           Y           Z
          (   iso_shield        span        skew ) (   iso_shield        span        skew )
 ------------------------------------------------------------------------------------------
    1     1     754.6108     41.1992     40.3219         768.8519     41.1895     40.6532
          2      33.9117    898.5621     20.9827          33.9007    912.3615     20.8193
          3     -14.4359      0.6419    752.5947         -14.1436      0.4421    767.3883
          (     801.9226    170.9521      0.7566 ) (     816.2006    170.6596      0.7466 )
    2     1     911.9587    -27.7541     64.0705         926.1998    -27.7638     64.4019
          2     -41.3913    808.7270     -0.9277         -41.4023    822.5264     -1.0911
          3      -0.7439     -0.8722    762.4363          -0.4516     -1.0720    777.2299
          (     827.7073    172.8889      0.4848 ) (     841.9853    172.5884      0.4936 )
    3     1     740.0574     43.3530     31.8529         754.2985     43.3432     32.1842
          2      39.6137    924.8490     -1.5333          39.6027    938.6483     -1.6968
          3     -16.6474    -28.9817    739.0635         -16.3551    -29.1815    753.8571
          (     801.3233    211.1478      0.7885 ) (     815.6013    210.8981      0.7803 )
    4     1     898.5525    -31.4256      6.4602         912.7937    -31.4354      6.7915
          2     -32.2691    796.1337     52.3003         -32.2801    809.9331     52.1369
          3     -21.2870     15.7882    760.8903         -20.9947     15.5884    775.6839
          (     818.5255    170.1084      0.2114 ) (     832.8035    169.6191      0.2156 )
    5     1    4168.4158    -88.5844    203.3286        4182.6570    -88.5942    203.6600
          2     -22.6782   3927.9334    318.4616         -22.6892   3941.7328    318.2982
          3    -123.9225     87.3533   3750.6593        -123.6303     87.1535   3765.4529
          (    3949.0029    570.1634     -0.5613 ) (    3963.2809    569.7833     -0.5603 )
    6     1    4210.1337   -231.5011    217.4782        4224.3748   -231.5109    217.8096
          2    -289.0609   3732.5928    184.0156        -289.0719   3746.3922    183.8522
          3     -74.2953     42.8969   3706.3989         -74.0030     42.6971   3721.1925
          (    3883.0418    802.9511      0.3043 ) (    3897.3198    802.9373      0.3038 )
    7     1    3612.8715    134.8306    297.0770        3627.1126    134.8208    297.4084
          2      42.3942   4145.8250    227.8080          42.3832   4159.6243    227.6445
          3      -2.1594     84.2698   3715.6777          -1.8671     84.0700   3730.4713
          (    3824.7914    717.5527      0.3469 ) (    3839.0694    717.2727      0.3447 )
    8     1    3849.1079    129.2968    111.1264        3863.3490    129.2870    111.4578
          2     102.2320   4422.6156    -45.3978         102.2210   4436.4150    -45.5612
          3     -41.8548    -73.6028   3692.2436         -41.5625    -73.8026   3707.0372
          (    3987.9890    773.4846      0.5735 ) (    4002.2671    772.7783      0.5733 )
    9     1    4178.0701   -200.1206    233.6828        4192.3112   -200.1303    234.0142
          2     -82.8632   3795.0752    215.1154         -82.8742   3808.8746    214.9520
          3     -63.4585    113.3300   3656.1836         -63.1662    113.1302   3670.9772
          (    3876.4430    713.1850     -0.0558 ) (    3890.7210    712.9458     -0.0550 )
   10     1    4469.7065   -293.3302    219.4855        4483.9476   -293.3400    219.8169
          2    -238.2926   3627.8850    165.1774        -238.3036   3641.6844    165.0140
          3      16.4691     32.9529   3637.8186          16.7614     32.7531   3652.6122
          (    3911.8034   1097.8348      0.5141 ) (    3926.0814   1097.8829      0.5140 )
   11     1    3745.1182     57.1080    154.4087        3759.3593     57.0983    154.7401
          2     128.5126   4402.8537   -118.4234         128.5016   4416.6530   -118.5868
          3    -172.8479    -71.1979   3591.2345        -172.5556    -71.3977   3606.0281
          (    3913.0688    846.2522      0.6406 ) (    3927.3468    845.3688      0.6413 )
   12     1    3743.5740    129.6247    -11.7488        3757.8152    129.6149    -11.4174
          2     164.2514   4441.0715   -105.2852         164.2404   4454.8709   -105.4487
          3    -159.3037   -115.0805   3702.2239        -159.0114   -115.2803   3717.0175
          (    3962.2898    855.8060      0.7045 ) (    3976.5679    854.7956      0.7061 )
   13     1    4132.1562    -90.3702    280.7169        4146.3973    -90.3800    281.0482
          2    -137.6485   4067.2173     66.4585        -137.6595   4081.0166     66.2951
          3     -48.4583    -49.2385   3720.8740         -48.1660    -49.4384   3735.6676
          (    3973.4158    547.4226     -0.1454 ) (    3987.6938    547.0700     -0.1437 )
   14     1    4290.1541   -169.4523    252.2477        4304.3952   -169.4620    252.5791
          2     -97.8975   3769.4970    127.5318         -97.9085   3783.2963    127.3684
          3     -57.3434     26.0887   3606.2407         -57.0512     25.8888   3621.0343
          (    3888.6306    782.4998      0.3902 ) (    3902.9086    782.1825      0.3918 )
   15     1    3707.8918     40.1551    265.0329        3722.1329     40.1453    265.3643
          2      42.2484   4475.7200    -17.4254          42.2374   4489.5193    -17.5888
          3     -59.5406      5.8933   3536.6946         -59.2483      5.6935   3551.4882
          (    3906.7688    989.8862      0.4619 ) (    3921.0468    989.2421      0.4613 )
   16     1    3707.2194     60.4756    361.3704        3721.4605     60.4658    361.7018
          2     -48.4700   4223.3481    192.3682         -48.4810   4237.1474    192.2048
          3      60.3270     90.5974   3756.8688          60.6193     90.3975   3771.6624
          (    3895.8121    762.8017     -0.0498 ) (    3910.0901    762.4051     -0.0519 )
   17     1    4338.2144   -229.9405    207.7208        4352.4556   -229.9503    208.0522
          2    -170.3587   3844.8018    144.9829        -170.3697   3858.6011    144.8194
          3     -14.0715     18.9317   3563.5533         -13.7792     18.7319   3578.3469
          (    3915.5232    901.1454      0.3196 ) (    3929.8012    900.7447      0.3210 )
   18     1    3783.7925     80.8668    193.9716        3798.0336     80.8570    194.3030
          2     -24.4535   4381.9544    288.7189         -24.4645   4395.7537    288.5555
          3    -103.9891    -11.3596   3664.4351        -103.6968    -11.5594   3679.2287
          (    3943.3940    781.2716      0.5827 ) (    3957.6720    780.4046      0.5828 )
   19     1    4489.8848   -273.8805     84.0029        4504.1259   -273.8903     84.3343
          2    -197.4488   3774.7161    140.5472        -197.4599   3788.5154    140.3838
          3    -124.0757    138.8544   3641.7693        -123.7834    138.6545   3656.5629
          (    3968.7900   1025.4746      0.4852 ) (    3983.0681   1025.1086      0.4858 )
   20     1    3717.8321     95.9606    129.9680        3732.0732     95.9508    130.2994
          2      31.5599   4377.7804    281.5096          31.5489   4391.5797    281.3462
          3    -102.0582    -38.9853   3573.2950        -101.7659    -39.1852   3588.0886
          (    3889.6358    846.5742      0.6303 ) (    3903.9139    845.5473      0.6312 )
   21     1    6769.5346   -488.8169  -1133.2521        6783.7757   -488.8266  -1132.9207
          2    -514.9065   5618.3206    260.9858        -514.9176   5632.1199    260.8223
          3    -986.0889    162.0364   7660.2437        -985.7966    161.8366   7675.0373
          (    6682.6996   3028.0794      0.4788 ) (    6696.9776   3028.4668      0.4784 )
   22     1    6766.2901   -458.5769   1159.5076        6780.5312   -458.5867   1159.8390
          2    -505.0701   5475.6450   -331.9149        -505.0811   5489.4444   -332.0783
          3    1112.3664   -238.0563   7541.3022        1112.6587   -238.2561   7556.0958
          (    6594.4124   3132.9305      0.5403 ) (    6608.6904   3133.9861      0.5404 )
   23     1    5571.2297    341.1033   -303.9004        5585.4708    341.0935   -303.5690
          2     469.8946   6751.2863  -1096.4091         469.8836   6765.0857  -1096.5725
          3    -221.9542   -934.5725   7653.0541        -221.6619   -934.7723   7667.8477
          (    6658.5234   2939.3991      0.5200 ) (    6672.8014   2939.7831      0.5202 )
   24     1    5482.4266    486.2206    337.0074        5496.6677    486.2108    337.3388
          2     518.5333   6804.8638   1188.9801         518.5223   6818.6631   1188.8167
          3     294.5598   1119.2737   7497.3518         294.8521   1119.0739   7512.1454
          (    6594.8807   3149.8601      0.5518 ) (    6609.1588   3149.9646      0.5518 )
   25     1    6769.6755   -454.3233  -1061.6657        6783.9166   -454.3331  -1061.3343
          2    -469.9726   5676.6764    364.8834        -469.9836   5690.4757    364.7200
          3    -794.0775    278.1370   7607.8603        -793.7852    277.9372   7622.6539
          (    6684.7374   2803.4406      0.4799 ) (    6699.0154   2803.8510      0.4794 )
   26     1    6906.7186   -510.5632    995.3696        6920.9597   -510.5729    995.7009
          2    -522.6697   5608.9171   -325.4337        -522.6808   5622.7165   -325.5972
          3     927.0337   -213.8230   7590.8317         927.3260   -214.0228   7605.6253
          (    6702.1558   2941.6510      0.3968 ) (    6716.4338   2942.7109      0.3969 )
   27     1    5573.8903    382.7803   -421.9083        5588.1314    382.7705   -421.5769
          2     507.2093   6752.8406  -1064.2559         507.1983   6766.6399  -1064.4193
          3    -337.9233   -897.1840   7616.5226        -337.6310   -897.3838   7631.3162
          (    6647.7512   2946.3171      0.5062 ) (    6662.0292   2946.6176      0.5063 )
   28     1    5629.5886    453.6257    434.2288        5643.8298    453.6159    434.5602
          2     479.4528   6729.6750   1138.8018         479.4418   6743.4744   1138.6384
          3     387.3976   1062.8921   7457.0143         387.6899   1062.6923   7471.8079
          (    6605.4260   2928.0588      0.6495 ) (    6619.7040   2928.2351      0.6494 )
   29     1    6620.8628   -424.4842  -1215.4078        6635.1040   -424.4940  -1215.0764
          2    -437.3851   5489.7112    394.3374        -437.3961   5503.5105    394.1740
          3    -977.0277    324.2013   7578.5712        -976.7354    324.0015   7593.3648
          (    6563.0484   3051.2544      0.6032 ) (    6577.3264   3051.6790      0.6027 )
   30     1    6775.0687   -487.3388   1186.9693        6789.3098   -487.3486   1187.3007
          2    -511.6516   5457.0160   -295.8635        -511.6626   5470.8154   -296.0269
          3    1168.0253   -174.8643   7512.0154        1168.3176   -175.0641   7526.8090
          (    6581.3667   3184.1515      0.5336 ) (    6595.6447   3185.1824      0.5337 )
   31     1    5696.0268    322.4623   -348.5456        5710.2679    322.4525   -348.2143
          2     481.7858   6846.7237  -1024.7998         481.7748   6860.5231  -1024.9632
          3    -220.0898   -808.7578   7615.5205        -219.7975   -808.9576   7630.3141
          (    6719.4237   2737.1396      0.4791 ) (    6733.7017   2737.4770      0.4793 )
   32     1    5652.2404    484.4377    391.2970        5666.4815    484.4279    391.6284
          2     504.5247   6790.1143   1054.2581         504.5137   6803.9136   1054.0946
          3     374.4867    941.6013   7581.0220         374.7790    941.4015   7595.8156
          (    6674.4589   2921.6401      0.5210 ) (    6688.7369   2921.8425      0.5210 )
   33     1    6669.7687   -463.6215  -1212.1842        6684.0098   -463.6313  -1211.8528
          2    -465.3429   5506.1864    443.0797        -465.3539   5519.9857    442.9163
          3   -1005.7355    407.2361   7520.4957       -1005.4432    407.0363   7535.2893
          (    6565.4836   3070.1841      0.6100 ) (    6579.7616   3070.5801      0.6095 )
   34     1    6822.9335   -446.0257   1076.5970        6837.1747   -446.0355   1076.9284
          2    -441.1868   5533.2353   -440.8963        -441.1979   5547.0347   -441.0597
          3    1011.5317   -379.6087   7613.8674        1011.8240   -379.8086   7628.6610
          (    6656.6788   3063.5120      0.5205 ) (    6670.9568   3064.6162      0.5205 )
   35     1    5610.1291    386.2842   -407.7472        5624.3702    386.2744   -407.4158
          2     504.6828   6843.0943  -1132.6901         504.6718   6856.8937  -1132.8536
          3    -310.1228   -967.8183   7513.2466        -309.8305   -968.0182   7528.0402
          (    6655.4900   2925.0393      0.5595 ) (    6669.7680   2925.3189      0.5596 )
   36     1    5509.1481    456.1683    319.6896        5523.3892    456.1585    320.0210
          2     505.3275   6850.7496   1077.3456         505.3165   6864.5490   1077.1821
          3     372.0281    965.9491   7625.7284         372.3204    965.7492   7640.5220
          (    6661.8754   3083.2611      0.4558 ) (    6676.1534   3083.4366      0.4558 )
   37     1    6784.1606   -468.9988  -1066.7018        6798.4017   -469.0085  -1066.3704
          2    -482.3344   5700.9113    390.2683        -482.3454   5714.7107    390.1049
          3    -838.1772    322.5949   7624.9288        -837.8849    322.3951   7639.7224
          (    6703.3336   2841.8553      0.5052 ) (    6717.6116   2842.2559      0.5046 )
   38     1    6795.6267   -448.8457   1059.2267        6809.8679   -448.8554   1059.5581
          2    -448.4681   5514.0701   -431.8244        -448.4791   5527.8695   -431.9878
          3     985.8921   -383.9896   7609.0282         986.1844   -384.1895   7623.8218
          (    6639.5750   3054.5140      0.5024 ) (    6653.8530   3055.6188      0.5024 )
   39     1    5547.0189    425.7100   -331.8297        5561.2600    425.7002   -331.4983
          2     509.9991   6803.1883  -1187.3613         509.9881   6816.9876  -1187.5247
          3    -204.0298  -1063.4460   7534.3656        -203.7375  -1063.6458   7549.1592
          (    6628.1909   3052.0611      0.5546 ) (    6642.4689   3052.4375      0.5547 )
   40     1    5508.7762    466.1308    373.8066        5523.0173    466.1210    374.1380
          2     556.7052   6796.7394   1106.6392         556.6941   6810.5388   1106.4758
          3     376.3449    973.0448   7601.9414         376.6372    972.8450   7616.7350
          (    6635.8190   3107.1682      0.4791 ) (    6650.0970   3107.3560      0.4790 )
```

The susceptibility's mean is -829.0. For a cell of 1242.3 Å³ that is -1.108×10⁻⁶ by volume, so the sample's own field adds −(8π/3) × (-1.108) = 9.28 ppm. Atom 1's tensor without that term has the diagonal 754.61, 898.56, 752.59, whose mean is 801.92. With the term, and averaged over like atoms, Cl1 has 811.21 ppm. Like atoms differ by at most 0.00 ppm before they are averaged.

| Site | σ₁₁ | σ₂₂ | σ₃₃ | Isotropic |
| --- | --- | --- | --- | --- |
| Cl1 | 747.1 | 768.5 | 918.0 | 811.2 |
| Cl2 | 764.4 | 808.8 | 937.7 | 837.0 |
| Cl3 | 732.6 | 755.5 | 943.7 | 810.6 |
| Cl4 | 748.8 | 815.6 | 919.0 | 827.8 |
| I1 | 3619.9 | 4064.7 | 4190.2 | 3958.3 |
| I2 | 3531.5 | 3810.7 | 4334.8 | 3892.3 |
| I3 | 3516.6 | 3751.5 | 4234.1 | 3834.1 |
| I4 | 3684.3 | 3849.8 | 4457.8 | 3997.3 |
| I5 | 3522.5 | 3898.7 | 4235.9 | 3885.7 |
| I6 | 3466.2 | 3732.7 | 4564.3 | 3921.1 |
| I7 | 3589.5 | 3741.9 | 4435.7 | 3922.4 |
| I8 | 3644.5 | 3770.4 | 4499.8 | 3971.6 |
| I9 | 3695.6 | 4009.1 | 4243.4 | 3982.7 |
| I10 | 3557.5 | 3795.9 | 4340.3 | 3897.9 |
| I11 | 3497.1 | 3764.0 | 4487.0 | 3916.1 |
| I12 | 3517.2 | 3918.2 | 4279.9 | 3905.1 |
| I13 | 3522.2 | 3828.6 | 4423.6 | 3924.8 |
| I14 | 3637.8 | 3801.3 | 4418.9 | 3952.7 |
| I15 | 3548.3 | 3812.0 | 4573.9 | 3978.1 |
| I16 | 3564.6 | 3721.3 | 4410.9 | 3898.9 |
| Au1 | 5419.4 | 6209.1 | 8447.5 | 6692.0 |
| Au2 | 5319.2 | 6039.2 | 8452.7 | 6603.7 |
| Au3 | 5453.1 | 6158.1 | 8392.3 | 6667.8 |
| Au4 | 5319.2 | 6024.7 | 8468.6 | 6604.2 |
| Au5 | 5516.3 | 6246.0 | 8319.7 | 6694.0 |
| Au6 | 5435.0 | 6322.1 | 8377.2 | 6711.4 |
| Au7 | 5432.7 | 6159.7 | 8378.7 | 6657.0 |
| Au8 | 5467.8 | 5980.8 | 8395.5 | 6614.7 |
| Au9 | 5353.2 | 5959.3 | 8404.5 | 6572.3 |
| Au10 | 5281.6 | 6024.1 | 8466.3 | 6590.6 |
| Au11 | 5578.9 | 6291.4 | 8315.8 | 6728.7 |
| Au12 | 5476.8 | 6176.3 | 8398.1 | 6683.7 |
| Au13 | 5351.6 | 5950.9 | 8421.8 | 6574.8 |
| Au14 | 5399.7 | 6134.3 | 8463.9 | 6666.0 |
| Au15 | 5475.3 | 6119.0 | 8400.1 | 6664.8 |
| Au16 | 5364.0 | 6202.6 | 8446.9 | 6671.2 |
| Au17 | 5530.8 | 6234.5 | 8372.6 | 6712.6 |
| Au18 | 5377.2 | 6137.1 | 8432.3 | 6648.9 |
| Au19 | 5393.7 | 6073.0 | 8445.6 | 6637.5 |
| Au20 | 5339.8 | 6148.9 | 8446.6 | 6645.1 |

The coarser mesh makes the crystal repeat after at least 9.5 Å, with 1 k-points. On it r²SCAN-L's least direct gap is 2.25 eV. VASP's susceptibility, in 10⁻⁶ cm³ per mole of cells, and its tensors, in ppm, are:

```
Approximate magnetic susceptibility, vGv (10^-6 cm^3/mole)
     1      -1547.726687        -29.896454         55.534750
     2        -31.450370       -998.402368        -90.343954
     3         55.591636        -87.825327      -2025.473515

CSA tensor (J. Mason, Solid State Nucl. Magn. Reson. 2, 285 (1993))
  for chemical shielding  (including the isotropic core contribution)
  BDIR labels direction of applied magnetic field (i.e. B0)
  For BDIR==1, B0 along x-axis, etc.
  Induced field listed along cartesian directions for each BDIR
 ------------------------------------------------------------------------------------------
                 EXCLUDING G=0 CONTRIBUTION              INCLUDING G=0 CONTRIBUTION
 ------------------------------------------------------------------------------------------
  ion  BDIR            X           Y           Z                X           Y           Z
          (   iso_shield        span        skew ) (   iso_shield        span        skew )
 ------------------------------------------------------------------------------------------
    1     1    1384.6075    281.6686     66.4593        1405.8702    282.0294     65.6651
          2     371.3469   1004.6978    -34.4006         371.1908   1020.3550    -33.4226
          3      18.1371     -9.4360    972.3701          17.5847     -8.4340    996.5465
          (    1120.5584    766.3699      0.5461 ) (    1140.9239    768.4422      0.5335 )
    2     1    1072.3570   -309.1622    -26.6576        1093.6198   -308.8014    -27.4519
          2    -155.1804   1408.8613    -49.2516        -155.3366   1424.5185    -48.2736
          3     -32.0620    -68.0742    978.8744         -32.6145    -67.0722   1003.0508
          (    1153.3642    618.9610      0.6520 ) (    1173.7297    614.0463      0.6443 )
    3     1    1378.8162    298.6161     21.7787        1400.0789    298.9769     20.9844
          2     366.6344   1044.8178      9.8795         366.4782   1060.4750     10.8575
          3     -55.9527    -24.8069   1010.7188         -56.5052    -23.8048   1034.8953
          (    1144.7842    745.0218      0.5421 ) (    1165.1497    747.7839      0.5247 )
    4     1    1050.2110   -288.0034    114.7878        1071.4738   -287.6426    113.9936
          2    -162.3375   1444.5869     31.4112        -162.4936   1460.2441     32.3892
          3     -29.3913     38.5409   1018.7169         -29.9438     39.5430   1042.8933
          (    1171.1716    627.7235      0.5932 ) (    1191.5371    623.0040      0.5842 )
    5     1    4988.1141   -984.3841   1047.1655        5009.3769   -984.0233   1046.3712
          2    -455.1599   6318.2120    -67.3446        -455.3160   6333.8692    -66.3666
          3     -81.5085    253.1366   5100.7651         -82.0609    254.1386   5124.9415
          (    5469.0304   2281.0399      0.0838 ) (    5489.3959   2275.5991      0.0808 )
    6     1    4429.9844  -1367.9544    271.1867        4451.2472  -1367.5935    270.3924
          2    -242.8376   5726.6959    -65.7193        -242.9938   5742.3531    -64.7413
          3     -96.8988   -124.3489   4405.3192         -97.4513   -123.3469   4429.4957
          (    4853.9998   2080.6935      0.6540 ) (    4874.3653   2076.7926      0.6497 )
    7     1    6281.0758    975.0636    854.6523        6302.3386    975.4244    853.8580
          2    1794.9359   4406.6979   -582.3807        1794.7798   4422.3551   -581.4027
          3     512.0340    -95.6257   4915.0546         511.4815    -94.6237   4939.2311
          (    5200.9428   3703.8198      0.0943 ) (    5221.3083   3705.2049      0.0931 )
    8     1    6837.8729    835.2135    303.5838        6859.1357    835.5743    302.7895
          2    1216.9825   5032.7619   -557.1224        1216.8264   5048.4191   -556.1444
          3     108.8649   -269.8776   5019.1764         108.3125   -268.8755   5043.3528
          (    5629.9371   3021.8109      0.3200 ) (    5650.3025   3022.4687      0.3193 )
    9     1    5208.2499   -942.4705    338.1166        5229.5127   -942.1097    337.3223
          2    -369.5417   6119.2497   -386.4169        -369.6978   6134.9069   -385.4389
          3    -127.0963   -122.1452   4760.1304        -127.6488   -121.1432   4784.3068
          (    5362.5433   1792.2513      0.8263 ) (    5382.9088   1784.7333      0.8297 )
   10     1    4702.2309   -874.0423    138.2617        4723.4937   -873.6815    137.4674
          2    -603.1752   5829.8943   -471.3384        -603.3313   5845.5515   -470.3604
          3    -190.8163   -366.1539   4810.0235        -191.3687   -365.1519   4834.2000
          (    5114.0496   2038.0536      0.4510 ) (    5134.4151   2034.0369      0.4463 )
   11     1    7367.3902    762.1424    261.8366        7388.6530    762.5032    261.0423
          2    1260.6801   4864.6175    292.4750        1260.5240   4880.2747    293.4530
          3    -250.3157    284.1110   5417.1816        -250.8682    285.1131   5441.3580
          (    5883.0631   3296.7526      0.3605 ) (    5903.4286   3301.2683      0.3565 )
   12     1    7096.4862    874.9495     32.2724        7117.7490    875.3103     31.4781
          2    1294.6697   4977.7558    361.4380        1294.5135   4993.4130    362.4160
          3    -237.0124    112.9725   5427.4521        -237.5649    113.9746   5451.6286
          (    5833.8981   3100.9859      0.3270 ) (    5854.2635   3105.1251      0.3228 )
   13     1    4992.2429  -1003.9009   -145.1105        5013.5057  -1003.5401   -145.9048
          2     -33.2984   6220.5361   -295.9827         -33.4545   6236.1933   -295.0047
          3    -249.2354   -509.3339   4646.1737        -249.7878   -508.3318   4670.3502
          (    5286.3176   2103.3366      0.3626 ) (    5306.6830   2096.7778      0.3606 )
   14     1    4882.4667   -834.9702    262.3335        4903.7295   -834.6094    261.5393
          2    -492.8494   6141.3848   -197.3417        -493.0055   6157.0420   -196.3637
          3    -342.3174   -268.1410   4947.4250        -342.8699   -267.1389   4971.6015
          (    5323.7588   1900.2420      0.5656 ) (    5344.1243   1895.8873      0.5607 )
   15     1    6870.7780    872.8763    361.7534        6892.0408    873.2371    360.9591
          2    1061.9822   5090.6427   -412.6532        1061.8260   5106.2999   -411.6752
          3    -197.7427   -296.7887   5185.6608        -198.2951   -295.7867   5209.8373
          (    5715.6939   2814.0792      0.3726 ) (    5736.0593   2815.5410      0.3710 )
   16     1    6421.7730    710.4217    697.3245        6443.0358    710.7826    696.5302
          2    1606.4026   4662.3442   -418.9222        1606.2465   4678.0014   -417.9442
          3     192.1698    -80.6075   4960.1775         191.6173    -79.6054   4984.3540
          (    5348.0982   3124.2224      0.2446 ) (    5368.4637   3125.8218      0.2429 )
   17     1    4889.7936   -862.7776    253.3513        4911.0563   -862.4167    252.5570
          2    -342.0049   6522.0091    127.4122        -342.1610   6537.6663    128.3902
          3    -139.0313    -58.5334   4805.0511        -139.5838    -57.5314   4829.2275
          (    5405.6179   2058.4184      0.8323 ) (    5425.9834   2053.0001      0.8301 )
   18     1    6871.7666    892.2384    331.0467        6893.0294    892.5992    330.2524
          2    1612.0283   5107.5221    473.3113        1611.8721   5123.1793    474.2893
          3    -234.4359     59.3902   4812.9653        -234.9883     60.3922   4837.1417
          (    5597.4180   3175.7199      0.6540 ) (    5617.7835   3178.7398      0.6501 )
   19     1    4802.5712  -1174.2912    327.6614        4823.8340  -1173.9304    326.8671
          2    -615.3586   6220.6389     32.2178        -615.5148   6236.2961     33.1958
          3      -9.0649    252.1774   4828.9602          -9.6174    253.1794   4853.1367
          (    5284.0568   2363.8861      0.4802 ) (    5304.4223   2359.7531      0.4770 )
   20     1    6654.0468   1026.0264    567.1243        6675.3096   1026.3872    566.3300
          2    1543.6089   4951.2566    193.5253        1543.4527   4966.9138    194.5033
          3     180.4389   -217.0660   4885.8366         179.8864   -216.0639   4910.0131
          (    5497.0467   3179.0230      0.5653 ) (    5517.4122   3181.0388      0.5626 )
   21     1    6035.0842   -361.6112  -1461.8141        6056.3470   -361.2504  -1462.6084
          2    -369.5303   5559.5898    182.4392        -369.6864   5575.2470    183.4171
          3   -1041.1145    266.1299   4984.5503       -1041.6669    267.1320   5008.7267
          (    5526.4081   2842.6219      0.0999 ) (    5546.7736   2842.3916      0.1045 )
   22     1    6131.6111   -491.0017   1289.3078        6152.8739   -490.6409   1288.5136
          2    -579.8001   5609.3839     -1.6064        -579.9563   5625.0411     -0.6285
          3    1026.2143   -240.8538   4921.0270        1025.6618   -239.8518   4945.2034
          (    5554.0073   2828.8514      0.1215 ) (    5574.3728   2825.5975      0.1250 )
   23     1    5600.9561    273.7614   -321.1109        5622.2189    274.1222   -321.9051
          2     379.5426   6282.7704  -1154.5232         379.3865   6298.4276  -1153.5452
          3    -252.5673   -978.1258   5082.0236        -253.1198   -977.1237   5106.2000
          (    5655.2500   2581.1940      0.2037 ) (    5675.6155   2575.9519      0.2038 )
   24     1    5482.2012    378.8841    178.2855        5503.4640    379.2449    177.4912
          2     521.0018   6625.3488   1023.2586         520.8456   6641.0060   1024.2366
          3     365.3971    773.0937   5133.2095         364.8446    774.0957   5157.3859
          (    5746.9198   2498.5345      0.5029 ) (    5767.2853   2494.5982      0.5032 )
   25     1    5898.0210   -284.5647  -1464.4243        5919.2838   -284.2039  -1465.2186
          2    -286.1579   5409.1910    344.0651        -286.3140   5424.8482    345.0431
          3    -877.8862    148.1074   4810.2645        -878.4387    149.1094   4834.4409
          (    5372.4922   2688.6774      0.0724 ) (    5392.8576   2688.4848      0.0773 )
   26     1    6155.6989   -582.8563    961.0194        6176.9617   -582.4955    960.2252
          2    -658.0511   5653.0074     99.3930        -658.2072   5668.6646    100.3710
          3     960.7124     17.3139   4856.4166         960.1599     18.3159   4880.5930
          (    5555.0410   2638.0226      0.0430 ) (    5575.4064   2634.9846      0.0457 )
   27     1    5503.3389    303.3543   -427.1247        5524.6017    303.7151   -427.9190
          2     419.8059   6198.9654  -1064.3912         419.6498   6214.6226  -1063.4132
          3    -240.0082   -889.4190   5025.0172        -240.5607   -888.4169   5049.1937
          (    5575.7738   2455.8423      0.2714 ) (    5596.1393   2450.5763      0.2719 )
   28     1    5578.8724    314.4135    365.3198        5600.1352    314.7743    364.5255
          2     458.4635   6567.0644    882.2981         458.3073   6582.7216    883.2761
          3     317.7918    790.0028   4974.7864         317.2393    791.0048   4998.9629
          (    5706.9078   2498.7906      0.3109 ) (    5727.2732   2494.2683      0.3114 )
   29     1    6060.5805   -450.0270  -1310.8054        6081.8433   -449.6662  -1311.5997
          2    -271.8117   5372.0289    393.0426        -271.9678   5387.6862    394.0206
          3    -818.5234    324.4968   4998.3109        -819.0759    325.4988   5022.4873
          (    5476.9734   2556.8912      0.2981 ) (    5497.3389   2556.6669      0.3030 )
   30     1    6183.8804   -536.7595   1216.8307        6205.1432   -536.3986   1216.0364
          2    -512.7468   5575.4869     13.2327        -512.9030   5591.1441     14.2107
          3     954.3026   -208.7282   4969.6435         953.7501   -207.7261   4993.8200
          (    5576.3370   2694.2688      0.1686 ) (    5596.7024   2691.1246      0.1723 )
   31     1    5646.0108    214.7007   -344.6477        5667.2736    215.0615   -345.4419
          2     273.6611   6297.4653  -1121.9120         273.5050   6313.1225  -1120.9340
          3     -53.9986   -810.1518   5031.8128         -54.5511   -809.1497   5055.9893
          (    5658.4296   2389.6556      0.1079 ) (    5678.7951   2383.8509      0.1077 )
   32     1    5560.1849    341.0500    250.4068        5581.4477    341.4108    249.6125
          2     462.5443   6499.8341    874.5145         462.3881   6515.4913    875.4925
          3     275.9766    871.8842   4987.3232         275.4241    872.8862   5011.4996
          (    5682.4474   2467.8104      0.3256 ) (    5702.8129   2463.7799      0.3256 )
   33     1    6239.9313   -528.3729  -1169.8345        6261.1941   -528.0121  -1170.6288
          2    -346.6162   5517.7226    393.9624        -346.7723   5533.3798    394.9404
          3    -755.0549    317.9652   5008.4340        -755.6073    318.9672   5032.6104
          (    5588.6960   2507.8450      0.3240 ) (    5609.0614   2507.0683      0.3288 )
   34     1    5983.5445   -472.7752   1201.1808        6004.8073   -472.4143   1200.3865
          2    -497.0448   5719.5556   -186.4146        -497.2009   5735.2128   -185.4366
          3    1106.9077   -171.0417   4963.0179        1106.3552   -170.0397   4987.1944
          (    5555.3727   2741.2243      0.0381 ) (    5575.7382   2737.7148      0.0416 )
   35     1    5522.2971    228.7307   -514.3646        5543.5599    229.0915   -515.1589
          2     360.1208   6268.4928  -1220.3459         359.9647   6284.1500  -1219.3679
          3    -196.4109   -773.2230   5004.5707        -196.9634   -772.2210   5028.7471
          (    5598.4535   2519.0883      0.2123 ) (    5618.8190   2513.6495      0.2125 )
   36     1    5493.3682    384.3557    181.3699        5514.6310    384.7165    180.5756
          2     472.4265   6589.2059    881.4105         472.2704   6604.8631    882.3885
          3     343.9562    840.8499   5095.2120         343.4037    841.8520   5119.3885
          (    5725.9287   2437.1650      0.4664 ) (    5746.2942   2433.0700      0.4667 )
   37     1    6060.4604   -412.8170  -1253.3694        6081.7231   -412.4562  -1254.1637
          2    -381.8151   5584.5638    280.3178        -381.9713   5600.2210    281.2958
          3    -879.9667    170.0300   4945.3265        -880.5192    171.0321   4969.5029
          (    5530.1169   2569.6313      0.1257 ) (    5550.4824   2568.9465      0.1307 )
   38     1    5990.7212   -494.4921   1157.9896        6011.9840   -494.1313   1157.1953
          2    -515.3332   5731.7398   -180.8621        -515.4893   5747.3970   -179.8841
          3    1154.1704   -262.8614   4885.4914        1153.6179   -261.8594   4909.6679
          (    5535.9841   2809.6113      0.0449 ) (    5556.3496   2805.8519      0.0483 )
   39     1    5502.9479    337.1279   -335.0954        5524.2107    337.4887   -335.8897
          2     474.4309   6343.4550  -1224.1115         474.2748   6359.1122  -1223.1335
          3    -277.2735   -798.4559   5088.6691        -277.8260   -797.4539   5112.8455
          (    5645.0240   2547.9426      0.3515 ) (    5665.3895   2542.4867      0.3521 )
   40     1    5534.5720    289.0177    233.0172        5555.8348    289.3786    232.2229
          2     523.7853   6626.4040    942.1110         523.6291   6642.0612    943.0890
          3     450.2193    871.0553   5053.7959         449.6668    872.0574   5077.9723
          (    5738.2573   2583.0500      0.3912 ) (    5758.6228   2578.8075      0.3918 )
```

The susceptibility's mean is -1523.9. For a cell of 1242.3 Å³ that is -2.037×10⁻⁶ by volume, so the sample's own field adds −(8π/3) × (-2.037) = 17.06 ppm. Atom 1's tensor without that term has the diagonal 1384.61, 1004.70, 972.37, whose mean is 1120.56. With the term, and averaged over like atoms, Cl1 has 1137.62 ppm. Like atoms differ by at most 0.00 ppm before they are averaged.

| Site | σ₁₁ | σ₂₂ | σ₃₃ | Isotropic |
| --- | --- | --- | --- | --- |
| Cl1 | 820.6 | 1002.6 | 1589.6 | 1137.6 |
| Cl2 | 929.7 | 1039.4 | 1542.1 | 1170.4 |
| Cl3 | 852.1 | 1032.9 | 1600.6 | 1161.8 |
| Cl4 | 937.3 | 1068.3 | 1559.1 | 1188.2 |
| I1 | 4379.0 | 5426.0 | 6653.3 | 5486.1 |
| I2 | 4057.0 | 4423.1 | 6133.1 | 4871.1 |
| I3 | 3422.1 | 5104.2 | 7127.7 | 5218.0 |
| I4 | 4296.2 | 5326.2 | 7318.6 | 5647.0 |
| I5 | 4735.7 | 4885.5 | 6517.6 | 5379.6 |
| I6 | 4265.2 | 4829.8 | 6298.3 | 5131.1 |
| I7 | 4444.6 | 5509.4 | 7746.4 | 5900.1 |
| I8 | 4464.4 | 5518.4 | 7570.0 | 5851.0 |
| I9 | 4382.0 | 5051.6 | 6476.6 | 5303.4 |
| I10 | 4569.8 | 4987.9 | 6464.7 | 5340.8 |
| I11 | 4498.4 | 5385.7 | 7314.1 | 5732.8 |
| I12 | 3928.0 | 5113.4 | 7054.1 | 5365.2 |
| I13 | 4680.0 | 4856.0 | 6732.0 | 5422.7 |
| I14 | 4368.8 | 4926.9 | 7547.7 | 5614.5 |
| I15 | 4308.6 | 4927.4 | 6667.3 | 5301.1 |
| I16 | 4220.9 | 4919.0 | 7402.4 | 5514.1 |
| Au1 | 4172.9 | 5443.5 | 7014.0 | 5543.5 |
| Au2 | 4218.2 | 5452.6 | 7042.5 | 5571.1 |
| Au3 | 4473.0 | 5496.5 | 7047.5 | 5672.3 |
| Au4 | 4727.2 | 5344.8 | 7220.0 | 5764.0 |
| Au5 | 4081.1 | 5319.3 | 6768.3 | 5389.6 |
| Au6 | 4275.7 | 5531.5 | 6909.2 | 5572.1 |
| Au7 | 4479.8 | 5369.9 | 6928.9 | 5592.8 |
| Au8 | 4607.6 | 5464.2 | 7100.0 | 5724.0 |
| Au9 | 4346.0 | 5234.9 | 6901.3 | 5494.0 |
| Au10 | 4326.2 | 5438.0 | 7016.0 | 5593.4 |
| Au11 | 4527.5 | 5589.2 | 6909.8 | 5675.5 |
| Au12 | 4602.6 | 5431.3 | 7064.6 | 5699.5 |
| Au13 | 4490.9 | 5330.1 | 6996.3 | 5605.8 |
| Au14 | 4223.6 | 5533.7 | 6960.1 | 5572.4 |
| Au15 | 4448.9 | 5436.6 | 6961.0 | 5615.5 |
| Au16 | 4717.0 | 5363.7 | 7148.3 | 5743.0 |
| Au17 | 4319.8 | 5434.4 | 6887.3 | 5547.2 |
| Au18 | 4173.8 | 5507.1 | 6978.3 | 5553.0 |
| Au19 | 4541.2 | 5362.9 | 7082.2 | 5662.1 |
| Au20 | 4635.6 | 5417.7 | 7212.6 | 5755.3 |

| Site | Atoms | Isotropic shielding (ppm) | Span (ppm) | Skew |
| --- | --- | --- | --- | --- |
| Cl1 | 1 | 811.2 ± 326.4 | 170.9 ± 598.1 | +0.75 |
| Cl2 | 1 | 837.0 ± 333.4 | 173.3 ± 439.1 | +0.49 |
| Cl3 | 1 | 810.6 ± 351.2 | 211.1 ± 537.3 | +0.78 |
| Cl4 | 1 | 827.8 ± 360.4 | 170.2 ± 451.6 | +0.21 |
| I1 | 1 | 3958.3 ± 1527.8 | 570.3 ± 1703.9 | -0.56 |
| I2 | 1 | 3892.3 ± 978.7 | 803.3 ± 1272.8 | +0.30 |
| I3 | 1 | 3834.1 ± 1383.9 | 717.4 ± 2988.1 | +0.35 |
| I4 | 1 | 3997.3 ± 1649.7 | 773.5 ± 2248.9 | +0.57 |
| I5 | 1 | 3885.7 ± 1493.9 | 713.5 ± 1068.4 | -0.05 |
| I6 | 1 | 3921.1 ± 1210.0 | 1098.2 ± 935.0 | +0.51 |
| I7 | 1 | 3922.4 ± 1977.8 | 846.1 ± 2455.6 | +0.64 |
| I8 | 1 | 3971.6 ± 1879.4 | 855.3 ± 2250.4 | +0.71 |
| I9 | 1 | 3982.7 ± 1320.7 | 547.8 ± 1546.8 | -0.14 |
| I10 | 1 | 3897.9 ± 1442.9 | 782.8 ± 1112.1 | +0.39 |
| I11 | 1 | 3916.1 ± 1816.7 | 989.9 ± 1825.8 | +0.46 |
| I12 | 1 | 3905.1 ± 1460.1 | 762.7 ± 2363.5 | -0.05 |
| I13 | 1 | 3924.8 ± 1497.9 | 901.4 ± 1150.5 | +0.32 |
| I14 | 1 | 3952.7 ± 1661.8 | 781.1 ± 2397.8 | +0.58 |
| I15 | 1 | 3978.1 ± 1323.0 | 1025.6 ± 1333.1 | +0.49 |
| I16 | 1 | 3898.9 ± 1615.2 | 846.3 ± 2335.3 | +0.63 |
| Au1 | 1 | 6692.0 ± 1148.5 | 3028.1 ± 186.9 | +0.48 |
| Au2 | 1 | 6603.7 ± 1032.6 | 3133.5 ± 309.2 | +0.54 |
| Au3 | 1 | 6667.8 ± 995.5 | 2939.2 ± 364.7 | +0.52 |
| Au4 | 1 | 6604.2 ± 840.2 | 3149.4 ± 656.6 | +0.55 |
| Au5 | 1 | 6694.0 ± 1304.5 | 2803.4 ± 116.2 | +0.48 |
| Au6 | 1 | 6711.4 ± 1139.3 | 2942.2 ± 308.8 | +0.40 |
| Au7 | 1 | 6657.0 ± 1064.2 | 2946.1 ± 497.0 | +0.51 |
| Au8 | 1 | 6614.7 ± 890.7 | 2927.7 ± 435.3 | +0.65 |
| Au9 | 1 | 6572.3 ± 1078.3 | 3051.2 ± 495.9 | +0.60 |
| Au10 | 1 | 6590.6 ± 997.2 | 3184.7 ± 494.9 | +0.53 |
| Au11 | 1 | 6728.7 ± 1053.2 | 2736.9 ± 354.6 | +0.48 |
| Au12 | 1 | 6683.7 ± 984.2 | 2921.3 ± 459.3 | +0.52 |
| Au13 | 1 | 6574.8 ± 969.0 | 3070.1 ± 564.7 | +0.61 |
| Au14 | 1 | 6666.0 ± 1093.5 | 3064.1 ± 327.6 | +0.52 |
| Au15 | 1 | 6664.8 ± 1049.3 | 2924.8 ± 412.7 | +0.56 |
| Au16 | 1 | 6671.2 ± 928.2 | 3082.9 ± 651.6 | +0.46 |
| Au17 | 1 | 6712.6 ± 1165.4 | 2841.8 ± 274.3 | +0.50 |
| Au18 | 1 | 6648.9 ± 1095.8 | 3055.1 ± 250.6 | +0.50 |
| Au19 | 1 | 6637.5 ± 975.4 | 3051.9 ± 510.9 | +0.55 |
| Au20 | 1 | 6645.1 ± 889.8 | 3106.8 ± 529.8 | +0.48 |

### Au5I4Cl, polymorph F1, ordering F1-58

Within 0.02 Å its space group is P1, and its cell of 40 atoms has these vectors in Å, which fix x, y and z: a₁ = (-9.4604, 0.0000, 0.0000); a₂ = (0.0429, -9.5548, 0.0000); a₃ = (-1.9231, -3.8585, 13.7344). Each atom's number in VASP's tables for this cell (a supercell has its own), its site and its fractional coordinates are:

```
  1 Cl1   0.47894 0.95534 0.10743
  2 Cl2   0.02093 0.55216 0.89199
  3 Cl3   0.57921 0.15428 0.60956
  4 Cl4   0.21674 0.93094 0.89516
  5 I1    0.96947 0.95737 0.59813
  6 I2    0.09415 0.15741 0.09227
  7 I3    0.71577 0.93999 0.39944
  8 I4    0.61602 0.74267 0.90186
  9 I5    0.18356 0.35468 0.60998
 10 I6    0.27730 0.57140 0.08939
 11 I7    0.91795 0.33433 0.40538
 12 I8    0.82815 0.13945 0.90947
 13 I9    0.38259 0.76838 0.59915
 14 I10   0.12177 0.73910 0.40043
 15 I11   0.68392 0.35907 0.09028
 16 I12   0.32214 0.14082 0.40814
 17 I13   0.77489 0.55292 0.59488
 18 I14   0.87885 0.76288 0.08935
 19 I15   0.51706 0.53324 0.40417
 20 I16   0.41351 0.32547 0.90247
 21 Au1   0.59729 0.95370 0.74843
 22 Au2   0.89780 0.04795 0.75408
 23 Au3   0.90398 0.05121 0.24549
 24 Au4   0.80130 0.34996 0.24713
 25 Au5   0.79877 0.34719 0.75353
 26 Au6   0.09511 0.45612 0.75669
 27 Au7   0.09891 0.44950 0.24707
 28 Au8   0.99760 0.74925 0.24624
 29 Au9   0.99665 0.74938 0.75286
 30 Au10  0.29690 0.84740 0.75555
 31 Au11  0.30393 0.85174 0.24592
 32 Au12  0.20672 0.15103 0.24993
 33 Au13  0.20076 0.13467 0.75820
 34 Au14  0.50143 0.24099 0.74888
 35 Au15  0.50105 0.25077 0.24770
 36 Au16  0.40000 0.55168 0.24535
 37 Au17  0.39718 0.54967 0.75333
 38 Au18  0.69978 0.64349 0.75116
 39 Au19  0.69701 0.64971 0.24618
 40 Au20  0.59813 0.95033 0.24479
```

| Site | Atoms in the cell | Neighbours (within 1.2 times either atom's nearest, as they are or scaled by covalent radii, with no atom but hydrogen between; a cation among anions lists only those) |
| --- | --- | --- |
| Cl1 | 1 | 2 Au at 2.39 Å |
| Cl2 | 1 | 2 Au at 2.39 Å |
| Cl3 | 1 | 2 Au at 2.40 Å |
| Cl4 | 1 | 2 Au at 2.39 Å |
| I1 | 1 | 2 Au at 2.60–2.62 Å |
| I2 | 1 | 2 Au at 2.62 Å |
| I3 | 1 | 2 Au at 2.60–2.62 Å |
| I4 | 1 | 2 Au at 2.59–2.62 Å |
| I5 | 1 | 2 Au at 2.59–2.59 Å |
| I6 | 1 | 2 Au at 2.63 Å |
| I7 | 1 | 2 Au at 2.63 Å |
| I8 | 1 | 2 Au at 2.62 Å |
| I9 | 1 | 2 Au at 2.59–2.63 Å |
| I10 | 1 | 2 Au at 2.60–2.63 Å |
| I11 | 1 | 2 Au at 2.62 Å |
| I12 | 1 | 2 Au at 2.63 Å |
| I13 | 1 | 2 Au at 2.62–2.63 Å |
| I14 | 1 | 2 Au at 2.62–2.63 Å |
| I15 | 1 | 2 Au at 2.63–2.64 Å |
| I16 | 1 | 2 Au at 2.59–2.62 Å |
| Au1 | 1 | 1 Cl at 2.40 Å; 1 I at 2.59 Å |
| Au2 | 1 | 2 I at 2.62–2.62 Å |
| Au3 | 1 | 2 I at 2.62 Å |
| Au4 | 1 | 2 I at 2.63 Å |
| Au5 | 1 | 2 I at 2.62–2.62 Å |
| Au6 | 1 | 1 Cl at 2.39 Å; 1 I at 2.59 Å |
| Au7 | 1 | 2 I at 2.63–2.63 Å |
| Au8 | 1 | 2 I at 2.63 Å |
| Au9 | 1 | 1 Cl at 2.39 Å; 1 I at 2.60 Å |
| Au10 | 1 | 1 Cl at 2.39 Å; 1 I at 2.59 Å |
| Au11 | 1 | 1 Cl at 2.40 Å; 1 I at 2.60 Å |
| Au12 | 1 | 2 I at 2.62–2.63 Å |
| Au13 | 1 | 1 Cl at 2.39 Å; 1 I at 2.59 Å |
| Au14 | 1 | 1 Cl at 2.40 Å; 1 I at 2.59 Å |
| Au15 | 1 | 2 I at 2.62–2.64 Å |
| Au16 | 1 | 2 I at 2.63–2.64 Å |
| Au17 | 1 | 2 I at 2.62–2.63 Å |
| Au18 | 1 | 2 I at 2.62–2.63 Å |
| Au19 | 1 | 2 I at 2.62–2.63 Å |
| Au20 | 1 | 1 Cl at 2.39 Å; 1 I at 2.60 Å |

The main mesh makes the crystal repeat after at least 14.4 Å, with 4 k-points. On it r²SCAN-L's least direct gap is 2.15 eV. VASP's susceptibility, in 10⁻⁶ cm³ per mole of cells, and its tensors, in ppm, are:

```
Approximate magnetic susceptibility, vGv (10^-6 cm^3/mole)
     1       -825.497807          4.524781        -18.621520
     2          4.583354       -854.835844         21.823829
     3        -18.198543         21.861809       -827.961720

CSA tensor (J. Mason, Solid State Nucl. Magn. Reson. 2, 285 (1993))
  for chemical shielding  (including the isotropic core contribution)
  BDIR labels direction of applied magnetic field (i.e. B0)
  For BDIR==1, B0 along x-axis, etc.
  Induced field listed along cartesian directions for each BDIR
 ------------------------------------------------------------------------------------------
                 EXCLUDING G=0 CONTRIBUTION              INCLUDING G=0 CONTRIBUTION
 ------------------------------------------------------------------------------------------
  ion  BDIR            X           Y           Z                X           Y           Z
          (   iso_shield        span        skew ) (   iso_shield        span        skew )
 ------------------------------------------------------------------------------------------
    1     1     798.6789    -52.3967    -20.7340         812.6318    -52.3243    -20.5371
          2     -42.7627    946.1532    -33.6008         -42.7246    960.4932    -33.8923
          3       2.8851     29.4608    743.5591           3.0970     29.1981    758.3389
          (     829.4638    218.5580      0.5883 ) (     843.8213    218.0406      0.5946 )
    2     1     920.7421     23.5556     10.4880         934.6950     23.6280     10.6849
          2      32.2290    787.1728    -37.0784          32.2671    801.5128    -37.3698
          3      15.8146     18.1555    736.6385          16.0265     17.8927    751.4182
          (     814.8511    193.8699      0.4701 ) (     829.2087    193.2930      0.4696 )
    3     1     923.3914     35.6926    -29.5992         937.3442     35.7649    -29.4023
          2      49.6062    763.6116    -28.3285          49.6444    777.9516    -28.6199
          3     -12.6428     11.6156    748.1894         -12.4309     11.3529    762.9692
          (     811.7308    192.2854      0.9011 ) (     826.0883    191.7266      0.9008 )
    4     1     937.0581     35.5964    -61.7785         951.0109     35.6687    -61.5816
          2      42.2719    784.0930    -13.7549          42.3100    798.4330    -14.0463
          3     -20.0251     12.9680    762.1712         -19.8132     12.7053    776.9509
          (     827.7741    204.0888      0.7307 ) (     842.1316    203.1382      0.7368 )
    5     1    4565.4264     30.8390     45.6296        4579.3793     30.9114     45.8266
          2     108.3203   3685.8545      7.6247         108.3585   3700.1945      7.3333
          3     216.7775    180.2561   3677.9516         216.9894    179.9933   3692.7314
          (    3976.4108   1006.5522      0.6692 ) (    3990.7684   1005.7437      0.6703 )
    6     1    3738.0843   -127.4123    -48.8350        3752.0371   -127.3399    -48.6381
          2    -174.0441   4017.6466      2.8983        -174.0059   4031.9866      2.6069
          3      -9.6136    129.3557   3705.5397          -9.4017    129.0930   3720.3195
          (    3820.4235    424.4983      0.9063 ) (    3834.7811    424.5772      0.9024 )
    7     1    3744.4399   -163.3765    -82.8604        3758.3928   -163.3041    -82.6635
          2    -210.3069   4318.7495   -105.2111        -210.2687   4333.0895   -105.5026
          3     -33.2586     72.7811   3667.7933         -33.0467     72.5184   3682.5730
          (    3910.3276    756.9868      0.6766 ) (    3924.6851    756.6866      0.6774 )
    8     1    4424.0950    -85.1004   -173.4609        4438.0479    -85.0280   -173.2639
          2     -52.1249   3794.5442   -234.1469         -52.0867   3808.8842   -234.4383
          3     -11.2854     87.7456   3574.1728         -11.0735     87.4828   3588.9526
          (    3930.9373    900.9850      0.3883 ) (    3945.2949    900.2751      0.3880 )
    9     1    4365.5551     19.9128   -196.5761        4379.5079     19.9851   -196.3792
          2     -60.0732   3839.2687   -334.9735         -60.0351   3853.6087   -335.2649
          3    -101.0918    -31.3578   3484.2436        -100.8799    -31.6205   3499.0234
          (    3896.3558   1004.9908     -0.0516 ) (    3910.7134   1004.3334     -0.0524 )
   10     1    3798.1080   -139.2426     53.6370        3812.0609   -139.1703     53.8339
          2    -235.7526   4301.9696   -334.6475        -235.7144   4316.3097   -334.9389
          3     -11.5505      3.8987   3745.6824         -11.3386      3.6359   3760.4622
          (    3948.5867    719.0002      0.8070 ) (    3962.9442    718.8874      0.8084 )
   11     1    3727.2922   -163.1183   -223.5990        3741.2450   -163.0460   -223.4021
          2    -211.6079   4212.9030   -227.0123        -211.5697   4227.2430   -227.3037
          3     -83.3421     19.8860   3685.2699         -83.1301     19.6232   3700.0497
          (    3875.1551    787.2036      0.0942 ) (    3889.5126    787.0622      0.0945 )
   12     1    4190.3215    -41.3616    200.0026        4204.2743    -41.2892    200.1995
          2      56.8001   3655.8270   -313.8630          56.8383   3670.1671   -314.1544
          3     210.7202     92.0677   3626.3535         210.9321     91.8049   3641.1333
          (    3824.1673    769.1446      0.3875 ) (    3838.5249    769.0426      0.3865 )
   13     1    4486.8485    147.3859   -298.8107        4500.8014    147.4583   -298.6137
          2     110.0654   3809.7697   -126.4049         110.1036   3824.1097   -126.6963
          3    -137.5684     69.3712   3681.6818        -137.3565     69.1085   3696.4616
          (    3992.7667    938.9056      0.6579 ) (    4007.1242    938.0262      0.6587 )
   14     1    3911.8231   -174.0130   -130.5359        3925.7759   -173.9407   -130.3390
          2    -207.4262   4412.9179   -166.8520        -207.3881   4427.2579   -167.1434
          3      37.0060     93.5856   3600.6434          37.2179     93.3229   3615.4231
          (    3975.1281    889.5910      0.3897 ) (    3989.4857    889.0972      0.3910 )
   15     1    3917.7903    -81.2639   -428.8959        3931.7431    -81.1916   -428.6990
          2     -61.1146   4200.0219    -68.5469         -61.0764   4214.3619    -68.8383
          3     -49.2181    106.0812   3714.3614         -49.0062    105.8184   3729.1411
          (    3944.0578    676.5912     -0.4466 ) (    3958.4154    676.0364     -0.4464 )
   16     1    3766.2009   -223.9199    -94.3493        3780.1538   -223.8476    -94.1524
          2    -234.3690   4363.6607   -206.6515        -234.3308   4378.0007   -206.9429
          3     -51.7205    131.7001   3737.3126         -51.5086    131.4374   3752.0924
          (    3955.7247    813.6204      0.5833 ) (    3970.0823    813.5061      0.5832 )
   17     1    4151.1514     44.9211     42.3712        4165.1043     44.9935     42.5681
          2      99.8432   3640.1517   -418.1063          99.8814   3654.4918   -418.3977
          3      96.0974     34.1435   3662.2890          96.3093     33.8808   3677.0688
          (    3817.8641    720.6348     -0.1068 ) (    3832.2216    720.4307     -0.1089 )
   18     1    3775.8602   -126.6403   -168.7338        3789.8130   -126.5679   -168.5369
          2    -223.9164   4186.9885   -215.0153        -223.8783   4201.3285   -215.3068
          3    -100.4325     31.4254   3737.3743        -100.2206     31.1627   3752.1541
          (    3900.0743    690.1808      0.0846 ) (    3914.4319    690.0391      0.0850 )
   19     1    3648.2135   -185.4714   -145.3928        3662.1664   -185.3991   -145.1959
          2    -173.5736   4150.4765    -57.0632        -173.5355   4164.8165    -57.3547
          3     -47.4981    -30.6776   3762.1925         -47.2862    -30.9403   3776.9722
          (    3853.6275    667.7848      0.1876 ) (    3867.9850    667.8318      0.1868 )
   20     1    4282.2934    -22.2998   -305.6808        4296.2462    -22.2274   -305.4838
          2     -58.0383   3829.0929   -285.4144         -58.0001   3843.4329   -285.7059
          3    -129.6299     28.7126   3597.2885        -129.4180     28.4499   3612.0682
          (    3902.8916    863.7120      0.0755 ) (    3917.2491    863.0257      0.0748 )
   21     1    5574.4778   -463.5200   -403.3928        5588.4306   -463.4476   -403.1959
          2    -435.0423   6638.8377   1230.1336        -435.0042   6653.1778   1229.8422
          3    -262.8282    991.4233   7532.1503        -262.6163    991.1605   7546.9301
          (    6581.8219   2976.1684      0.6298 ) (    6596.1795   2976.4135      0.6294 )
   22     1    5520.7694   -563.7634    172.0071        5534.7222   -563.6911    172.2040
          2    -507.9295   6831.3039  -1114.0832        -507.8914   6845.6439  -1114.3746
          3       1.5184  -1107.5580   7585.9263           1.7303  -1107.8207   7600.7060
          (    6645.9998   3155.2343      0.3984 ) (    6660.3574   3156.0268      0.3986 )
   23     1    6940.5555    506.1381   1025.4635        6954.5083    506.2104   1025.6605
          2     384.2137   5646.3499    276.5660         384.2518   5660.6899    276.2746
          3     926.9411    188.3280   7617.3565         927.1530    188.0653   7632.1363
          (    6734.7540   2881.0055      0.4387 ) (    6749.1115   2881.3826      0.4388 )
   24     1    6906.5772    532.8031  -1035.8836        6920.5300    532.8754  -1035.6867
          2     486.2804   5615.4718   -365.3649         486.3185   5629.8118   -365.6563
          3    -939.0803   -366.0574   7595.8830        -938.8684   -366.3201   7610.6628
          (    6705.9773   2985.0033      0.4519 ) (    6720.3349   2985.1435      0.4518 )
   25     1    5610.1207   -427.0030   -535.2201        5624.0736   -426.9307   -535.0231
          2    -407.3457   6678.1024   1103.6124        -407.3075   6692.4425   1103.3210
          3    -508.2317    797.8948   7642.0851        -508.0198    797.6320   7656.8648
          (    6643.4361   2942.7277      0.5501 ) (    6657.7936   2942.9719      0.5497 )
   26     1    5566.0899   -470.9796    405.4147        5580.0427   -470.9073    405.6116
          2    -451.6415   6798.2857  -1153.9729        -451.6033   6812.6257  -1154.2644
          3     312.7839  -1090.1473   7448.8471         312.9958  -1090.4101   7463.6268
          (    6604.4075   2991.9961      0.6095 ) (    6618.7651   2992.8634      0.6096 )
   27     1    6824.3558    493.1794   1011.0269        6838.3086    493.2517   1011.2238
          2     395.9509   5653.6345    423.2601         395.9890   5667.9746    422.9686
          3     833.2424    328.4377   7624.1888         833.4543    328.1750   7638.9686
          (    6700.7264   2844.3596      0.4699 ) (    6715.0839   2844.6691      0.4701 )
   28     1    6825.2450    531.8688  -1077.6253        6839.1978    531.9412  -1077.4284
          2     503.3669   5582.3940   -329.2518         503.4051   5596.7341   -329.5432
          3    -952.0192   -326.6180   7607.8205        -951.8073   -326.8808   7622.6002
          (    6671.8198   3022.9610      0.4641 ) (    6686.1774   3023.0957      0.4640 )
   29     1    5570.3483   -458.1103   -510.6316        5584.3011   -458.0380   -510.4346
          2    -458.1714   6678.7424   1176.7561        -458.1333   6693.0825   1176.4647
          3    -472.8840    945.2065   7499.0113        -472.6721    944.9438   7513.7911
          (    6582.7007   2987.3186      0.6171 ) (    6597.0582   2987.5445      0.6167 )
   30     1    5367.6084   -449.5219    488.7402        5381.5613   -449.4495    488.9371
          2    -461.5059   6672.3017  -1217.0122        -461.4678   6686.6418  -1217.3036
          3     477.4611  -1094.2708   7487.5209         477.6730  -1094.5335   7502.3007
          (    6509.1437   3231.5903      0.5959 ) (    6523.5012   3232.5145      0.5959 )
   31     1    6731.2149    499.3830   1176.8223        6745.1677    499.4554   1177.0192
          2     376.3685   5573.5135    399.5598         376.4066   5587.8535    399.2684
          3     981.1701    248.2402   7559.8356         981.3820    247.9775   7574.6154
          (    6621.5213   2970.2140      0.5840 ) (    6635.8788   2970.5888      0.5841 )
   32     1    6815.9993    551.7106  -1038.0775        6829.9522    551.7830  -1037.8806
          2     479.5073   5524.9993   -422.7632         479.5454   5539.3393   -423.0547
          3    -945.8413   -469.4451   7611.8209        -945.6294   -469.7078   7626.6006
          (    6650.9398   3093.6754      0.4552 ) (    6665.2974   3093.8641      0.4551 )
   33     1    5609.7584   -472.9948   -317.6497        5623.7113   -472.9225   -317.4527
          2    -433.4018   6679.4405   1291.5607        -433.3637   6693.7806   1291.2693
          3    -175.3952   1067.2205   7489.9513        -175.1833   1066.9577   7504.7311
          (    6593.0501   2993.8389      0.6398 ) (    6607.4076   2994.0406      0.6394 )
   34     1    5486.6421   -421.1767    476.8252        5500.5950   -421.1043    477.0222
          2    -408.1111   6714.5302  -1144.8722        -408.0730   6728.8702  -1145.1636
          3     439.1712  -1055.8673   7519.6492         439.3831  -1056.1301   7534.4290
          (    6573.6072   3068.2958      0.6049 ) (    6587.9647   3069.2281      0.6049 )
   35     1    6804.4144    485.2106   1100.1195        6818.3672    485.2829   1100.3164
          2     375.8731   5589.7092    314.3846         375.9113   5604.0492    314.0932
          3     886.9991    169.0754   7664.6196         887.2110    168.8126   7679.3994
          (    6686.2477   2937.2197      0.4731 ) (    6700.6053   2937.6258      0.4732 )
   36     1    6856.1033    530.6732  -1060.7631        6870.0561    530.7456  -1060.5662
          2     477.4079   5536.2710   -241.8089         477.4460   5550.6110   -242.1003
          3   -1022.8329   -251.9619   7608.5939       -1022.6210   -252.2247   7623.3736
          (    6666.9894   3065.2056      0.4405 ) (    6681.3469   3065.2912      0.4405 )
   37     1    5671.2201   -512.1255   -249.7932        5685.1729   -512.0531   -249.5962
          2    -460.6490   6750.7237   1162.9117        -460.6108   6765.0637   1162.6202
          3    -119.6303    928.7624   7587.0670        -119.4184    928.4996   7601.8468
          (    6669.6702   2908.4411      0.4943 ) (    6684.0278   2908.6659      0.4939 )
   38     1    5641.3966   -480.1673    316.1609        5655.3494   -480.0949    316.3578
          2    -445.1438   6886.5017  -1064.8566        -445.1057   6900.8417  -1065.1481
          3     191.3479   -986.1294   7554.7435         191.5598   -986.3922   7569.5233
          (    6694.2139   2899.4624      0.4945 ) (    6708.5715   2900.3146      0.4946 )
   39     1    6922.3569    532.0244   1005.2178        6936.3097    532.0968   1005.4147
          2     405.1950   5601.4701    371.0484         405.2331   5615.8101    370.7570
          3     901.4306    339.3591   7637.0250         901.6425    339.0963   7651.8048
          (    6720.2840   2959.0675      0.4254 ) (    6734.6415   2959.3724      0.4256 )
   40     1    6742.2561    529.1724  -1182.4409        6756.2089    529.2448  -1182.2440
          2     498.5267   5491.8519   -406.2176         498.5648   5506.1920   -406.5091
          3   -1086.5291   -381.1665   7498.1446       -1086.3172   -381.4293   7512.9244
          (    6577.4176   3138.9520      0.5729 ) (    6591.7751   3139.0814      0.5728 )
```

The susceptibility's mean is -836.1. For a cell of 1241.5 Å³ that is -1.118×10⁻⁶ by volume, so the sample's own field adds −(8π/3) × (-1.118) = 9.37 ppm. Atom 1's tensor without that term has the diagonal 798.68, 946.15, 743.56, whose mean is 829.46. With the term, and averaged over like atoms, Cl1 has 838.83 ppm. Like atoms differ by at most 0.00 ppm before they are averaged.

| Site | σ₁₁ | σ₂₂ | σ₃₃ | Isotropic |
| --- | --- | --- | --- | --- |
| Cl1 | 750.9 | 795.8 | 969.8 | 838.8 |
| Cl2 | 742.3 | 794.2 | 936.2 | 824.2 |
| Cl3 | 753.6 | 763.7 | 946.0 | 821.1 |
| Cl4 | 760.1 | 787.4 | 963.9 | 837.1 |
| I1 | 3595.0 | 3761.0 | 4601.3 | 3985.8 |
| I2 | 3681.6 | 3701.6 | 4106.2 | 3829.8 |
| I3 | 3626.6 | 3748.7 | 4383.8 | 3919.7 |
| I4 | 3548.0 | 3824.0 | 4449.0 | 3940.3 |
| I5 | 3394.4 | 3923.4 | 4399.4 | 3905.7 |
| I6 | 3695.1 | 3764.3 | 4414.5 | 3958.0 |
| I7 | 3503.3 | 3859.6 | 4290.7 | 3884.5 |
| I8 | 3498.4 | 3734.4 | 4267.8 | 3833.5 |
| I9 | 3635.6 | 3796.4 | 4574.3 | 4002.1 |
| I10 | 3597.4 | 3868.8 | 4487.3 | 3984.5 |
| I11 | 3564.8 | 4054.0 | 4241.4 | 3953.4 |
| I12 | 3637.4 | 3806.7 | 4451.2 | 3965.1 |
| I13 | 3453.9 | 3853.2 | 4174.6 | 3827.2 |
| I14 | 3574.1 | 3889.7 | 4264.5 | 3909.4 |
| I15 | 3550.0 | 3821.0 | 4218.0 | 3863.0 |
| I16 | 3491.1 | 3890.9 | 4354.8 | 3912.3 |
| Au1 | 5415.4 | 5966.7 | 8391.4 | 6591.2 |
| Au2 | 5287.2 | 6236.1 | 8442.8 | 6655.4 |
| Au3 | 5514.4 | 6322.6 | 8395.3 | 6744.1 |
| Au4 | 5447.9 | 6265.7 | 8432.5 | 6715.3 |
| Au5 | 5451.2 | 6113.6 | 8393.7 | 6652.8 |
| Au6 | 5421.6 | 6005.7 | 8414.0 | 6613.8 |
| Au7 | 5510.9 | 6264.3 | 8355.0 | 6710.1 |
| Au8 | 5403.7 | 6213.6 | 8426.3 | 6681.2 |
| Au9 | 5405.6 | 5977.9 | 8392.7 | 6592.1 |
| Au10 | 5223.5 | 5876.4 | 8455.6 | 6518.5 |
| Au11 | 5435.1 | 6052.5 | 8405.1 | 6630.9 |
| Au12 | 5348.4 | 6190.9 | 8441.7 | 6660.3 |
| Au13 | 5424.6 | 5964.3 | 8418.3 | 6602.4 |
| Au14 | 5358.0 | 5964.1 | 8426.8 | 6583.0 |
| Au15 | 5458.8 | 6232.2 | 8395.9 | 6695.6 |
| Au16 | 5369.0 | 6226.3 | 8433.8 | 6676.4 |
| Au17 | 5464.3 | 6200.2 | 8372.6 | 6679.0 |
| Au18 | 5492.7 | 6225.4 | 8392.6 | 6703.6 |
| Au19 | 5460.2 | 6309.8 | 8419.0 | 6729.7 |
| Au20 | 5317.3 | 5987.3 | 8455.8 | 6586.8 |

The coarser mesh makes the crystal repeat after at least 9.5 Å, with 1 k-points. On it r²SCAN-L's least direct gap is 2.23 eV. VASP's susceptibility, in 10⁻⁶ cm³ per mole of cells, and its tensors, in ppm, are:

```
Approximate magnetic susceptibility, vGv (10^-6 cm^3/mole)
     1       -970.093199        -47.667178         69.973777
     2        -46.358199      -1441.450922        -53.540150
     3         68.519265        -55.127653      -1999.527500

CSA tensor (J. Mason, Solid State Nucl. Magn. Reson. 2, 285 (1993))
  for chemical shielding  (including the isotropic core contribution)
  BDIR labels direction of applied magnetic field (i.e. B0)
  For BDIR==1, B0 along x-axis, etc.
  Induced field listed along cartesian directions for each BDIR
 ------------------------------------------------------------------------------------------
                 EXCLUDING G=0 CONTRIBUTION              INCLUDING G=0 CONTRIBUTION
 ------------------------------------------------------------------------------------------
  ion  BDIR            X           Y           Z                X           Y           Z
          (   iso_shield        span        skew ) (   iso_shield        span        skew )
 ------------------------------------------------------------------------------------------
    1     1    1442.8961   -152.3867     23.6266        1458.2979   -152.3482     22.8577
          2    -280.1246   1106.4861    -15.0281        -279.6198   1126.6932    -14.2481
          3      25.4720     11.1714    996.6581          24.6748     11.7019   1020.6368
          (    1182.0134    560.7803      0.9330 ) (    1201.8760    555.0384      0.9325 )
    2     1    1117.6163    340.3876    124.9188        1133.0181    340.4261    124.1498
          2     261.5476   1500.7389    -60.6121         262.0524   1520.9460    -59.8321
          3      90.6779      9.1001    970.3360          89.8807      9.6306    994.3147
          (    1196.2304    813.5719      0.4733 ) (    1216.0929    812.2228      0.4752 )
    3     1    1002.9441    376.3363     -0.4151        1018.3459    376.3748     -1.1841
          2     265.2624   1407.2011    -78.9490         265.7672   1427.4082    -78.1690
          3       4.1196    -36.2254    928.9244           3.3224    -35.6949    952.9031
          (    1113.0232    770.1025      0.7004 ) (    1132.8857    772.1043      0.6866 )
    4     1    1035.6620    404.2485   -106.6304        1051.0638    404.2870   -107.3994
          2     279.3573   1425.9280    -72.5945         279.8621   1446.1351    -71.8145
          3     -15.3181    -53.2076    958.5759         -16.1153    -52.6771    982.5546
          (    1140.0553    801.7074      0.7047 ) (    1159.9179    804.7718      0.6861 )
    5     1    4586.7710   1417.6037   -165.4787        4602.1728   1417.6422   -166.2477
          2    1124.1133   6524.3633   -245.1148        1124.6181   6544.5704   -244.3348
          3     495.6152     61.9341   5175.1514         494.8180     62.4646   5199.1301
          (    5428.7619   3224.6021      0.2094 ) (    5448.6244   3227.4809      0.2059 )
    6     1    5937.1619   -249.0375    215.5869        5952.5637   -248.9990    214.8180
          2   -1144.4790   4916.2526   -131.1606       -1143.9742   4936.4597   -130.3806
          3     -26.1182    407.9331   4881.0400         -26.9154    408.4636   4905.0188
          (    5244.8182   1798.9000      0.4887 ) (    5264.6807   1795.0729      0.4837 )
    7     1    6253.3207   -284.0594    136.5536        6268.7225   -284.0209    135.7847
          2    -819.8330   5026.3520   -230.3856        -819.3282   5046.5591   -229.6055
          3      98.6325    324.8934   5112.4540          97.8353    325.4239   5136.4327
          (    5464.0422   1680.3497      0.5971 ) (    5483.9048   1676.2242      0.5912 )
    8     1    4516.9264   1232.0693    168.1545        4532.3282   1232.1078    167.3856
          2     886.0584   7074.9387   -539.4256         886.5632   7095.1458   -538.6456
          3     411.0495    -33.9253   5470.1945         410.2523    -33.3948   5494.1732
          (    5687.3532   3432.2001      0.1190 ) (    5707.2157   3435.2278      0.1162 )
    9     1    4557.1379    698.9162    320.4738        4572.5396    698.9547    319.7049
          2     642.9683   7015.0437   -499.0517         643.4731   7035.2508   -498.2716
          3      94.8054   -123.8069   5475.0507          94.0082   -123.2764   5499.0295
          (    5682.4108   2904.9619      0.1814 ) (    5702.2733   2908.4791      0.1779 )
   10     1    6258.1887   -405.1379    442.0975        6273.5905   -405.0994    441.3286
          2   -1216.4134   5074.7461    187.4162       -1215.9086   5094.9532    188.1962
          3     415.5292    102.8455   5004.6537         414.7320    103.3760   5028.6324
          (    5445.8628   2274.9870      0.3868 ) (    5465.7254   2270.5909      0.3831 )
   11     1    6013.1832   -415.6409     -3.4050        6028.5850   -415.6024     -4.1740
          2   -1105.0112   5074.1661   -373.1748       -1104.5064   5094.3732   -372.3948
          3     178.4707    145.5127   4715.5947         177.6735    146.0432   4739.5734
          (    5267.6480   1832.5771      0.8624 ) (    5287.5105   1827.9030      0.8603 )
   12     1    4709.4183   1410.5509     78.1421        4724.8201   1410.5894     77.3731
          2     895.2889   6302.5464   -298.4330         895.7937   6322.7536   -297.6530
          3     250.0902    433.4820   4944.6261         249.2930    434.0125   4968.6048
          (    5318.8636   2827.3786      0.3908 ) (    5338.7262   2830.2275      0.3865 )
   13     1    4842.3584   1363.6765   -629.3259        4857.7602   1363.7150   -630.0948
          2     738.5469   6785.7703   -313.9671         739.0517   6805.9774   -313.1871
          3    -339.4542    101.2849   4917.8570        -340.2514    101.8154   4941.8357
          (    5515.3286   3120.6139      0.3974 ) (    5535.1911   3123.3038      0.3939 )
   14     1    6603.2136   -522.4919    -91.0411        6618.6154   -522.4534    -91.8101
          2    -824.5566   4985.5386   -291.3845        -824.0518   5005.7457   -290.6045
          3     -70.1250    -82.3721   5077.1150         -70.9222    -81.8416   5101.0937
          (    5555.2891   2200.9333      0.5214 ) (    5575.1516   2195.8964      0.5183 )
   15     1    6485.6314   -476.5012   -101.1429        6501.0332   -476.4627   -101.9119
          2    -898.5791   4942.3314   -755.0968        -898.0743   4962.5385   -754.3168
          3    -156.6623     53.6055   5021.2526        -157.4595     54.1360   5045.2313
          (    5483.0718   2307.3264      0.2881 ) (    5502.9343   2301.8455      0.2854 )
   16     1    6118.5875   -231.4075    182.5834        6133.9893   -231.3690    181.8145
          2   -1298.5788   4878.4702   -212.3655       -1298.0740   4898.6774   -211.5855
          3     140.0220     99.3021   4468.8260         139.2248     99.8326   4492.8047
          (    5155.2946   2048.1070      0.9320 ) (    5175.1571   2040.5732      0.9351 )
   17     1    4739.0656   1479.9925    641.2437        4754.4674   1480.0309    640.4748
          2     722.1185   6297.3679   -421.2560         722.6233   6317.5750   -420.4760
          3     357.9972     83.1833   4540.0625         357.2001     83.7138   4564.0412
          (    5192.1653   3069.2558      0.2798 ) (    5212.0279   3069.0011      0.2791 )
   18     1    6177.7248   -189.9404    -73.3288        6193.1266   -189.9019    -74.0978
          2   -1146.5094   5235.7286   -749.0603       -1146.0046   5255.9357   -748.2803
          3     -14.0312    145.5106   4915.6950         -14.8284    146.0411   4939.6737
          (    5443.0494   1919.0511      0.4005 ) (    5462.9120   1913.2389      0.3992 )
   19     1    5689.2954   -373.8517    332.5500        5704.6972   -373.8132    331.7811
          2   -1434.7867   4741.8416   -249.5070       -1434.2819   4762.0487   -248.7270
          3     117.5828    161.0510   4618.3972         116.7856    161.5815   4642.3759
          (    5016.5114   2084.8996      0.5921 ) (    5036.3739   2082.0011      0.5868 )
   20     1    4796.3731    933.1305     47.3193        4811.7749    933.1690     46.5504
          2     795.2478   7119.3201   -832.1640         795.7526   7139.5272   -831.3840
          3    -302.5327   -204.5789   5239.4973        -303.3299   -204.0483   5263.4760
          (    5718.3968   3021.8955      0.5955 ) (    5738.2594   3025.9394      0.5909 )
   21     1    5427.7297   -322.4737   -357.8864        5443.1315   -322.4353   -358.6554
          2    -331.4702   6078.3076   1458.1753        -330.9654   6098.5147   1458.9553
          3    -315.2989    848.7179   5072.9559        -316.0961    849.2484   5096.9347
          (    5526.3311   2662.8667      0.2533 ) (    5546.1936   2662.3459      0.2578 )
   22     1    5762.3127   -602.0079   -248.8884        5777.7145   -601.9694   -249.6573
          2    -556.6961   6215.4928  -1150.4201        -556.1913   6235.6999  -1149.6401
          3     -58.4612  -1052.4592   5145.7027         -59.2584  -1051.9287   5169.6814
          (    5707.8360   2726.5749     -0.0599 ) (    5727.6986   2723.8596     -0.0574 )
   23     1    6339.9363    327.0969   1095.3076        6355.3380    327.1354   1094.5387
          2     306.5917   5577.3203    176.4865         307.0965   5597.5274    177.2665
          3     880.2377     50.0373   5045.3373         879.4405     50.5678   5069.3160
          (    5654.1979   2444.8983      0.1899 ) (    5674.0605   2439.3184      0.1904 )
   24     1    6770.8086    606.1272   -880.4688        6786.2104    606.1657   -881.2378
          2     264.6111   5507.6440   -288.5919         265.1159   5527.8511   -287.8119
          3    -890.7686   -321.7542   4883.8724        -891.5658   -321.2237   4907.8512
          (    5720.7750   2757.1159      0.3785 ) (    5740.6376   2751.9387      0.3796 )
   25     1    5656.4345   -297.4431   -557.7833        5671.8362   -297.4046   -558.5522
          2    -466.9255   6112.7443   1164.1073        -466.4207   6132.9514   1164.8873
          3    -427.6939    851.0480   5101.0656        -428.4911    851.5785   5125.0443
          (    5623.4148   2558.2247      0.2125 ) (    5643.2773   2557.3433      0.2165 )
   26     1    5617.2392   -552.4929     78.8222        5632.6410   -552.4544     78.0533
          2    -439.1410   6245.7619  -1208.4298        -438.6362   6265.9690  -1207.6498
          3      -1.9778   -895.1493   5093.7077          -2.7750   -894.6188   5117.6864
          (    5652.2363   2586.4460      0.1577 ) (    5672.0988   2583.1714      0.1614 )
   27     1    6347.7990    418.0539   1015.0985        6363.2008    418.0923   1014.3296
          2     320.4920   5570.3733    436.4083         320.9968   5590.5804    437.1884
          3     889.8464    244.6703   4901.1692         889.0492    245.2008   4925.1479
          (    5606.4471   2575.8022      0.2127 ) (    5626.3097   2570.2257      0.2137 )
   28     1    6545.0485    514.5596   -927.9329        6560.4503    514.5981   -928.7019
          2     368.7883   5478.5247   -211.1537         369.2931   5498.7318   -210.3737
          3    -888.4815   -318.0665   4992.9032        -889.2787   -317.5360   5016.8819
          (    5672.1588   2552.5469      0.4104 ) (    5692.0213   2548.2461      0.4113 )
   29     1    5558.8921   -387.4680   -496.0522        5574.2939   -387.4295   -496.8212
          2    -479.0556   6246.6985   1221.8050        -478.5508   6266.9056   1222.5851
          3    -341.5153    849.3655   5026.3989        -342.3125    849.8960   5050.3776
          (    5610.6632   2653.4206      0.2909 ) (    5630.5257   2652.2559      0.2951 )
   30     1    5563.3499   -406.1366    357.4842        5578.7517   -406.0981    356.7153
          2    -562.0492   6047.0403  -1230.0461        -561.5444   6067.2474  -1229.2660
          3     378.6204  -1060.3040   4999.6370         377.8232  -1059.7735   5023.6158
          (    5536.6757   2770.7147      0.2399 ) (    5556.5383   2766.6837      0.2438 )
   31     1    6089.6668    354.4801   1279.5606        6105.0686    354.5186   1278.7917
          2     242.6391   5530.9168    459.9262         243.1439   5551.1239    460.7062
          3     763.4359    273.2558   5021.2236         762.6387    273.7863   5045.2023
          (    5547.2691   2479.6838      0.1732 ) (    5567.1316   2475.1363      0.1741 )
   32     1    6537.2756    463.5411   -829.2775        6552.6774    463.5796   -830.0464
          2     418.9580   5562.2278   -325.7636         419.4628   5582.4349   -324.9835
          3    -861.5853   -472.8184   4944.2984        -862.3825   -472.2879   4968.2771
          (    5681.2673   2571.4232      0.3323 ) (    5701.1298   2566.6436      0.3338 )
   33     1    5465.2527   -338.1958   -201.3514        5480.6545   -338.1573   -202.1203
          2    -372.6467   6230.8084   1414.3855        -372.1419   6251.0155   1415.1656
          3    -209.4700    767.1686   5147.5241        -210.2672    767.6991   5171.5028
          (    5614.5284   2544.4803      0.3038 ) (    5634.3909   2543.6327      0.3088 )
   34     1    5642.1505   -427.6875    290.6971        5657.5523   -427.6490    289.9282
          2    -416.6766   6205.5586  -1222.5584        -416.1718   6225.7657  -1221.7784
          3     243.1612  -1052.4533   5015.7996         242.3640  -1051.9228   5039.7783
          (    5621.1696   2742.1874      0.1682 ) (    5641.0321   2738.3040      0.1723 )
   35     1    6246.1989    385.0193   1206.6464        6261.6007    385.0578   1205.8774
          2     270.6341   5589.6243    366.7445         271.1389   5609.8314    367.5245
          3     845.2165    277.0964   5000.0409         844.4193    277.6269   5024.0197
          (    5611.9547   2557.1473      0.1792 ) (    5631.8172   2552.1090      0.1800 )
   36     1    6540.5965    432.3857   -957.0687        6555.9983    432.4242   -957.8377
          2     479.7162   5581.5260    -30.0988         480.2210   5601.7331    -29.3187
          3    -835.8456   -288.4638   5041.4825        -836.6428   -287.9333   5065.4612
          (    5721.2017   2490.9636      0.3469 ) (    5741.0642   2487.0329      0.3471 )
   37     1    5503.2947   -367.5393   -134.4698        5518.6965   -367.5009   -135.2388
          2    -329.1905   6015.9216   1493.7801        -328.6857   6036.1287   1494.5601
          3    -139.2690    757.2187   5121.1847        -140.0662    757.7492   5145.1634
          (    5546.8003   2525.7225      0.1598 ) (    5566.6629   2525.1496      0.1648 )
   38     1    5845.5184   -633.7371    -98.8296        5860.9201   -633.6986    -99.5985
          2    -416.5889   6239.8236  -1170.9981        -416.0841   6260.0307  -1170.2180
          3     -72.2875  -1017.5130   5052.5308         -73.0847  -1016.9825   5076.5095
          (    5712.6242   2714.9137     -0.0753 ) (    5732.4868   2711.6487     -0.0725 )
   39     1    6331.7530    406.2611   1048.2017        6347.1547    406.2996   1047.4328
          2     294.4157   5522.9810    404.1641         294.9205   5543.1881    404.9441
          3     998.3398    273.4528   4906.6911         997.5426    273.9833   4930.6698
          (    5587.1417   2658.7466      0.2187 ) (    5607.0042   2653.3234      0.2195 )
   40     1    6562.1398    517.9791   -969.0659        6577.5416    518.0176   -969.8348
          2     371.0206   5433.6201   -297.7043         371.5254   5453.8272   -296.9243
          3    -764.5169   -418.5874   4976.2135        -765.3141   -418.0569   5000.1922
          (    5657.3245   2559.9253      0.4389 ) (    5677.1870   2555.1670      0.4404 )
```

The susceptibility's mean is -1470.4. For a cell of 1241.5 Å³ that is -1.967×10⁻⁶ by volume, so the sample's own field adds −(8π/3) × (-1.967) = 16.48 ppm. Atom 1's tensor without that term has the diagonal 1442.90, 1106.49, 996.66, whose mean is 1182.01. With the term, and averaged over like atoms, Cl1 has 1198.49 ppm. Like atoms differ by at most 0.00 ppm before they are averaged.

| Site | σ₁₁ | σ₂₂ | σ₃₃ | Isotropic |
| --- | --- | --- | --- | --- |
| Cl1 | 1007.8 | 1026.6 | 1561.0 | 1198.5 |
| Cl2 | 871.0 | 1084.6 | 1682.6 | 1212.7 |
| Cl3 | 830.7 | 954.4 | 1603.4 | 1129.5 |
| Cl4 | 845.0 | 974.2 | 1650.4 | 1156.5 |
| I1 | 3941.0 | 5225.5 | 7169.2 | 5445.2 |
| I2 | 4508.3 | 4973.3 | 6302.3 | 5261.3 |
| I3 | 4807.2 | 5151.8 | 6482.5 | 5480.5 |
| I4 | 4051.6 | 5572.4 | 7487.4 | 5703.8 |
| I5 | 4329.8 | 5528.0 | 7238.8 | 5698.9 |
| I6 | 4472.2 | 5173.3 | 6741.5 | 5462.3 |
| I7 | 4632.3 | 4761.1 | 6458.9 | 5284.1 |
| I8 | 4101.3 | 4972.5 | 6932.2 | 5335.3 |
| I9 | 4174.7 | 5122.7 | 7298.0 | 5531.8 |
| I10 | 4663.4 | 5193.8 | 6858.2 | 5571.8 |
| I11 | 4458.2 | 5281.8 | 6758.7 | 5499.5 |
| I12 | 4471.1 | 4535.4 | 6508.8 | 5171.8 |
| I13 | 3816.7 | 4923.9 | 6885.4 | 5208.6 |
| I14 | 4630.7 | 5205.7 | 6542.2 | 5459.5 |
| I15 | 4195.1 | 4627.4 | 6276.4 | 5033.0 |
| I16 | 4518.7 | 5140.5 | 7545.4 | 5734.9 |
| Au1 | 4327.1 | 5313.1 | 6988.2 | 5542.8 |
| Au2 | 4337.2 | 5775.9 | 7059.9 | 5724.3 |
| Au3 | 4529.5 | 5515.2 | 6967.3 | 5670.7 |
| Au4 | 4536.8 | 5388.2 | 7286.8 | 5737.3 |
| Au5 | 4454.6 | 5454.5 | 7010.5 | 5639.9 |
| Au6 | 4447.6 | 5529.0 | 7029.5 | 5668.7 |
| Au7 | 4430.6 | 5439.0 | 6999.2 | 5622.9 |
| Au8 | 4590.5 | 5338.4 | 7137.0 | 5688.6 |
| Au9 | 4432.7 | 5365.4 | 7083.4 | 5627.1 |
| Au10 | 4283.3 | 5327.5 | 7048.7 | 5553.2 |
| Au11 | 4399.1 | 5419.2 | 6872.9 | 5563.7 |
| Au12 | 4558.6 | 5411.3 | 7123.4 | 5697.7 |
| Au13 | 4491.3 | 5368.2 | 7033.5 | 5631.0 |
| Au14 | 4348.2 | 5479.5 | 7085.2 | 5637.6 |
| Au15 | 4430.1 | 5474.5 | 6980.7 | 5628.4 |
| Au16 | 4639.3 | 5449.2 | 7124.6 | 5737.7 |
| Au17 | 4371.1 | 5423.7 | 6895.1 | 5563.3 |
| Au18 | 4341.5 | 5794.0 | 7051.8 | 5729.1 |
| Au19 | 4375.3 | 5408.6 | 7027.0 | 5603.6 |
| Au20 | 4585.1 | 5297.8 | 7138.4 | 5673.8 |

| Site | Atoms | Isotropic shielding (ppm) | Span (ppm) | Skew |
| --- | --- | --- | --- | --- |
| Cl1 | 1 | 838.8 ± 359.7 | 218.8 ± 334.4 | +0.59 |
| Cl2 | 1 | 824.2 ± 388.5 | 194.0 ± 617.6 | +0.46 |
| Cl3 | 1 | 821.1 ± 308.4 | 192.3 ± 580.3 | +0.90 |
| Cl4 | 1 | 837.1 ± 319.4 | 203.7 ± 601.7 | +0.73 |
| I1 | 1 | 3985.8 ± 1459.5 | 1006.2 ± 2221.9 | +0.67 |
| I2 | 1 | 3829.8 ± 1431.5 | 424.7 ± 1369.3 | +0.91 |
| I3 | 1 | 3919.7 ± 1560.8 | 757.2 ± 918.2 | +0.68 |
| I4 | 1 | 3940.3 ± 1763.5 | 901.0 ± 2534.8 | +0.39 |
| I5 | 1 | 3905.7 ± 1793.2 | 1005.0 ± 1904.1 | -0.05 |
| I6 | 1 | 3958.0 ± 1504.4 | 719.4 ± 1549.9 | +0.81 |
| I7 | 1 | 3884.5 ± 1399.6 | 787.5 ± 1039.2 | +0.10 |
| I8 | 1 | 3833.5 ± 1501.8 | 769.4 ± 2061.4 | +0.39 |
| I9 | 1 | 4002.1 ± 1529.7 | 938.7 ± 2184.6 | +0.66 |
| I10 | 1 | 3984.5 ± 1587.3 | 889.9 ± 1304.9 | +0.39 |
| I11 | 1 | 3953.4 ± 1546.1 | 676.6 ± 1623.9 | -0.45 |
| I12 | 1 | 3965.1 ± 1206.7 | 813.8 ± 1223.9 | +0.58 |
| I13 | 1 | 3827.2 ± 1381.4 | 720.7 ± 2348.0 | -0.11 |
| I14 | 1 | 3909.4 ± 1550.1 | 690.4 ± 1221.0 | +0.09 |
| I15 | 1 | 3863.0 ± 1170.0 | 668.0 ± 1413.3 | +0.19 |
| I16 | 1 | 3912.3 ± 1822.6 | 863.6 ± 2163.1 | +0.07 |
| Au1 | 1 | 6591.2 ± 1048.4 | 2976.0 ± 314.9 | +0.63 |
| Au2 | 1 | 6655.4 ± 931.1 | 3155.6 ± 432.9 | +0.40 |
| Au3 | 1 | 6744.1 ± 1073.4 | 2880.9 ± 443.0 | +0.44 |
| Au4 | 1 | 6715.3 ± 978.1 | 2984.6 ± 234.7 | +0.45 |
| Au5 | 1 | 6652.8 ± 1012.9 | 2942.5 ± 386.6 | +0.55 |
| Au6 | 1 | 6613.8 ± 945.1 | 2992.4 ± 410.5 | +0.61 |
| Au7 | 1 | 6710.1 ± 1087.2 | 2844.1 ± 275.6 | +0.47 |
| Au8 | 1 | 6681.2 ± 992.6 | 3022.5 ± 476.1 | +0.46 |
| Au9 | 1 | 6592.1 ± 964.9 | 2987.1 ± 336.5 | +0.62 |
| Au10 | 1 | 6518.5 ± 965.4 | 3232.0 ± 466.6 | +0.60 |
| Au11 | 1 | 6630.9 ± 1067.1 | 2970.0 ± 496.2 | +0.58 |
| Au12 | 1 | 6660.3 ± 962.6 | 3093.3 ± 528.5 | +0.46 |
| Au13 | 1 | 6602.4 ± 971.4 | 2993.7 ± 451.4 | +0.64 |
| Au14 | 1 | 6583.0 ± 945.3 | 3068.8 ± 331.8 | +0.60 |
| Au15 | 1 | 6695.6 ± 1067.2 | 2937.1 ± 386.4 | +0.47 |
| Au16 | 1 | 6676.4 ± 938.7 | 3064.7 ± 579.4 | +0.44 |
| Au17 | 1 | 6679.0 ± 1115.8 | 2908.3 ± 384.3 | +0.49 |
| Au18 | 1 | 6703.6 ± 974.5 | 2899.9 ± 189.5 | +0.49 |
| Au19 | 1 | 6729.7 ± 1126.0 | 2958.8 ± 307.1 | +0.43 |
| Au20 | 1 | 6586.8 ± 913.0 | 3138.5 ± 585.2 | +0.57 |

### AuI3, a competing phase

It has no shieldings, since its least direct gap is under 1 eV, where the response converges too slowly with the k-mesh to be trusted.

### Au, a competing phase

It has no shieldings, since it has next to no gap in r²SCAN.

### AuCl3, a competing phase

Within 0.02 Å its space group is P21/c, and its cell of 16 atoms has these vectors in Å, which fix x, y and z: a₁ = (-2.3948, 0.0000, 5.8235); a₂ = (6.4495, 0.0000, 0.0000); a₃ = (0.0000, 10.9240, 0.0000). Each atom's number in VASP's tables for this cell (a supercell has its own), its site and its fractional coordinates are:

```
  1 Cl1   0.60527 0.70784 0.33902
  2 Cl1   0.89473 0.29216 0.83902
  3 Cl1   0.39473 0.29216 0.66098
  4 Cl1   0.10527 0.70784 0.16098
  5 Cl2   0.43503 0.23533 0.00435
  6 Cl2   0.06497 0.76467 0.50436
  7 Cl2   0.56497 0.76467 0.99564
  8 Cl2   0.93503 0.23533 0.49565
  9 Cl3   0.97124 0.17426 0.17084
 10 Cl3   0.52876 0.82574 0.67084
 11 Cl3   0.02876 0.82574 0.82916
 12 Cl3   0.47124 0.17426 0.32916
 13 Au1   0.76110 0.46799 0.41201
 14 Au1   0.73890 0.53202 0.91201
 15 Au1   0.23890 0.53202 0.58799
 16 Au1   0.26110 0.46798 0.08799
```

| Site | Atoms in the cell | Neighbours (within 1.2 times either atom's nearest, as they are or scaled by covalent radii, with no atom but hydrogen between; a cation among anions lists only those) |
| --- | --- | --- |
| Cl1 | 4 | 1 Au at 2.27 Å |
| Cl2 | 4 | 2 Au at 2.35 Å |
| Cl3 | 4 | 1 Au at 2.26 Å |
| Au1 | 4 | 4 Cl at 2.26–2.36 Å |

The main mesh makes the crystal repeat after at least 32.2 Å, with 90 k-points. On it r²SCAN-L's least direct gap is 1.40 eV. VASP's susceptibility, in 10⁻⁶ cm³ per mole of cells, and its tensors, in ppm, are:

```
Approximate magnetic susceptibility, vGv (10^-6 cm^3/mole)
     1       -263.564732          0.000000         -2.270057
     2          0.000000       -249.495471          0.000000
     3         -5.387104          0.000000       -257.233541

CSA tensor (J. Mason, Solid State Nucl. Magn. Reson. 2, 285 (1993))
  for chemical shielding  (including the isotropic core contribution)
  BDIR labels direction of applied magnetic field (i.e. B0)
  For BDIR==1, B0 along x-axis, etc.
  Induced field listed along cartesian directions for each BDIR
 ------------------------------------------------------------------------------------------
                 EXCLUDING G=0 CONTRIBUTION              INCLUDING G=0 CONTRIBUTION
 ------------------------------------------------------------------------------------------
  ion  BDIR            X           Y           Z                X           Y           Z
          (   iso_shield        span        skew ) (   iso_shield        span        skew )
 ------------------------------------------------------------------------------------------
    1     1     666.3396   -179.2091   -287.4442         678.2028   -179.2091   -287.3817
          2    -168.9435    383.6397   -192.4080        -168.9435    394.7985   -192.4080
          3    -226.3380   -164.5184    239.8397        -226.1921   -164.5184    251.4279
          (     429.9397    827.2812     -0.2691 ) (     441.4764    827.4227     -0.2682 )
    2     1     666.3396    179.2091   -287.4442         678.2028    179.2091   -287.3817
          2     168.9435    383.6397    192.4080         168.9435    394.7985    192.4080
          3    -226.3380    164.5184    239.8397        -226.1921    164.5184    251.4279
          (     429.9397    827.2812     -0.2691 ) (     441.4764    827.4227     -0.2682 )
    3     1     666.3396   -179.2091   -287.4442         678.2028   -179.2091   -287.3817
          2    -168.9435    383.6397   -192.4080        -168.9435    394.7985   -192.4080
          3    -226.3380   -164.5184    239.8397        -226.1921   -164.5184    251.4279
          (     429.9397    827.2812     -0.2691 ) (     441.4764    827.4227     -0.2682 )
    4     1     666.3396    179.2091   -287.4442         678.2028    179.2091   -287.3817
          2     168.9435    383.6397    192.4080         168.9435    394.7985    192.4080
          3    -226.3380    164.5184    239.8397        -226.1921    164.5184    251.4279
          (     429.9397    827.2812     -0.2691 ) (     441.4764    827.4227     -0.2682 )
    5     1     525.6435    -50.9231    -44.6845         537.5067    -50.9231    -44.6221
          2     -55.5450    972.5154    251.0748         -55.5450    983.6741    251.0748
          3     -42.2007    282.0755    695.6016         -42.0548    282.0755    707.1899
          (     731.2535    628.2845      0.9222 ) (     742.7902    627.6750      0.9235 )
    6     1     525.6435     50.9231    -44.6845         537.5067     50.9231    -44.6221
          2      55.5450    972.5154   -251.0748          55.5450    983.6741   -251.0748
          3     -42.2007   -282.0755    695.6016         -42.0548   -282.0755    707.1899
          (     731.2535    628.2845      0.9222 ) (     742.7902    627.6750      0.9235 )
    7     1     525.6435    -50.9231    -44.6845         537.5067    -50.9231    -44.6221
          2     -55.5450    972.5154    251.0748         -55.5450    983.6741    251.0748
          3     -42.2007    282.0755    695.6016         -42.0548    282.0755    707.1899
          (     731.2535    628.2845      0.9222 ) (     742.7902    627.6750      0.9235 )
    8     1     525.6435     50.9231    -44.6845         537.5067     50.9231    -44.6221
          2      55.5450    972.5154   -251.0748          55.5450    983.6741   -251.0748
          3     -42.2007   -282.0755    695.6016         -42.0548   -282.0755    707.1899
          (     731.2535    628.2845      0.9222 ) (     742.7902    627.6750      0.9235 )
    9     1     192.4470   -294.0595    411.6857         204.3102   -294.0595    411.7482
          2    -283.5526    376.7924     25.1831        -283.5526    387.9511     25.1831
          3     342.4658     60.6204    486.5037         342.6117     60.6204    498.0919
          (     351.9144    983.3480     -0.3106 ) (     363.4511    983.4764     -0.3098 )
   10     1     192.4470    294.0595    411.6857         204.3102    294.0595    411.7482
          2     283.5526    376.7924    -25.1831         283.5526    387.9511    -25.1831
          3     342.4658    -60.6204    486.5037         342.6117    -60.6204    498.0919
          (     351.9144    983.3480     -0.3106 ) (     363.4511    983.4764     -0.3098 )
   11     1     192.4470   -294.0595    411.6857         204.3102   -294.0595    411.7482
          2    -283.5526    376.7924     25.1831        -283.5526    387.9511     25.1831
          3     342.4658     60.6204    486.5037         342.6117     60.6204    498.0919
          (     351.9144    983.3480     -0.3106 ) (     363.4511    983.4764     -0.3098 )
   12     1     192.4470    294.0595    411.6857         204.3102    294.0595    411.7482
          2     283.5526    376.7924    -25.1831         283.5526    387.9511    -25.1831
          3     342.4658    -60.6204    486.5037         342.6117    -60.6204    498.0919
          (     351.9144    983.3480     -0.3106 ) (     363.4511    983.4764     -0.3098 )
   13     1    6626.5073   -592.7945    144.1769        6638.3705   -592.7945    144.2393
          2    -544.9403   3111.8978   2657.2005        -544.9403   3123.0566   2657.2005
          3     165.9219   2755.8682   5493.5343         166.0677   2755.8682   5505.1226
          (    5077.3132   6024.7059     -0.7750 ) (    5088.8499   6024.8609     -0.7752 )
   14     1    6626.5073    592.7945    144.1769        6638.3705    592.7945    144.2393
          2     544.9403   3111.8978  -2657.2005         544.9403   3123.0566  -2657.2005
          3     165.9219  -2755.8682   5493.5343         166.0677  -2755.8682   5505.1226
          (    5077.3132   6024.7059     -0.7750 ) (    5088.8499   6024.8609     -0.7752 )
   15     1    6626.5073   -592.7945    144.1769        6638.3705   -592.7945    144.2393
          2    -544.9403   3111.8978   2657.2005        -544.9403   3123.0566   2657.2005
          3     165.9219   2755.8682   5493.5343         166.0677   2755.8682   5505.1226
          (    5077.3132   6024.7059     -0.7750 ) (    5088.8499   6024.8609     -0.7752 )
   16     1    6626.5073    592.7945    144.1769        6638.3705    592.7945    144.2393
          2     544.9403   3111.8978  -2657.2005         544.9403   3123.0566  -2657.2005
          3     165.9219  -2755.8682   5493.5343         166.0677  -2755.8682   5505.1226
          (    5077.3132   6024.7059     -0.7750 ) (    5088.8499   6024.8609     -0.7752 )
```

The susceptibility's mean is -256.8. For a cell of 410.3 Å³ that is -1.039×10⁻⁶ by volume, so the sample's own field adds −(8π/3) × (-1.039) = 8.71 ppm. Atom 1's tensor without that term has the diagonal 666.34, 383.64, 239.84, whose mean is 429.94. With the term, and averaged over like atoms, Cl1 has 438.65 ppm. Like atoms differ by at most 0.00 ppm before they are averaged.

| Site | σ₁₁ | σ₂₂ | σ₃₃ | Isotropic |
| --- | --- | --- | --- | --- |
| Cl1 | -12.0 | 512.7 | 815.3 | 438.6 |
| Cl2 | 522.7 | 546.7 | 1150.5 | 740.0 |
| Cl3 | -182.0 | 462.2 | 801.6 | 360.6 |
| Au1 | 1295.3 | 6642.7 | 7320.1 | 5086.0 |

The coarser mesh makes the crystal repeat after at least 25.2 Å, with 48 k-points. On it r²SCAN-L's least direct gap is 1.39 eV. VASP's susceptibility, in 10⁻⁶ cm³ per mole of cells, and its tensors, in ppm, are:

```
Approximate magnetic susceptibility, vGv (10^-6 cm^3/mole)
     1       -262.125118          0.000000         -2.720979
     2          0.000000       -246.823403          0.000000
     3         -2.934203          0.000000       -254.937513

CSA tensor (J. Mason, Solid State Nucl. Magn. Reson. 2, 285 (1993))
  for chemical shielding  (including the isotropic core contribution)
  BDIR labels direction of applied magnetic field (i.e. B0)
  For BDIR==1, B0 along x-axis, etc.
  Induced field listed along cartesian directions for each BDIR
 ------------------------------------------------------------------------------------------
                 EXCLUDING G=0 CONTRIBUTION              INCLUDING G=0 CONTRIBUTION
 ------------------------------------------------------------------------------------------
  ion  BDIR            X           Y           Z                X           Y           Z
          (   iso_shield        span        skew ) (   iso_shield        span        skew )
 ------------------------------------------------------------------------------------------
    1     1     666.8799   -179.3535   -287.5986         678.7085   -179.3535   -287.5190
          2    -169.2371    384.2795   -193.0654        -169.2371    395.3502   -193.0654
          3    -226.3014   -164.4980    240.3656        -226.2310   -164.4980    251.8810
          (     430.5083    827.7201     -0.2701 ) (     441.9799    827.9264     -0.2691 )
    2     1     666.8799    179.3535   -287.5986         678.7085    179.3535   -287.5190
          2     169.2371    384.2795    193.0654         169.2371    395.3502    193.0654
          3    -226.3014    164.4980    240.3656        -226.2310    164.4980    251.8810
          (     430.5083    827.7201     -0.2701 ) (     441.9799    827.9264     -0.2691 )
    3     1     666.8799   -179.3535   -287.5986         678.7085   -179.3535   -287.5190
          2    -169.2371    384.2795   -193.0654        -169.2371    395.3502   -193.0654
          3    -226.3014   -164.4980    240.3656        -226.2310   -164.4980    251.8810
          (     430.5083    827.7201     -0.2701 ) (     441.9799    827.9264     -0.2691 )
    4     1     666.8799    179.3535   -287.5986         678.7085    179.3535   -287.5190
          2     169.2371    384.2795    193.0654         169.2371    395.3502    193.0654
          3    -226.3014    164.4980    240.3656        -226.2310    164.4980    251.8810
          (     430.5083    827.7201     -0.2701 ) (     441.9799    827.9264     -0.2691 )
    5     1     525.7553    -51.0553    -44.5307         537.5840    -51.0553    -44.4511
          2     -55.5978    972.7295    250.6776         -55.5978    983.8003    250.6776
          3     -42.1580    282.0398    695.5859         -42.0877    282.0398    707.1013
          (     731.3569    628.0398      0.9224 ) (     742.8285    627.4133      0.9236 )
    6     1     525.7553     51.0553    -44.5307         537.5840     51.0553    -44.4511
          2      55.5978    972.7295   -250.6776          55.5978    983.8003   -250.6776
          3     -42.1580   -282.0398    695.5859         -42.0877   -282.0398    707.1013
          (     731.3569    628.0398      0.9224 ) (     742.8285    627.4133      0.9236 )
    7     1     525.7553    -51.0553    -44.5307         537.5840    -51.0553    -44.4511
          2     -55.5978    972.7295    250.6776         -55.5978    983.8003    250.6776
          3     -42.1580    282.0398    695.5859         -42.0877    282.0398    707.1013
          (     731.3569    628.0398      0.9224 ) (     742.8285    627.4133      0.9236 )
    8     1     525.7553     51.0553    -44.5307         537.5840     51.0553    -44.4511
          2      55.5978    972.7295   -250.6776          55.5978    983.8003   -250.6776
          3     -42.1580   -282.0398    695.5859         -42.0877   -282.0398    707.1013
          (     731.3569    628.0398      0.9224 ) (     742.8285    627.4133      0.9236 )
    9     1     192.6907   -294.0085    411.9565         204.5194   -294.0085    412.0361
          2    -282.6127    381.0871     27.1987        -282.6127    392.1578     27.1987
          3     342.8191     63.1623    487.6242         342.8895     63.1623    499.1395
          (     353.8007    983.0711     -0.3207 ) (     365.2723    983.1454     -0.3199 )
   10     1     192.6907    294.0085    411.9565         204.5194    294.0085    412.0361
          2     282.6127    381.0871    -27.1987         282.6127    392.1578    -27.1987
          3     342.8191    -63.1623    487.6242         342.8895    -63.1623    499.1395
          (     353.8007    983.0711     -0.3207 ) (     365.2723    983.1454     -0.3199 )
   11     1     192.6907   -294.0085    411.9565         204.5194   -294.0085    412.0361
          2    -282.6127    381.0871     27.1987        -282.6127    392.1578     27.1987
          3     342.8191     63.1623    487.6242         342.8895     63.1623    499.1395
          (     353.8007    983.0711     -0.3207 ) (     365.2723    983.1454     -0.3199 )
   12     1     192.6907    294.0085    411.9565         204.5194    294.0085    412.0361
          2     282.6127    381.0871    -27.1987         282.6127    392.1578    -27.1987
          3     342.8191    -63.1623    487.6242         342.8895    -63.1623    499.1395
          (     353.8007    983.0711     -0.3207 ) (     365.2723    983.1454     -0.3199 )
   13     1    6626.0274   -592.5935    144.0469        6637.8561   -592.5935    144.1265
          2    -544.7039   3110.3258   2657.7401        -544.7039   3121.3966   2657.7401
          3     166.6989   2756.8427   5493.2921         166.7693   2756.8427   5504.8075
          (    5076.5484   6026.3495     -0.7751 ) (    5088.0200   6026.5224     -0.7752 )
   14     1    6626.0274    592.5935    144.0469        6637.8561    592.5935    144.1265
          2     544.7039   3110.3258  -2657.7401         544.7039   3121.3966  -2657.7401
          3     166.6989  -2756.8427   5493.2921         166.7693  -2756.8427   5504.8075
          (    5076.5484   6026.3495     -0.7751 ) (    5088.0200   6026.5224     -0.7752 )
   15     1    6626.0274   -592.5935    144.0469        6637.8561   -592.5935    144.1265
          2    -544.7039   3110.3258   2657.7401        -544.7039   3121.3966   2657.7401
          3     166.6989   2756.8427   5493.2921         166.7693   2756.8427   5504.8075
          (    5076.5484   6026.3495     -0.7751 ) (    5088.0200   6026.5224     -0.7752 )
   16     1    6626.0274    592.5935    144.0469        6637.8561    592.5935    144.1265
          2     544.7039   3110.3258  -2657.7401         544.7039   3121.3966  -2657.7401
          3     166.6989  -2756.8427   5493.2921         166.7693  -2756.8427   5504.8075
          (    5076.5484   6026.3495     -0.7751 ) (    5088.0200   6026.5224     -0.7752 )
```

The susceptibility's mean is -254.6. For a cell of 410.3 Å³ that is -1.031×10⁻⁶ by volume, so the sample's own field adds −(8π/3) × (-1.031) = 8.63 ppm. Atom 1's tensor without that term has the diagonal 666.88, 384.28, 240.37, whose mean is 430.51. With the term, and averaged over like atoms, Cl1 has 439.14 ppm. Like atoms differ by at most 0.00 ppm before they are averaged.

| Site | σ₁₁ | σ₂₂ | σ₃₃ | Isotropic |
| --- | --- | --- | --- | --- |
| Cl1 | -11.9 | 513.5 | 815.9 | 439.1 |
| Cl2 | 522.8 | 546.8 | 1150.4 | 740.0 |
| Cl3 | -181.6 | 467.3 | 801.6 | 362.4 |
| Au1 | 1293.4 | 6642.4 | 7319.8 | 5085.2 |

| Site | Atoms | Isotropic shielding (ppm) | Span (ppm) | Skew |
| --- | --- | --- | --- | --- |
| Cl1 | 4 | 438.6 ± 0.5 | 827.3 ± 0.5 | -0.27 |
| Cl2 | 4 | 740.0 ± <0.1 | 627.8 ± 0.2 | +0.92 |
| Cl3 | 4 | 360.6 ± 1.8 | 983.5 ± 0.3 | -0.31 |
| Au1 | 4 | 5086.0 ± 0.8 | 6024.8 ± 1.7 | -0.78 |

### Shifts

Cl's mean shielding in AuCl3 is 513.1 ppm, so Cl1 has a shift of 513.1 − (811.2) = -298.1 ppm. The others follow in the same way.

| Element | Reference | Its mean shielding (ppm) |
| --- | --- | --- |
| Cl | AuCl3 | 513.1 |
| Au | AuCl3 | 5086.0 |

| Phase | Site | Reference | Shift (ppm) |
| --- | --- | --- | --- |
| F1-219 | Cl1 | AuCl3 | -298.1 ± 325.6 |
| F1-219 | Cl2 | AuCl3 | -323.9 ± 332.7 |
| F1-219 | Cl3 | AuCl3 | -297.5 ± 350.5 |
| F1-219 | Cl4 | AuCl3 | -314.7 ± 359.6 |
| F1-58 | Cl1 | AuCl3 | -325.8 ± 358.9 |
| F1-58 | Cl2 | AuCl3 | -311.1 ± 387.7 |
| F1-58 | Cl3 | AuCl3 | -308.0 ± 307.6 |
| F1-58 | Cl4 | AuCl3 | -324.1 ± 318.6 |
| AuCl3 | Cl1 | AuCl3 | +74.4 ± 0.3 |
| AuCl3 | Cl2 | AuCl3 | -226.9 ± 0.7 |
| AuCl3 | Cl3 | AuCl3 | +152.5 ± 1.0 |
| F1-219 | Au1 | AuCl3 | -1606.0 ± 1147.7 |
| F1-219 | Au2 | AuCl3 | -1517.7 ± 1031.8 |
| F1-219 | Au3 | AuCl3 | -1581.8 ± 994.7 |
| F1-219 | Au4 | AuCl3 | -1518.1 ± 839.3 |
| F1-219 | Au5 | AuCl3 | -1608.0 ± 1303.6 |
| F1-219 | Au6 | AuCl3 | -1625.4 ± 1138.5 |
| F1-219 | Au7 | AuCl3 | -1571.0 ± 1063.4 |
| F1-219 | Au8 | AuCl3 | -1528.7 ± 889.9 |
| F1-219 | Au9 | AuCl3 | -1486.3 ± 1077.5 |
| F1-219 | Au10 | AuCl3 | -1504.6 ± 996.4 |
| F1-219 | Au11 | AuCl3 | -1642.7 ± 1052.4 |
| F1-219 | Au12 | AuCl3 | -1597.7 ± 983.4 |
| F1-219 | Au13 | AuCl3 | -1488.7 ± 968.2 |
| F1-219 | Au14 | AuCl3 | -1579.9 ± 1092.7 |
| F1-219 | Au15 | AuCl3 | -1578.8 ± 1048.4 |
| F1-219 | Au16 | AuCl3 | -1585.1 ± 927.3 |
| F1-219 | Au17 | AuCl3 | -1626.6 ± 1164.6 |
| F1-219 | Au18 | AuCl3 | -1562.8 ± 1095.0 |
| F1-219 | Au19 | AuCl3 | -1551.5 ± 974.5 |
| F1-219 | Au20 | AuCl3 | -1559.1 ± 888.9 |
| F1-58 | Au1 | AuCl3 | -1505.2 ± 1047.5 |
| F1-58 | Au2 | AuCl3 | -1569.3 ± 930.2 |
| F1-58 | Au3 | AuCl3 | -1658.1 ± 1072.6 |
| F1-58 | Au4 | AuCl3 | -1629.3 ± 977.3 |
| F1-58 | Au5 | AuCl3 | -1566.8 ± 1012.1 |
| F1-58 | Au6 | AuCl3 | -1527.8 ± 944.2 |
| F1-58 | Au7 | AuCl3 | -1624.1 ± 1086.3 |
| F1-58 | Au8 | AuCl3 | -1595.2 ± 991.7 |
| F1-58 | Au9 | AuCl3 | -1506.1 ± 964.1 |
| F1-58 | Au10 | AuCl3 | -1432.5 ± 964.5 |
| F1-58 | Au11 | AuCl3 | -1544.9 ± 1066.3 |
| F1-58 | Au12 | AuCl3 | -1574.3 ± 961.7 |
| F1-58 | Au13 | AuCl3 | -1516.4 ± 970.6 |
| F1-58 | Au14 | AuCl3 | -1497.0 ± 944.5 |
| F1-58 | Au15 | AuCl3 | -1609.6 ± 1066.3 |
| F1-58 | Au16 | AuCl3 | -1590.3 ± 937.8 |
| F1-58 | Au17 | AuCl3 | -1593.0 ± 1114.9 |
| F1-58 | Au18 | AuCl3 | -1617.6 ± 973.6 |
| F1-58 | Au19 | AuCl3 | -1643.6 ± 1125.2 |
| F1-58 | Au20 | AuCl3 | -1500.8 ± 912.1 |

### Pictures

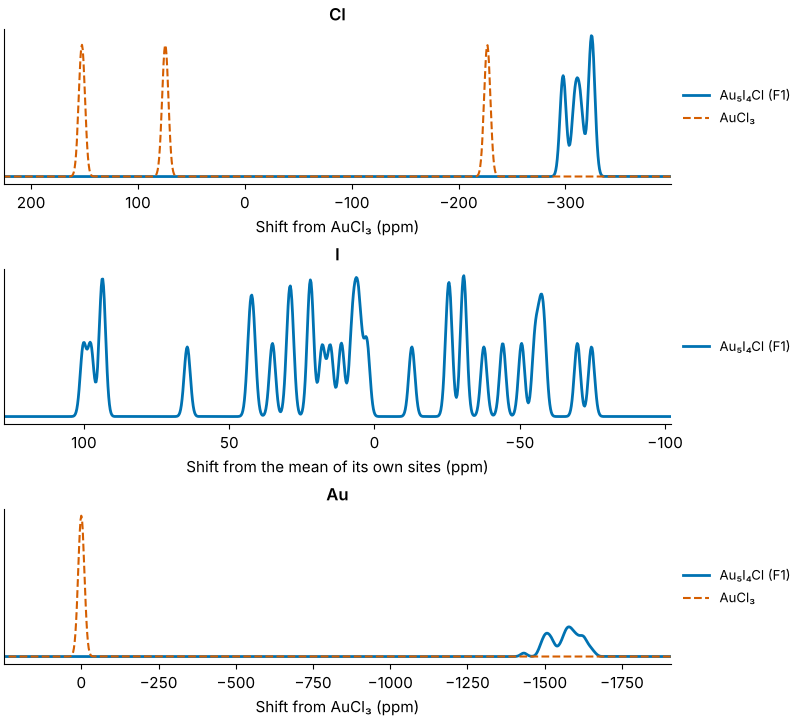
The isotropic NMR lines of Au5I4Cl (F1) and of its competing phases, as fast spinning would leave them, in r²SCAN-L. Areas follow the numbers of atoms. The widths are only for drawing, and quadrupolar shifts and broadening are left out.

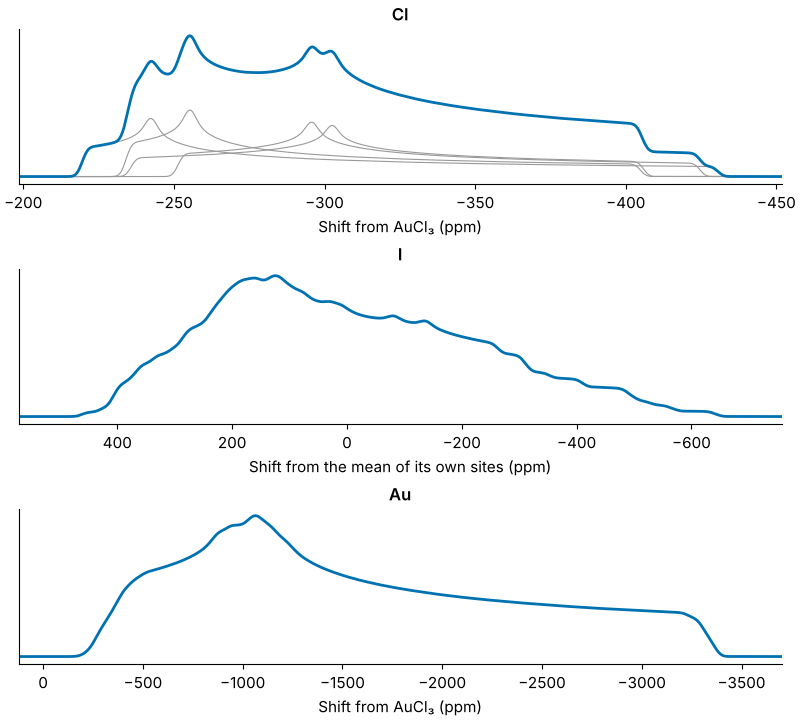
The lines of a powder of Au5I4Cl (F1-219) at rest, from the shieldings' anisotropy alone. Thick lines are the sums, and thin ones single sites. Quadrupolar and dipolar broadening are left out.

Each is the whole time from the start to the converged result. Like runs can differ several times over from one machine to another.

```
```

## Field gradients at the nuclei of Au5I4Cl, polymorph F1

A nucleus with a spin above 1/2 isn't spherical, so its energy depends on its direction in the gradient of the electric field at its site. That gradient is a traceless tensor, zero at a cubic site, and comes mostly from the atom's own p and d electrons close to the nucleus. It is therefore a sensitive mark of how a site is bonded. Its principal values are ordered so that |Vxx| ≤ |Vyy| ≤ |Vzz|, and it is described by Vzz and the asymmetry η = |Vxx − Vyy|/|Vzz|. The sign of Vzz means little where η is near 1.

VASP finds the tensor from the all-electron density that the PAW method rebuilds inside each atom. The structures are held as they were relaxed in r²SCAN+rVV10, and the dispersion term, which hardly touches the density, is left out here. Each run is made in r²SCAN and again in LAK, a meta-GGA of another design, and the difference is the error bar. Each functional has its own zero of total energy, so the two energies can't be compared. The bar shows how far a value hangs on the functional, and leaves out the error of the structure, vibrations and spin–orbit coupling. Like atoms' values are averaged. A gradient under 0.005×10²¹ V/m² is within the numerical noise, and gets no η or coupling. 

The coupling C_Q = eQVzz/h sets the levels of H = h C_Q [3Iz² − I(I + 1) + η(Ix² − Iy²)]/(4I(2I − 1)), whose transitions in no magnetic field are the lines of quadrupole resonance. Nuclear constants, which are inputs: ³⁵Cl, spin 3/2, Q = -81.7 mb; ¹²⁷I, spin 5/2, Q = -688 mb; ¹⁹⁷Au, spin 3/2, Q = 547 mb.

Orderings of polymorph F1: F1-219, P1, 40 atoms, standing for orderings with 35% of the polymorph's weight at 300 K; F1-58, P1, 40 atoms, standing for orderings with 33% of the polymorph's weight at 300 K. Taken as metals: Au.

For reference, AuI3, Au and AuCl3 are relaxed in the same way and put through the same calculation. They made up the lowest mixture of competing phases at 0 K in the learned potential of the structure search. DFT may favour another mixture, so a sample that split could hold other phases, with other spectra.

### Au5I4Cl, polymorph F1, ordering F1-219

Within 0.02 Å its space group is P1, and its cell of 40 atoms has these vectors in Å, which fix x, y and z: a₁ = (9.4993, 0.0138, 0.0099); a₂ = (0.0202, 9.5001, -0.0279); a₃ = (3.8206, 1.8571, 13.7649). Each atom's number in VASP's tables for this cell (a supercell has its own), its site and its fractional coordinates are:

```
  1 Cl1   0.04469 0.02345 0.39129
  2 Cl2   0.63986 0.32289 0.89092
  3 Cl3   0.05876 0.77424 0.10773
  4 Cl4   0.25025 0.12509 0.89089
  5 I1    0.84581 0.92586 0.91101
  6 I2    0.06146 0.27768 0.59253
  7 I3    0.26817 0.38488 0.08816
  8 I4    0.64824 0.82209 0.39972
  9 I5    0.43042 0.72470 0.91004
 10 I6    0.66714 0.08087 0.59863
 11 I7    0.86989 0.17131 0.09714
 12 I8    0.23768 0.62990 0.40059
 13 I9    0.03481 0.51167 0.90746
 14 I10   0.25957 0.88241 0.60090
 15 I11   0.45207 0.98450 0.09528
 16 I12   0.84230 0.41151 0.40351
 17 I13   0.85857 0.67909 0.60281
 18 I14   0.43338 0.21766 0.40337
 19 I15   0.45916 0.47847 0.59956
 20 I16   0.66887 0.58004 0.09213
 21 Au1   0.05577 0.40017 0.24583
 22 Au2   0.95457 0.09692 0.25275
 23 Au3   0.95239 0.10349 0.75348
 24 Au4   0.65082 0.20156 0.75360
 25 Au5   0.65086 0.19989 0.24872
 26 Au6   0.55293 0.90126 0.24586
 27 Au7   0.55043 0.90304 0.75539
 28 Au8   0.25256 0.00467 0.75352
 29 Au9   0.24482 0.00233 0.25182
 30 Au10  0.15014 0.70337 0.24580
 31 Au11  0.14747 0.69735 0.75434
 32 Au12  0.84882 0.80188 0.75778
 33 Au13  0.85838 0.79835 0.24577
 34 Au14  0.75721 0.49814 0.24709
 35 Au15  0.74564 0.49692 0.75514
 36 Au16  0.44697 0.59925 0.75590
 37 Au17  0.45293 0.60228 0.24629
 38 Au18  0.35071 0.30254 0.24626
 39 Au19  0.34946 0.29854 0.75376
 40 Au20  0.04839 0.39650 0.74976
```

(This table is printed above, under “NMR shieldings of Au5I4Cl, polymorph F1”.)

The main run is in r²SCAN, on a 3×3×2 mesh of k-points. Its settings, its last cycles and its gradients are:

```
ENCUT = 600
LASPH = True
EDIFF = 8e-06
ISMEAR = 0
SIGMA = 0.03
METAGGA = R2SCAN
LEFG = True

       N       E                     dE             d eps       ncg     rms          rms(c)
DAV:   6    -0.142023671636E+04   -0.15845E-03   -0.13027E-03 10280   0.259E-01    0.163E-01
DAV:   7    -0.142023674092E+04   -0.24558E-04   -0.23687E-04  9000   0.748E-02    0.761E-02
DAV:   8    -0.142023674447E+04   -0.35579E-05   -0.20440E-05  4480   0.406E-02
   1 F= -.14202367E+04 E0= -.14202367E+04  d E =-.119890E-65

Electric field gradients (V/A^2)
---------------------------------------------------------------------
 ion       V_xx      V_yy      V_zz      V_xy      V_xz      V_yz
---------------------------------------------------------------------
   1      10.774  -150.628   139.854   -58.473     1.388     1.078
   2    -149.997    19.424   130.573    62.697    -4.537     0.681
   3      13.920  -153.243   139.323   -60.410     1.652     5.819
   4    -148.383    14.523   133.861    63.514     5.010    -4.100
   5    -486.811    34.220   452.591   204.092    25.725     0.173
   6    -493.866   -22.119   515.985   172.691     9.988    10.420
   7      -3.543  -497.977   501.520  -192.307    -5.673    -8.973
   8      40.066  -502.255   462.189  -193.560   -23.573    24.355
   9    -497.305    54.471   442.834   193.956   -27.791    13.671
  10    -517.366    13.708   503.658   199.512    -3.744    40.466
  11      31.016  -493.340   462.324  -206.733    29.711    14.884
  12      27.373  -495.373   468.000  -205.640    36.379    18.538
  13    -479.143    23.166   455.977   190.784     2.269    -5.715
  14    -509.737    47.965   461.772   218.172    15.617    29.442
  15      49.893  -517.445   467.551  -200.802   -18.195     7.016
  16       5.454  -482.604   477.150  -190.101    -8.754   -28.521
  17    -502.278    33.882   468.396   206.473   -10.374   -34.518
  18      25.365  -488.529   463.164  -183.476   -12.352   -17.955
  19    -504.684    16.233   488.450   195.454    -3.179   -35.212
  20      43.639  -497.751   454.112  -198.234    -3.956    -0.638
  21       1.814   141.623  -143.438    40.895   261.877   -78.609
  22       0.994   127.184  -128.178    39.921  -266.152    84.359
  23     133.978    17.334  -151.312   -39.478    79.874   259.759
  24     124.460    -5.646  -118.814   -40.883   -85.330  -268.809
  25       6.715   117.841  -124.556    40.552   274.227   -93.459
  26       9.065   109.606  -118.671    36.766  -275.124    87.991
  27     116.180    27.561  -143.741   -46.021    97.232   270.113
  28     106.738     7.052  -113.790   -42.319   -97.094  -270.010
  29      10.803   120.920  -131.724    44.037   266.651   -87.806
  30      -1.404   125.987  -124.583    37.933  -269.562    80.571
  31     114.018    16.301  -130.319   -36.061    92.162   278.016
  32     112.838    17.755  -130.593   -40.305   -98.711  -273.704
  33       7.503   116.965  -124.468    48.389   270.094   -94.246
  34      19.794   124.143  -143.937    44.763  -268.831    95.955
  35     113.885     3.122  -117.008   -42.943    95.572   273.747
  36     118.022    18.096  -136.117   -39.249   -84.604  -274.531
  37      16.177   116.193  -132.370    41.660   273.379   -96.185
  38      18.758   127.465  -146.223    46.347  -261.383    94.738
  39     127.815    -2.952  -124.864   -40.801    87.154   270.843
  40     133.908     9.141  -143.049   -47.635   -88.370  -260.426
```

For an error bar it is repeated in LAK, on a 3×3×2 mesh of k-points. Its settings, its last cycles and its gradients are:

```
ENCUT = 600
LASPH = True
EDIFF = 8e-06
ISMEAR = 0
SIGMA = 0.03
METAGGA = LAK
LEFG = True

       N       E                     dE             d eps       ncg     rms          rms(c)
DAV:   8     0.166037579550E+04   -0.12363E-04   -0.51949E-05  6360   0.588E-02    0.664E-02
DAV:   9     0.166037580839E+04    0.12884E-04   -0.84147E-05  7048   0.307E-02    0.182E-02
DAV:  10     0.166037580221E+04   -0.61784E-05   -0.71273E-06  3416   0.229E-02
   1 F= 0.16603758E+04 E0= 0.16603758E+04  d E =-.180577E-46

Electric field gradients (V/A^2)
---------------------------------------------------------------------
 ion       V_xx      V_yy      V_zz      V_xy      V_xz      V_yz
---------------------------------------------------------------------
   1       9.140  -137.747   128.607   -53.190     1.364     0.759
   2    -137.331    17.165   120.166    57.501    -4.053     0.521
   3      11.896  -140.481   128.585   -55.102     1.642     5.507
   4    -135.895    12.571   123.324    58.347     4.439    -4.354
   5    -483.010    34.927   448.083   202.705    26.748    -0.198
   6    -492.282   -21.681   513.963   172.236    10.517    12.189
   7      -3.944  -495.492   499.436  -192.640    -6.966    -7.203
   8      42.216  -503.468   461.252  -193.307   -31.318    26.809
   9    -496.493    57.249   439.244   191.588   -29.098    14.516
  10    -517.314    13.659   503.655   198.943    -2.062    49.092
  11      35.162  -498.635   463.472  -211.531    37.503    11.878
  12      28.848  -495.610   466.762  -207.322    44.463    16.628
  13    -479.557    26.203   453.355   192.317     2.672    -4.369
  14    -508.941    48.129   460.812   218.495    19.051    37.024
  15      53.479  -521.932   468.453  -201.714   -25.152     7.153
  16       5.157  -478.778   473.621  -189.952    -8.936   -28.541
  17    -504.155    35.691   468.464   208.276   -13.496   -43.836
  18      26.287  -485.747   459.460  -181.738   -12.954   -17.916
  19    -505.103    16.840   488.263   195.650    -5.280   -43.607
  20      44.557  -495.922   451.365  -196.636    -3.882     1.044
  21       3.329   155.169  -158.499    45.671   266.521   -79.242
  22       3.790   134.715  -138.505    42.018  -265.974    83.844
  23     147.927    19.066  -166.993   -43.958    81.193   264.358
  24     132.244    -3.058  -129.186   -42.978   -84.924  -268.824
  25       7.450   131.158  -138.608    45.402   279.214   -95.294
  26      10.207   122.137  -132.345    41.385  -279.929    89.456
  27     129.834    29.086  -158.920   -50.812    99.441   274.527
  28     114.826     9.309  -124.134   -44.389   -97.101  -270.252
  29      13.552   128.852  -142.404    45.789   266.397   -88.300
  30       1.494   133.570  -135.064    39.888  -269.767    80.273
  31     127.709    16.895  -144.604   -41.078    93.816   282.837
  32     126.279    18.861  -145.140   -45.209  -100.577  -278.724
  33      10.150   124.673  -134.823    50.087   270.019   -94.516
  34      20.773   138.177  -158.950    49.494  -273.325    98.095
  35     121.484     5.287  -126.771   -44.758    95.602   273.628
  36     131.753    19.147  -150.900   -43.790   -86.398  -278.952
  37      17.334   129.413  -146.747    46.433   278.247   -98.022
  38      20.181   141.223  -161.403    50.855  -266.079    96.875
  39     135.436    -0.282  -135.153   -42.910    86.719   270.767
  40     147.410    10.360  -157.770   -52.211   -89.859  -264.902
```

At I10, atom 14 of the table, the tensor's principal values are 120.00, 464.97 and -584.97 V/Å². As 1 V/Å² is 10²⁰ V/m², Vzz = -58.497×10²¹ V/m², and η = |12.000 − (46.497)|/58.497 = 0.59. Its coupling is C_Q = eQVzz/h = 0.02418 × (-688) × (-58.497) = 973.141 MHz.

| Site | Atoms | Vzz (10²¹ V/m²) | η |
| --- | --- | --- | --- |
| Cl1 | 1 | -16.959 ± 1.460 | 0.65 ± 0.01 |
| Cl2 | 1 | -17.074 ± 1.430 | 0.53 ± 0.01 |
| Cl3 | 1 | -17.291 ± 1.447 | 0.61 ± 0.01 |
| Cl4 | 1 | -17.034 ± 1.415 | 0.57 ± 0.01 |
| I1 | 1 | -55.782 ± 0.427 | 0.63 ± <0.01 |
| I2 | 1 | -55.036 ± 0.174 | 0.88 ± <0.01 |
| I3 | 1 | -56.407 ± 0.200 | 0.78 ± <0.01 |
| I4 | 1 | -56.450 ± 0.076 | 0.65 ± <0.01 |
| I5 | 1 | -55.960 ± 0.224 | 0.59 ± 0.01 |
| I6 | 1 | -58.421 ± 0.035 | 0.74 ± 0.01 |
| I7 | 1 | -56.559 ± 0.724 | 0.64 ± 0.01 |
| I8 | 1 | -56.741 ± 0.115 | 0.66 ± <0.01 |
| I9 | 1 | -54.340 ± 0.099 | 0.68 ± 0.01 |
| I10 | 1 | -58.497 ± 0.052 | 0.59 ± <0.01 |
| I11 | 1 | -58.133 ± 0.427 | 0.61 ± 0.01 |
| I12 | 1 | -54.878 ± 0.347 | 0.74 ± <0.01 |
| I13 | 1 | -57.258 ± 0.259 | 0.65 ± <0.01 |
| I14 | 1 | -54.774 ± 0.361 | 0.69 ± <0.01 |
| I15 | 1 | -56.993 ± 0.044 | 0.72 ± <0.01 |
| I16 | 1 | -56.258 ± 0.269 | 0.61 ± <0.01 |
| Au1 | 1 | -35.785 ± 1.394 | 0.15 ± 0.05 |
| Au2 | 1 | -35.468 ± 0.517 | 0.22 ± 0.04 |
| Au3 | 1 | -35.585 ± 1.458 | 0.18 ± 0.05 |
| Au4 | 1 | -35.464 ± 0.530 | 0.23 ± 0.04 |
| Au5 | 1 | -36.119 ± 1.405 | 0.27 ± 0.05 |
| Au6 | 1 | -35.540 ± 1.335 | 0.32 ± 0.05 |
| Au7 | 1 | -36.470 ± 1.438 | 0.26 ± 0.05 |
| Au8 | 1 | -35.287 ± 0.573 | 0.31 ± 0.04 |
| Au9 | 1 | -35.601 ± 0.564 | 0.23 ± 0.03 |
| Au10 | 1 | -35.513 ± 0.556 | 0.23 ± 0.03 |
| Au11 | 1 | -36.349 ± 1.419 | 0.31 ± 0.06 |
| Au12 | 1 | -36.234 ± 1.441 | 0.30 ± 0.05 |
| Au13 | 1 | -35.927 ± 0.541 | 0.25 ± 0.03 |
| Au14 | 1 | -36.513 ± 1.443 | 0.23 ± 0.05 |
| Au15 | 1 | -35.899 ± 0.504 | 0.28 ± 0.03 |
| Au16 | 1 | -36.151 ± 1.398 | 0.27 ± 0.05 |
| Au17 | 1 | -36.302 ± 1.412 | 0.28 ± 0.05 |
| Au18 | 1 | -35.996 ± 1.458 | 0.20 ± 0.05 |
| Au19 | 1 | -35.951 ± 0.521 | 0.23 ± 0.03 |
| Au20 | 1 | -35.831 ± 1.388 | 0.16 ± 0.05 |

| Site | Nucleus | C_Q (MHz) | Lines with no applied or hyperfine field (MHz) |
| --- | --- | --- | --- |
| Cl1 | ³⁵Cl | +33.5 ± 2.9 | 17.9 |
| Cl2 | ³⁵Cl | +33.7 ± 2.8 | 17.6 |
| Cl3 | ³⁵Cl | +34.2 ± 2.9 | 18.1 |
| Cl4 | ³⁵Cl | +33.7 ± 2.8 | 17.7 |
| I1 | ¹²⁷I | +928.0 ± 7.1 | 189.0, 261.2 |
| I2 | ¹²⁷I | +915.6 ± 2.9 | 222.9, 247.1 |
| I3 | ¹²⁷I | +938.4 ± 3.3 | 213.4, 257.4 |
| I4 | ¹²⁷I | +939.1 ± 1.3 | 194.3, 263.4 |
| I5 | ¹²⁷I | +930.9 ± 3.7 | 184.3, 263.7 |
| I6 | ¹²⁷I | +971.9 ± 0.6 | 214.4, 268.5 |
| I7 | ¹²⁷I | +940.9 ± 12.0 | 193.9, 264.1 |
| I8 | ¹²⁷I | +943.9 ± 1.9 | 197.1, 264.2 |
| I9 | ¹²⁷I | +904.0 ± 1.6 | 191.3, 252.2 |
| I10 | ¹²⁷I | +973.1 ± 0.9 | 193.2, 275.5 |
| I11 | ¹²⁷I | +967.1 ± 7.1 | 195.1, 272.8 |
| I12 | ¹²⁷I | +912.9 ± 5.8 | 202.2, 252.0 |
| I13 | ¹²⁷I | +952.5 ± 4.3 | 197.2, 267.1 |
| I14 | ¹²⁷I | +911.2 ± 6.0 | 194.9, 253.6 |
| I15 | ¹²⁷I | +948.1 ± 0.7 | 207.4, 262.5 |
| I16 | ¹²⁷I | +935.9 ± 4.5 | 189.1, 263.9 |
| Au1 | ¹⁹⁷Au | -473.3 ± 18.4 | 237.5 |
| Au2 | ¹⁹⁷Au | -469.1 ± 6.8 | 236.4 |
| Au3 | ¹⁹⁷Au | -470.7 ± 19.3 | 236.6 |
| Au4 | ¹⁹⁷Au | -469.1 ± 7.0 | 236.6 |
| Au5 | ¹⁹⁷Au | -477.7 ± 18.6 | 241.8 |
| Au6 | ¹⁹⁷Au | -470.1 ± 17.7 | 238.9 |
| Au7 | ¹⁹⁷Au | -482.4 ± 19.0 | 243.9 |
| Au8 | ¹⁹⁷Au | -466.7 ± 7.6 | 237.0 |
| Au9 | ¹⁹⁷Au | -470.9 ± 7.5 | 237.6 |
| Au10 | ¹⁹⁷Au | -469.7 ± 7.4 | 237.0 |
| Au11 | ¹⁹⁷Au | -480.8 ± 18.8 | 244.1 |
| Au12 | ¹⁹⁷Au | -479.2 ± 19.1 | 243.1 |
| Au13 | ¹⁹⁷Au | -475.2 ± 7.2 | 240.0 |
| Au14 | ¹⁹⁷Au | -482.9 ± 19.1 | 243.6 |
| Au15 | ¹⁹⁷Au | -474.8 ± 6.7 | 240.6 |
| Au16 | ¹⁹⁷Au | -478.1 ± 18.5 | 242.0 |
| Au17 | ¹⁹⁷Au | -480.1 ± 18.7 | 243.1 |
| Au18 | ¹⁹⁷Au | -476.1 ± 19.3 | 239.6 |
| Au19 | ¹⁹⁷Au | -475.5 ± 6.9 | 239.8 |
| Au20 | ¹⁹⁷Au | -473.9 ± 18.4 | 238.0 |

### Au5I4Cl, polymorph F1, ordering F1-58

Within 0.02 Å its space group is P1, and its cell of 40 atoms has these vectors in Å, which fix x, y and z: a₁ = (9.5548, -0.0245, 0.0117); a₂ = (-0.0182, 9.4603, 0.0201); a₃ = (3.8378, 1.9013, 13.7432). Each atom's number in VASP's tables for this cell (a supercell has its own), its site and its fractional coordinates are:

```
  1 Cl1   0.04466 0.52106 0.89257
  2 Cl2   0.44785 0.97907 0.10801
  3 Cl3   0.84572 0.42079 0.39044
  4 Cl4   0.06906 0.78326 0.10484
  5 I1    0.04263 0.03053 0.40187
  6 I2    0.84259 0.90585 0.90773
  7 I3    0.06001 0.28423 0.60056
  8 I4    0.25733 0.38398 0.09814
  9 I5    0.64532 0.81643 0.39002
 10 I6    0.42860 0.72270 0.91061
 11 I7    0.66567 0.08205 0.59462
 12 I8    0.86055 0.17185 0.09053
 13 I9    0.23162 0.61741 0.40085
 14 I10   0.26090 0.87823 0.59957
 15 I11   0.64093 0.31608 0.90972
 16 I12   0.85918 0.67786 0.59186
 17 I13   0.44708 0.22511 0.40512
 18 I14   0.23712 0.12115 0.91065
 19 I15   0.46676 0.48294 0.59583
 20 I16   0.67453 0.58649 0.09753
 21 Au1   0.04630 0.40271 0.25157
 22 Au2   0.95205 0.10220 0.24592
 23 Au3   0.94879 0.09601 0.75451
 24 Au4   0.65004 0.19870 0.75287
 25 Au5   0.65281 0.20123 0.24647
 26 Au6   0.54388 0.90489 0.24331
 27 Au7   0.55050 0.90109 0.75293
 28 Au8   0.25075 0.00240 0.75376
 29 Au9   0.25062 0.00335 0.24714
 30 Au10  0.15260 0.70310 0.24445
 31 Au11  0.14826 0.69607 0.75408
 32 Au12  0.84897 0.79328 0.75007
 33 Au13  0.86533 0.79924 0.24180
 34 Au14  0.75901 0.49857 0.25112
 35 Au15  0.74923 0.49895 0.75230
 36 Au16  0.44832 0.60000 0.75465
 37 Au17  0.45033 0.60282 0.24667
 38 Au18  0.35651 0.30022 0.24884
 39 Au19  0.35029 0.30299 0.75382
 40 Au20  0.04967 0.40187 0.75521
```

(This table is printed above, under “NMR shieldings of Au5I4Cl, polymorph F1”.)

The main run is in r²SCAN, on a 3×3×2 mesh of k-points. Its settings, its last cycles and its gradients are:

```
ENCUT = 600
LASPH = True
EDIFF = 8e-06
ISMEAR = 0
SIGMA = 0.03
METAGGA = R2SCAN
LEFG = True

       N       E                     dE             d eps       ncg     rms          rms(c)
DAV:   6    -0.142025695891E+04   -0.15396E-03   -0.12972E-03 10192   0.290E-01    0.173E-01
DAV:   7    -0.142025696645E+04   -0.75373E-05   -0.28020E-04  9048   0.804E-02    0.879E-02
DAV:   8    -0.142025696363E+04    0.28152E-05   -0.62171E-05  5768   0.526E-02
   1 F= -.14202570E+04 E0= -.14202570E+04  d E =-.518489E-60

Electric field gradients (V/A^2)
---------------------------------------------------------------------
 ion       V_xx      V_yy      V_zz      V_xy      V_xz      V_yz
---------------------------------------------------------------------
   1    -149.366    12.773   136.593    62.166     1.842     0.593
   2      16.724  -149.688   132.964   -60.964     2.867     5.350
   3       9.718  -150.077   140.360   -59.044    -1.179    -2.484
   4      13.619  -152.995   139.376   -59.267    -2.813    -7.788
   5      20.989  -494.681   473.692  -203.574   -19.937    52.832
   6    -510.102    43.672   466.430   197.618    32.212   -16.841
   7    -513.182    36.875   476.307   208.485    15.500    27.262
   8      61.482  -489.100   427.618  -224.342   -24.647     8.057
   9     115.538  -508.332   392.795  -242.624    -6.105   -24.909
  10    -490.183    13.268   476.916   205.071   -31.456    12.988
  11    -487.624    -5.421   493.046   179.726    -6.278     2.264
  12      36.781  -492.409   455.627  -196.448    16.742    49.957
  13      22.239  -505.309   483.069  -189.346    15.664   -34.582
  14    -500.285    35.935   464.351   207.184   -11.198   -28.561
  15    -481.544    10.420   471.123   188.776    17.413    -7.190
  16    -489.108   -22.669   511.777   178.047    14.412    -3.141
  17       6.389  -489.679   483.290  -172.712    17.353    27.657
  18    -501.190    17.657   483.533   185.825    -2.993    -1.686
  19    -501.460    -3.551   505.011   187.020   -11.192     1.770
  20      74.071  -493.657   419.586  -213.148    12.589   -41.455
  21       4.997   120.134  -125.130    37.739   273.619   -90.457
  22       7.899   129.155  -137.054    27.010  -276.329    72.699
  23     127.415     5.971  -133.386   -40.232    84.445   281.608
  24     130.450     9.718  -140.168   -45.355   -89.796  -259.758
  25      26.409   120.185  -146.594    49.146   262.576  -105.113
  26       1.066   102.381  -103.448    36.999  -287.816    97.044
  27     127.295    13.568  -140.863   -46.763    97.555   259.196
  28     122.850    15.280  -138.130   -41.624   -88.626  -270.265
  29      11.000   111.167  -122.167    48.942   265.606   -98.200
  30      13.373   117.467  -130.840    52.840  -265.093    93.753
  31     119.725     4.440  -124.165   -44.175    88.257   269.090
  32     127.341    18.936  -146.277   -51.709   -96.181  -257.595
  33      -0.021   111.191  -111.169    32.111   287.706   -85.874
  34      14.236   111.897  -126.133    42.847  -270.774    97.433
  35     138.120     4.424  -142.544   -43.030    80.348   257.549
  36     134.994     5.195  -140.189   -39.638   -79.891  -262.975
  37       4.684   112.945  -117.629    30.769   284.503   -83.394
  38       5.989   117.811  -123.800    33.101  -275.149    88.523
  39     133.323    10.157  -143.481   -50.778    89.915   262.023
  40     122.332     3.770  -126.102   -48.253   -92.412  -269.192
```

For an error bar it is repeated in LAK, on a 3×3×2 mesh of k-points. Its settings, its last cycles and its gradients are:

```
ENCUT = 600
LASPH = True
EDIFF = 8e-06
ISMEAR = 0
SIGMA = 0.03
METAGGA = LAK
LEFG = True

       N       E                     dE             d eps       ncg     rms          rms(c)
DAV:   8     0.166033667172E+04   -0.17035E-04   -0.75670E-05  7160   0.587E-02    0.701E-02
DAV:   9     0.166033668080E+04    0.90777E-05   -0.49245E-05  6288   0.254E-02    0.155E-02
DAV:  10     0.166033667965E+04   -0.11471E-05   -0.55665E-06  3376   0.195E-02
   1 F= 0.16603367E+04 E0= 0.16603367E+04  d E =-.844475E-41

Electric field gradients (V/A^2)
---------------------------------------------------------------------
 ion       V_xx      V_yy      V_zz      V_xy      V_xz      V_yz
---------------------------------------------------------------------
   1    -137.051    10.987   126.064    56.814     1.872     0.736
   2      14.911  -137.357   122.445   -55.528     2.598     4.939
   3       8.240  -137.308   129.068   -53.840    -1.089    -2.331
   4      12.120  -140.568   128.449   -53.887    -2.502    -7.235
   5      21.825  -494.583   472.757  -205.544   -27.849    56.666
   6    -506.914    43.451   463.463   194.630    32.080   -17.061
   7    -513.592    37.306   476.286   209.004    19.327    35.158
   8      65.821  -493.258   427.438  -230.249   -31.451    10.227
   9     122.019  -515.290   393.271  -248.755    -6.226   -25.167
  10    -486.571    12.677   473.894   205.595   -31.441    14.241
  11    -485.115    -5.142   490.257   179.293    -7.077     1.736
  12      37.533  -490.085   452.551  -195.556    16.656    48.743
  13      24.136  -507.221   483.085  -189.479    23.262   -37.092
  14    -500.293    36.795   463.499   207.365   -14.620   -36.229
  15    -479.974    11.479   468.494   189.898    15.920    -8.393
  16    -485.739   -23.341   509.080   176.590    15.757    -2.613
  17       6.793  -486.708   479.916  -170.625    17.780    26.823
  18    -500.766    19.233   481.533   184.858    -1.625    -3.300
  19    -496.720    -5.583   502.303   184.291   -12.088     1.802
  20      79.621  -499.126   419.505  -217.622    19.115   -42.823
  21       7.537   128.290  -135.827    39.839   273.813   -90.238
  22       8.930   143.391  -152.320    31.824  -280.953    73.018
  23     140.516     6.938  -147.454   -44.730    85.850   286.738
  24     143.448    11.115  -154.563   -49.512   -91.684  -264.651
  25      27.604   134.549  -162.153    54.184   266.909  -107.853
  26       3.378   110.318  -113.696    39.154  -287.838    97.160
  27     140.172    15.154  -155.326   -51.259    99.412   264.002
  28     135.531    16.665  -152.196   -45.838   -90.044  -274.944
  29      13.303   119.544  -132.847    50.902   265.681   -98.538
  30      16.120   125.524  -141.644    54.426  -264.591    94.197
  31     127.293     7.102  -134.395   -46.054    88.187   269.239
  32     140.503    20.563  -161.066   -56.157   -98.311  -261.998
  33       2.541   119.270  -121.811    34.379   287.542   -85.493
  34      16.743   119.974  -136.716    44.812  -270.663    97.862
  35     151.041     6.144  -157.185   -47.254    81.372   262.296
  36     148.461     6.585  -155.046   -44.325   -80.856  -267.806
  37       5.123   126.712  -131.835    35.724   289.116   -84.108
  38       6.631   131.656  -138.287    38.263  -279.992    89.609
  39     146.410    11.525  -157.935   -54.981    91.883   266.522
  40     129.700     6.337  -136.037   -49.950   -92.331  -269.209
```

At I5, atom 9 of the table, the tensor's principal values are 198.76, 393.48 and -592.24 V/Å². As 1 V/Å² is 10²⁰ V/m², Vzz = -59.224×10²¹ V/m², and η = |19.876 − (39.348)|/59.224 = 0.33. Its coupling is C_Q = eQVzz/h = 0.02418 × (-688) × (-59.224) = 985.241 MHz.

| Site | Atoms | Vzz (10²¹ V/m²) | η |
| --- | --- | --- | --- |
| Cl1 | 1 | -17.047 ± 1.412 | 0.60 ± 0.01 |
| Cl2 | 1 | -16.975 ± 1.419 | 0.57 ± 0.01 |
| Cl3 | 1 | -16.955 ± 1.447 | 0.66 ± 0.01 |
| Cl4 | 1 | -17.215 ± 1.427 | 0.62 ± 0.01 |
| I1 | 1 | -56.717 ± 0.113 | 0.69 ± <0.01 |
| I2 | 1 | -57.462 ± 0.460 | 0.63 ± <0.01 |
| I3 | 1 | -58.331 ± 0.065 | 0.64 ± <0.01 |
| I4 | 1 | -56.894 ± 0.694 | 0.51 ± 0.01 |
| I5 | 1 | -59.224 ± 0.932 | 0.33 ± 0.02 |
| I6 | 1 | -56.425 ± 0.277 | 0.69 ± <0.01 |
| I7 | 1 | -54.728 ± 0.254 | 0.80 ± <0.01 |
| I8 | 1 | -56.010 ± 0.281 | 0.64 ± <0.01 |
| I9 | 1 | -56.699 ± 0.164 | 0.71 ± <0.01 |
| I10 | 1 | -57.101 ± 0.003 | 0.64 ± <0.01 |
| I11 | 1 | -54.598 ± 0.087 | 0.73 ± 0.01 |
| I12 | 1 | -54.951 ± 0.381 | 0.86 ± <0.01 |
| I13 | 1 | -54.486 ± 0.397 | 0.78 ± <0.01 |
| I14 | 1 | -56.088 ± 0.110 | 0.72 ± <0.01 |
| I15 | 1 | -56.400 ± 0.568 | 0.79 ± 0.01 |
| I16 | 1 | -56.604 ± 0.699 | 0.49 ± 0.01 |
| Au1 | 1 | -35.991 ± 0.587 | 0.27 ± 0.04 |
| Au2 | 1 | -36.145 ± 1.411 | 0.26 ± 0.06 |
| Au3 | 1 | -37.057 ± 1.397 | 0.25 ± 0.05 |
| Au4 | 1 | -35.577 ± 1.403 | 0.18 ± 0.05 |
| Au5 | 1 | -36.345 ± 1.490 | 0.22 ± 0.05 |
| Au6 | 1 | -36.446 ± 0.534 | 0.37 ± 0.04 |
| Au7 | 1 | -35.739 ± 1.403 | 0.19 ± 0.05 |
| Au8 | 1 | -36.135 ± 1.351 | 0.24 ± 0.05 |
| Au9 | 1 | -35.429 ± 0.593 | 0.26 ± 0.04 |
| Au10 | 1 | -35.740 ± 0.539 | 0.22 ± 0.04 |
| Au11 | 1 | -35.618 ± 0.549 | 0.24 ± 0.03 |
| Au12 | 1 | -35.830 ± 1.400 | 0.17 ± 0.05 |
| Au13 | 1 | -36.446 ± 0.528 | 0.34 ± 0.04 |
| Au14 | 1 | -35.841 ± 0.576 | 0.29 ± 0.04 |
| Au15 | 1 | -35.340 ± 1.373 | 0.15 ± 0.05 |
| Au16 | 1 | -35.597 ± 1.409 | 0.18 ± 0.05 |
| Au17 | 1 | -36.243 ± 1.352 | 0.33 ± 0.06 |
| Au18 | 1 | -35.864 ± 1.406 | 0.29 ± 0.06 |
| Au19 | 1 | -36.095 ± 1.375 | 0.16 ± 0.05 |
| Au20 | 1 | -35.988 ± 0.516 | 0.23 ± 0.03 |

| Site | Nucleus | C_Q (MHz) | Lines with no applied or hyperfine field (MHz) |
| --- | --- | --- | --- |
| Cl1 | ³⁵Cl | +33.7 ± 2.8 | 17.8 |
| Cl2 | ³⁵Cl | +33.5 ± 2.8 | 17.6 |
| Cl3 | ³⁵Cl | +33.5 ± 2.9 | 17.9 |
| Cl4 | ³⁵Cl | +34.0 ± 2.8 | 18.1 |
| I1 | ¹²⁷I | +943.5 ± 1.9 | 201.1, 262.8 |
| I2 | ¹²⁷I | +955.9 ± 7.7 | 195.1, 269.0 |
| I3 | ¹²⁷I | +970.4 ± 1.1 | 200.0, 272.4 |
| I4 | ¹²⁷I | +946.5 ± 11.5 | 177.7, 271.3 |
| I5 | ¹²⁷I | +985.2 ± 15.5 | 164.3, 289.6 |
| I6 | ¹²⁷I | +938.7 ± 4.6 | 200.9, 261.2 |
| I7 | ¹²⁷I | +910.4 ± 4.2 | 210.4, 248.8 |
| I8 | ¹²⁷I | +931.8 ± 4.7 | 191.3, 261.8 |
| I9 | ¹²⁷I | +943.2 ± 2.7 | 204.5, 261.7 |
| I10 | ¹²⁷I | +949.9 ± 0.1 | 194.9, 266.9 |
| I11 | ¹²⁷I | +908.3 ± 1.4 | 199.0, 251.4 |
| I12 | ¹²⁷I | +914.1 ± 6.3 | 220.6, 247.2 |
| I13 | ¹²⁷I | +906.4 ± 6.6 | 206.0, 248.7 |
| I14 | ¹²⁷I | +933.1 ± 1.8 | 204.1, 258.3 |
| I15 | ¹²⁷I | +938.3 ± 9.4 | 215.2, 256.8 |
| I16 | ¹²⁷I | +941.7 ± 11.6 | 174.8, 270.6 |
| Au1 | ¹⁹⁷Au | -476.0 ± 7.8 | 240.9 |
| Au2 | ¹⁹⁷Au | -478.1 ± 18.7 | 241.6 |
| Au3 | ¹⁹⁷Au | -490.1 ± 18.5 | 247.5 |
| Au4 | ¹⁹⁷Au | -470.6 ± 18.6 | 236.6 |
| Au5 | ¹⁹⁷Au | -480.7 ± 19.7 | 242.4 |
| Au6 | ¹⁹⁷Au | -482.0 ± 7.1 | 246.5 |
| Au7 | ¹⁹⁷Au | -472.7 ± 18.6 | 237.8 |
| Au8 | ¹⁹⁷Au | -477.9 ± 17.9 | 241.3 |
| Au9 | ¹⁹⁷Au | -468.6 ± 7.8 | 237.0 |
| Au10 | ¹⁹⁷Au | -472.7 ± 7.1 | 238.3 |
| Au11 | ¹⁹⁷Au | -471.1 ± 7.3 | 237.9 |
| Au12 | ¹⁹⁷Au | -473.9 ± 18.5 | 238.2 |
| Au13 | ¹⁹⁷Au | -482.1 ± 7.0 | 245.7 |
| Au14 | ¹⁹⁷Au | -474.0 ± 7.6 | 240.2 |
| Au15 | ¹⁹⁷Au | -467.4 ± 18.2 | 234.6 |
| Au16 | ¹⁹⁷Au | -470.8 ± 18.6 | 236.7 |
| Au17 | ¹⁹⁷Au | -479.4 ± 17.9 | 244.1 |
| Au18 | ¹⁹⁷Au | -474.3 ± 18.6 | 240.6 |
| Au19 | ¹⁹⁷Au | -477.4 ± 18.2 | 239.7 |
| Au20 | ¹⁹⁷Au | -476.0 ± 6.8 | 240.0 |

### AuI3, a competing phase

Within 0.02 Å its space group is P21/c, and its cell of 32 atoms has these vectors in Å, which fix x, y and z: a₁ = (-7.2545, 0.0000, 0.0099); a₂ = (-2.8364, 0.0000, -7.4952); a₃ = (0.0000, -21.9654, 0.0000). Each atom's number in VASP's tables for this cell (a supercell has its own), its site and its fractional coordinates are:

```
  1 I1    0.00482 0.30046 0.76769
  2 I1    0.49518 0.19954 0.26769
  3 I1    0.99518 0.69954 0.23231
  4 I1    0.50482 0.80046 0.73231
  5 I2    0.51507 0.30231 0.81339
  6 I2    0.98493 0.19769 0.31339
  7 I2    0.48493 0.69769 0.18661
  8 I2    0.01507 0.80231 0.68661
  9 I3    0.66212 0.74990 0.89351
 10 I3    0.83788 0.75010 0.39351
 11 I3    0.33789 0.25010 0.10649
 12 I3    0.16211 0.24990 0.60649
 13 I4    0.78630 0.72490 0.06441
 14 I4    0.71370 0.77510 0.56441
 15 I4    0.21370 0.27510 0.93559
 16 I4    0.28630 0.22490 0.43559
 17 I5    0.27968 0.75398 0.02253
 18 I5    0.22032 0.74602 0.52253
 19 I5    0.72032 0.24602 0.97747
 20 I5    0.77968 0.25398 0.47747
 21 I6    0.11856 0.82115 0.85758
 22 I6    0.38144 0.67885 0.35758
 23 I6    0.88144 0.17885 0.14242
 24 I6    0.61856 0.32115 0.64242
 25 Au1   0.32802 0.29268 0.71087
 26 Au1   0.17198 0.20732 0.21087
 27 Au1   0.67198 0.70732 0.28913
 28 Au1   0.82802 0.79268 0.78913
 29 Au2   0.46085 0.26235 0.53697
 30 Au2   0.03915 0.23765 0.03697
 31 Au2   0.53915 0.73765 0.46303
 32 Au2   0.96085 0.76235 0.96303
```

| Site | Atoms in the cell | Neighbours (within 1.2 times either atom's nearest, as they are or scaled by covalent radii, with no atom but hydrogen between; a cation among anions lists only those) |
| --- | --- | --- |
| I1 | 4 | 1 Au at 2.64 Å |
| I2 | 4 | 1 Au at 2.64 Å |
| I3 | 4 | 2 Au at 2.67–2.68 Å |
| I4 | 4 | 1 Au at 2.63 Å |
| I5 | 4 | 1 Au at 2.64 Å |
| I6 | 4 | 2 Au at 2.66–2.70 Å |
| Au1 | 4 | 4 I at 2.64–2.67 Å |
| Au2 | 4 | 4 I at 2.63–2.70 Å |

The main run is in r²SCAN, on a 4×3×1 mesh of k-points. Its settings, its last cycles and its gradients are:

```
ENCUT = 600
LASPH = True
EDIFF = 6.4e-06
ISMEAR = 0
SIGMA = 0.03
METAGGA = R2SCAN
LEFG = True

       N       E                     dE             d eps       ncg     rms          rms(c)
DAV:   9    -0.991010852246E+03    0.39498E-03   -0.21793E-03  4920   0.340E-01    0.961E-02
DAV:  10    -0.991010868359E+03   -0.16113E-04   -0.20500E-04  4280   0.834E-02    0.523E-02
DAV:  11    -0.991010869774E+03   -0.14149E-05   -0.36626E-06  1584   0.195E-02
   1 F= -.99101087E+03 E0= -.99101087E+03  d E =-.457859E-30

Electric field gradients (V/A^2)
---------------------------------------------------------------------
 ion       V_xx      V_yy      V_zz      V_xy      V_xz      V_yz
---------------------------------------------------------------------
   1     655.683  -166.513  -489.170  -532.117   -53.295    40.233
   2     655.683  -166.513  -489.170   532.117   -53.295   -40.233
   3     655.683  -166.513  -489.170  -532.117   -53.295    40.233
   4     655.683  -166.513  -489.170   532.117   -53.295   -40.233
   5      45.247   498.402  -543.649   453.450   -14.229   -18.013
   6      45.247   498.402  -543.649  -453.450   -14.229    18.013
   7      45.247   498.402  -543.649   453.450   -14.229   -18.013
   8      45.247   498.402  -543.649  -453.450   -14.229    18.013
   9     222.595   488.020  -710.616   -14.905   113.564  -118.883
  10     222.595   488.020  -710.616    14.905   113.564   118.883
  11     222.595   488.020  -710.616   -14.905   113.564  -118.883
  12     222.595   488.020  -710.616    14.905   113.564   118.883
  13      42.462   464.879  -507.342  -598.875    53.411  -104.765
  14      42.462   464.879  -507.342   598.875    53.411   104.765
  15      42.462   464.879  -507.342  -598.875    53.411  -104.765
  16      42.462   464.879  -507.342   598.875    53.411   104.765
  17     657.638  -160.711  -496.926   485.519   -41.192   -30.930
  18     657.638  -160.711  -496.926  -485.519   -41.192    30.930
  19     657.638  -160.711  -496.926   485.519   -41.192   -30.930
  20     657.638  -160.711  -496.926  -485.519   -41.192    30.930
  21     270.378   394.570  -664.948    95.468   190.543   -86.170
  22     270.378   394.570  -664.948   -95.468   190.543    86.170
  23     270.378   394.570  -664.948    95.468   190.543   -86.170
  24     270.378   394.570  -664.948   -95.468   190.543    86.170
  25     -93.576  -103.039   196.614    11.991   -19.606    -8.990
  26     -93.576  -103.039   196.614   -11.991   -19.606     8.990
  27     -93.576  -103.039   196.614    11.991   -19.606    -8.990
  28     -93.576  -103.039   196.614   -11.991   -19.606     8.990
  29     -72.899  -109.816   182.716    11.594   -18.994   -35.313
  30     -72.899  -109.816   182.716   -11.594   -18.994    35.313
  31     -72.899  -109.816   182.716    11.594   -18.994   -35.313
  32     -72.899  -109.816   182.716   -11.594   -18.994    35.313
```

For an error bar it is repeated in LAK, on a 4×3×1 mesh of k-points. Its settings, its last cycles and its gradients are:

```
ENCUT = 600
LASPH = True
EDIFF = 6.4e-06
ISMEAR = 0
SIGMA = 0.03
METAGGA = LAK
LEFG = True

       N       E                     dE             d eps       ncg     rms          rms(c)
DAV:  11     0.125528115796E+04   -0.12649E-04   -0.15085E-05  2064   0.290E-02    0.555E-02
DAV:  12     0.125528114301E+04   -0.14953E-04   -0.30952E-05  2304   0.483E-02    0.293E-02
DAV:  13     0.125528113778E+04   -0.52248E-05   -0.33882E-05  2392   0.311E-02
   1 F= 0.12552811E+04 E0= 0.12552811E+04  d E =-.755078E-12

Electric field gradients (V/A^2)
---------------------------------------------------------------------
 ion       V_xx      V_yy      V_zz      V_xy      V_xz      V_yz
---------------------------------------------------------------------
   1     670.558  -180.324  -490.234  -553.548   -54.172    39.471
   2     670.558  -180.324  -490.234   553.548   -54.172   -39.471
   3     670.558  -180.324  -490.234  -553.548   -54.172    39.471
   4     670.558  -180.324  -490.234   553.548   -54.172   -39.471
   5      30.890   501.980  -532.869   481.226   -14.943   -17.163
   6      30.890   501.980  -532.869  -481.226   -14.943    17.163
   7      30.890   501.980  -532.869   481.226   -14.943   -17.163
   8      30.890   501.980  -532.869  -481.226   -14.943    17.163
   9     208.661   485.976  -694.637   -16.186   111.451  -116.839
  10     208.661   485.976  -694.637    16.186   111.451   116.839
  11     208.661   485.976  -694.637   -16.186   111.451  -116.839
  12     208.661   485.976  -694.637    16.186   111.451   116.839
  13      28.552   477.044  -505.596  -623.393    55.534  -107.864
  14      28.552   477.044  -505.596   623.393    55.534   107.864
  15      28.552   477.044  -505.596  -623.393    55.534  -107.864
  16      28.552   477.044  -505.596   623.393    55.534   107.864
  17     671.269  -170.763  -500.506   504.612   -40.576   -29.691
  18     671.269  -170.763  -500.506  -504.612   -40.576    29.691
  19     671.269  -170.763  -500.506   504.612   -40.576   -29.691
  20     671.269  -170.763  -500.506  -504.612   -40.576    29.691
  21     258.350   390.870  -649.220    98.750   185.864   -84.232
  22     258.350   390.870  -649.220   -98.750   185.864    84.232
  23     258.350   390.870  -649.220    98.750   185.864   -84.232
  24     258.350   390.870  -649.220   -98.750   185.864    84.232
  25     -99.668  -110.189   209.857    13.442   -21.950   -10.857
  26     -99.668  -110.189   209.857   -13.442   -21.950    10.857
  27     -99.668  -110.189   209.857    13.442   -21.950   -10.857
  28     -99.668  -110.189   209.857   -13.442   -21.950    10.857
  29     -76.382  -120.343   196.725    11.573   -21.953   -38.552
  30     -76.382  -120.343   196.725   -11.573   -21.953    38.552
  31     -76.382  -120.343   196.725    11.573   -21.953   -38.552
  32     -76.382  -120.343   196.725   -11.573   -21.953    38.552
```

At I1, atom 1 of the table, the tensor's principal values are -425.46, -494.60 and 920.06 V/Å². As 1 V/Å² is 10²⁰ V/m², Vzz = 92.006×10²¹ V/m², and η = |-42.546 − (-49.460)|/92.006 = 0.08. Its coupling is C_Q = eQVzz/h = 0.02418 × (-688) × (92.006) = -1530.586 MHz.

| Site | Atoms | Vzz (10²¹ V/m²) | η |
| --- | --- | --- | --- |
| I1 | 4 | +92.006 ± 2.625 | 0.08 ± 0.03 |
| I2 | 4 | +77.912 ± 2.347 | 0.40 ± 0.07 |
| I3 | 4 | -73.529 ± 1.631 | 0.37 ± 0.02 |
| I4 | 4 | +89.833 ± 2.706 | 0.16 ± 0.04 |
| I5 | 4 | +88.524 ± 2.392 | 0.13 ± 0.02 |
| I6 | 4 | -71.190 ± 1.651 | 0.25 ± 0.02 |
| Au1 | 4 | +19.825 ± 1.359 | 0.12 ± 0.01 |
| Au2 | 4 | +18.849 ± 1.478 | 0.23 ± 0.01 |

| Site | Nucleus | C_Q (MHz) | Lines with no applied or hyperfine field (MHz) |
| --- | --- | --- | --- |
| I1 | ¹²⁷I | -1530.6 ± 43.7 | 231.0, 458.6 |
| I2 | ¹²⁷I | -1296.1 ± 39.0 | 225.2, 377.7 |
| I3 | ¹²⁷I | +1223.2 ± 27.1 | 208.5, 357.9 |
| I4 | ¹²⁷I | -1494.4 ± 45.0 | 230.0, 446.2 |
| I5 | ¹²⁷I | -1472.7 ± 39.8 | 224.9, 440.3 |
| I6 | ¹²⁷I | +1184.3 ± 27.5 | 189.8, 350.8 |
| Au1 | ¹⁹⁷Au | +262.2 ± 18.0 | 131.4 |
| Au2 | ¹⁹⁷Au | +249.3 ± 19.6 | 125.8 |

### Au, a competing phase

Within 0.02 Å its space group is Fm-3m, and its cell of 1 atom has these vectors in Å, which fix x, y and z: a₁ = (0.0000, 2.0514, 2.0514); a₂ = (2.0514, 0.0000, 2.0514); a₃ = (2.0514, 2.0514, 0.0000). Each atom's number in VASP's tables for this cell (a supercell has its own), its site and its fractional coordinates are:

```
  1 Au1   0.50000 0.50000 0.50000
```

| Site | Atoms in the cell | Neighbours (within 1.2 times either atom's nearest, as they are or scaled by covalent radii, with no atom but hydrogen between; a cation among anions lists only those) |
| --- | --- | --- |
| Au1 | 1 | 12 Au at 2.90 Å |

The main run is in r²SCAN, on a 17×17×17 mesh of k-points. Its settings, its last cycles and its gradients are:

```
ENCUT = 600
LASPH = True
EDIFF = 2e-07
ISMEAR = 0
SIGMA = 0.1
METAGGA = R2SCAN
LEFG = True

       N       E                     dE             d eps       ncg     rms          rms(c)
DAV:   5    -0.498904140825E+02   -0.10457E-04   -0.16218E-05  8162   0.618E-02    0.200E-02
DAV:   6    -0.498904169791E+02   -0.28967E-05   -0.81730E-07  9438   0.195E-02    0.141E-03
DAV:   7    -0.498904170719E+02   -0.92739E-07   -0.10164E-08  4110   0.213E-03
   1 F= -.49890417E+02 E0= -.49889408E+02  d E =-.201795E-02

Electric field gradients (V/A^2)
---------------------------------------------------------------------
 ion       V_xx      V_yy      V_zz      V_xy      V_xz      V_yz
---------------------------------------------------------------------
   1      -0.000    -0.000     0.000     0.002     0.002     0.002
```

For an error bar it is repeated in LAK, on a 17×17×17 mesh of k-points. Its settings, its last cycles and its gradients are:

```
ENCUT = 600
LASPH = True
EDIFF = 2e-07
ISMEAR = 0
SIGMA = 0.1
METAGGA = LAK
LEFG = True

       N       E                     dE             d eps       ncg     rms          rms(c)
DAV:   5     0.565316066294E+02   -0.26939E-04   -0.36529E-05  9118   0.117E-01    0.330E-02
DAV:   6     0.565315905118E+02   -0.16118E-04   -0.32623E-05  8982   0.834E-02    0.415E-03
DAV:   7     0.565315904516E+02   -0.60195E-07   -0.27916E-07  7404   0.179E-02
   1 F= 0.56531590E+02 E0= 0.56532506E+02  d E =-.183209E-02

Electric field gradients (V/A^2)
---------------------------------------------------------------------
 ion       V_xx      V_yy      V_zz      V_xy      V_xz      V_yz
---------------------------------------------------------------------
   1      -0.000    -0.000     0.000     0.002     0.002     0.002
```

Every gradient is under 0.005×10²¹ V/m², which is the numerical noise.

| Site | Atoms | Vzz (10²¹ V/m²) | η |
| --- | --- | --- | --- |
| Au1 | 1 | +0.000 ± <0.001 | none |

### AuCl3, a competing phase

Within 0.02 Å its space group is P21/c, and its cell of 16 atoms has these vectors in Å, which fix x, y and z: a₁ = (-2.3952, 0.0000, 5.8233); a₂ = (6.4495, 0.0000, 0.0005); a₃ = (0.0000, 10.9240, 0.0000). Each atom's number in VASP's tables for this cell (a supercell has its own), its site and its fractional coordinates are:

```
  1 Cl1   0.60527 0.70784 0.33902
  2 Cl1   0.89473 0.29216 0.83902
  3 Cl1   0.39473 0.29216 0.66098
  4 Cl1   0.10527 0.70784 0.16098
  5 Cl2   0.43503 0.23533 0.00435
  6 Cl2   0.06497 0.76467 0.50436
  7 Cl2   0.56497 0.76467 0.99564
  8 Cl2   0.93503 0.23533 0.49565
  9 Cl3   0.97124 0.17426 0.17084
 10 Cl3   0.52876 0.82574 0.67084
 11 Cl3   0.02876 0.82574 0.82916
 12 Cl3   0.47124 0.17426 0.32916
 13 Au1   0.76110 0.46799 0.41201
 14 Au1   0.73890 0.53202 0.91201
 15 Au1   0.23890 0.53202 0.58799
 16 Au1   0.26110 0.46799 0.08799
```

(This table is printed above, under “NMR shieldings of Au5I4Cl, polymorph F1”.)

The main run is in r²SCAN, on a 4×4×2 mesh of k-points. Its settings, its last cycles and its gradients are:

```
ENCUT = 600
LASPH = True
EDIFF = 3.2e-06
ISMEAR = 0
SIGMA = 0.03
METAGGA = R2SCAN
LEFG = True

       N       E                     dE             d eps       ncg     rms          rms(c)
DAV:   6    -0.278433310253E+03    0.32222E-04   -0.22342E-04  7120   0.201E-01    0.101E-01
DAV:   7    -0.278433335396E+03   -0.25143E-04   -0.10400E-04  6472   0.102E-01    0.255E-02
DAV:   8    -0.278433332323E+03    0.30729E-05   -0.35038E-06  2760   0.479E-02
   1 F= -.27843333E+03 E0= -.27843333E+03  d E =-.402588E-97

Electric field gradients (V/A^2)
---------------------------------------------------------------------
 ion       V_xx      V_yy      V_zz      V_xy      V_xz      V_yz
---------------------------------------------------------------------
   1     206.284  -110.289   -95.995  -143.550  -157.817    52.724
   2     206.284  -110.289   -95.995   143.550  -157.817   -52.724
   3     206.284  -110.289   -95.995  -143.550  -157.817    52.724
   4     206.284  -110.289   -95.995   143.550  -157.817   -52.724
   5      79.481  -113.852    34.370    39.251     4.271  -175.902
   6      79.481  -113.852    34.370   -39.251     4.271   175.902
   7      79.481  -113.852    34.370    39.251     4.271  -175.902
   8      79.481  -113.852    34.370   -39.251     4.271   175.902
   9      -4.824  -100.748   105.573  -112.603   212.717  -145.513
  10      -4.824  -100.748   105.573   112.603   212.717   145.513
  11      -4.824  -100.748   105.573  -112.603   212.717  -145.513
  12      -4.824  -100.748   105.573   112.603   212.717   145.513
  13     -40.330    70.306   -29.976    25.201    -3.166  -111.332
  14     -40.330    70.306   -29.976   -25.201    -3.166   111.332
  15     -40.330    70.306   -29.976    25.201    -3.166  -111.332
  16     -40.330    70.306   -29.976   -25.201    -3.166   111.332
```

For an error bar it is repeated in LAK, on a 4×4×2 mesh of k-points. Its settings, its last cycles and its gradients are:

```
ENCUT = 600
LASPH = True
EDIFF = 3.2e-06
ISMEAR = 0
SIGMA = 0.03
METAGGA = LAK
LEFG = True

       N       E                     dE             d eps       ncg     rms          rms(c)
DAV:   7     0.226188106450E+03   -0.36979E-04   -0.57012E-05  5312   0.516E-02    0.359E-02
DAV:   8     0.226188091922E+03   -0.14527E-04   -0.34678E-05  5208   0.396E-02    0.198E-02
DAV:   9     0.226188093113E+03    0.11912E-05   -0.17803E-06  2642   0.214E-02
   1 F= 0.22618809E+03 E0= 0.22618809E+03  d E =-.195435E-79

Electric field gradients (V/A^2)
---------------------------------------------------------------------
 ion       V_xx      V_yy      V_zz      V_xy      V_xz      V_yz
---------------------------------------------------------------------
   1     199.111  -106.601   -92.510  -139.942  -154.740    50.952
   2     199.111  -106.601   -92.510   139.942  -154.740   -50.952
   3     199.111  -106.601   -92.510  -139.942  -154.740    50.952
   4     199.111  -106.601   -92.510   139.942  -154.740   -50.952
   5      74.127  -107.031    32.905    37.243     3.348  -165.428
   6      74.127  -107.031    32.905   -37.243     3.348   165.428
   7      74.127  -107.031    32.905    37.243     3.348  -165.428
   8      74.127  -107.031    32.905   -37.243     3.348   165.428
   9      -7.312   -97.038   104.350  -110.448   207.953  -141.625
  10      -7.312   -97.038   104.350   110.448   207.953   141.625
  11      -7.312   -97.038   104.350  -110.448   207.953  -141.625
  12      -7.312   -97.038   104.350   110.448   207.953   141.625
  13     -26.719    53.956   -27.237    21.140    -0.314   -92.386
  14     -26.719    53.956   -27.237   -21.140    -0.314    92.386
  15     -26.719    53.956   -27.237    21.140    -0.314   -92.386
  16     -26.719    53.956   -27.237   -21.140    -0.314    92.386
```

At Au1, atom 13 of the table, the tensor's principal values are -41.19, -103.91 and 145.10 V/Å². As 1 V/Å² is 10²⁰ V/m², Vzz = 14.510×10²¹ V/m², and η = |-4.119 − (-10.391)|/14.510 = 0.43. Its coupling is C_Q = eQVzz/h = 0.02418 × (547) × (14.510) = 191.913 MHz.

| Site | Atoms | Vzz (10²¹ V/m²) | η |
| --- | --- | --- | --- |
| Cl1 | 4 | +32.701 ± 0.902 | 0.05 ± 0.01 |
| Cl2 | 4 | -23.454 ± 1.418 | 0.33 ± 0.01 |
| Cl3 | 4 | +34.593 ± 0.795 | 0.02 ± 0.01 |
| Au1 | 4 | +14.510 ± 2.859 | 0.43 ± 0.11 |

| Site | Nucleus | C_Q (MHz) | Lines with no applied or hyperfine field (MHz) |
| --- | --- | --- | --- |
| Cl1 | ³⁵Cl | -64.6 ± 1.8 | 32.3 |
| Cl2 | ³⁵Cl | +46.3 ± 2.8 | 23.6 |
| Cl3 | ³⁵Cl | -68.3 ± 1.6 | 34.2 |
| Au1 | ¹⁹⁷Au | +191.9 ± 37.8 | 98.9 |

### Mössbauer parameters from our DFT code

A Mössbauer spectrum senses three things at a nucleus. The electrons' density there moves the centre of the lines, which is the isomer shift. An electric field gradient splits them through the nucleus's quadrupole moment, and a magnetic field splits them through its magnetic moment.

The VASP runs don't give the electrons' total density at a nucleus, so a second plane-wave program, our DFT code, was given the same cell and atomic positions for F1-219, F1-58 and AuI3. It was set to use r²SCAN and HSE06, a cutoff of 500 eV, Gaussian smearing and no spin–orbit coupling, with the atoms held still. Its PAW datasets are its own defaults, not VASP's. It was given no Hubbard U.

Our DFT code returns values at every nucleus. Those at I, which this study treats as a Mössbauer element, are listed below, rounded and with the atoms numbered as in VASP's tables. The column 'density' is the electrons' density at the nucleus in e/Å³. The last six columns are the Cartesian components of the electric field gradient in 10²¹ V/m².

```
F1-219, r²SCAN, 2×2×2 k-points, smearing of 0.03 eV
warnings on these values: gradients_without_spin_orbit
atom site       density       xx       yy       zz       xy       xz       yz
   5 I1     1602966.654  -50.055    3.302   46.753   20.953    2.632    0.042
   6 I2     1602965.059  -50.759   -2.543   53.302   17.719    1.031    1.094
   7 I3     1602965.948   -0.612  -51.196   51.808  -19.747   -0.575   -0.973
   8 I4     1602964.791    3.947  -51.605   47.658  -19.880   -2.408    2.533
   9 I5     1602966.921  -51.113    5.387   45.726   19.921   -2.839    1.388
  10 I6     1602965.580  -53.154    1.218   51.936   20.496   -0.378    4.121
  11 I7     1602965.057    2.968  -50.682   47.714  -21.210    3.051    1.542
  12 I8     1602964.928    2.624  -50.894   48.270  -21.119    3.729    1.911
  13 I9     1602965.722  -49.258    2.152   47.106   19.578    0.225   -0.604
  14 I10    1602965.167  -52.356    4.754   47.601   22.437    1.601    3.013
  15 I11    1602965.712    4.914  -53.127   48.212  -20.615   -1.851    0.770
  16 I12    1602965.692    0.331  -49.622   49.291  -19.522   -0.905   -2.959
  17 I13    1602964.597  -51.585    3.292   48.293   21.212   -1.072   -3.526
  18 I14    1602965.507    2.389  -50.209   47.820  -18.864   -1.287   -1.860
  19 I15    1602964.924  -51.832    1.456   50.376   20.067   -0.330   -3.621
  20 I16    1602966.497    4.268  -51.162   46.894  -20.364   -0.415   -0.098

F1-219, HSE06, 2×2×2 k-points, smearing of 0.03 eV
warnings on these values: gradients_without_spin_orbit
atom site       density       xx       yy       zz       xy       xz       yz
   5 I1     1601373.560  -50.761    2.215   48.546   20.813    2.630    0.145
   6 I2     1601372.351  -51.327   -3.931   55.259   17.413    1.012    1.024
   7 I3     1601373.101   -1.837  -51.883   53.720  -19.408   -0.544   -1.107
   8 I4     1601371.769    2.861  -51.977   49.116  -19.709   -2.186    2.477
   9 I5     1601373.829  -51.659    4.207   47.452   19.906   -2.773    1.364
  10 I6     1601372.707  -53.630    0.051   53.579   20.234   -0.457    3.868
  11 I7     1601372.149    1.866  -50.915   49.050  -20.778    2.742    1.676
  12 I8     1601371.931    1.559  -51.366   49.807  -20.793    3.455    1.994
  13 I9     1601372.764  -49.735    0.944   48.791   19.285    0.163   -0.731
  14 I10    1601372.170  -52.791    3.791   48.999   22.183    1.452    2.809
  15 I11    1601372.742    3.785  -53.389   49.604  -20.421   -1.575    0.797
  16 I12    1601372.766   -0.857  -50.246   51.103  -19.195   -0.861   -3.051
  17 I13    1601371.736  -51.877    2.182   49.694   20.882   -0.984   -3.216
  18 I14    1601372.531    1.195  -50.751   49.556  -18.732   -1.283   -1.859
  19 I15    1601372.035  -52.250    0.320   51.930   19.777   -0.192   -3.343
  20 I16    1601373.496    3.123  -51.692   48.570  -20.249   -0.466   -0.192
```

```
F1-58, r²SCAN, 2×2×2 k-points, smearing of 0.03 eV
warnings on these values: gradients_without_spin_orbit
atom site       density       xx       yy       zz       xy       xz       yz
   5 I1     1602965.805    1.960  -50.827   48.866  -20.919   -2.026    5.450
   6 I2     1602966.592  -52.445    4.290   48.155   20.306    3.328   -1.745
   7 I3     1602965.116  -52.712    3.610   49.103   21.423    1.591    2.794
   8 I4     1602965.946    6.103  -50.249   44.147  -23.030   -2.533    0.830
   9 I5     1602965.108   11.751  -52.205   40.454  -24.938   -0.651   -2.562
  10 I6     1602965.378  -50.401    1.129   49.272   21.051   -3.249    1.309
  11 I7     1602964.314  -50.108   -0.816   50.923   18.451   -0.640    0.227
  12 I8     1602967.427    3.555  -50.656   47.101  -20.177    1.717    5.189
  13 I9     1602965.940    2.088  -51.914   49.826  -19.454    1.589   -3.583
  14 I10    1602964.323  -51.365    3.465   47.900   21.271   -1.141   -2.918
  15 I11    1602965.006  -49.477    0.779   48.698   19.361    1.818   -0.728
  16 I12    1602964.345  -50.274   -2.595   52.868   18.269    1.477   -0.312
  17 I13    1602965.910    0.458  -50.363   49.905  -17.756    1.780    2.879
  18 I14    1602965.568  -51.509    1.584   49.925   19.067   -0.334   -0.161
  19 I15    1602965.196  -51.553   -0.586   52.138   19.220   -1.149    0.167
  20 I16    1602965.762    7.403  -50.723   43.320  -21.884    1.288   -4.304

F1-58, HSE06, 2×2×2 k-points, smearing of 0.03 eV
warnings on these values: gradients_without_spin_orbit
atom site       density       xx       yy       zz       xy       xz       yz
   5 I1     1601372.837    0.887  -51.380   50.494  -20.589   -1.794    5.420
   6 I2     1601373.529  -53.006    3.194   49.812   20.216    3.331   -1.827
   7 I3     1601372.136  -53.075    2.571   50.504   21.128    1.414    2.516
   8 I4     1601372.906    5.159  -50.552   45.393  -22.572   -2.304    0.760
   9 I5     1601371.902   10.987  -52.243   41.256  -24.552   -0.634   -2.567
  10 I6     1601372.441  -51.049    0.044   51.005   20.716   -3.246    1.295
  11 I7     1601371.523  -50.654   -2.081   52.736   18.181   -0.605    0.220
  12 I8     1601374.367    2.458  -51.327   48.868  -20.020    1.784    5.376
  13 I9     1601372.973    0.910  -52.317   51.407  -19.258    1.330   -3.606
  14 I10    1601371.311  -51.730    2.459   49.270   21.008   -1.019   -2.689
  15 I11    1601372.077  -50.038   -0.355   50.393   19.026    1.911   -0.703
  16 I12    1601371.571  -50.905   -3.891   54.795   18.004    1.481   -0.290
  17 I13    1601373.036   -0.855  -51.007   51.862  -17.615    1.813    3.006
  18 I14    1601372.655  -52.001    0.314   51.688   18.891   -0.450   -0.078
  19 I15    1601372.363  -52.153   -1.785   53.938   18.985   -1.130    0.177
  20 I16    1601372.666    6.436  -50.973   44.537  -21.581    1.031   -4.329
```

```
AuI3, r²SCAN, 3×3×1 k-points, smearing of 0.03 eV
warnings on these values: gradients_without_spin_orbit
atom site       density       xx       yy       zz       xy       xz       yz
   1 I1     1602974.276   67.241  -16.894  -50.347  -54.411   -5.451    4.119
   2 I1     1602974.276   67.241  -16.894  -50.347   54.411   -5.451   -4.119
   3 I1     1602974.276   67.241  -16.894  -50.347  -54.411   -5.451    4.119
   4 I1     1602974.276   67.241  -16.894  -50.347   54.411   -5.451   -4.119
   5 I2     1602972.785    4.828   50.941  -55.769   46.743   -1.462   -1.825
   6 I2     1602972.785    4.828   50.941  -55.769  -46.743   -1.462    1.825
   7 I2     1602972.785    4.828   50.941  -55.769   46.743   -1.462   -1.825
   8 I2     1602972.785    4.828   50.941  -55.769  -46.743   -1.462    1.825
   9 I3     1602979.069   22.675   50.332  -73.007   -1.512   11.470  -12.247
  10 I3     1602979.069   22.675   50.332  -73.007    1.512   11.470   12.247
  11 I3     1602979.069   22.675   50.332  -73.007   -1.512   11.470  -12.247
  12 I3     1602979.069   22.675   50.332  -73.007    1.512   11.470   12.247
  13 I4     1602978.343    4.846   47.428  -52.274  -60.941    5.361  -10.721
  14 I4     1602978.343    4.846   47.428  -52.274   60.941    5.361   10.721
  15 I4     1602978.343    4.846   47.428  -52.274  -60.941    5.361  -10.721
  16 I4     1602978.343    4.846   47.428  -52.274   60.941    5.361   10.721
  17 I5     1602973.784   67.333  -16.581  -50.752   50.089   -4.291   -3.123
  18 I5     1602973.784   67.333  -16.581  -50.752  -50.089   -4.291    3.123
  19 I5     1602973.784   67.333  -16.581  -50.752   50.089   -4.291   -3.123
  20 I5     1602973.784   67.333  -16.581  -50.752  -50.089   -4.291    3.123
  21 I6     1602978.394   28.057   40.418  -68.474    9.913   19.264   -8.925
  22 I6     1602978.394   28.057   40.418  -68.474   -9.913   19.264    8.925
  23 I6     1602978.394   28.057   40.418  -68.474    9.913   19.264   -8.925
  24 I6     1602978.394   28.057   40.418  -68.474   -9.913   19.264    8.925

AuI3, HSE06, 3×3×1 k-points, smearing of 0.03 eV
warnings on these values: gradients_without_spin_orbit
atom site       density       xx       yy       zz       xy       xz       yz
   1 I1     1601382.952   72.779  -20.110  -52.670  -59.807   -5.986    4.399
   2 I1     1601382.952   72.779  -20.110  -52.670   59.807   -5.986   -4.399
   3 I1     1601382.952   72.779  -20.110  -52.670  -59.807   -5.986    4.399
   4 I1     1601382.952   72.779  -20.110  -52.670   59.807   -5.986   -4.399
   5 I2     1601380.533    3.804   53.931  -57.735   52.190   -1.459   -1.728
   6 I2     1601380.533    3.804   53.931  -57.735  -52.190   -1.459    1.728
   7 I2     1601380.533    3.804   53.931  -57.735   52.190   -1.459   -1.728
   8 I2     1601380.533    3.804   53.931  -57.735  -52.190   -1.459    1.728
   9 I3     1601387.102   24.263   52.335  -76.598   -1.735   12.228  -12.786
  10 I3     1601387.102   24.263   52.335  -76.598    1.735   12.228   12.786
  11 I3     1601387.102   24.263   52.335  -76.598   -1.735   12.228  -12.786
  12 I3     1601387.102   24.263   52.335  -76.598    1.735   12.228   12.786
  13 I4     1601387.101    3.376   51.311  -54.687  -68.378    6.110  -11.535
  14 I4     1601387.101    3.376   51.311  -54.687   68.378    6.110   11.535
  15 I4     1601387.101    3.376   51.311  -54.687  -68.378    6.110  -11.535
  16 I4     1601387.101    3.376   51.311  -54.687   68.378    6.110   11.535
  17 I5     1601382.274   72.773  -19.754  -53.020   55.408   -4.617   -2.862
  18 I5     1601382.274   72.773  -19.754  -53.020  -55.408   -4.617    2.862
  19 I5     1601382.274   72.773  -19.754  -53.020   55.408   -4.617   -2.862
  20 I5     1601382.274   72.773  -19.754  -53.020  -55.408   -4.617    2.862
  21 I6     1601386.317   29.482   42.065  -71.547    9.756   20.172   -9.497
  22 I6     1601386.317   29.482   42.065  -71.547   -9.756   20.172    9.497
  23 I6     1601386.317   29.482   42.065  -71.547    9.756   20.172   -9.497
  24 I6     1601386.317   29.482   42.065  -71.547   -9.756   20.172    9.497
```

The warning gradients_without_spin_orbit means that spin–orbit coupling, which was left out, can change the field gradients at and near heavy atoms.

Where a site has several atoms, its value is their mean. Where r²SCAN gives a and HSE06 gives b, the result is (a + b)/2 ± |a − b|/2. That ± shows how much the choice of functional matters. It leaves out any error that both runs share, such as from the structure or from the atoms' vibrations.

The isomer shift between two sites of one isotope is δ = α Δρ, where Δρ is the difference between the electrons' densities at their nuclei. The factor α depends on how the nucleus's size changes when it is excited, and can have either sign. These runs don't give α, so no shift is stated in mm/s, and whether a spectrometer would resolve two sites is left open. The ratios between one element's differences in density are still those between its differences in isomer shift. A measured line also moves with the atoms' vibrations (the second-order Doppler shift), which isn't included.

Nearly all of the density at a nucleus comes from the innermost shells, which bonding hardly changes, and its total depends on the functional. So a difference is only taken within one functional, from a calculated site that serves as the element's zero. The zero for I is I1 of AuI3. There r²SCAN's total minus HSE06's is 1602974.276 − 1601382.952 = +1591.324 e/Å³.

| Phase | Site | Atoms | r²SCAN | HSE06 | Density difference Δρ (e/Å³) |
| --- | --- | --- | --- | --- | --- |
| F1-219 | I1 | 1 | 1602966.654 − 1602974.276 = -7.622 | 1601373.560 − 1601382.952 = -9.392 | -8.51 ± 0.88 |
| F1-219 | I2 | 1 | 1602965.059 − 1602974.276 = -9.217 | 1601372.351 − 1601382.952 = -10.601 | -9.91 ± 0.69 |
| F1-219 | I3 | 1 | 1602965.948 − 1602974.276 = -8.328 | 1601373.101 − 1601382.952 = -9.851 | -9.09 ± 0.76 |
| F1-219 | I4 | 1 | 1602964.791 − 1602974.276 = -9.485 | 1601371.769 − 1601382.952 = -11.183 | -10.33 ± 0.85 |
| F1-219 | I5 | 1 | 1602966.921 − 1602974.276 = -7.355 | 1601373.829 − 1601382.952 = -9.123 | -8.24 ± 0.88 |
| F1-219 | I6 | 1 | 1602965.580 − 1602974.276 = -8.696 | 1601372.707 − 1601382.952 = -10.245 | -9.47 ± 0.77 |
| F1-219 | I7 | 1 | 1602965.057 − 1602974.276 = -9.219 | 1601372.149 − 1601382.952 = -10.803 | -10.01 ± 0.79 |
| F1-219 | I8 | 1 | 1602964.928 − 1602974.276 = -9.348 | 1601371.931 − 1601382.952 = -11.021 | -10.18 ± 0.84 |
| F1-219 | I9 | 1 | 1602965.722 − 1602974.276 = -8.554 | 1601372.764 − 1601382.952 = -10.188 | -9.37 ± 0.82 |
| F1-219 | I10 | 1 | 1602965.167 − 1602974.276 = -9.109 | 1601372.170 − 1601382.952 = -10.782 | -9.95 ± 0.84 |
| F1-219 | I11 | 1 | 1602965.712 − 1602974.276 = -8.564 | 1601372.742 − 1601382.952 = -10.210 | -9.39 ± 0.82 |
| F1-219 | I12 | 1 | 1602965.692 − 1602974.276 = -8.584 | 1601372.766 − 1601382.952 = -10.186 | -9.38 ± 0.80 |
| F1-219 | I13 | 1 | 1602964.597 − 1602974.276 = -9.679 | 1601371.736 − 1601382.952 = -11.216 | -10.45 ± 0.77 |
| F1-219 | I14 | 1 | 1602965.507 − 1602974.276 = -8.769 | 1601372.531 − 1601382.952 = -10.421 | -9.59 ± 0.83 |
| F1-219 | I15 | 1 | 1602964.924 − 1602974.276 = -9.352 | 1601372.035 − 1601382.952 = -10.917 | -10.13 ± 0.78 |
| F1-219 | I16 | 1 | 1602966.497 − 1602974.276 = -7.779 | 1601373.496 − 1601382.952 = -9.456 | -8.62 ± 0.84 |
| F1-58 | I1 | 1 | 1602965.805 − 1602974.276 = -8.471 | 1601372.837 − 1601382.952 = -10.115 | -9.29 ± 0.82 |
| F1-58 | I2 | 1 | 1602966.592 − 1602974.276 = -7.684 | 1601373.529 − 1601382.952 = -9.423 | -8.55 ± 0.87 |
| F1-58 | I3 | 1 | 1602965.116 − 1602974.276 = -9.160 | 1601372.136 − 1601382.952 = -10.816 | -9.99 ± 0.83 |
| F1-58 | I4 | 1 | 1602965.946 − 1602974.276 = -8.330 | 1601372.906 − 1601382.952 = -10.046 | -9.19 ± 0.86 |
| F1-58 | I5 | 1 | 1602965.108 − 1602974.276 = -9.168 | 1601371.902 − 1601382.952 = -11.050 | -10.11 ± 0.94 |
| F1-58 | I6 | 1 | 1602965.378 − 1602974.276 = -8.898 | 1601372.441 − 1601382.952 = -10.511 | -9.70 ± 0.81 |
| F1-58 | I7 | 1 | 1602964.314 − 1602974.276 = -9.962 | 1601371.523 − 1601382.952 = -11.429 | -10.70 ± 0.73 |
| F1-58 | I8 | 1 | 1602967.427 − 1602974.276 = -6.849 | 1601374.367 − 1601382.952 = -8.585 | -7.72 ± 0.87 |
| F1-58 | I9 | 1 | 1602965.940 − 1602974.276 = -8.336 | 1601372.973 − 1601382.952 = -9.979 | -9.16 ± 0.82 |
| F1-58 | I10 | 1 | 1602964.323 − 1602974.276 = -9.953 | 1601371.311 − 1601382.952 = -11.641 | -10.80 ± 0.84 |
| F1-58 | I11 | 1 | 1602965.006 − 1602974.276 = -9.270 | 1601372.077 − 1601382.952 = -10.875 | -10.07 ± 0.80 |
| F1-58 | I12 | 1 | 1602964.345 − 1602974.276 = -9.931 | 1601371.571 − 1601382.952 = -11.381 | -10.66 ± 0.73 |
| F1-58 | I13 | 1 | 1602965.910 − 1602974.276 = -8.366 | 1601373.036 − 1601382.952 = -9.916 | -9.14 ± 0.78 |
| F1-58 | I14 | 1 | 1602965.568 − 1602974.276 = -8.708 | 1601372.655 − 1601382.952 = -10.297 | -9.50 ± 0.79 |
| F1-58 | I15 | 1 | 1602965.196 − 1602974.276 = -9.080 | 1601372.363 − 1601382.952 = -10.589 | -9.83 ± 0.75 |
| F1-58 | I16 | 1 | 1602965.762 − 1602974.276 = -8.514 | 1601372.666 − 1601382.952 = -10.286 | -9.40 ± 0.89 |
| AuI3 | I1 | 4 | 1602974.276 − 1602974.276 = +0.000 | 1601382.952 − 1601382.952 = +0.000 | 0 (by definition) |
| AuI3 | I2 | 4 | 1602972.785 − 1602974.276 = -1.491 | 1601380.533 − 1601382.952 = -2.419 | -1.96 ± 0.46 |
| AuI3 | I3 | 4 | 1602979.069 − 1602974.276 = +4.793 | 1601387.102 − 1601382.952 = +4.150 | +4.47 ± 0.32 |
| AuI3 | I4 | 4 | 1602978.343 − 1602974.276 = +4.067 | 1601387.101 − 1601382.952 = +4.149 | +4.11 ± 0.04 |
| AuI3 | I5 | 4 | 1602973.784 − 1602974.276 = -0.492 | 1601382.274 − 1601382.952 = -0.678 | -0.58 ± 0.09 |
| AuI3 | I6 | 4 | 1602978.394 − 1602974.276 = +4.118 | 1601386.317 − 1601382.952 = +3.365 | +3.74 ± 0.38 |

Among the sites of I in F1-219, I5 and I13 lie farthest apart in density, and so in isomer shift. Their difference is 1602966.921 − 1602964.597 = +2.324 e/Å³ in r²SCAN and 1601373.829 − 1601371.736 = +2.093 e/Å³ in HSE06, or +2.21 ± 0.12 e/Å³. Between F1-219 and a competing phase, the two sites of I in the table that an isomer shift would separate least are I5 of F1-219 and I2 of AuI3. Their difference is 1602966.921 − 1602972.785 = -5.864 e/Å³ in r²SCAN and 1601373.829 − 1601380.533 = -6.704 e/Å³ in HSE06, or -6.28 ± 0.42 e/Å³. Among the sites of I in F1-58, I8 and I10 lie farthest apart in density, and so in isomer shift. Their difference is 1602967.427 − 1602964.323 = +3.104 e/Å³ in r²SCAN and 1601374.367 − 1601371.311 = +3.056 e/Å³ in HSE06, or +3.08 ± 0.02 e/Å³. Between F1-58 and a competing phase, the two sites of I in the table that an isomer shift would separate least are I8 of F1-58 and I2 of AuI3. Their difference is 1602967.427 − 1602972.785 = -5.358 e/Å³ in r²SCAN and 1601374.367 − 1601380.533 = -6.166 e/Å³ in HSE06, or -5.76 ± 0.40 e/Å³.

The field gradient sets the quadrupole splitting, and our DFT code's is a second program's value to set beside VASP's. Each atom's tensor above is diagonalised by itself, and the site's eigenvalues are named so that |Vzz| ≥ |Vyy| ≥ |Vxx|. The asymmetry is η = (Vxx − Vyy)/Vzz. The eigenvalues are in 10²¹ V/m².

| Phase | Site | Functional | Vxx | Vyy | Vzz | η |
| --- | --- | --- | --- | --- | --- | --- |
| F1-219 | I1 | r²SCAN | +10.524 | +46.834 | -57.358 | (10.524 − 46.834)/(-57.358) = 0.633 |
| F1-219 | I1 | HSE06 | +9.388 | +48.627 | -58.016 | (9.388 − 48.627)/(-58.016) = 0.676 |
| F1-219 | I2 | r²SCAN | +3.231 | +53.343 | -56.574 | (3.231 − 53.343)/(-56.574) = 0.886 |
| F1-219 | I2 | HSE06 | +1.748 | +55.294 | -57.040 | (1.748 − 55.294)/(-57.040) = 0.939 |
| F1-219 | I3 | r²SCAN | +6.183 | +51.820 | -58.003 | (6.183 − 51.820)/(-58.003) = 0.787 |
| F1-219 | I3 | HSE06 | +4.807 | +53.734 | -58.541 | (4.807 − 53.734)/(-58.541) = 0.836 |
| F1-219 | I4 | r²SCAN | +10.078 | +47.935 | -58.013 | (10.078 − 47.935)/(-58.013) = 0.653 |
| F1-219 | I4 | HSE06 | +9.009 | +49.343 | -58.352 | (9.009 − 49.343)/(-58.352) = 0.691 |
| F1-219 | I5 | r²SCAN | +11.698 | +45.827 | -57.525 | (11.698 − 45.827)/(-57.525) = 0.593 |
| F1-219 | I5 | HSE06 | +10.569 | +47.546 | -58.115 | (10.569 − 47.546)/(-58.115) = 0.636 |
| F1-219 | I6 | r²SCAN | +7.754 | +52.285 | -60.039 | (7.754 − 52.285)/(-60.039) = 0.742 |
| F1-219 | I6 | HSE06 | +6.560 | +53.867 | -60.427 | (6.560 − 53.867)/(-60.427) = 0.783 |
| F1-219 | I7 | r²SCAN | +10.190 | +47.921 | -58.111 | (10.190 − 47.921)/(-58.111) = 0.649 |
| F1-219 | I7 | HSE06 | +8.960 | +49.211 | -58.170 | (8.960 − 49.211)/(-58.170) = 0.692 |
| F1-219 | I8 | r²SCAN | +9.737 | +48.573 | -58.310 | (9.737 − 48.573)/(-58.310) = 0.666 |
| F1-219 | I8 | HSE06 | +8.586 | +50.056 | -58.642 | (8.586 − 50.056)/(-58.642) = 0.707 |
| F1-219 | I9 | r²SCAN | +8.752 | +47.114 | -55.866 | (8.752 − 47.114)/(-55.866) = 0.687 |
| F1-219 | I9 | HSE06 | +7.438 | +48.802 | -56.240 | (7.438 − 48.802)/(-56.240) = 0.735 |
| F1-219 | I10 | r²SCAN | +12.194 | +47.924 | -60.119 | (12.194 − 47.924)/(-60.119) = 0.594 |
| F1-219 | I10 | HSE06 | +11.192 | +49.260 | -60.453 | (11.192 − 49.260)/(-60.453) = 0.630 |
| F1-219 | I11 | r²SCAN | +11.382 | +48.321 | -59.704 | (11.382 − 48.321)/(-59.704) = 0.619 |
| F1-219 | I11 | HSE06 | +10.252 | +49.682 | -59.934 | (10.252 − 49.682)/(-59.934) = 0.658 |
| F1-219 | I12 | r²SCAN | +7.055 | +49.382 | -56.437 | (7.055 − 49.382)/(-56.437) = 0.750 |
| F1-219 | I12 | HSE06 | +5.725 | +51.196 | -56.921 | (5.725 − 51.196)/(-56.921) = 0.799 |
| F1-219 | I13 | r²SCAN | +10.179 | +48.649 | -58.828 | (10.179 − 48.649)/(-58.828) = 0.654 |
| F1-219 | I13 | HSE06 | +9.031 | +49.972 | -59.004 | (9.031 − 49.972)/(-59.004) = 0.694 |
| F1-219 | I14 | r²SCAN | +8.444 | +47.876 | -56.320 | (8.444 − 47.876)/(-56.320) = 0.700 |
| F1-219 | I14 | HSE06 | +7.235 | +49.610 | -56.845 | (7.235 − 49.610)/(-56.845) = 0.745 |
| F1-219 | I15 | r²SCAN | +7.873 | +50.677 | -58.550 | (7.873 − 50.677)/(-58.550) = 0.731 |
| F1-219 | I15 | HSE06 | +6.698 | +52.168 | -58.866 | (6.698 − 52.168)/(-58.866) = 0.772 |
| F1-219 | I16 | r²SCAN | +10.941 | +46.898 | -57.840 | (10.941 − 46.898)/(-57.840) = 0.622 |
| F1-219 | I16 | HSE06 | +9.788 | +48.575 | -58.362 | (9.788 − 48.575)/(-58.362) = 0.665 |
| F1-58 | I1 | r²SCAN | +8.904 | +49.395 | -58.299 | (8.904 − 49.395)/(-58.299) = 0.695 |
| F1-58 | I1 | HSE06 | +7.743 | +50.962 | -58.705 | (7.743 − 50.962)/(-58.705) = 0.736 |
| F1-58 | I2 | r²SCAN | +10.798 | +48.294 | -59.092 | (10.798 − 48.294)/(-59.092) = 0.635 |
| F1-58 | I2 | HSE06 | +9.698 | +49.952 | -59.650 | (9.698 − 49.952)/(-59.650) = 0.675 |
| F1-58 | I3 | r²SCAN | +10.574 | +49.365 | -59.938 | (10.574 − 49.365)/(-59.938) = 0.647 |
| F1-58 | I3 | HSE06 | +9.488 | +50.703 | -60.190 | (9.488 − 50.703)/(-60.190) = 0.685 |
| F1-58 | I4 | r²SCAN | +14.081 | +44.383 | -58.464 | (14.081 − 44.383)/(-58.464) = 0.518 |
| F1-58 | I4 | HSE06 | +12.975 | +45.575 | -58.549 | (12.975 − 45.575)/(-58.549) = 0.557 |
| F1-58 | I5 | r²SCAN | +20.323 | +40.525 | -60.848 | (20.323 − 40.525)/(-60.848) = 0.332 |
| F1-58 | I5 | HSE06 | +19.398 | +41.326 | -60.725 | (19.398 − 41.326)/(-60.725) = 0.361 |
| F1-58 | I6 | r²SCAN | +8.635 | +49.387 | -58.021 | (8.635 − 49.387)/(-58.021) = 0.702 |
| F1-58 | I6 | HSE06 | +7.387 | +51.117 | -58.504 | (7.387 − 51.117)/(-58.504) = 0.747 |
| F1-58 | I7 | r²SCAN | +5.325 | +50.927 | -56.254 | (5.325 − 50.927)/(-56.254) = 0.811 |
| F1-58 | I7 | HSE06 | +3.970 | +52.740 | -56.709 | (3.970 − 52.740)/(-56.709) = 0.860 |
| F1-58 | I8 | r²SCAN | +10.240 | +47.386 | -57.627 | (10.240 − 47.386)/(-57.627) = 0.645 |
| F1-58 | I8 | HSE06 | +9.092 | +49.167 | -58.260 | (9.092 − 49.167)/(-58.260) = 0.688 |
| F1-58 | I9 | r²SCAN | +8.203 | +50.069 | -58.271 | (8.203 − 50.069)/(-58.271) = 0.718 |
| F1-58 | I9 | HSE06 | +7.020 | +51.617 | -58.637 | (7.020 − 51.617)/(-58.637) = 0.761 |
| F1-58 | I10 | r²SCAN | +10.487 | +48.162 | -58.649 | (10.487 − 48.162)/(-58.649) = 0.642 |
| F1-58 | I10 | HSE06 | +9.442 | +49.477 | -58.920 | (9.442 − 49.477)/(-58.920) = 0.679 |
| F1-58 | I11 | r²SCAN | +7.372 | +48.735 | -56.107 | (7.372 − 48.735)/(-56.107) = 0.737 |
| F1-58 | I11 | HSE06 | +6.094 | +50.432 | -56.526 | (6.094 − 50.432)/(-56.526) = 0.784 |
| F1-58 | I12 | r²SCAN | +3.599 | +52.889 | -56.490 | (3.599 − 52.889)/(-56.490) = 0.873 |
| F1-58 | I12 | HSE06 | +2.211 | +54.816 | -57.028 | (2.211 − 54.816)/(-57.028) = 0.922 |
| F1-58 | I13 | r²SCAN | +6.031 | +50.022 | -56.054 | (6.031 − 50.022)/(-56.054) = 0.785 |
| F1-58 | I13 | HSE06 | +4.699 | +51.984 | -56.683 | (4.699 − 51.984)/(-56.683) = 0.834 |
| F1-58 | I14 | r²SCAN | +7.720 | +49.927 | -57.648 | (7.720 − 49.927)/(-57.648) = 0.732 |
| F1-58 | I14 | HSE06 | +6.421 | +51.690 | -58.111 | (6.421 − 51.690)/(-58.111) = 0.779 |
| F1-58 | I15 | r²SCAN | +5.848 | +52.151 | -58.000 | (5.848 − 52.151)/(-58.000) = 0.798 |
| F1-58 | I15 | HSE06 | +4.569 | +53.950 | -58.519 | (4.569 − 53.950)/(-58.519) = 0.844 |
| F1-58 | I16 | r²SCAN | +14.490 | +43.684 | -58.174 | (14.490 − 43.684)/(-58.174) = 0.502 |
| F1-58 | I16 | HSE06 | +13.467 | +44.852 | -58.320 | (13.467 − 44.852)/(-58.320) = 0.538 |
| AuI3 | I1 | r²SCAN | -43.373 | -50.888 | +94.261 | (-43.373 − (-50.888))/94.261 = 0.080 |
| AuI3 | I1 | HSE06 | -48.960 | -53.443 | +102.402 | (-48.960 − (-53.443))/102.402 = 0.044 |
| AuI3 | I2 | r²SCAN | -24.233 | -55.811 | +80.044 | (-24.233 − (-55.811))/80.044 = 0.395 |
| AuI3 | I2 | HSE06 | -29.025 | -57.773 | +86.798 | (-29.025 − (-57.773))/86.798 = 0.331 |
| AuI3 | I3 | r²SCAN | +23.723 | +51.782 | -75.505 | (23.723 − 51.782)/(-75.505) = 0.372 |
| AuI3 | I3 | HSE06 | +25.356 | +53.890 | -79.246 | (25.356 − 53.890)/(-79.246) = 0.360 |
| AuI3 | I4 | r²SCAN | -38.194 | -53.471 | +91.665 | (-38.194 − (-53.471))/91.665 = 0.167 |
| AuI3 | I4 | HSE06 | -44.854 | -56.023 | +100.877 | (-44.854 − (-56.023))/100.877 = 0.111 |
| AuI3 | I5 | r²SCAN | -39.871 | -51.036 | +90.907 | (-39.871 − (-51.036))/90.907 = 0.123 |
| AuI3 | I5 | HSE06 | -45.620 | -53.265 | +98.884 | (-45.620 − (-53.265))/98.884 = 0.077 |
| AuI3 | I6 | r²SCAN | +27.234 | +45.944 | -73.178 | (27.234 − 45.944)/(-73.178) = 0.256 |
| AuI3 | I6 | HSE06 | +29.083 | +47.400 | -76.483 | (29.083 − 47.400)/(-76.483) = 0.239 |

Taken together, the runs give these gradients.

| Phase | Site | Atoms | Vzz (10²¹ V/m²) | η |
| --- | --- | --- | --- | --- |
| F1-219 | I1 | 1 | -57.69 ± 0.33 | 0.65 ± 0.02 |
| F1-219 | I2 | 1 | -56.81 ± 0.23 | 0.91 ± 0.03 |
| F1-219 | I3 | 1 | -58.27 ± 0.27 | 0.81 ± 0.02 |
| F1-219 | I4 | 1 | -58.18 ± 0.17 | 0.67 ± 0.02 |
| F1-219 | I5 | 1 | -57.82 ± 0.30 | 0.61 ± 0.02 |
| F1-219 | I6 | 1 | -60.23 ± 0.19 | 0.76 ± 0.02 |
| F1-219 | I7 | 1 | -58.14 ± 0.03 | 0.67 ± 0.02 |
| F1-219 | I8 | 1 | -58.48 ± 0.17 | 0.69 ± 0.02 |
| F1-219 | I9 | 1 | -56.05 ± 0.19 | 0.71 ± 0.02 |
| F1-219 | I10 | 1 | -60.29 ± 0.17 | 0.61 ± 0.02 |
| F1-219 | I11 | 1 | -59.82 ± 0.11 | 0.64 ± 0.02 |
| F1-219 | I12 | 1 | -56.68 ± 0.24 | 0.77 ± 0.02 |
| F1-219 | I13 | 1 | -58.92 ± 0.09 | 0.67 ± 0.02 |
| F1-219 | I14 | 1 | -56.58 ± 0.26 | 0.72 ± 0.02 |
| F1-219 | I15 | 1 | -58.71 ± 0.16 | 0.75 ± 0.02 |
| F1-219 | I16 | 1 | -58.10 ± 0.26 | 0.64 ± 0.02 |
| F1-58 | I1 | 1 | -58.50 ± 0.20 | 0.72 ± 0.02 |
| F1-58 | I2 | 1 | -59.37 ± 0.28 | 0.66 ± 0.02 |
| F1-58 | I3 | 1 | -60.06 ± 0.13 | 0.67 ± 0.02 |
| F1-58 | I4 | 1 | -58.51 ± 0.04 | 0.54 ± 0.02 |
| F1-58 | I5 | 1 | -60.79 ± 0.06 | 0.35 ± 0.01 |
| F1-58 | I6 | 1 | -58.26 ± 0.24 | 0.72 ± 0.02 |
| F1-58 | I7 | 1 | -56.48 ± 0.23 | 0.84 ± 0.02 |
| F1-58 | I8 | 1 | -57.94 ± 0.32 | 0.67 ± 0.02 |
| F1-58 | I9 | 1 | -58.45 ± 0.18 | 0.74 ± 0.02 |
| F1-58 | I10 | 1 | -58.78 ± 0.14 | 0.66 ± 0.02 |
| F1-58 | I11 | 1 | -56.32 ± 0.21 | 0.76 ± 0.02 |
| F1-58 | I12 | 1 | -56.76 ± 0.27 | 0.90 ± 0.02 |
| F1-58 | I13 | 1 | -56.37 ± 0.31 | 0.81 ± 0.02 |
| F1-58 | I14 | 1 | -57.88 ± 0.23 | 0.76 ± 0.02 |
| F1-58 | I15 | 1 | -58.26 ± 0.26 | 0.82 ± 0.02 |
| F1-58 | I16 | 1 | -58.25 ± 0.07 | 0.52 ± 0.02 |
| AuI3 | I1 | 4 | +98.33 ± 4.07 | 0.06 ± 0.02 |
| AuI3 | I2 | 4 | +83.42 ± 3.38 | 0.36 ± 0.03 |
| AuI3 | I3 | 4 | -77.38 ± 1.87 | 0.37 ± 0.01 |
| AuI3 | I4 | 4 | +96.27 ± 4.61 | 0.14 ± 0.03 |
| AuI3 | I5 | 4 | +94.90 ± 3.99 | 0.10 ± 0.02 |
| AuI3 | I6 | 4 | -74.83 ± 1.65 | 0.25 ± 0.01 |

The DFT code runs printed above had no spin, so they give no magnetic field at a nucleus.

### Pictures

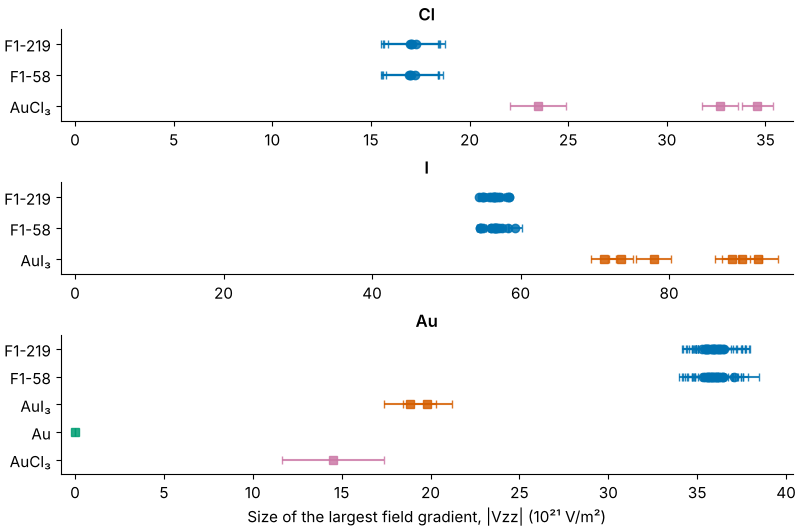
The size of the largest principal field gradient, |Vzz|, at each site of Au5I4Cl (F1), as circles, and of its competing phases, as squares, in VASP's r²SCAN. A bar is the change to LAK. Each element has its own scale.

Each is the whole time from the start to the converged result. Like runs can differ several times over from one machine to another.

```
Our DFT code, r²SCAN, densities at the nuclei, Au5I4Cl (F1-219), 40 atoms, 500 eV, 2×2×2 k-points: 0.70 min on 16 virtual CPU cores (Intel(R) Xeon(R) Processor)
Our DFT code, HSE06, densities at the nuclei, Au5I4Cl (F1-219), 40 atoms, 500 eV, 2×2×2 k-points: 50.9 min on 16 virtual CPU cores (Intel(R) Xeon(R) Processor @ 2.50GHz)
Our DFT code, r²SCAN, densities at the nuclei, Au5I4Cl (F1-58), 40 atoms, 500 eV, 2×2×2 k-points: 1.3 min on 16 virtual CPU cores (Intel(R) Xeon(R) Processor @ 2.50GHz)
Our DFT code, HSE06, densities at the nuclei, Au5I4Cl (F1-58), 40 atoms, 500 eV, 2×2×2 k-points: 22.8 min on 16 virtual CPU cores (Intel(R) Xeon(R) Processor)
Our DFT code, r²SCAN, densities at the nuclei, AuI3, 32 atoms, 500 eV, 3×3×1 k-points: 1.1 min on 16 virtual CPU cores (Intel(R) Xeon(R) Processor @ 2.50GHz)
Our DFT code, HSE06, densities at the nuclei, AuI3, 32 atoms, 500 eV, 3×3×1 k-points: 12.2 min on 16 virtual CPU cores (Intel(R) Xeon(R) Processor @ 2.50GHz)
```

Further known sources of error: the PAW files or their frozen cores.

## Core-level photoemission of Au5I4Cl, polymorph F1

A core electron's binding energy is the cost of taking it out, and has two parts. The first is the depth of its level in the ground state, which follows the electrostatic potential at the atom. The second is the energy that the other electrons gain as they screen the hole. The second's change between crystals can outweigh the first's, so both are calculated. What the hole adds to the depth is E(hole) − E(ground) + the level in that supercell + the images' correction, or in a metal less the Fermi level in place of that correction. Softer PAW files move the zero of all levels, so a supercell's level differs from that in the crystal's own cell.

The depths come from the crystal's own cell, in r²SCAN at a cutoff of 500 eV, on the structure that r²SCAN+rVV10 relaxed. They are repeated in LAK, a meta-GGA of another design, for an error bar. A level includes exchange and correlation, and feels the potential over its own shell, so its shifts differ from shell to shell, and from those of the electrostatic potential at the core. The holes are made one at a time in supercells, in the same functional at 450 eV with the atoms held, and with softer PAW files for the atoms that only screen. They are made on sites that are picked to differ in depth and in neighbours, and each other site takes the screening of the one that is most like it in both.

Every energy with a hole holds a constant of that atom's PAW file, so the sums below aren't binding energies, and only their differences between crystals or sites have meaning. Each crystal's energies are counted from its own valence top, or from its Fermi level if it has no gap. A spectrometer counts from the Fermi level, whose place in a gap depends on the sample, so a measurement would shift all of one insulator's lines together, and their spacings are the safer test. Spin–orbit partners, multiplets and satellites aren't calculated.

Orderings of polymorph F1: F1-219, P1, 40 atoms, standing for orderings with 35% of the polymorph's weight at 300 K; F1-58, P1, 40 atoms, standing for orderings with 33% of the polymorph's weight at 300 K. Taken as metals: Au.

For reference, AuI3, Au and AuCl3 are relaxed in the same way and put through the same calculation. They made up the lowest mixture of competing phases at 0 K in the learned potential of the structure search. DFT may favour another mixture, so a sample that split could hold other phases, with other spectra.

### Au5I4Cl, polymorph F1, ordering F1-219

Within 0.02 Å its space group is P1, and its cell of 40 atoms has these vectors in Å, which fix x, y and z: a₁ = (9.4993, 0.0138, 0.0099); a₂ = (0.0202, 9.5001, -0.0279); a₃ = (3.8206, 1.8571, 13.7649). Each atom's number in VASP's tables for this cell (a supercell has its own), its site and its fractional coordinates are:

(This output is printed above, under “Field gradients at the nuclei of Au5I4Cl, polymorph F1”.)

(This table is printed above, under “NMR shieldings of Au5I4Cl, polymorph F1”.)

The ground state in r²SCAN, on a 3×3×2 mesh, where the highest filled level is at 3.4116 and the lowest empty one at 5.2027 eV. Its core levels, by atom, are:

```
       N       E                     dE             d eps       ncg     rms          rms(c)
DAV:   9    -0.142021272717E+04   -0.60920E-05   -0.29302E-05  4448   0.264E-02
   1 F= -.14202127E+04 E0= -.14202127E+04  d E =-.981088E-78

the core state eigenenergies are
   1-  1s  -2775.4775  2s   -253.4092  2p   -192.3078
   2-  1s  -2775.5543  2s   -253.4821  2p   -192.3811
   3-  1s  -2775.4838  2s   -253.4147  2p   -192.3134
   4-  1s  -2775.5054  2s   -253.4344  2p   -192.3332
   5-  1s -33095.5675  2s  -5133.8674  2p  -4613.5204  3s  -1041.3677  3p   -871.5596
       3d   -617.4777  4s   -181.2412  4p   -127.4605  4d    -48.3895
   6-  1s -33095.4671  2s  -5133.7700  2p  -4613.4227  3s  -1041.2733  3p   -871.4653
       3d   -617.3831  4s   -181.1518  4p   -127.3716  4d    -48.3025
   7-  1s -33095.4817  2s  -5133.7830  2p  -4613.4359  3s  -1041.2845  3p   -871.4764
       3d   -617.3944  4s   -181.1597  4p   -127.3792  4d    -48.3091
   8-  1s -33095.6561  2s  -5133.9556  2p  -4613.6087  3s  -1041.4559  3p   -871.6479
       3d   -617.5660  4s   -181.3293  4p   -127.5485  4d    -48.4773
   9-  1s -33095.5694  2s  -5133.8694  2p  -4613.5224  3s  -1041.3701  3p   -871.5621
       3d   -617.4801  4s   -181.2445  4p   -127.4639  4d    -48.3932
  10-  1s -33095.5564  2s  -5133.8574  2p  -4613.5103  3s  -1041.3595  3p   -871.5515
       3d   -617.4694  4s   -181.2360  4p   -127.4556  4d    -48.3855
  11-  1s -33095.6262  2s  -5133.9259  2p  -4613.5789  3s  -1041.4263  3p   -871.6183
       3d   -617.5363  4s   -181.2999  4p   -127.5192  4d    -48.4481
  12-  1s -33095.6450  2s  -5133.9447  2p  -4613.5977  3s  -1041.4453  3p   -871.6372
       3d   -617.5553  4s   -181.3191  4p   -127.5383  4d    -48.4673
  13-  1s -33095.5722  2s  -5133.8731  2p  -4613.5260  3s  -1041.3745  3p   -871.5664
       3d   -617.4844  4s   -181.2497  4p   -127.4692  4d    -48.3989
  14-  1s -33095.5948  2s  -5133.8950  2p  -4613.5479  3s  -1041.3962  3p   -871.5881
       3d   -617.5061  4s   -181.2711  4p   -127.4905  4d    -48.4199
  15-  1s -33095.6034  2s  -5133.9024  2p  -4613.5555  3s  -1041.4018  3p   -871.5938
       3d   -617.5119  4s   -181.2738  4p   -127.4929  4d    -48.4213
  16-  1s -33095.5533  2s  -5133.8547  2p  -4613.5076  3s  -1041.3567  3p   -871.5487
       3d   -617.4666  4s   -181.2330  4p   -127.4526  4d    -48.3827
  17-  1s -33095.6070  2s  -5133.9076  2p  -4613.5605  3s  -1041.4091  3p   -871.6010
       3d   -617.5190  4s   -181.2844  4p   -127.5038  4d    -48.4333
  18-  1s -33095.5632  2s  -5133.8644  2p  -4613.5172  3s  -1041.3661  3p   -871.5581
       3d   -617.4760  4s   -181.2420  4p   -127.4616  4d    -48.3915
  19-  1s -33095.6043  2s  -5133.9052  2p  -4613.5581  3s  -1041.4073  3p   -871.5992
       3d   -617.5171  4s   -181.2836  4p   -127.5031  4d    -48.4330
  20-  1s -33095.5586  2s  -5133.8593  2p  -4613.5122  3s  -1041.3608  3p   -871.5528
       3d   -617.4707  4s   -181.2365  4p   -127.4560  4d    -48.3858
  21-  1s -80956.1951  2s -14322.2327  2p -12389.0489  3s  -3396.1352  3p  -2833.8373
       3d  -2235.0852  4s   -744.5891  4p   -559.1598  4d   -336.2687  4f    -88.5127
  22-  1s -80956.1500  2s -14322.1836  2p -12388.9997  3s  -3396.0890  3p  -2833.7911
       3d  -2235.0383  4s   -744.5474  4p   -559.1183  4d   -336.2274  4f    -88.4721
  23-  1s -80956.1805  2s -14322.2184  2p -12389.0346  3s  -3396.1211  3p  -2833.8231
       3d  -2235.0710  4s   -744.5753  4p   -559.1459  4d   -336.2549  4f    -88.4990
  24-  1s -80956.1580  2s -14322.1918  2p -12389.0079  3s  -3396.0966  3p  -2833.7987
       3d  -2235.0460  4s   -744.5542  4p   -559.1251  4d   -336.2341  4f    -88.4787
  25-  1s -80956.1638  2s -14322.2000  2p -12389.0163  3s  -3396.1027  3p  -2833.8047
       3d  -2235.0525  4s   -744.5568  4p   -559.1274  4d   -336.2362  4f    -88.4803
  26-  1s -80956.1485  2s -14322.1832  2p -12388.9994  3s  -3396.0860  3p  -2833.7880
       3d  -2235.0357  4s   -744.5403  4p   -559.1108  4d   -336.2196  4f    -88.4638
  27-  1s -80956.1731  2s -14322.2112  2p -12389.0274  3s  -3396.1137  3p  -2833.8158
       3d  -2235.0637  4s   -744.5677  4p   -559.1384  4d   -336.2473  4f    -88.4914
  28-  1s -80956.1216  2s -14322.1544  2p -12388.9705  3s  -3396.0592  3p  -2833.7613
       3d  -2235.0085  4s   -744.5168  4p   -559.0877  4d   -336.1966  4f    -88.4412
  29-  1s -80956.1436  2s -14322.1780  2p -12388.9941  3s  -3396.0831  3p  -2833.7852
       3d  -2235.0325  4s   -744.5412  4p   -559.1122  4d   -336.2212  4f    -88.4659
  30-  1s -80956.1673  2s -14322.2012  2p -12389.0174  3s  -3396.1063  3p  -2833.8084
       3d  -2235.0556  4s   -744.5642  4p   -559.1351  4d   -336.2442  4f    -88.4888
  31-  1s -80956.1506  2s -14322.1871  2p -12389.0033  3s  -3396.0898  3p  -2833.7918
       3d  -2235.0396  4s   -744.5440  4p   -559.1146  4d   -336.2235  4f    -88.4676
  32-  1s -80956.1582  2s -14322.1950  2p -12389.0112  3s  -3396.0974  3p  -2833.7995
       3d  -2235.0473  4s   -744.5513  4p   -559.1219  4d   -336.2308  4f    -88.4748
  33-  1s -80956.1725  2s -14322.2070  2p -12389.0231  3s  -3396.1121  3p  -2833.8142
       3d  -2235.0615  4s   -744.5701  4p   -559.1411  4d   -336.2501  4f    -88.4948
  34-  1s -80956.1902  2s -14322.2280  2p -12389.0442  3s  -3396.1302  3p  -2833.8323
       3d  -2235.0802  4s   -744.5836  4p   -559.1542  4d   -336.2631  4f    -88.5071
  35-  1s -80956.1631  2s -14322.1966  2p -12389.0127  3s  -3396.1015  3p  -2833.8036
       3d  -2235.0508  4s   -744.5592  4p   -559.1300  4d   -336.2390  4f    -88.4836
  36-  1s -80956.1721  2s -14322.2092  2p -12389.0254  3s  -3396.1117  3p  -2833.8138
       3d  -2235.0616  4s   -744.5656  4p   -559.1363  4d   -336.2451  4f    -88.4892
  37-  1s -80956.1741  2s -14322.2106  2p -12389.0269  3s  -3396.1129  3p  -2833.8150
       3d  -2235.0628  4s   -744.5665  4p   -559.1371  4d   -336.2459  4f    -88.4899
  38-  1s -80956.1812  2s -14322.2190  2p -12389.0352  3s  -3396.1214  3p  -2833.8235
       3d  -2235.0714  4s   -744.5751  4p   -559.1457  4d   -336.2546  4f    -88.4986
  39-  1s -80956.1666  2s -14322.2007  2p -12389.0168  3s  -3396.1056  3p  -2833.8077
       3d  -2235.0550  4s   -744.5635  4p   -559.1344  4d   -336.2434  4f    -88.4881
  40-  1s -80956.1971  2s -14322.2347  2p -12389.0509  3s  -3396.1375  3p  -2833.8396
       3d  -2235.0874  4s   -744.5918  4p   -559.1625  4d   -336.2714  4f    -88.5156
```

The ground state in LAK, on a 3×3×2 mesh, where the highest filled level is at 3.6535 and the lowest empty one at 5.5394 eV. Its core levels, by atom, are:

```
       N       E                     dE             d eps       ncg     rms          rms(c)
DAV:  20     0.165985909467E+04   -0.27063E-05   -0.43482E-05  5888   0.514E-02
   1 F= 0.16598591E+04 E0= 0.16598591E+04  d E =-.270236E-45

the core state eigenenergies are
   1-  1s  -2780.0848  2s   -255.8847  2p   -194.6300
   2-  1s  -2780.1573  2s   -255.9538  2p   -194.6994
   3-  1s  -2780.0852  2s   -255.8846  2p   -194.6300
   4-  1s  -2780.1060  2s   -255.9032  2p   -194.6487
   5-  1s -33119.7297  2s  -5147.4013  2p  -4628.2336  3s  -1046.6604  3p   -877.0238
       3d   -623.6338  4s   -183.8106  4p   -129.9319  4d    -50.3710
   6-  1s -33119.6239  2s  -5147.2985  2p  -4628.1305  3s  -1046.5608  3p   -876.9243
       3d   -623.5341  4s   -183.7164  4p   -129.8381  4d    -50.2796
   7-  1s -33119.6412  2s  -5147.3138  2p  -4628.1460  3s  -1046.5734  3p   -876.9369
       3d   -623.5469  4s   -183.7245  4p   -129.8459  4d    -50.2857
   8-  1s -33119.8361  2s  -5147.5073  2p  -4628.3396  3s  -1046.7663  3p   -877.1298
       3d   -623.7398  4s   -183.9162  4p   -130.0373  4d    -50.4758
   9-  1s -33119.7283  2s  -5147.4002  2p  -4628.2324  3s  -1046.6600  3p   -877.0234
       3d   -623.6334  4s   -183.8114  4p   -129.9328  4d    -50.3723
  10-  1s -33119.7300  2s  -5147.4026  2p  -4628.2347  3s  -1046.6632  3p   -877.0267
       3d   -623.6366  4s   -183.8161  4p   -129.9375  4d    -50.3771
  11-  1s -33119.8002  2s  -5147.4713  2p  -4628.3036  3s  -1046.7300  3p   -877.0935
       3d   -623.7035  4s   -183.8794  4p   -130.0004  4d    -50.4388
  12-  1s -33119.8222  2s  -5147.4937  2p  -4628.3259  3s  -1046.7530  3p   -877.1164
       3d   -623.7264  4s   -183.9033  4p   -130.0244  4d    -50.4631
  13-  1s -33119.7285  2s  -5147.4012  2p  -4628.2333  3s  -1046.6616  3p   -877.0250
       3d   -623.6350  4s   -183.8140  4p   -129.9355  4d    -50.3755
  14-  1s -33119.7720  2s  -5147.4437  2p  -4628.2759  3s  -1046.7034  3p   -877.0669
       3d   -623.6769  4s   -183.8546  4p   -129.9758  4d    -50.4147
  15-  1s -33119.7817  2s  -5147.4519  2p  -4628.2843  3s  -1046.7093  3p   -877.0728
       3d   -623.6830  4s   -183.8566  4p   -129.9774  4d    -50.4151
  16-  1s -33119.7101  2s  -5147.3836  2p  -4628.2156  3s  -1046.6450  3p   -877.0084
       3d   -623.6183  4s   -183.7990  4p   -129.9207  4d    -50.3613
  17-  1s -33119.7819  2s  -5147.4540  2p  -4628.2862  3s  -1046.7141  3p   -877.0775
       3d   -623.6875  4s   -183.8658  4p   -129.9870  4d    -50.4262
  18-  1s -33119.7209  2s  -5147.3942  2p  -4628.2262  3s  -1046.6553  3p   -877.0187
       3d   -623.6286  4s   -183.8089  4p   -129.9305  4d    -50.3709
  19-  1s -33119.7790  2s  -5147.4517  2p  -4628.2837  3s  -1046.7127  3p   -877.0761
       3d   -623.6860  4s   -183.8661  4p   -129.9875  4d    -50.4272
  20-  1s -33119.7170  2s  -5147.3897  2p  -4628.2218  3s  -1046.6503  3p   -877.0137
       3d   -623.6236  4s   -183.8032  4p   -129.9247  4d    -50.3647
  21-  1s -80990.0657  2s -14343.5672  2p -12412.4660  3s  -3405.5775  3p  -2843.8268
       3d  -2246.3984  4s   -748.9787  4p   -563.4903  4d   -340.6420  4f    -92.2440
  22-  1s -80990.0302  2s -14343.5259  2p -12412.4247  3s  -3405.5389  3p  -2843.7882
       3d  -2246.3591  4s   -748.9441  4p   -563.4557  4d   -340.6073  4f    -92.2103
  23-  1s -80990.0508  2s -14343.5525  2p -12412.4513  3s  -3405.5630  3p  -2843.8123
       3d  -2246.3838  4s   -748.9644  4p   -563.4760  4d   -340.6278  4f    -92.2298
  24-  1s -80990.0390  2s -14343.5348  2p -12412.4336  3s  -3405.5473  3p  -2843.7967
       3d  -2246.3676  4s   -748.9518  4p   -563.4633  4d   -340.6149  4f    -92.2177
  25-  1s -80990.0359  2s -14343.5362  2p -12412.4350  3s  -3405.5466  3p  -2843.7960
       3d  -2246.3674  4s   -748.9479  4p   -563.4595  4d   -340.6112  4f    -92.2132
  26-  1s -80990.0251  2s -14343.5236  2p -12412.4225  3s  -3405.5342  3p  -2843.7835
       3d  -2246.3548  4s   -748.9356  4p   -563.4471  4d   -340.5986  4f    -92.2007
  27-  1s -80990.0457  2s -14343.5478  2p -12412.4467  3s  -3405.5581  3p  -2843.8074
       3d  -2246.3790  4s   -748.9591  4p   -563.4708  4d   -340.6225  4f    -92.2245
  28-  1s -80990.0009  2s -14343.4959  2p -12412.3947  3s  -3405.5083  3p  -2843.7577
       3d  -2246.3286  4s   -748.9126  4p   -563.4241  4d   -340.5756  4f    -92.1784
  29-  1s -80990.0235  2s -14343.5202  2p -12412.4190  3s  -3405.5329  3p  -2843.7823
       3d  -2246.3532  4s   -748.9378  4p   -563.4494  4d   -340.6011  4f    -92.2039
  30-  1s -80990.0498  2s -14343.5458  2p -12412.4446  3s  -3405.5584  3p  -2843.8077
       3d  -2246.3787  4s   -748.9630  4p   -563.4746  4d   -340.6262  4f    -92.2290
  31-  1s -80990.0231  2s -14343.5237  2p -12412.4225  3s  -3405.5341  3p  -2843.7834
       3d  -2246.3549  4s   -748.9354  4p   -563.4469  4d   -340.5986  4f    -92.2006
  32-  1s -80990.0303  2s -14343.5312  2p -12412.4300  3s  -3405.5414  3p  -2843.7907
       3d  -2246.3622  4s   -748.9424  4p   -563.4540  4d   -340.6057  4f    -92.2076
  33-  1s -80990.0548  2s -14343.5514  2p -12412.4502  3s  -3405.5641  3p  -2843.8135
       3d  -2246.3845  4s   -748.9690  4p   -563.4806  4d   -340.6323  4f    -92.2351
  34-  1s -80990.0630  2s -14343.5649  2p -12412.4638  3s  -3405.5748  3p  -2843.8241
       3d  -2246.3957  4s   -748.9752  4p   -563.4868  4d   -340.6385  4f    -92.2403
  35-  1s -80990.0447  2s -14343.5402  2p -12412.4391  3s  -3405.5527  3p  -2843.8021
       3d  -2246.3730  4s   -748.9572  4p   -563.4687  4d   -340.6202  4f    -92.2231
  36-  1s -80990.0476  2s -14343.5485  2p -12412.4474  3s  -3405.5586  3p  -2843.8079
       3d  -2246.3795  4s   -748.9594  4p   -563.4710  4d   -340.6226  4f    -92.2245
  37-  1s -80990.0489  2s -14343.5497  2p -12412.4485  3s  -3405.5597  3p  -2843.8090
       3d  -2246.3806  4s   -748.9605  4p   -563.4720  4d   -340.6237  4f    -92.2256
  38-  1s -80990.0494  2s -14343.5512  2p -12412.4501  3s  -3405.5616  3p  -2843.8109
       3d  -2246.3824  4s   -748.9627  4p   -563.4743  4d   -340.6261  4f    -92.2280
  39-  1s -80990.0487  2s -14343.5449  2p -12412.4437  3s  -3405.5575  3p  -2843.8069
       3d  -2246.3778  4s   -748.9622  4p   -563.4737  4d   -340.6254  4f    -92.2282
  40-  1s -80990.0686  2s -14343.5700  2p -12412.4688  3s  -3405.5806  3p  -2843.8299
       3d  -2246.4014  4s   -748.9821  4p   -563.4938  4d   -340.6455  4f    -92.2476
```

A level's depth is the highest filled level less its own energy:

| Site | Shell | Depth in r²SCAN (eV) | Depth in LAK (eV) |
| --- | --- | --- | --- |
| Cl1 | 2p | 195.719 | 198.284 |
| Cl2 | 2p | 195.793 | 198.353 |
| Cl3 | 2p | 195.725 | 198.284 |
| Cl4 | 2p | 195.745 | 198.302 |
| I1 | 3d | 620.889 | 627.287 |
| I2 | 3d | 620.795 | 627.188 |
| I3 | 3d | 620.806 | 627.200 |
| I4 | 3d | 620.978 | 627.393 |
| I5 | 3d | 620.892 | 627.287 |
| I6 | 3d | 620.881 | 627.290 |
| I7 | 3d | 620.948 | 627.357 |
| I8 | 3d | 620.967 | 627.380 |
| I9 | 3d | 620.896 | 627.288 |
| I10 | 3d | 620.918 | 627.330 |
| I11 | 3d | 620.923 | 627.337 |
| I12 | 3d | 620.878 | 627.272 |
| I13 | 3d | 620.931 | 627.341 |
| I14 | 3d | 620.888 | 627.282 |
| I15 | 3d | 620.929 | 627.340 |
| I16 | 3d | 620.882 | 627.277 |
| Au1 | 4f | 91.924 | 95.897 |
| Au2 | 4f | 91.884 | 95.864 |
| Au3 | 4f | 91.911 | 95.883 |
| Au4 | 4f | 91.890 | 95.871 |
| Au5 | 4f | 91.892 | 95.867 |
| Au6 | 4f | 91.875 | 95.854 |
| Au7 | 4f | 91.903 | 95.878 |
| Au8 | 4f | 91.853 | 95.832 |
| Au9 | 4f | 91.877 | 95.857 |
| Au10 | 4f | 91.900 | 95.882 |
| Au11 | 4f | 91.879 | 95.854 |
| Au12 | 4f | 91.886 | 95.861 |
| Au13 | 4f | 91.906 | 95.889 |
| Au14 | 4f | 91.919 | 95.894 |
| Au15 | 4f | 91.895 | 95.877 |
| Au16 | 4f | 91.901 | 95.878 |
| Au17 | 4f | 91.901 | 95.879 |
| Au18 | 4f | 91.910 | 95.881 |
| Au19 | 4f | 91.900 | 95.882 |
| Au20 | 4f | 91.927 | 95.901 |

Its holes are made in a supercell of 80 atoms, in which a hole's images lie at least 13.4 Å away. The electron leaves the cell, whose charge a uniform background cancels.

The charge's images are screened by the electrons' permittivity, which r²SCAN gives, for independent particles and at zero frequency, as:

```
  frequency dependent      REAL DIELECTRIC FUNCTION (independent particle, no local field effects) density-density
     E(ev)        X           Y           Z
  ------------------------------------------------
    0.000000    6.769280    6.751357    6.978008
```

Only the diagonal is shown and used.

With it, Ewald's sum for a point charge in this supercell gives 0.222 eV, which the images have taken off the hole's energy and is added back.

A hole in Cl3's 2p shell, on a 2×2×2 mesh. The settings with the hole are below, and then the last cycles without it and with it.

```
ENCUT = 450
LREAL = Auto
NBANDS = 372
ISMEAR = 0
SIGMA = 0.03
METAGGA = R2SCAN
ICORELEVEL = 2
CLNT = 1
CLN = 2
CLL = 1
CLZ = 1
NELECT = 720.0

       N       E                     dE             d eps       ncg     rms          rms(c)
DAV:   6    -0.286839584221E+04    0.33244E-03   -0.21613E-03  6264   0.827E-02    0.273E-01
DAV:   7    -0.286839584061E+04    0.15988E-05   -0.40870E-04  4864   0.298E-02
   1 F= -.28683958E+04 E0= -.28683958E+04  d E =-.393606E-11
the core state eigenenergies are
   1-  1s  -2775.2846  2s   -253.2171  2p   -192.1157

       N       E                     dE             d eps       ncg     rms          rms(c)
DAV:  14    -0.295747485485E+04   -0.21109E-03   -0.52800E-04  5704   0.476E-02    0.860E-02
DAV:  15    -0.295747486131E+04   -0.64534E-05   -0.10191E-04  3392   0.220E-02
   1 F= -.29574749E+04 E0= -.29574749E+04  d E =-.173402E-11
```

VASP's list of core levels for the supercell without the hole has it at -192.1157 eV. So the hole adds (-2957.475) − (-2868.396) + (-192.116) + 0.222 = -280.973 eV to the level's depth.

A hole in I2's 3d shell, on a 2×2×2 mesh. The settings with the hole are below, and then the last cycles without it and with it.

```
ENCUT = 450
LREAL = Auto
NBANDS = 372
ISMEAR = 0
SIGMA = 0.03
METAGGA = R2SCAN
ICORELEVEL = 2
CLNT = 2
CLN = 3
CLL = 2
CLZ = 1
NELECT = 720.0

       N       E                     dE             d eps       ncg     rms          rms(c)
DAV:   6    -0.286841610324E+04    0.33121E-03   -0.21573E-03  6272   0.822E-02    0.273E-01
DAV:   7    -0.286841610117E+04    0.20699E-05   -0.41142E-04  4872   0.300E-02
   1 F= -.28684161E+04 E0= -.28684161E+04  d E =-.232372E-11
the core state eigenenergies are
   9-  1s -33095.2565  2s  -5133.5602  2p  -4613.2127  3s  -1041.0649  3p   -871.2568
       3d   -617.1745  4s   -180.9457  4p   -127.1658  4d    -48.0974

       N       E                     dE             d eps       ncg     rms          rms(c)
DAV:  13    -0.285270916432E+04   -0.33137E-03   -0.39080E-03  8912   0.105E-01    0.176E-01
DAV:  14    -0.285270914830E+04    0.16019E-04   -0.49597E-04  5376   0.359E-02
   1 F= -.28527091E+04 E0= -.28527091E+04  d E =-.515140E-12
```

VASP's list of core levels for the supercell without the hole has it at -617.1745 eV. So the hole adds (-2852.709) − (-2868.416) + (-617.174) + 0.222 = -601.245 eV to the level's depth.

A hole in I4's 3d shell, on a 2×2×2 mesh. The settings with the hole are below, and then the last cycles without it and with it.

```
ENCUT = 450
LREAL = Auto
NBANDS = 372
ISMEAR = 0
SIGMA = 0.03
METAGGA = R2SCAN
ICORELEVEL = 2
CLNT = 2
CLN = 3
CLL = 2
CLZ = 1
NELECT = 720.0

       N       E                     dE             d eps       ncg     rms          rms(c)
DAV:   6    -0.286841689884E+04    0.32978E-03   -0.21415E-03  6288   0.817E-02    0.271E-01
DAV:   7    -0.286841689505E+04    0.37914E-05   -0.41136E-04  4856   0.300E-02
   1 F= -.28684169E+04 E0= -.28684169E+04  d E =-.337173E-11
the core state eigenenergies are
   9-  1s -33095.4524  2s  -5133.7522  2p  -4613.4052  3s  -1041.2530  3p   -871.4449
       3d   -617.3629  4s   -181.1272  4p   -127.3465  4d    -48.2756

       N       E                     dE             d eps       ncg     rms          rms(c)
DAV:  13    -0.285252868385E+04   -0.18369E-03   -0.20630E-03  8752   0.780E-02    0.241E-01
DAV:  14    -0.285252861951E+04    0.64340E-04   -0.22286E-04  3680   0.322E-02
   1 F= -.28525286E+04 E0= -.28525286E+04  d E =-.390744E-15
```

VASP's list of core levels for the supercell without the hole has it at -617.3629 eV. So the hole adds (-2852.529) − (-2868.417) + (-617.363) + 0.222 = -601.252 eV to the level's depth.

A hole in Au19's 4f shell, on a 2×2×2 mesh. The settings with the hole are below, and then the last cycles without it and with it.

```
ENCUT = 450
LREAL = Auto
NBANDS = 376
ISMEAR = 0
SIGMA = 0.03
NELECT = 728.0
METAGGA = R2SCAN
ICORELEVEL = 2
CLNT = 3
CLN = 4
CLL = 3
CLZ = 1

       N       E                     dE             d eps       ncg     rms          rms(c)
DAV:   6    -0.286769528435E+04   -0.20347E-04   -0.34685E-03 11624   0.254E-01    0.325E-01
DAV:   7    -0.286769526747E+04    0.16882E-04   -0.52463E-04  5912   0.434E-02
   1 F= -.28676953E+04 E0= -.28676953E+04  d E =-.119400E-16
the core state eigenenergies are
  41-  1s -80955.9701  2s -14322.0062  2p -12388.8223  3s  -3395.9107  3p  -2833.6128
       3d  -2234.8603  4s   -744.3675  4p   -558.9382  4d   -336.0472  4f    -88.2913

       N       E                     dE             d eps       ncg     rms          rms(c)
DAV:  14    -0.323651963658E+04   -0.19725E-04   -0.85634E-04  7344   0.615E-02    0.993E-02
DAV:  15    -0.323651957420E+04    0.62376E-04   -0.10396E-04  3448   0.466E-02
   1 F= -.32365196E+04 E0= -.32365196E+04  d E =-.533867E-20
```

VASP's list of core levels for the supercell without the hole has it at -88.2913 eV. So the hole adds (-3236.520) − (-2867.695) + (-88.291) + 0.222 = -456.893 eV to the level's depth.

A hole in Au20's 4f shell, on a 2×2×2 mesh. The settings with the hole are below, and then the last cycles without it and with it.

```
ENCUT = 450
LREAL = Auto
NBANDS = 376
ISMEAR = 0
SIGMA = 0.03
NELECT = 728.0
METAGGA = R2SCAN
ICORELEVEL = 2
CLNT = 3
CLN = 4
CLL = 3
CLZ = 1

       N       E                     dE             d eps       ncg     rms          rms(c)
DAV:   6    -0.286769346781E+04    0.24057E-03   -0.31524E-03 10056   0.235E-01    0.281E-01
DAV:   7    -0.286769344209E+04    0.25726E-04   -0.29450E-04  4464   0.101E-01
   1 F= -.28676934E+04 E0= -.28676934E+04  d E =-.133260E-89
the core state eigenenergies are
  41-  1s -80955.9976  2s -14322.0371  2p -12388.8532  3s  -3395.9398  3p  -2833.6418
       3d  -2234.8898  4s   -744.3935  4p   -558.9641  4d   -336.0730  4f    -88.3167

       N       E                     dE             d eps       ncg     rms          rms(c)
DAV:  14    -0.323649638857E+04    0.15184E-03   -0.12388E-03  8896   0.111E-01    0.165E-01
DAV:  15    -0.323649641596E+04   -0.27388E-04   -0.34155E-04  5152   0.319E-02
   1 F= -.32364964E+04 E0= -.32364964E+04  d E =-.285948E-22
```

VASP's list of core levels for the supercell without the hole has it at -88.3167 eV. So the hole adds (-3236.496) − (-2867.693) + (-88.317) + 0.222 = -456.897 eV to the level's depth.

| Site | Depth (eV) | Hole taken from | What it adds (eV) | Sum (eV) |
| --- | --- | --- | --- | --- |
| Cl1 | 195.719 | Cl3 | -280.973 | -85.253 |
| Cl2 | 195.793 | Cl3 | -280.973 | -85.180 |
| Cl3 | 195.725 | Cl3 | -280.973 | -85.248 |
| Cl4 | 195.745 | Cl3 | -280.973 | -85.228 |
| I1 | 620.889 | I4 | -601.252 | 19.637 |
| I2 | 620.795 | I2 | -601.245 | 19.549 |
| I3 | 620.806 | I2 | -601.245 | 19.561 |
| I4 | 620.978 | I4 | -601.252 | 19.725 |
| I5 | 620.892 | I4 | -601.252 | 19.639 |
| I6 | 620.881 | I2 | -601.245 | 19.636 |
| I7 | 620.948 | I4 | -601.252 | 19.695 |
| I8 | 620.967 | I4 | -601.252 | 19.714 |
| I9 | 620.896 | I4 | -601.252 | 19.644 |
| I10 | 620.918 | I4 | -601.252 | 19.665 |
| I11 | 620.923 | I4 | -601.252 | 19.671 |
| I12 | 620.878 | I2 | -601.245 | 19.633 |
| I13 | 620.931 | I4 | -601.252 | 19.678 |
| I14 | 620.888 | I4 | -601.252 | 19.635 |
| I15 | 620.929 | I4 | -601.252 | 19.676 |
| I16 | 620.882 | I2 | -601.245 | 19.637 |
| Au1 | 91.924 | Au20 | -456.897 | -364.973 |
| Au2 | 91.884 | Au19 | -456.893 | -365.010 |
| Au3 | 91.911 | Au20 | -456.897 | -364.987 |
| Au4 | 91.890 | Au19 | -456.893 | -365.003 |
| Au5 | 91.892 | Au20 | -456.897 | -365.006 |
| Au6 | 91.875 | Au20 | -456.897 | -365.022 |
| Au7 | 91.903 | Au20 | -456.897 | -364.994 |
| Au8 | 91.853 | Au19 | -456.893 | -365.041 |
| Au9 | 91.877 | Au19 | -456.893 | -365.016 |
| Au10 | 91.900 | Au19 | -456.893 | -364.993 |
| Au11 | 91.879 | Au20 | -456.897 | -365.018 |
| Au12 | 91.886 | Au20 | -456.897 | -365.011 |
| Au13 | 91.906 | Au19 | -456.893 | -364.987 |
| Au14 | 91.919 | Au20 | -456.897 | -364.979 |
| Au15 | 91.895 | Au19 | -456.893 | -364.998 |
| Au16 | 91.901 | Au20 | -456.897 | -364.997 |
| Au17 | 91.901 | Au20 | -456.897 | -364.996 |
| Au18 | 91.910 | Au20 | -456.897 | -364.987 |
| Au19 | 91.900 | Au19 | -456.893 | -364.994 |
| Au20 | 91.927 | Au20 | -456.897 | -364.970 |

### Au5I4Cl, polymorph F1, ordering F1-58

Within 0.02 Å its space group is P1, and its cell of 40 atoms has these vectors in Å, which fix x, y and z: a₁ = (9.5548, -0.0245, 0.0117); a₂ = (-0.0182, 9.4603, 0.0201); a₃ = (3.8378, 1.9013, 13.7432). Each atom's number in VASP's tables for this cell (a supercell has its own), its site and its fractional coordinates are:

(This output is printed above, under “Field gradients at the nuclei of Au5I4Cl, polymorph F1”.)

(This table is printed above, under “NMR shieldings of Au5I4Cl, polymorph F1”.)

The ground state in r²SCAN, on a 3×3×2 mesh, where the highest filled level is at 3.4638 and the lowest empty one at 5.2220 eV. Its core levels, by atom, are:

```
       N       E                     dE             d eps       ncg     rms          rms(c)
DAV:   9    -0.142023479761E+04   -0.44164E-05   -0.20717E-05  3968   0.252E-02
   1 F= -.14202348E+04 E0= -.14202348E+04  d E =-.284036E-48

the core state eigenenergies are
   1-  1s  -2775.4515  2s   -253.3820  2p   -192.2807
   2-  1s  -2775.5671  2s   -253.4962  2p   -192.3951
   3-  1s  -2775.5027  2s   -253.4354  2p   -192.3339
   4-  1s  -2775.5243  2s   -253.4543  2p   -192.3530
   5-  1s -33095.6633  2s  -5133.9631  2p  -4613.6161  3s  -1041.4640  3p   -871.6559
       3d   -617.5739  4s   -181.3384  4p   -127.5578  4d    -48.4870
   6-  1s -33095.4822  2s  -5133.7829  2p  -4613.4358  3s  -1041.2844  3p   -871.4764
       3d   -617.3943  4s   -181.1601  4p   -127.3796  4d    -48.3094
   7-  1s -33095.5491  2s  -5133.8499  2p  -4613.5027  3s  -1041.3520  3p   -871.5439
       3d   -617.4618  4s   -181.2285  4p   -127.4480  4d    -48.3779
   8-  1s -33095.7022  2s  -5134.0008  2p  -4613.6540  3s  -1041.5003  3p   -871.6922
       3d   -617.6103  4s   -181.3724  4p   -127.5914  4d    -48.5198
   9-  1s -33095.7992  2s  -5134.0968  2p  -4613.7500  3s  -1041.5961  3p   -871.7881
       3d   -617.7062  4s   -181.4681  4p   -127.6871  4d    -48.6151
  10-  1s -33095.4764  2s  -5133.7765  2p  -4613.4295  3s  -1041.2761  3p   -871.4681
       3d   -617.3862  4s   -181.1482  4p   -127.3674  4d    -48.2962
  11-  1s -33095.4693  2s  -5133.7712  2p  -4613.4240  3s  -1041.2731  3p   -871.4651
       3d   -617.3830  4s   -181.1489  4p   -127.3684  4d    -48.2985
  12-  1s -33095.5878  2s  -5133.8882  2p  -4613.5412  3s  -1041.3896  3p   -871.5816
       3d   -617.4995  4s   -181.2653  4p   -127.4848  4d    -48.4146
  13-  1s -33095.6595  2s  -5133.9596  2p  -4613.6126  3s  -1041.4611  3p   -871.6530
       3d   -617.5710  4s   -181.3366  4p   -127.5561  4d    -48.4856
  14-  1s -33095.5806  2s  -5133.8808  2p  -4613.5338  3s  -1041.3822  3p   -871.5741
       3d   -617.4921  4s   -181.2572  4p   -127.4766  4d    -48.4060
  15-  1s -33095.5251  2s  -5133.8259  2p  -4613.4788  3s  -1041.3267  3p   -871.5187
       3d   -617.4367  4s   -181.2009  4p   -127.4202  4d    -48.3496
  16-  1s -33095.4443  2s  -5133.7466  2p  -4613.3993  3s  -1041.2489  3p   -871.4408
       3d   -617.3588  4s   -181.1254  4p   -127.3450  4d    -48.2753
  17-  1s -33095.5730  2s  -5133.8745  2p  -4613.5274  3s  -1041.3766  3p   -871.5686
       3d   -617.4865  4s   -181.2531  4p   -127.4727  4d    -48.4029
  18-  1s -33095.4654  2s  -5133.7666  2p  -4613.4195  3s  -1041.2680  3p   -871.4599
       3d   -617.3779  4s   -181.1432  4p   -127.3627  4d    -48.2924
  19-  1s -33095.4459  2s  -5133.7480  2p  -4613.4008  3s  -1041.2505  3p   -871.4424
       3d   -617.3603  4s   -181.1274  4p   -127.3471  4d    -48.2775
  20-  1s -33095.7101  2s  -5134.0087  2p  -4613.6618  3s  -1041.5083  3p   -871.7003
       3d   -617.6183  4s   -181.3807  4p   -127.5998  4d    -48.5282
  21-  1s -80956.1840  2s -14322.2188  2p -12389.0349  3s  -3396.1240  3p  -2833.8261
       3d  -2235.0734  4s   -744.5823  4p   -559.1532  4d   -336.2623  4f    -88.5070
  22-  1s -80956.2156  2s -14322.2535  2p -12389.0697  3s  -3396.1563  3p  -2833.8583
       3d  -2235.1062  4s   -744.6106  4p   -559.1813  4d   -336.2903  4f    -88.5344
  23-  1s -80956.1117  2s -14322.1488  2p -12388.9650  3s  -3396.0511  3p  -2833.7532
       3d  -2235.0010  4s   -744.5049  4p   -559.0755  4d   -336.1843  4f    -88.4284
  24-  1s -80956.1295  2s -14322.1659  2p -12388.9821  3s  -3396.0684  3p  -2833.7705
       3d  -2235.0183  4s   -744.5223  4p   -559.0929  4d   -336.2018  4f    -88.4458
  25-  1s -80956.2329  2s -14322.2718  2p -12389.0880  3s  -3396.1743  3p  -2833.8763
       3d  -2235.1243  4s   -744.6282  4p   -559.1988  4d   -336.3078  4f    -88.5519
  26-  1s -80956.1710  2s -14322.2044  2p -12389.0205  3s  -3396.1094  3p  -2833.8115
       3d  -2235.0587  4s   -744.5675  4p   -559.1384  4d   -336.2474  4f    -88.4921
  27-  1s -80956.1240  2s -14322.1606  2p -12388.9769  3s  -3396.0628  3p  -2833.7649
       3d  -2235.0127  4s   -744.5162  4p   -559.0867  4d   -336.1956  4f    -88.4395
  28-  1s -80956.0986  2s -14322.1345  2p -12388.9507  3s  -3396.0371  3p  -2833.7392
       3d  -2234.9869  4s   -744.4912  4p   -559.0618  4d   -336.1707  4f    -88.4148
  29-  1s -80956.2084  2s -14322.2428  2p -12389.0590  3s  -3396.1477  3p  -2833.8498
       3d  -2235.0971  4s   -744.6055  4p   -559.1764  4d   -336.2854  4f    -88.5300
  30-  1s -80956.2178  2s -14322.2534  2p -12389.0695  3s  -3396.1587  3p  -2833.8608
       3d  -2235.1081  4s   -744.6172  4p   -559.1882  4d   -336.2973  4f    -88.5421
  31-  1s -80956.0883  2s -14322.1213  2p -12388.9374  3s  -3396.0263  3p  -2833.7284
       3d  -2234.9756  4s   -744.4843  4p   -559.0551  4d   -336.1641  4f    -88.4088
  32-  1s -80956.1374  2s -14322.1747  2p -12388.9909  3s  -3396.0769  3p  -2833.7790
       3d  -2235.0269  4s   -744.5304  4p   -559.1010  4d   -336.2099  4f    -88.4539
  33-  1s -80956.1748  2s -14322.2090  2p -12389.0251  3s  -3396.1144  3p  -2833.8165
       3d  -2235.0637  4s   -744.5731  4p   -559.1441  4d   -336.2532  4f    -88.4979
  34-  1s -80956.1786  2s -14322.2130  2p -12389.0291  3s  -3396.1182  3p  -2833.8203
       3d  -2235.0676  4s   -744.5765  4p   -559.1474  4d   -336.2565  4f    -88.5012
  35-  1s -80956.1462  2s -14322.1829  2p -12388.9991  3s  -3396.0855  3p  -2833.7875
       3d  -2235.0353  4s   -744.5394  4p   -559.1100  4d   -336.2188  4f    -88.4629
  36-  1s -80956.1323  2s -14322.1690  2p -12388.9852  3s  -3396.0711  3p  -2833.7731
       3d  -2235.0210  4s   -744.5243  4p   -559.0948  4d   -336.2036  4f    -88.4476
  37-  1s -80956.1982  2s -14322.2346  2p -12389.0508  3s  -3396.1376  3p  -2833.8397
       3d  -2235.0874  4s   -744.5924  4p   -559.1631  4d   -336.2720  4f    -88.5162
  38-  1s -80956.2079  2s -14322.2443  2p -12389.0606  3s  -3396.1469  3p  -2833.8490
       3d  -2235.0968  4s   -744.6009  4p   -559.1715  4d   -336.2804  4f    -88.5245
  39-  1s -80956.1415  2s -14322.1790  2p -12388.9952  3s  -3396.0813  3p  -2833.7834
       3d  -2235.0313  4s   -744.5350  4p   -559.1056  4d   -336.2145  4f    -88.4585
  40-  1s -80956.1041  2s -14322.1376  2p -12388.9537  3s  -3396.0423  3p  -2833.7444
       3d  -2234.9917  4s   -744.4998  4p   -559.0706  4d   -336.1796  4f    -88.4242
```

The ground state in LAK, on a 3×3×2 mesh, where the highest filled level is at 3.7132 and the lowest empty one at 5.5635 eV. Its core levels, by atom, are:

```
       N       E                     dE             d eps       ncg     rms          rms(c)
DAV:  15     0.165981826662E+04   -0.20334E-05   -0.60062E-06  3328   0.165E-02
   1 F= 0.16598183E+04 E0= 0.16598183E+04  d E =-.578946E-36

the core state eigenenergies are
   1-  1s  -2780.0564  2s   -255.8544  2p   -194.5998
   2-  1s  -2780.1742  2s   -255.9715  2p   -194.7170
   3-  1s  -2780.1136  2s   -255.9137  2p   -194.6590
   4-  1s  -2780.1305  2s   -255.9280  2p   -194.6735
   5-  1s -33119.8504  2s  -5147.5211  2p  -4628.3534  3s  -1046.7794  3p   -877.1428
       3d   -623.7529  4s   -183.9281  4p   -130.0490  4d    -50.4872
   6-  1s -33119.6494  2s  -5147.3211  2p  -4628.1533  3s  -1046.5802  3p   -876.9436
       3d   -623.5537  4s   -183.7304  4p   -129.8516  4d    -50.2907
   7-  1s -33119.7306  2s  -5147.4020  2p  -4628.2342  3s  -1046.6615  3p   -877.0249
       3d   -623.6350  4s   -183.8121  4p   -129.9332  4d    -50.3719
   8-  1s -33119.8875  2s  -5147.5568  2p  -4628.3893  3s  -1046.8136  3p   -877.1771
       3d   -623.7873  4s   -183.9597  4p   -130.0804  4d    -50.5174
   9-  1s -33120.0044  2s  -5147.6726  2p  -4628.5051  3s  -1046.9291  3p   -877.2926
       3d   -623.9028  4s   -184.0747  4p   -130.1950  4d    -50.6309
  10-  1s -33119.6471  2s  -5147.3176  2p  -4628.1500  3s  -1046.5742  3p   -876.9376
       3d   -623.5479  4s   -183.7197  4p   -129.8404  4d    -50.2784
  11-  1s -33119.6366  2s  -5147.3093  2p  -4628.1415  3s  -1046.5687  3p   -876.9321
       3d   -623.5422  4s   -183.7190  4p   -129.8401  4d    -50.2798
  12-  1s -33119.7561  2s  -5147.4277  2p  -4628.2600  3s  -1046.6871  3p   -877.0505
       3d   -623.6605  4s   -183.8378  4p   -129.9591  4d    -50.3984
  13-  1s -33119.8463  2s  -5147.5173  2p  -4628.3496  3s  -1046.7763  3p   -877.1397
       3d   -623.7498  4s   -183.9261  4p   -130.0472  4d    -50.4856
  14-  1s -33119.7659  2s  -5147.4369  2p  -4628.2692  3s  -1046.6957  3p   -877.0592
       3d   -623.6693  4s   -183.8450  4p   -129.9659  4d    -50.4042
  15-  1s -33119.6925  2s  -5147.3642  2p  -4628.1964  3s  -1046.6226  3p   -876.9861
       3d   -623.5962  4s   -183.7715  4p   -129.8925  4d    -50.3315
  16-  1s -33119.6143  2s  -5147.2873  2p  -4628.1194  3s  -1046.5469  3p   -876.9103
       3d   -623.5204  4s   -183.6976  4p   -129.8188  4d    -50.2587
  17-  1s -33119.7434  2s  -5147.4161  2p  -4628.2482  3s  -1046.6762  3p   -877.0396
       3d   -623.6496  4s   -183.8279  4p   -129.9493  4d    -50.3893
  18-  1s -33119.6314  2s  -5147.3032  2p  -4628.1355  3s  -1046.5618  3p   -876.9253
       3d   -623.5354  4s   -183.7110  4p   -129.8321  4d    -50.2712
  19-  1s -33119.6132  2s  -5147.2862  2p  -4628.1183  3s  -1046.5463  3p   -876.9097
       3d   -623.5197  4s   -183.6979  4p   -129.8193  4d    -50.2594
  20-  1s -33119.8977  2s  -5147.5669  2p  -4628.3994  3s  -1046.8238  3p   -877.1872
       3d   -623.7975  4s   -183.9700  4p   -130.0906  4d    -50.5276
  21-  1s -80990.0632  2s -14343.5601  2p -12412.4589  3s  -3405.5728  3p  -2843.8222
       3d  -2246.3931  4s   -748.9777  4p   -563.4893  4d   -340.6410  4f    -92.2439
  22-  1s -80990.0922  2s -14343.5935  2p -12412.4924  3s  -3405.6034  3p  -2843.8527
       3d  -2246.4243  4s   -749.0039  4p   -563.5154  4d   -340.6671  4f    -92.2690
  23-  1s -80989.9844  2s -14343.4852  2p -12412.3841  3s  -3405.4943  3p  -2843.7436
       3d  -2246.3153  4s   -748.8937  4p   -563.4052  4d   -340.5567  4f    -92.1584
  24-  1s -80989.9967  2s -14343.4964  2p -12412.3953  3s  -3405.5060  3p  -2843.7553
       3d  -2246.3269  4s   -748.9061  4p   -563.4175  4d   -340.5690  4f    -92.1708
  25-  1s -80990.1065  2s -14343.6090  2p -12412.5078  3s  -3405.6184  3p  -2843.8677
       3d  -2246.4395  4s   -749.0184  4p   -563.5300  4d   -340.6817  4f    -92.2834
  26-  1s -80990.0572  2s -14343.5526  2p -12412.4515  3s  -3405.5650  3p  -2843.8143
       3d  -2246.3853  4s   -748.9692  4p   -563.4807  4d   -340.6323  4f    -92.2351
  27-  1s -80989.9907  2s -14343.4907  2p -12412.3897  3s  -3405.5000  3p  -2843.7493
       3d  -2246.3210  4s   -748.8996  4p   -563.4110  4d   -340.5625  4f    -92.1642
  28-  1s -80989.9699  2s -14343.4692  2p -12412.3681  3s  -3405.4788  3p  -2843.7281
       3d  -2246.2996  4s   -748.8788  4p   -563.3902  4d   -340.5417  4f    -92.1435
  29-  1s -80990.0869  2s -14343.5832  2p -12412.4820  3s  -3405.5959  3p  -2843.8452
       3d  -2246.4162  4s   -749.0006  4p   -563.5122  4d   -340.6639  4f    -92.2667
  30-  1s -80990.0960  2s -14343.5935  2p -12412.4923  3s  -3405.6066  3p  -2843.8560
       3d  -2246.4269  4s   -749.0121  4p   -563.5238  4d   -340.6756  4f    -92.2786
  31-  1s -80989.9640  2s -14343.4587  2p -12412.3575  3s  -3405.4712  3p  -2843.7206
       3d  -2246.2915  4s   -748.8757  4p   -563.3872  4d   -340.5387  4f    -92.1416
  32-  1s -80990.0061  2s -14343.5069  2p -12412.4058  3s  -3405.5162  3p  -2843.7655
       3d  -2246.3372  4s   -748.9159  4p   -563.4273  4d   -340.5789  4f    -92.1806
  33-  1s -80990.0611  2s -14343.5572  2p -12412.4560  3s  -3405.5699  3p  -2843.8193
       3d  -2246.3902  4s   -748.9748  4p   -563.4864  4d   -340.6380  4f    -92.2409
  34-  1s -80990.0582  2s -14343.5547  2p -12412.4535  3s  -3405.5673  3p  -2843.8167
       3d  -2246.3876  4s   -748.9721  4p   -563.4837  4d   -340.6354  4f    -92.2382
  35-  1s -80990.0144  2s -14343.5144  2p -12412.4133  3s  -3405.5242  3p  -2843.7735
       3d  -2246.3451  4s   -748.9245  4p   -563.4360  4d   -340.5875  4f    -92.1894
  36-  1s -80990.0007  2s -14343.5008  2p -12412.3997  3s  -3405.5100  3p  -2843.7593
       3d  -2246.3310  4s   -748.9095  4p   -563.4208  4d   -340.5723  4f    -92.1740
  37-  1s -80990.0787  2s -14343.5785  2p -12412.4774  3s  -3405.5887  3p  -2843.8380
       3d  -2246.4095  4s   -748.9895  4p   -563.5010  4d   -340.6526  4f    -92.2546
  38-  1s -80990.0852  2s -14343.5850  2p -12412.4839  3s  -3405.5947  3p  -2843.8440
       3d  -2246.4156  4s   -748.9949  4p   -563.5063  4d   -340.6579  4f    -92.2597
  39-  1s -80990.0095  2s -14343.5105  2p -12412.4094  3s  -3405.5200  3p  -2843.7693
       3d  -2246.3409  4s   -748.9199  4p   -563.4313  4d   -340.5829  4f    -92.1847
  40-  1s -80989.9806  2s -14343.4760  2p -12412.3748  3s  -3405.4881  3p  -2843.7375
       3d  -2246.3085  4s   -748.8920  4p   -563.4035  4d   -340.5550  4f    -92.1578
```

A level's depth is the highest filled level less its own energy:

| Site | Shell | Depth in r²SCAN (eV) | Depth in LAK (eV) |
| --- | --- | --- | --- |
| Cl1 | 2p | 195.744 | 198.313 |
| Cl2 | 2p | 195.859 | 198.430 |
| Cl3 | 2p | 195.798 | 198.372 |
| Cl4 | 2p | 195.817 | 198.387 |
| I1 | 3d | 621.038 | 627.466 |
| I2 | 3d | 620.858 | 627.267 |
| I3 | 3d | 620.926 | 627.348 |
| I4 | 3d | 621.074 | 627.500 |
| I5 | 3d | 621.170 | 627.616 |
| I6 | 3d | 620.850 | 627.261 |
| I7 | 3d | 620.847 | 627.255 |
| I8 | 3d | 620.963 | 627.374 |
| I9 | 3d | 621.035 | 627.463 |
| I10 | 3d | 620.956 | 627.383 |
| I11 | 3d | 620.900 | 627.309 |
| I12 | 3d | 620.823 | 627.234 |
| I13 | 3d | 620.950 | 627.363 |
| I14 | 3d | 620.842 | 627.249 |
| I15 | 3d | 620.824 | 627.233 |
| I16 | 3d | 621.082 | 627.511 |
| Au1 | 4f | 91.971 | 95.957 |
| Au2 | 4f | 91.998 | 95.982 |
| Au3 | 4f | 91.892 | 95.872 |
| Au4 | 4f | 91.910 | 95.884 |
| Au5 | 4f | 92.016 | 95.997 |
| Au6 | 4f | 91.956 | 95.948 |
| Au7 | 4f | 91.903 | 95.877 |
| Au8 | 4f | 91.879 | 95.857 |
| Au9 | 4f | 91.994 | 95.980 |
| Au10 | 4f | 92.006 | 95.992 |
| Au11 | 4f | 91.873 | 95.855 |
| Au12 | 4f | 91.918 | 95.894 |
| Au13 | 4f | 91.962 | 95.954 |
| Au14 | 4f | 91.965 | 95.951 |
| Au15 | 4f | 91.927 | 95.903 |
| Au16 | 4f | 91.911 | 95.887 |
| Au17 | 4f | 91.980 | 95.968 |
| Au18 | 4f | 91.988 | 95.973 |
| Au19 | 4f | 91.922 | 95.898 |
| Au20 | 4f | 91.888 | 95.871 |

Its holes are made in a supercell of 80 atoms, in which a hole's images lie at least 13.4 Å away. The electron leaves the cell, whose charge a uniform background cancels.

The charge's images are screened by the electrons' permittivity, which r²SCAN gives, for independent particles and at zero frequency, as:

```
  frequency dependent      REAL DIELECTRIC FUNCTION (independent particle, no local field effects) density-density
     E(ev)        X           Y           Z
  ------------------------------------------------
    0.000000    6.704882    6.824398    6.970890
```

Only the diagonal is shown and used.

With it, Ewald's sum for a point charge in this supercell gives 0.222 eV, which the images have taken off the hole's energy and is added back.

A hole in Cl4's 2p shell, on a 2×2×2 mesh. The settings with the hole are below, and then the last cycles without it and with it.

```
ENCUT = 450
LREAL = Auto
NBANDS = 372
ISMEAR = 0
SIGMA = 0.03
METAGGA = R2SCAN
ICORELEVEL = 2
CLNT = 1
CLN = 2
CLL = 1
CLZ = 1
NELECT = 720.0

       N       E                     dE             d eps       ncg     rms          rms(c)
DAV:   6    -0.286843657999E+04    0.32057E-03   -0.20963E-03  6256   0.805E-02    0.277E-01
DAV:   7    -0.286843657897E+04    0.10257E-05   -0.37289E-04  4720   0.285E-02
   1 F= -.28684366E+04 E0= -.28684366E+04  d E =-.140840E-12
the core state eigenenergies are
   1-  1s  -2775.3230  2s   -253.2551  2p   -192.1536

       N       E                     dE             d eps       ncg     rms          rms(c)
DAV:  14    -0.295747447692E+04   -0.21427E-03   -0.32793E-04  4472   0.334E-02    0.709E-02
DAV:  15    -0.295747452259E+04   -0.45674E-04   -0.10637E-04  3392   0.217E-02
   1 F= -.29574745E+04 E0= -.29574745E+04  d E =-.141925E-18
```

VASP's list of core levels for the supercell without the hole has it at -192.1536 eV. So the hole adds (-2957.475) − (-2868.437) + (-192.154) + 0.222 = -280.969 eV to the level's depth.

A hole in I5's 3d shell, on a 2×2×2 mesh. The settings with the hole are below, and then the last cycles without it and with it.

```
ENCUT = 450
LREAL = Auto
NBANDS = 372
ISMEAR = 0
SIGMA = 0.03
METAGGA = R2SCAN
ICORELEVEL = 2
CLNT = 2
CLN = 3
CLL = 2
CLZ = 1
NELECT = 720.0

       N       E                     dE             d eps       ncg     rms          rms(c)
DAV:   6    -0.286845690658E+04    0.32021E-03   -0.20752E-03  6264   0.796E-02    0.276E-01
DAV:   7    -0.286845690442E+04    0.21565E-05   -0.37207E-04  4712   0.286E-02
   1 F= -.28684569E+04 E0= -.28684569E+04  d E =-.566290E-15
the core state eigenenergies are
   9-  1s -33095.5949  2s  -5133.8927  2p  -4613.5458  3s  -1041.3926  3p   -871.5845
       3d   -617.5025  4s   -181.2655  4p   -127.4846  4d    -48.4128

       N       E                     dE             d eps       ncg     rms          rms(c)
DAV:  13    -0.285242731768E+04    0.63212E-05   -0.92736E-04  6856   0.639E-02    0.205E-01
DAV:  14    -0.285242733884E+04   -0.21154E-04   -0.27913E-04  4392   0.351E-02
   1 F= -.28524273E+04 E0= -.28524273E+04  d E =-.963432E-11
```

VASP's list of core levels for the supercell without the hole has it at -617.5025 eV. So the hole adds (-2852.427) − (-2868.457) + (-617.503) + 0.222 = -601.251 eV to the level's depth.

A hole in I12's 3d shell, on a 2×2×2 mesh. The settings with the hole are below, and then the last cycles without it and with it.

```
ENCUT = 450
LREAL = Auto
NBANDS = 372
ISMEAR = 0
SIGMA = 0.03
METAGGA = R2SCAN
ICORELEVEL = 2
CLNT = 2
CLN = 3
CLL = 2
CLZ = 1
NELECT = 720.0

       N       E                     dE             d eps       ncg     rms          rms(c)
DAV:   6    -0.286845722650E+04    0.32065E-03   -0.20853E-03  6272   0.798E-02    0.277E-01
DAV:   7    -0.286845722417E+04    0.23326E-05   -0.37432E-04  4728   0.287E-02
   1 F= -.28684572E+04 E0= -.28684572E+04  d E =-.639673E-12
the core state eigenenergies are
   9-  1s -33095.2363  2s  -5133.5392  2p  -4613.1919  3s  -1041.0426  3p   -871.2346
       3d   -617.1524  4s   -180.9211  4p   -127.1409  4d    -48.0717

       N       E                     dE             d eps       ncg     rms          rms(c)
DAV:  13    -0.285277246750E+04   -0.87267E-04   -0.10251E-03  6376   0.578E-02    0.245E-01
DAV:  14    -0.285277243010E+04    0.37397E-04   -0.21824E-04  3760   0.353E-02
   1 F= -.28527724E+04 E0= -.28527724E+04  d E =-.803038E-20
```

VASP's list of core levels for the supercell without the hole has it at -617.1524 eV. So the hole adds (-2852.772) − (-2868.457) + (-617.152) + 0.222 = -601.245 eV to the level's depth.

A hole in I13's 3d shell, on a 2×2×2 mesh. The settings with the hole are below, and then the last cycles without it and with it.

```
ENCUT = 450
LREAL = Auto
NBANDS = 372
ISMEAR = 0
SIGMA = 0.03
METAGGA = R2SCAN
ICORELEVEL = 2
CLNT = 2
CLN = 3
CLL = 2
CLZ = 1
NELECT = 720.0

       N       E                     dE             d eps       ncg     rms          rms(c)
DAV:   6    -0.286845699292E+04    0.31936E-03   -0.20626E-03  6272   0.793E-02    0.277E-01
DAV:   7    -0.286845699090E+04    0.20231E-05   -0.36713E-04  4696   0.285E-02
   1 F= -.28684570E+04 E0= -.28684570E+04  d E =-.111464E-10
the core state eigenenergies are
   9-  1s -33095.3649  2s  -5133.6670  2p  -4613.3198  3s  -1041.1701  3p   -871.3620
       3d   -617.2798  4s   -181.0483  4p   -127.2681  4d    -48.1988

       N       E                     dE             d eps       ncg     rms          rms(c)
DAV:  13    -0.285265919655E+04   -0.37372E-03   -0.38493E-03  8744   0.104E-01    0.201E-01
DAV:  14    -0.285265916542E+04    0.31125E-04   -0.53235E-04  5496   0.429E-02
   1 F= -.28526592E+04 E0= -.28526592E+04  d E =-.213999E-16
```

VASP's list of core levels for the supercell without the hole has it at -617.2798 eV. So the hole adds (-2852.659) − (-2868.457) + (-617.280) + 0.222 = -601.260 eV to the level's depth.

A hole in Au1's 4f shell, on a 2×2×2 mesh. The settings with the hole are below, and then the last cycles without it and with it.

```
ENCUT = 450
LREAL = Auto
NBANDS = 376
ISMEAR = 0
SIGMA = 0.03
NELECT = 728.0
METAGGA = R2SCAN
ICORELEVEL = 2
CLNT = 3
CLN = 4
CLL = 3
CLZ = 1

       N       E                     dE             d eps       ncg     rms          rms(c)
DAV:   6    -0.286773634062E+04    0.76258E-04   -0.33735E-03 11728   0.278E-01    0.321E-01
DAV:   7    -0.286773635957E+04   -0.18954E-04   -0.61427E-04  6016   0.461E-02
   1 F= -.28677364E+04 E0= -.28677364E+04  d E =-.388906E-52
the core state eigenenergies are
  41-  1s -80955.9947  2s -14322.0309  2p -12388.8470  3s  -3395.9347  3p  -2833.6368
       3d  -2234.8844  4s   -744.3905  4p   -558.9612  4d   -336.0700  4f    -88.3140

       N       E                     dE             d eps       ncg     rms          rms(c)
DAV:  13    -0.323654361465E+04    0.47841E-03   -0.21116E-03 10112   0.157E-01    0.211E-01
DAV:  14    -0.323654363969E+04   -0.25040E-04   -0.78289E-04  7408   0.627E-02
   1 F= -.32365436E+04 E0= -.32365436E+04  d E =-.106177E-90
```

VASP's list of core levels for the supercell without the hole has it at -88.3140 eV. So the hole adds (-3236.544) − (-2867.736) + (-88.314) + 0.222 = -456.899 eV to the level's depth.

A hole in Au5's 4f shell, on a 2×2×2 mesh. The settings with the hole are below, and then the last cycles without it and with it.

```
ENCUT = 450
LREAL = Auto
NBANDS = 376
ISMEAR = 0
SIGMA = 0.03
NELECT = 728.0
METAGGA = R2SCAN
ICORELEVEL = 2
CLNT = 3
CLN = 4
CLL = 3
CLZ = 1

       N       E                     dE             d eps       ncg     rms          rms(c)
DAV:   6    -0.286773421259E+04   -0.12011E-03   -0.36740E-03 10624   0.226E-01    0.264E-01
DAV:   7    -0.286773415424E+04    0.58348E-04   -0.24065E-04  3896   0.104E-01
   1 F= -.28677342E+04 E0= -.28677342E+04  d E =-.121044E-55
the core state eigenenergies are
  41-  1s -80956.0380  2s -14322.0785  2p -12388.8947  3s  -3395.9801  3p  -2833.6822
       3d  -2234.9304  4s   -744.4323  4p   -559.0028  4d   -336.1116  4f    -88.3551

       N       E                     dE             d eps       ncg     rms          rms(c)
DAV:  14    -0.323651215779E+04   -0.73039E-04   -0.91627E-04  6344   0.492E-02    0.176E-01
DAV:  15    -0.323651212874E+04    0.29046E-04   -0.31999E-05  3376   0.355E-02
   1 F= -.32365121E+04 E0= -.32365121E+04  d E =-.164589E-98
```

VASP's list of core levels for the supercell without the hole has it at -88.3551 eV. So the hole adds (-3236.512) − (-2867.734) + (-88.355) + 0.222 = -456.911 eV to the level's depth.

A hole in Au11's 4f shell, on a 2×2×2 mesh. The settings with the hole are below, and then the last cycles without it and with it.

```
ENCUT = 450
LREAL = Auto
NBANDS = 376
ISMEAR = 0
SIGMA = 0.03
NELECT = 728.0
METAGGA = R2SCAN
ICORELEVEL = 2
CLNT = 3
CLN = 4
CLL = 3
CLZ = 1

       N       E                     dE             d eps       ncg     rms          rms(c)
DAV:   6    -0.286773658643E+04    0.26492E-04   -0.31835E-03 11448   0.248E-01    0.316E-01
DAV:   7    -0.286773658083E+04    0.55971E-05   -0.52756E-04  6216   0.431E-02
   1 F= -.28677366E+04 E0= -.28677366E+04  d E =-.197246E-47
the core state eigenenergies are
  41-  1s -80955.8934  2s -14321.9284  2p -12388.7445  3s  -3395.8329  3p  -2833.5350
       3d  -2234.7825  4s   -744.2896  4p   -558.8604  4d   -335.9693  4f    -88.2134

       N       E                     dE             d eps       ncg     rms          rms(c)
DAV:  14    -0.323663876478E+04   -0.33349E-04   -0.13885E-03  7248   0.707E-02    0.818E-02
DAV:  15    -0.323663871728E+04    0.47500E-04   -0.96538E-05  3480   0.475E-02
   1 F= -.32366387E+04 E0= -.32366387E+04  d E =-.123299E-31
```

VASP's list of core levels for the supercell without the hole has it at -88.2134 eV. So the hole adds (-3236.639) − (-2867.737) + (-88.213) + 0.222 = -456.893 eV to the level's depth.

A hole in Au17's 4f shell, on a 2×2×2 mesh. The settings with the hole are below, and then the last cycles without it and with it.

```
ENCUT = 450
LREAL = Auto
NBANDS = 376
ISMEAR = 0
SIGMA = 0.03
NELECT = 728.0
METAGGA = R2SCAN
ICORELEVEL = 2
CLNT = 3
CLN = 4
CLL = 3
CLZ = 1

       N       E                     dE             d eps       ncg     rms          rms(c)
DAV:   6    -0.286773517896E+04    0.13358E-03   -0.23479E-03  9944   0.207E-01    0.332E-01
DAV:   7    -0.286773514537E+04    0.33596E-04   -0.15341E-04  3608   0.529E-02
   1 F= -.28677351E+04 E0= -.28677351E+04  d E =-.573687E-56
the core state eigenenergies are
  41-  1s -80956.0266  2s -14322.0637  2p -12388.8800  3s  -3395.9642  3p  -2833.6662
       3d  -2234.9144  4s   -744.4146  4p   -558.9849  4d   -336.0934  4f    -88.3365

       N       E                     dE             d eps       ncg     rms          rms(c)
DAV:  14    -0.323651999564E+04   -0.44736E-04   -0.84740E-04  6584   0.524E-02    0.115E-01
DAV:  15    -0.323651996903E+04    0.26609E-04   -0.44478E-05  3384   0.341E-02
   1 F= -.32365200E+04 E0= -.32365200E+04  d E =-.282814E-93
```

VASP's list of core levels for the supercell without the hole has it at -88.3365 eV. So the hole adds (-3236.520) − (-2867.735) + (-88.337) + 0.222 = -456.899 eV to the level's depth.

| Site | Depth (eV) | Hole taken from | What it adds (eV) | Sum (eV) |
| --- | --- | --- | --- | --- |
| Cl1 | 195.744 | Cl4 | -280.969 | -85.225 |
| Cl2 | 195.859 | Cl4 | -280.969 | -85.110 |
| Cl3 | 195.798 | Cl4 | -280.969 | -85.172 |
| Cl4 | 195.817 | Cl4 | -280.969 | -85.152 |
| I1 | 621.038 | I13 | -601.260 | 19.778 |
| I2 | 620.858 | I12 | -601.245 | 19.613 |
| I3 | 620.926 | I13 | -601.260 | 19.666 |
| I4 | 621.074 | I5 | -601.251 | 19.823 |
| I5 | 621.170 | I5 | -601.251 | 19.919 |
| I6 | 620.850 | I12 | -601.245 | 19.605 |
| I7 | 620.847 | I12 | -601.245 | 19.601 |
| I8 | 620.963 | I13 | -601.260 | 19.704 |
| I9 | 621.035 | I13 | -601.260 | 19.775 |
| I10 | 620.956 | I13 | -601.260 | 19.696 |
| I11 | 620.900 | I13 | -601.260 | 19.641 |
| I12 | 620.823 | I12 | -601.245 | 19.577 |
| I13 | 620.950 | I13 | -601.260 | 19.691 |
| I14 | 620.842 | I12 | -601.245 | 19.596 |
| I15 | 620.824 | I12 | -601.245 | 19.579 |
| I16 | 621.082 | I5 | -601.251 | 19.831 |
| Au1 | 91.971 | Au1 | -456.899 | -364.928 |
| Au2 | 91.998 | Au5 | -456.911 | -364.913 |
| Au3 | 91.892 | Au5 | -456.911 | -365.019 |
| Au4 | 91.910 | Au5 | -456.911 | -365.001 |
| Au5 | 92.016 | Au5 | -456.911 | -364.895 |
| Au6 | 91.956 | Au1 | -456.899 | -364.943 |
| Au7 | 91.903 | Au5 | -456.911 | -365.008 |
| Au8 | 91.879 | Au5 | -456.911 | -365.032 |
| Au9 | 91.994 | Au11 | -456.893 | -364.899 |
| Au10 | 92.006 | Au11 | -456.893 | -364.887 |
| Au11 | 91.873 | Au11 | -456.893 | -365.021 |
| Au12 | 91.918 | Au5 | -456.911 | -364.993 |
| Au13 | 91.962 | Au1 | -456.899 | -364.937 |
| Au14 | 91.965 | Au1 | -456.899 | -364.934 |
| Au15 | 91.927 | Au5 | -456.911 | -364.984 |
| Au16 | 91.911 | Au5 | -456.911 | -364.999 |
| Au17 | 91.980 | Au17 | -456.899 | -364.919 |
| Au18 | 91.988 | Au17 | -456.899 | -364.911 |
| Au19 | 91.922 | Au5 | -456.911 | -364.989 |
| Au20 | 91.888 | Au11 | -456.893 | -365.005 |

### AuI3, a competing phase

Within 0.02 Å its space group is P21/c, and its cell of 32 atoms has these vectors in Å, which fix x, y and z: a₁ = (-7.2545, 0.0000, 0.0099); a₂ = (-2.8364, 0.0000, -7.4952); a₃ = (0.0000, -21.9654, 0.0000). Each atom's number in VASP's tables for this cell (a supercell has its own), its site and its fractional coordinates are:

(This output is printed above, under “Field gradients at the nuclei of Au5I4Cl, polymorph F1”.)

(This table is printed above, under “Field gradients at the nuclei of Au5I4Cl, polymorph F1”.)

The ground state in r²SCAN, on a 4×3×1 mesh, where the highest filled level is at 2.5854 and the lowest empty one at 3.1123 eV. Its core levels, by atom, are:

```
       N       E                     dE             d eps       ncg     rms          rms(c)
DAV:  11    -0.991082573299E+03   -0.23060E-05   -0.33457E-05  2392   0.216E-02
   1 F= -.99108257E+03 E0= -.99108257E+03  d E =-.790892E-24

the core state eigenenergies are
   1-  1s -33095.2269  2s  -5133.5330  2p  -4613.1858  3s  -1041.0323  3p   -871.2243
       3d   -617.1427  4s   -180.9042  4p   -127.1238  4d    -48.0546
   2-  1s -33095.2269  2s  -5133.5330  2p  -4613.1858  3s  -1041.0323  3p   -871.2243
       3d   -617.1427  4s   -180.9042  4p   -127.1238  4d    -48.0546
   3-  1s -33095.2269  2s  -5133.5330  2p  -4613.1858  3s  -1041.0323  3p   -871.2243
       3d   -617.1427  4s   -180.9042  4p   -127.1238  4d    -48.0546
   4-  1s -33095.2269  2s  -5133.5330  2p  -4613.1858  3s  -1041.0323  3p   -871.2243
       3d   -617.1427  4s   -180.9042  4p   -127.1238  4d    -48.0546
   5-  1s -33095.4455  2s  -5133.7489  2p  -4613.4021  3s  -1041.2439  3p   -871.4359
       3d   -617.3548  4s   -181.1083  4p   -127.3270  4d    -48.2555
   6-  1s -33095.4455  2s  -5133.7489  2p  -4613.4021  3s  -1041.2439  3p   -871.4359
       3d   -617.3548  4s   -181.1083  4p   -127.3270  4d    -48.2555
   7-  1s -33095.4455  2s  -5133.7489  2p  -4613.4021  3s  -1041.2439  3p   -871.4359
       3d   -617.3548  4s   -181.1083  4p   -127.3270  4d    -48.2555
   8-  1s -33095.4455  2s  -5133.7489  2p  -4613.4021  3s  -1041.2439  3p   -871.4359
       3d   -617.3548  4s   -181.1083  4p   -127.3270  4d    -48.2555
   9-  1s -33096.2861  2s  -5134.5822  2p  -4614.2360  3s  -1042.0742  3p   -872.2662
       3d   -618.1850  4s   -181.9351  4p   -128.1535  4d    -49.0790
  10-  1s -33096.2861  2s  -5134.5822  2p  -4614.2360  3s  -1042.0742  3p   -872.2662
       3d   -618.1850  4s   -181.9351  4p   -128.1535  4d    -49.0790
  11-  1s -33096.2861  2s  -5134.5822  2p  -4614.2360  3s  -1042.0742  3p   -872.2662
       3d   -618.1850  4s   -181.9351  4p   -128.1535  4d    -49.0790
  12-  1s -33096.2861  2s  -5134.5822  2p  -4614.2360  3s  -1042.0742  3p   -872.2662
       3d   -618.1850  4s   -181.9351  4p   -128.1535  4d    -49.0790
  13-  1s -33095.3011  2s  -5133.6040  2p  -4613.2572  3s  -1041.1000  3p   -871.2920
       3d   -617.2107  4s   -180.9671  4p   -127.1862  4d    -48.1152
  14-  1s -33095.3011  2s  -5133.6040  2p  -4613.2572  3s  -1041.1000  3p   -871.2920
       3d   -617.2107  4s   -180.9671  4p   -127.1862  4d    -48.1152
  15-  1s -33095.3011  2s  -5133.6040  2p  -4613.2572  3s  -1041.1000  3p   -871.2920
       3d   -617.2107  4s   -180.9671  4p   -127.1862  4d    -48.1152
  16-  1s -33095.3011  2s  -5133.6040  2p  -4613.2572  3s  -1041.1000  3p   -871.2920
       3d   -617.2107  4s   -180.9671  4p   -127.1862  4d    -48.1152
  17-  1s -33095.2583  2s  -5133.5625  2p  -4613.2156  3s  -1041.0592  3p   -871.2512
       3d   -617.1699  4s   -180.9266  4p   -127.1457  4d    -48.0750
  18-  1s -33095.2583  2s  -5133.5625  2p  -4613.2156  3s  -1041.0592  3p   -871.2512
       3d   -617.1699  4s   -180.9266  4p   -127.1457  4d    -48.0750
  19-  1s -33095.2583  2s  -5133.5625  2p  -4613.2156  3s  -1041.0592  3p   -871.2512
       3d   -617.1699  4s   -180.9266  4p   -127.1457  4d    -48.0750
  20-  1s -33095.2583  2s  -5133.5625  2p  -4613.2156  3s  -1041.0592  3p   -871.2512
       3d   -617.1699  4s   -180.9266  4p   -127.1457  4d    -48.0750
  21-  1s -33096.1348  2s  -5134.4339  2p  -4614.0873  3s  -1041.9301  3p   -872.1221
       3d   -618.0405  4s   -181.7980  4p   -128.0171  4d    -48.9451
  22-  1s -33096.1348  2s  -5134.4339  2p  -4614.0873  3s  -1041.9301  3p   -872.1221
       3d   -618.0405  4s   -181.7980  4p   -128.0171  4d    -48.9451
  23-  1s -33096.1348  2s  -5134.4339  2p  -4614.0873  3s  -1041.9301  3p   -872.1221
       3d   -618.0405  4s   -181.7980  4p   -128.0171  4d    -48.9451
  24-  1s -33096.1348  2s  -5134.4339  2p  -4614.0873  3s  -1041.9301  3p   -872.1221
       3d   -618.0405  4s   -181.7980  4p   -128.0171  4d    -48.9451
  25-  1s -80957.9506  2s -14324.0194  2p -12390.8355  3s  -3397.9096  3p  -2835.6114
       3d  -2236.8632  4s   -746.3426  4p   -560.9120  4d   -338.0206  4f    -90.2603
  26-  1s -80957.9506  2s -14324.0194  2p -12390.8355  3s  -3397.9096  3p  -2835.6114
       3d  -2236.8632  4s   -746.3426  4p   -560.9120  4d   -338.0206  4f    -90.2603
  27-  1s -80957.9506  2s -14324.0194  2p -12390.8355  3s  -3397.9096  3p  -2835.6114
       3d  -2236.8632  4s   -746.3426  4p   -560.9120  4d   -338.0206  4f    -90.2603
  28-  1s -80957.9506  2s -14324.0194  2p -12390.8355  3s  -3397.9096  3p  -2835.6114
       3d  -2236.8632  4s   -746.3426  4p   -560.9120  4d   -338.0206  4f    -90.2603
  29-  1s -80957.7436  2s -14323.8103  2p -12390.6263  3s  -3397.7024  3p  -2835.4043
       3d  -2236.6557  4s   -746.1387  4p   -560.7083  4d   -337.8172  4f    -90.0575
  30-  1s -80957.7436  2s -14323.8103  2p -12390.6263  3s  -3397.7024  3p  -2835.4043
       3d  -2236.6557  4s   -746.1387  4p   -560.7083  4d   -337.8172  4f    -90.0575
  31-  1s -80957.7436  2s -14323.8103  2p -12390.6263  3s  -3397.7024  3p  -2835.4043
       3d  -2236.6557  4s   -746.1387  4p   -560.7083  4d   -337.8172  4f    -90.0575
  32-  1s -80957.7436  2s -14323.8103  2p -12390.6263  3s  -3397.7024  3p  -2835.4043
       3d  -2236.6557  4s   -746.1387  4p   -560.7083  4d   -337.8172  4f    -90.0575
```

The ground state in LAK, on a 4×3×1 mesh, where the highest filled level is at 2.8299 and the lowest empty one at 3.4471 eV. Its core levels, by atom, are:

```
       N       E                     dE             d eps       ncg     rms          rms(c)
DAV:  11     0.125450009967E+04   -0.59860E-05   -0.10862E-05  1728   0.239E-02
   1 F= 0.12545001E+04 E0= 0.12545001E+04  d E =-.683960E-17

the core state eigenenergies are
   1-  1s -33119.3933  2s  -5147.0702  2p  -4627.9025  3s  -1046.3274  3p   -876.6909
       3d   -623.3013  4s   -183.4752  4p   -129.5976  4d    -50.0419
   2-  1s -33119.3933  2s  -5147.0702  2p  -4627.9025  3s  -1046.3274  3p   -876.6909
       3d   -623.3013  4s   -183.4751  4p   -129.5976  4d    -50.0419
   3-  1s -33119.3933  2s  -5147.0702  2p  -4627.9025  3s  -1046.3274  3p   -876.6909
       3d   -623.3013  4s   -183.4751  4p   -129.5976  4d    -50.0419
   4-  1s -33119.3933  2s  -5147.0702  2p  -4627.9025  3s  -1046.3274  3p   -876.6909
       3d   -623.3013  4s   -183.4752  4p   -129.5976  4d    -50.0419
   5-  1s -33119.6127  2s  -5147.2874  2p  -4628.1200  3s  -1046.5411  3p   -876.9046
       3d   -623.5153  4s   -183.6826  4p   -129.8044  4d    -50.2467
   6-  1s -33119.6127  2s  -5147.2874  2p  -4628.1200  3s  -1046.5411  3p   -876.9046
       3d   -623.5153  4s   -183.6826  4p   -129.8044  4d    -50.2467
   7-  1s -33119.6127  2s  -5147.2874  2p  -4628.1200  3s  -1046.5411  3p   -876.9046
       3d   -623.5153  4s   -183.6826  4p   -129.8044  4d    -50.2467
   8-  1s -33119.6127  2s  -5147.2874  2p  -4628.1200  3s  -1046.5411  3p   -876.9046
       3d   -623.5153  4s   -183.6826  4p   -129.8044  4d    -50.2467
   9-  1s -33120.4363  2s  -5148.1063  2p  -4628.9390  3s  -1047.3604  3p   -877.7238
       3d   -624.3342  4s   -184.5036  4p   -130.6255  4d    -51.0643
  10-  1s -33120.4363  2s  -5148.1063  2p  -4628.9390  3s  -1047.3604  3p   -877.7238
       3d   -624.3342  4s   -184.5036  4p   -130.6255  4d    -51.0643
  11-  1s -33120.4363  2s  -5148.1063  2p  -4628.9390  3s  -1047.3604  3p   -877.7238
       3d   -624.3342  4s   -184.5036  4p   -130.6255  4d    -51.0643
  12-  1s -33120.4363  2s  -5148.1063  2p  -4628.9390  3s  -1047.3604  3p   -877.7238
       3d   -624.3342  4s   -184.5036  4p   -130.6255  4d    -51.0643
  13-  1s -33119.4688  2s  -5147.1432  2p  -4627.9757  3s  -1046.3980  3p   -876.7615
       3d   -623.3720  4s   -183.5422  4p   -129.6644  4d    -50.1073
  14-  1s -33119.4688  2s  -5147.1432  2p  -4627.9757  3s  -1046.3980  3p   -876.7615
       3d   -623.3720  4s   -183.5422  4p   -129.6644  4d    -50.1073
  15-  1s -33119.4688  2s  -5147.1432  2p  -4627.9757  3s  -1046.3980  3p   -876.7615
       3d   -623.3720  4s   -183.5422  4p   -129.6644  4d    -50.1073
  16-  1s -33119.4688  2s  -5147.1432  2p  -4627.9757  3s  -1046.3980  3p   -876.7615
       3d   -623.3720  4s   -183.5422  4p   -129.6644  4d    -50.1073
  17-  1s -33119.4406  2s  -5147.1156  2p  -4627.9481  3s  -1046.3700  3p   -876.7335
       3d   -623.3441  4s   -183.5129  4p   -129.6348  4d    -50.0775
  18-  1s -33119.4406  2s  -5147.1156  2p  -4627.9481  3s  -1046.3700  3p   -876.7335
       3d   -623.3441  4s   -183.5129  4p   -129.6348  4d    -50.0775
  19-  1s -33119.4406  2s  -5147.1156  2p  -4627.9481  3s  -1046.3700  3p   -876.7335
       3d   -623.3441  4s   -183.5129  4p   -129.6348  4d    -50.0775
  20-  1s -33119.4406  2s  -5147.1156  2p  -4627.9481  3s  -1046.3700  3p   -876.7335
       3d   -623.3441  4s   -183.5129  4p   -129.6348  4d    -50.0775
  21-  1s -33120.2682  2s  -5147.9415  2p  -4628.7739  3s  -1047.2001  3p   -877.5636
       3d   -624.1736  4s   -184.3512  4p   -130.4738  4d    -50.9155
  22-  1s -33120.2682  2s  -5147.9415  2p  -4628.7739  3s  -1047.2001  3p   -877.5636
       3d   -624.1736  4s   -184.3512  4p   -130.4738  4d    -50.9155
  23-  1s -33120.2682  2s  -5147.9415  2p  -4628.7739  3s  -1047.2001  3p   -877.5636
       3d   -624.1736  4s   -184.3512  4p   -130.4738  4d    -50.9155
  24-  1s -33120.2682  2s  -5147.9415  2p  -4628.7739  3s  -1047.2001  3p   -877.5636
       3d   -624.1736  4s   -184.3512  4p   -130.4738  4d    -50.9155
  25-  1s -80991.8813  2s -14345.4175  2p -12414.3162  3s  -3407.4108  3p  -2845.6597
       3d  -2248.2358  4s   -750.7861  4p   -565.2971  4d   -342.4495  4f    -94.0469
  26-  1s -80991.8813  2s -14345.4175  2p -12414.3162  3s  -3407.4108  3p  -2845.6597
       3d  -2248.2358  4s   -750.7861  4p   -565.2971  4d   -342.4495  4f    -94.0469
  27-  1s -80991.8813  2s -14345.4175  2p -12414.3162  3s  -3407.4108  3p  -2845.6597
       3d  -2248.2358  4s   -750.7861  4p   -565.2971  4d   -342.4495  4f    -94.0469
  28-  1s -80991.8813  2s -14345.4175  2p -12414.3162  3s  -3407.4108  3p  -2845.6597
       3d  -2248.2358  4s   -750.7861  4p   -565.2971  4d   -342.4495  4f    -94.0469
  29-  1s -80991.6813  2s -14345.2152  2p -12414.1140  3s  -3407.2107  3p  -2845.4596
       3d  -2248.0353  4s   -750.5892  4p   -565.1004  4d   -342.2528  4f    -93.8509
  30-  1s -80991.6813  2s -14345.2152  2p -12414.1140  3s  -3407.2107  3p  -2845.4596
       3d  -2248.0353  4s   -750.5892  4p   -565.1004  4d   -342.2528  4f    -93.8509
  31-  1s -80991.6813  2s -14345.2152  2p -12414.1140  3s  -3407.2107  3p  -2845.4596
       3d  -2248.0353  4s   -750.5892  4p   -565.1004  4d   -342.2528  4f    -93.8509
  32-  1s -80991.6813  2s -14345.2152  2p -12414.1140  3s  -3407.2107  3p  -2845.4596
       3d  -2248.0353  4s   -750.5892  4p   -565.1004  4d   -342.2528  4f    -93.8509
```

A level's depth is the highest filled level less its own energy:

| Site | Shell | Depth in r²SCAN (eV) | Depth in LAK (eV) |
| --- | --- | --- | --- |
| I1 | 3d | 619.728 | 626.131 |
| I2 | 3d | 619.940 | 626.345 |
| I3 | 3d | 620.770 | 627.164 |
| I4 | 3d | 619.796 | 626.202 |
| I5 | 3d | 619.755 | 626.174 |
| I6 | 3d | 620.626 | 627.003 |
| Au1 | 4f | 92.846 | 96.877 |
| Au2 | 4f | 92.643 | 96.681 |

Its holes are made in a supercell of 96 atoms, in which a hole's images lie at least 12.6 Å away. The electron leaves the cell, whose charge a uniform background cancels.

The charge's images are screened by the electrons' permittivity, which r²SCAN gives, for independent particles and at zero frequency, as:

```
  frequency dependent      REAL DIELECTRIC FUNCTION (independent particle, no local field effects) density-density
     E(ev)        X           Y           Z          XY          YZ          ZX
  --------------------------------------------------------------------------------------------------------------
    0.000000   17.768504   17.877475    4.250392    0.000000    0.000000    0.351472
```

With it, Ewald's sum for a point charge in this supercell gives 0.120 eV, which the images have taken off the hole's energy and is added back.

A hole in I1's 3d shell, on a 2×2×1 mesh. The settings with the hole are below, and then the last cycles without it and with it.

```
ENCUT = 450
LREAL = Auto
NBANDS = 399
ISMEAR = 0
SIGMA = 0.03
METAGGA = R2SCAN
ICORELEVEL = 2
CLNT = 1
CLN = 3
CLL = 2
CLZ = 1
NELECT = 768.0

       N       E                     dE             d eps       ncg     rms          rms(c)
DAV:   7    -0.299004873435E+04   -0.18336E-03   -0.73708E-04  3280   0.503E-02    0.995E-02
DAV:   8    -0.299004868608E+04    0.48272E-04   -0.24641E-04  1936   0.411E-02
   1 F= -.29900487E+04 E0= -.29900487E+04  d E =-.266420E-14
the core state eigenenergies are
   1-  1s -33095.1350  2s  -5133.4413  2p  -4613.0942  3s  -1040.9410  3p   -871.1330
       3d   -617.0514  4s   -180.8136  4p   -127.0332  4d    -47.9641

       N       E                     dE             d eps       ncg     rms          rms(c)
DAV:  15    -0.297468508911E+04   -0.16193E-03   -0.24410E-03  3568   0.642E-02    0.178E-01
DAV:  16    -0.297468502818E+04    0.60935E-04   -0.31665E-04  2376   0.285E-02
   1 F= -.29746850E+04 E0= -.29746850E+04  d E =-.400933E-06
```

VASP's list of core levels for the supercell without the hole has it at -617.0514 eV. So the hole adds (-2974.685) − (-2990.049) + (-617.051) + 0.120 = -601.568 eV to the level's depth.

A hole in I2's 3d shell, on a 2×2×1 mesh. The settings with the hole are below, and then the last cycles without it and with it.

```
ENCUT = 450
LREAL = Auto
NBANDS = 399
ISMEAR = 0
SIGMA = 0.03
METAGGA = R2SCAN
ICORELEVEL = 2
CLNT = 1
CLN = 3
CLL = 2
CLZ = 1
NELECT = 768.0

       N       E                     dE             d eps       ncg     rms          rms(c)
DAV:   7    -0.299004845018E+04   -0.18601E-03   -0.73920E-04  3264   0.500E-02    0.981E-02
DAV:   8    -0.299004839964E+04    0.50539E-04   -0.24995E-04  1944   0.412E-02
   1 F= -.29900484E+04 E0= -.29900484E+04  d E =-.320084E-14
the core state eigenenergies are
   1-  1s -33095.3644  2s  -5133.6680  2p  -4613.3212  3s  -1041.1634  3p   -871.3554
       3d   -617.2742  4s   -181.0283  4p   -127.2472  4d    -48.1758

       N       E                     dE             d eps       ncg     rms          rms(c)
DAV:  15    -0.297456044183E+04   -0.69790E-04   -0.24432E-03  3888   0.690E-02    0.174E-01
DAV:  16    -0.297456041680E+04    0.25028E-04   -0.50386E-04  2768   0.310E-02
   1 F= -.29745604E+04 E0= -.29745604E+04  d E =-.550258E-10
```

VASP's list of core levels for the supercell without the hole has it at -617.2742 eV. So the hole adds (-2974.560) − (-2990.048) + (-617.274) + 0.120 = -601.666 eV to the level's depth.

A hole in I3's 3d shell, on a 2×2×1 mesh. The settings with the hole are below, and then the last cycles without it and with it.

```
ENCUT = 450
LREAL = Auto
NBANDS = 399
ISMEAR = 0
SIGMA = 0.03
METAGGA = R2SCAN
ICORELEVEL = 2
CLNT = 1
CLN = 3
CLL = 2
CLZ = 1
NELECT = 768.0

       N       E                     dE             d eps       ncg     rms          rms(c)
DAV:   7    -0.299005142870E+04   -0.18186E-03   -0.71150E-04  3232   0.496E-02    0.978E-02
DAV:   8    -0.299005138147E+04    0.47226E-04   -0.24161E-04  1936   0.406E-02
   1 F= -.29900514E+04 E0= -.29900514E+04  d E =-.163086E-14
the core state eigenenergies are
   1-  1s -33096.2101  2s  -5134.5064  2p  -4614.1601  3s  -1041.9989  3p   -872.1909
       3d   -618.1096  4s   -181.8607  4p   -128.0791  4d    -49.0049

       N       E                     dE             d eps       ncg     rms          rms(c)
DAV:  15    -0.297376080055E+04   -0.29083E-03   -0.41206E-03  3928   0.108E-01    0.268E-01
DAV:  16    -0.297376076630E+04    0.34249E-04   -0.95007E-04  3240   0.485E-02
   1 F= -.29737608E+04 E0= -.29737608E+04  d E =-.342882E-07
```

VASP's list of core levels for the supercell without the hole has it at -618.1096 eV. So the hole adds (-2973.761) − (-2990.051) + (-618.110) + 0.120 = -601.699 eV to the level's depth.

A hole in Au1's 4f shell, on a 2×2×1 mesh. The hole pulls an empty level down to the valence top or below it, and the gap, which is negative if an empty level of one spin lies under a filled one of the other, goes from 0.57 to 0.05 eV. Electrons flow into that level, and the charge may spread. The settings with the hole are below, and then the last cycles without it and with it.

```
ENCUT = 450
LREAL = Auto
NBANDS = 403
ISMEAR = 0
SIGMA = 0.03
NELECT = 776.0
METAGGA = R2SCAN
ICORELEVEL = 2
CLNT = 2
CLN = 4
CLL = 3
CLZ = 1

       N       E                     dE             d eps       ncg     rms          rms(c)
DAV:   6    -0.298931881522E+04   -0.72092E-03   -0.78243E-03  5904   0.175E-01    0.347E-01
DAV:   7    -0.298931876903E+04    0.46195E-04   -0.45907E-04  2696   0.139E-01
   1 F= -.29893188E+04 E0= -.29893188E+04  d E =-.108577E-17
the core state eigenenergies are
  73-  1s -80957.8942  2s -14323.9642  2p -12390.7804  3s  -3397.8521  3p  -2835.5540
       3d  -2236.8062  4s   -746.2813  4p   -560.8503  4d   -337.9586  4f    -90.1974

       N       E                     dE             d eps       ncg     rms          rms(c)
DAV:  21    -0.335676982314E+04    0.24671E-03   -0.18266E-03  4488   0.853E-02    0.217E-01
DAV:  22    -0.335676988772E+04   -0.64586E-04   -0.36845E-04  2704   0.385E-02
   1 F= -.33567699E+04 E0= -.33567664E+04  d E =-.700587E-02
```

VASP's list of core levels for the supercell without the hole has it at -90.1974 eV. So the hole adds (-3356.766) − (-2989.319) + (-90.197) + 0.120 = -457.525 eV to the level's depth.

A hole in Au2's 4f shell, on a 2×2×1 mesh. The settings with the hole are below, and then the last cycles without it and with it.

```
ENCUT = 450
LREAL = Auto
NBANDS = 403
ISMEAR = 0
SIGMA = 0.03
NELECT = 776.0
METAGGA = R2SCAN
ICORELEVEL = 2
CLNT = 2
CLN = 4
CLL = 3
CLZ = 1

       N       E                     dE             d eps       ncg     rms          rms(c)
DAV:   6    -0.298931965214E+04   -0.88962E-04   -0.45653E-03  5504   0.141E-01    0.351E-01
DAV:   7    -0.298931968805E+04   -0.35916E-04   -0.30466E-04  2176   0.133E-01
   1 F= -.29893197E+04 E0= -.29893197E+04  d E =-.166590E-17
the core state eigenenergies are
  73-  1s -80957.6975  2s -14323.7657  2p -12390.5818  3s  -3397.6556  3p  -2835.3575
       3d  -2236.6093  4s   -746.0880  4p   -560.6573  4d   -337.7658  4f    -90.0051

       N       E                     dE             d eps       ncg     rms          rms(c)
DAV:  13    -0.335693782777E+04    0.20334E-04   -0.54424E-03  5376   0.154E-01    0.257E-01
DAV:  14    -0.335693784712E+04   -0.19357E-04   -0.71492E-04  3136   0.393E-02
   1 F= -.33569378E+04 E0= -.33569376E+04  d E =-.484814E-03
```

VASP's list of core levels for the supercell without the hole has it at -90.0051 eV. So the hole adds (-3356.938) − (-2989.320) + (-90.005) + 0.120 = -457.503 eV to the level's depth.

| Site | Depth (eV) | Hole taken from | What it adds (eV) | Sum (eV) |
| --- | --- | --- | --- | --- |
| I1 | 619.728 | I1 | -601.568 | 18.161 |
| I2 | 619.940 | I2 | -601.666 | 18.274 |
| I3 | 620.770 | I3 | -601.699 | 19.072 |
| I4 | 619.796 | I1 | -601.568 | 18.229 |
| I5 | 619.755 | I1 | -601.568 | 18.188 |
| I6 | 620.626 | I3 | -601.699 | 18.927 |
| Au1 | 92.846 | Au1 | -457.525 | -364.679 |
| Au2 | 92.643 | Au2 | -457.503 | -364.860 |

### Au, a competing phase

Within 0.02 Å its space group is Fm-3m, and its cell of 1 atom has these vectors in Å, which fix x, y and z: a₁ = (0.0000, 2.0514, 2.0514); a₂ = (2.0514, 0.0000, 2.0514); a₃ = (2.0514, 2.0514, 0.0000). Each atom's number in VASP's tables for this cell (a supercell has its own), its site and its fractional coordinates are:

```
  1 Au1   0.50000 0.50000 0.50000
```

| Site | Atoms in the cell | Neighbours (within 1.2 times either atom's nearest, as they are or scaled by covalent radii, with no atom but hydrogen between; a cation among anions lists only those) |
| --- | --- | --- |
| Au1 | 1 | 12 Au at 2.90 Å |

The ground state in r²SCAN, on a 14×14×14 mesh, where the Fermi level is at 8.3817 eV. Its core levels, by atom, are:

```
       N       E                     dE             d eps       ncg     rms          rms(c)
DAV:   7    -0.498839658713E+02   -0.59089E-07   -0.11054E-08  2432   0.263E-03
   1 F= -.49883966E+02 E0= -.49883359E+02  d E =-.121470E-02

the core state eigenenergies are
   1-  1s -80951.9610  2s -14318.0118  2p -12384.8276  3s  -3391.9137  3p  -2829.6157
       3d  -2230.8646  4s   -740.3646  4p   -554.9352  4d   -332.0445  4f    -84.2882
```

The ground state in LAK, on a 14×14×14 mesh, where the Fermi level is at 8.8516 eV. Its core levels, by atom, are:

```
       N       E                     dE             d eps       ncg     rms          rms(c)
DAV:   7     0.565352377776E+02    0.10686E-06   -0.29416E-07  4275   0.188E-02
   1 F= 0.56535238E+02 E0= 0.56536059E+02  d E =-.164323E-02

the core state eigenenergies are
   1-  1s -80985.6348  2s -14339.1474  2p -12408.0455  3s  -3401.1644  3p  -2839.4138
       3d  -2241.9850  4s   -744.5748  4p   -559.0876  4d   -336.2407  4f    -87.8443
```

A level's depth is the Fermi level less its own energy:

| Site | Shell | Depth in r²SCAN (eV) | Depth in LAK (eV) |
| --- | --- | --- | --- |
| Au1 | 4f | 92.670 | 96.696 |

Its holes are made in a supercell of 27 atoms, in which a hole's images lie at least 8.7 Å away. It has no gap, so the electron stays in the cell, at the Fermi level.

A hole in Au1's 4f shell, on a 5×5×5 mesh. The settings with the hole are below, and then the last cycles without it and with it.

```
ENCUT = 450
LREAL = Auto
NBANDS = 165
ISMEAR = 0
SIGMA = 0.1
NELECT = 306.0
METAGGA = R2SCAN
ICORELEVEL = 2
CLNT = 1
CLN = 4
CLL = 3
CLZ = 1

       N       E                     dE             d eps       ncg     rms          rms(c)
DAV:   8    -0.136531378374E+04    0.30035E-04   -0.31191E-04  7676   0.184E-01    0.269E-02
DAV:   9    -0.136531380800E+04   -0.24262E-04   -0.22831E-04  6147   0.397E-02
   1 F= -.13653138E+04 E0= -.13652997E+04  d E =-.281264E-01
the core state eigenenergies are
   1-  1s -80951.3494  2s -14317.4011  2p -12384.2170  3s  -3391.3001  3p  -2829.0020
       3d  -2230.2515  4s   -739.7462  4p   -554.3163  4d   -331.4251  4f    -83.6677

       N       E                     dE             d eps       ncg     rms          rms(c)
DAV:   9    -0.173013749478E+04   -0.39438E-04   -0.13851E-03 10802   0.214E-01    0.527E-01
DAV:  10    -0.173013749936E+04   -0.45795E-05   -0.13648E-04  5215   0.905E-02
   1 F= -.17301375E+04 E0= -.17301057E+04  d E =-.635654E-01
```

VASP's list of core levels for the supercell without the hole has it at -83.6677 eV, and that run has its Fermi level at 9.2103 eV. So the hole adds (-1730.106) − (-1365.300) + (-83.668) − (9.210) = -457.684 eV to the level's depth.

| Site | Depth (eV) | Hole taken from | What it adds (eV) | Sum (eV) |
| --- | --- | --- | --- | --- |
| Au1 | 92.670 | Au1 | -457.684 | -365.014 |

### AuCl3, a competing phase

Within 0.02 Å its space group is P21/c, and its cell of 16 atoms has these vectors in Å, which fix x, y and z: a₁ = (-2.3952, 0.0000, 5.8233); a₂ = (6.4495, 0.0000, 0.0005); a₃ = (0.0000, 10.9240, 0.0000). Each atom's number in VASP's tables for this cell (a supercell has its own), its site and its fractional coordinates are:

(This output is printed above, under “Field gradients at the nuclei of Au5I4Cl, polymorph F1”.)

(This table is printed above, under “NMR shieldings of Au5I4Cl, polymorph F1”.)

The ground state in r²SCAN, on a 4×4×2 mesh, where the highest filled level is at 0.1885 and the lowest empty one at 1.6142 eV. Its core levels, by atom, are:

```
       N       E                     dE             d eps       ncg     rms          rms(c)
DAV:   9    -0.278257475167E+03    0.96529E-06   -0.31453E-06  2416   0.170E-02
   1 F= -.27825748E+03 E0= -.27825748E+03  d E =-.998227E-85

the core state eigenenergies are
   1-  1s  -2776.6958  2s   -254.6580  2p   -193.5540
   2-  1s  -2776.6958  2s   -254.6580  2p   -193.5540
   3-  1s  -2776.6958  2s   -254.6580  2p   -193.5540
   4-  1s  -2776.6958  2s   -254.6580  2p   -193.5540
   5-  1s  -2777.9822  2s   -255.9180  2p   -194.8164
   6-  1s  -2777.9822  2s   -255.9180  2p   -194.8164
   7-  1s  -2777.9822  2s   -255.9180  2p   -194.8164
   8-  1s  -2777.9822  2s   -255.9180  2p   -194.8164
   9-  1s  -2776.4859  2s   -254.4527  2p   -193.3483
  10-  1s  -2776.4859  2s   -254.4527  2p   -193.3483
  11-  1s  -2776.4859  2s   -254.4527  2p   -193.3483
  12-  1s  -2776.4859  2s   -254.4527  2p   -193.3483
  13-  1s -80960.0982  2s -14326.1809  2p -12392.9967  3s  -3400.0721  3p  -2837.7740
       3d  -2239.0264  4s   -748.5087  4p   -563.0788  4d   -340.1883  4f    -92.4270
  14-  1s -80960.0982  2s -14326.1809  2p -12392.9967  3s  -3400.0721  3p  -2837.7740
       3d  -2239.0264  4s   -748.5087  4p   -563.0788  4d   -340.1883  4f    -92.4270
  15-  1s -80960.0982  2s -14326.1809  2p -12392.9967  3s  -3400.0721  3p  -2837.7740
       3d  -2239.0264  4s   -748.5087  4p   -563.0788  4d   -340.1883  4f    -92.4270
  16-  1s -80960.0982  2s -14326.1809  2p -12392.9967  3s  -3400.0721  3p  -2837.7740
       3d  -2239.0264  4s   -748.5087  4p   -563.0788  4d   -340.1883  4f    -92.4270
```

The ground state in LAK, on a 4×4×2 mesh, where the highest filled level is at 0.1524 and the lowest empty one at 1.7112 eV. Its core levels, by atom, are:

```
       N       E                     dE             d eps       ncg     rms          rms(c)
DAV:  14     0.226257089675E+03   -0.56927E-06   -0.21976E-06  2320   0.185E-02
   1 F= 0.22625709E+03 E0= 0.22625709E+03  d E =-.113877E-76

the core state eigenenergies are
   1-  1s  -2781.5435  2s   -257.3574  2p   -196.1013
   2-  1s  -2781.5435  2s   -257.3574  2p   -196.1013
   3-  1s  -2781.5435  2s   -257.3574  2p   -196.1013
   4-  1s  -2781.5435  2s   -257.3574  2p   -196.1013
   5-  1s  -2782.7569  2s   -258.5582  2p   -197.3031
   6-  1s  -2782.7569  2s   -258.5582  2p   -197.3031
   7-  1s  -2782.7569  2s   -258.5582  2p   -197.3031
   8-  1s  -2782.7569  2s   -258.5582  2p   -197.3031
   9-  1s  -2781.3399  2s   -257.1557  2p   -195.8994
  10-  1s  -2781.3399  2s   -257.1557  2p   -195.8994
  11-  1s  -2781.3399  2s   -257.1557  2p   -195.8994
  12-  1s  -2781.3399  2s   -257.1557  2p   -195.8994
  13-  1s -80994.2542  2s -14347.7974  2p -12416.6959  3s  -3409.7922  3p  -2848.0411
       3d  -2250.6174  4s   -753.1725  4p   -567.6845  4d   -344.8383  4f    -96.4383
  14-  1s -80994.2542  2s -14347.7974  2p -12416.6959  3s  -3409.7922  3p  -2848.0411
       3d  -2250.6174  4s   -753.1725  4p   -567.6845  4d   -344.8383  4f    -96.4383
  15-  1s -80994.2542  2s -14347.7974  2p -12416.6959  3s  -3409.7922  3p  -2848.0411
       3d  -2250.6174  4s   -753.1725  4p   -567.6845  4d   -344.8383  4f    -96.4383
  16-  1s -80994.2542  2s -14347.7974  2p -12416.6959  3s  -3409.7922  3p  -2848.0411
       3d  -2250.6174  4s   -753.1725  4p   -567.6845  4d   -344.8383  4f    -96.4383
```

A level's depth is the highest filled level less its own energy:

| Site | Shell | Depth in r²SCAN (eV) | Depth in LAK (eV) |
| --- | --- | --- | --- |
| Cl1 | 2p | 193.743 | 196.254 |
| Cl2 | 2p | 195.005 | 197.456 |
| Cl3 | 2p | 193.537 | 196.052 |
| Au1 | 4f | 92.616 | 96.591 |

Its holes are made in a supercell of 48 atoms, in which a hole's images lie at least 10.6 Å away. The electron leaves the cell, whose charge a uniform background cancels.

The charge's images are screened by the electrons' permittivity, which r²SCAN gives, for independent particles and at zero frequency, as:

```
  frequency dependent      REAL DIELECTRIC FUNCTION (independent particle, no local field effects) density-density
     E(ev)        X           Y           Z          XY          YZ          ZX
  --------------------------------------------------------------------------------------------------------------
    0.000000    6.649336    4.357255    6.129570    0.000000    0.000000    0.041825
```

With it, Ewald's sum for a point charge in this supercell gives 0.336 eV, which the images have taken off the hole's energy and is added back.

A hole in Cl2's 2p shell, on a 3×2×2 mesh. The settings with the hole are below, and then the last cycles without it and with it.

```
ENCUT = 450
LREAL = Auto
NBANDS = 200
ISMEAR = 0
SIGMA = 0.03
METAGGA = R2SCAN
ICORELEVEL = 2
CLNT = 1
CLN = 2
CLL = 1
CLZ = 1
NELECT = 384.0

       N       E                     dE             d eps       ncg     rms          rms(c)
DAV:   5    -0.843635529675E+03   -0.17336E-03   -0.31714E-03  3520   0.170E-01    0.155E-01
DAV:   6    -0.843635556365E+03   -0.26690E-04   -0.39825E-04  3384   0.559E-02
   1 F= -.84363556E+03 E0= -.84363556E+03  d E =-.133206E-10
the core state eigenenergies are
   1-  1s  -2777.6740  2s   -255.6097  2p   -194.5081

       N       E                     dE             d eps       ncg     rms          rms(c)
DAV:  11    -0.930422143676E+03   -0.25422E-03   -0.36709E-03  3744   0.141E-01    0.120E-01
DAV:  12    -0.930422159842E+03   -0.16165E-04   -0.24752E-04  2848   0.383E-02
   1 F= -.93042216E+03 E0= -.93042216E+03  d E =-.450772E-14
```

VASP's list of core levels for the supercell without the hole has it at -194.5081 eV. So the hole adds (-930.422) − (-843.636) + (-194.508) + 0.336 = -280.959 eV to the level's depth.

A hole in Cl3's 2p shell, on a 3×2×2 mesh. The settings with the hole are below, and then the last cycles without it and with it.

```
ENCUT = 450
LREAL = Auto
NBANDS = 200
ISMEAR = 0
SIGMA = 0.03
METAGGA = R2SCAN
ICORELEVEL = 2
CLNT = 1
CLN = 2
CLL = 1
CLZ = 1
NELECT = 384.0

       N       E                     dE             d eps       ncg     rms          rms(c)
DAV:   5    -0.843637360609E+03   -0.17266E-03   -0.32001E-03  3520   0.172E-01    0.156E-01
DAV:   6    -0.843637387023E+03   -0.26413E-04   -0.40265E-04  3400   0.566E-02
   1 F= -.84363739E+03 E0= -.84363739E+03  d E =-.128166E-10
the core state eigenenergies are
   1-  1s  -2776.1710  2s   -254.1379  2p   -193.0335

       N       E                     dE             d eps       ncg     rms          rms(c)
DAV:  14    -0.931742268828E+03   -0.13317E-03   -0.19533E-04  2280   0.378E-02    0.358E-02
DAV:  15    -0.931742288468E+03   -0.19640E-04   -0.37613E-05  1776   0.185E-02
   1 F= -.93174229E+03 E0= -.93174229E+03  d E =-.227106E-15
```

VASP's list of core levels for the supercell without the hole has it at -193.0335 eV. So the hole adds (-931.742) − (-843.637) + (-193.034) + 0.336 = -280.803 eV to the level's depth.

A hole in Au1's 4f shell, on a 3×2×2 mesh. The settings with the hole are below, and then the last cycles without it and with it.

```
ENCUT = 450
LREAL = Auto
NBANDS = 204
ISMEAR = 0
SIGMA = 0.03
NELECT = 392.0
METAGGA = R2SCAN
ICORELEVEL = 2
CLNT = 2
CLN = 4
CLL = 3
CLZ = 1

       N       E                     dE             d eps       ncg     rms          rms(c)
DAV:   6    -0.842935816589E+03   -0.46173E-04   -0.71567E-04  4608   0.837E-02    0.984E-02
DAV:   7    -0.842935835572E+03   -0.18983E-04   -0.13436E-04  2220   0.679E-02
   1 F= -.84293584E+03 E0= -.84293584E+03  d E =-.899783E-40
the core state eigenenergies are
  37-  1s -80959.8065  2s -14325.8900  2p -12392.7059  3s  -3399.7777  3p  -2837.4795
       3d  -2238.7326  4s   -748.2087  4p   -562.7783  4d   -339.8872  4f    -92.1247

       N       E                     dE             d eps       ncg     rms          rms(c)
DAV:  22    -0.120828611668E+04   -0.56644E-04   -0.53149E-04  2912   0.136E-01    0.142E+00
DAV:  23    -0.120828611466E+04    0.20231E-05   -0.61077E-05  1912   0.315E-02
   1 F= -.12082861E+04 E0= -.12082859E+04  d E =-.330134E-03
```

VASP's list of core levels for the supercell without the hole has it at -92.1247 eV. So the hole adds (-1208.286) − (-842.936) + (-92.125) + 0.336 = -457.139 eV to the level's depth.

| Site | Depth (eV) | Hole taken from | What it adds (eV) | Sum (eV) |
| --- | --- | --- | --- | --- |
| Cl1 | 193.743 | Cl3 | -280.803 | -87.060 |
| Cl2 | 195.005 | Cl2 | -280.959 | -85.954 |
| Cl3 | 193.537 | Cl3 | -280.803 | -87.266 |
| Au1 | 92.616 | Au1 | -457.139 | -364.524 |

### Shifts

The mean of Cl's sums in AuCl3, weighted by atoms, is -86.760 eV. So Cl1's line lies at -85.253 − (-86.760) = +1.51 eV from it. The column without the hole is the same difference of the depths alone, and the error bar is how much that changes in LAK.

| Element | Reference | Mean of its sums (eV) |
| --- | --- | --- |
| Cl | AuCl3 | -86.760 |
| I | AuI3 | 18.475 |
| Au | AuI3 | -364.770 |

| Line | Phase | Site | Atoms | Reference | Shift (eV) | That shell's level, without the hole (eV) | Own hole |
| --- | --- | --- | --- | --- | --- | --- | --- |
| Cl 2p | F1-219 | Cl1 | 1 | AuCl3 | +1.51 ± 0.07 | +1.62 | no |
| Cl 2p | F1-219 | Cl2 | 1 | AuCl3 | +1.58 ± 0.07 | +1.70 | no |
| Cl 2p | F1-219 | Cl3 | 1 | AuCl3 | +1.51 ± 0.07 | +1.63 | yes |
| Cl 2p | F1-219 | Cl4 | 1 | AuCl3 | +1.53 ± 0.07 | +1.65 | no |
| Cl 2p | F1-58 | Cl1 | 1 | AuCl3 | +1.54 ± 0.08 | +1.65 | no |
| Cl 2p | F1-58 | Cl2 | 1 | AuCl3 | +1.65 ± 0.08 | +1.76 | no |
| Cl 2p | F1-58 | Cl3 | 1 | AuCl3 | +1.59 ± 0.08 | +1.70 | no |
| Cl 2p | F1-58 | Cl4 | 1 | AuCl3 | +1.61 ± 0.08 | +1.72 | yes |
| Cl 2p | AuCl3 | Cl1 | 4 | AuCl3 | -0.30 ± 0.02 | -0.35 | no |
| Cl 2p | AuCl3 | Cl2 | 4 | AuCl3 | +0.81 ± 0.04 | +0.91 | yes |
| Cl 2p | AuCl3 | Cl3 | 4 | AuCl3 | -0.51 ± 0.02 | -0.56 | yes |
| I 3d | F1-219 | I1 | 1 | AuI3 | +1.16 ± <0.01 | +0.79 | no |
| I 3d | F1-219 | I2 | 1 | AuI3 | +1.07 ± 0.01 | +0.69 | yes |
| I 3d | F1-219 | I3 | 1 | AuI3 | +1.09 ± 0.01 | +0.70 | no |
| I 3d | F1-219 | I4 | 1 | AuI3 | +1.25 ± 0.02 | +0.87 | yes |
| I 3d | F1-219 | I5 | 1 | AuI3 | +1.16 ± 0.01 | +0.79 | no |
| I 3d | F1-219 | I6 | 1 | AuI3 | +1.16 ± 0.01 | +0.78 | no |
| I 3d | F1-219 | I7 | 1 | AuI3 | +1.22 ± 0.01 | +0.85 | no |
| I 3d | F1-219 | I8 | 1 | AuI3 | +1.24 ± 0.01 | +0.86 | no |
| I 3d | F1-219 | I9 | 1 | AuI3 | +1.17 ± 0.01 | +0.79 | no |
| I 3d | F1-219 | I10 | 1 | AuI3 | +1.19 ± 0.01 | +0.82 | no |
| I 3d | F1-219 | I11 | 1 | AuI3 | +1.20 ± 0.01 | +0.82 | no |
| I 3d | F1-219 | I12 | 1 | AuI3 | +1.16 ± 0.01 | +0.78 | no |
| I 3d | F1-219 | I13 | 1 | AuI3 | +1.20 ± 0.01 | +0.83 | no |
| I 3d | F1-219 | I14 | 1 | AuI3 | +1.16 ± 0.01 | +0.78 | no |
| I 3d | F1-219 | I15 | 1 | AuI3 | +1.20 ± 0.01 | +0.83 | no |
| I 3d | F1-219 | I16 | 1 | AuI3 | +1.16 ± 0.01 | +0.78 | no |
| I 3d | F1-58 | I1 | 1 | AuI3 | +1.30 ± 0.03 | +0.94 | no |
| I 3d | F1-58 | I2 | 1 | AuI3 | +1.14 ± 0.01 | +0.76 | no |
| I 3d | F1-58 | I3 | 1 | AuI3 | +1.19 ± 0.02 | +0.82 | no |
| I 3d | F1-58 | I4 | 1 | AuI3 | +1.35 ± 0.03 | +0.97 | no |
| I 3d | F1-58 | I5 | 1 | AuI3 | +1.44 ± 0.05 | +1.07 | yes |
| I 3d | F1-58 | I6 | 1 | AuI3 | +1.13 ± 0.01 | +0.75 | no |
| I 3d | F1-58 | I7 | 1 | AuI3 | +1.13 ± 0.01 | +0.74 | no |
| I 3d | F1-58 | I8 | 1 | AuI3 | +1.23 ± 0.01 | +0.86 | no |
| I 3d | F1-58 | I9 | 1 | AuI3 | +1.30 ± 0.03 | +0.93 | no |
| I 3d | F1-58 | I10 | 1 | AuI3 | +1.22 ± 0.03 | +0.85 | no |
| I 3d | F1-58 | I11 | 1 | AuI3 | +1.17 ± 0.01 | +0.80 | no |
| I 3d | F1-58 | I12 | 1 | AuI3 | +1.10 ± 0.01 | +0.72 | yes |
| I 3d | F1-58 | I13 | 1 | AuI3 | +1.22 ± 0.01 | +0.85 | yes |
| I 3d | F1-58 | I14 | 1 | AuI3 | +1.12 ± 0.01 | +0.74 | no |
| I 3d | F1-58 | I15 | 1 | AuI3 | +1.10 ± 0.01 | +0.72 | no |
| I 3d | F1-58 | I16 | 1 | AuI3 | +1.36 ± 0.03 | +0.98 | no |
| I 3d | AuI3 | I1 | 4 | AuI3 | -0.31 ± <0.01 | -0.37 | yes |
| I 3d | AuI3 | I2 | 4 | AuI3 | -0.20 ± <0.01 | -0.16 | yes |
| I 3d | AuI3 | I3 | 4 | AuI3 | +0.60 ± 0.01 | +0.67 | yes |
| I 3d | AuI3 | I4 | 4 | AuI3 | -0.25 ± 0.01 | -0.31 | no |
| I 3d | AuI3 | I5 | 4 | AuI3 | -0.29 ± 0.02 | -0.35 | no |
| I 3d | AuI3 | I6 | 4 | AuI3 | +0.45 ± 0.02 | +0.52 | no |
| Au 4f | F1-219 | Au1 | 1 | AuI3 | -0.20 ± 0.18 | -0.82 | no |
| Au 4f | F1-219 | Au2 | 1 | AuI3 | -0.24 ± 0.17 | -0.86 | no |
| Au 4f | F1-219 | Au3 | 1 | AuI3 | -0.22 ± 0.18 | -0.83 | no |
| Au 4f | F1-219 | Au4 | 1 | AuI3 | -0.23 ± 0.17 | -0.85 | no |
| Au 4f | F1-219 | Au5 | 1 | AuI3 | -0.24 ± 0.18 | -0.85 | no |
| Au 4f | F1-219 | Au6 | 1 | AuI3 | -0.25 ± 0.18 | -0.87 | no |
| Au 4f | F1-219 | Au7 | 1 | AuI3 | -0.22 ± 0.18 | -0.84 | no |
| Au 4f | F1-219 | Au8 | 1 | AuI3 | -0.27 ± 0.18 | -0.89 | no |
| Au 4f | F1-219 | Au9 | 1 | AuI3 | -0.25 ± 0.17 | -0.87 | no |
| Au 4f | F1-219 | Au10 | 1 | AuI3 | -0.22 ± 0.17 | -0.84 | no |
| Au 4f | F1-219 | Au11 | 1 | AuI3 | -0.25 ± 0.18 | -0.87 | no |
| Au 4f | F1-219 | Au12 | 1 | AuI3 | -0.24 ± 0.18 | -0.86 | no |
| Au 4f | F1-219 | Au13 | 1 | AuI3 | -0.22 ± 0.17 | -0.84 | no |
| Au 4f | F1-219 | Au14 | 1 | AuI3 | -0.21 ± 0.18 | -0.83 | no |
| Au 4f | F1-219 | Au15 | 1 | AuI3 | -0.23 ± 0.17 | -0.85 | no |
| Au 4f | F1-219 | Au16 | 1 | AuI3 | -0.23 ± 0.18 | -0.84 | no |
| Au 4f | F1-219 | Au17 | 1 | AuI3 | -0.23 ± 0.18 | -0.84 | no |
| Au 4f | F1-219 | Au18 | 1 | AuI3 | -0.22 ± 0.18 | -0.83 | no |
| Au 4f | F1-219 | Au19 | 1 | AuI3 | -0.22 ± 0.17 | -0.84 | yes |
| Au 4f | F1-219 | Au20 | 1 | AuI3 | -0.20 ± 0.18 | -0.82 | yes |
| Au 4f | F1-58 | Au1 | 1 | AuI3 | -0.16 ± 0.17 | -0.77 | yes |
| Au 4f | F1-58 | Au2 | 1 | AuI3 | -0.14 ± 0.17 | -0.75 | no |
| Au 4f | F1-58 | Au3 | 1 | AuI3 | -0.25 ± 0.18 | -0.85 | no |
| Au 4f | F1-58 | Au4 | 1 | AuI3 | -0.23 ± 0.18 | -0.83 | no |
| Au 4f | F1-58 | Au5 | 1 | AuI3 | -0.13 ± 0.17 | -0.73 | yes |
| Au 4f | F1-58 | Au6 | 1 | AuI3 | -0.17 ± 0.16 | -0.79 | no |
| Au 4f | F1-58 | Au7 | 1 | AuI3 | -0.24 ± 0.18 | -0.84 | no |
| Au 4f | F1-58 | Au8 | 1 | AuI3 | -0.26 ± 0.18 | -0.87 | no |
| Au 4f | F1-58 | Au9 | 1 | AuI3 | -0.13 ± 0.17 | -0.75 | no |
| Au 4f | F1-58 | Au10 | 1 | AuI3 | -0.12 ± 0.17 | -0.74 | no |
| Au 4f | F1-58 | Au11 | 1 | AuI3 | -0.25 ± 0.17 | -0.87 | yes |
| Au 4f | F1-58 | Au12 | 1 | AuI3 | -0.22 ± 0.18 | -0.83 | no |
| Au 4f | F1-58 | Au13 | 1 | AuI3 | -0.17 ± 0.16 | -0.78 | no |
| Au 4f | F1-58 | Au14 | 1 | AuI3 | -0.16 ± 0.17 | -0.78 | no |
| Au 4f | F1-58 | Au15 | 1 | AuI3 | -0.21 ± 0.18 | -0.82 | no |
| Au 4f | F1-58 | Au16 | 1 | AuI3 | -0.23 ± 0.18 | -0.83 | no |
| Au 4f | F1-58 | Au17 | 1 | AuI3 | -0.15 ± 0.17 | -0.76 | yes |
| Au 4f | F1-58 | Au18 | 1 | AuI3 | -0.14 ± 0.17 | -0.76 | no |
| Au 4f | F1-58 | Au19 | 1 | AuI3 | -0.22 ± 0.18 | -0.82 | no |
| Au 4f | F1-58 | Au20 | 1 | AuI3 | -0.24 ± 0.17 | -0.86 | no |
| Au 4f | AuI3 | Au1 | 4 | AuI3 | +0.09 ± <0.01 | +0.10 | yes |
| Au 4f | AuI3 | Au2 | 4 | AuI3 | -0.09 ± <0.01 | -0.10 | yes |
| Au 4f | Au | Au1 | 1 | AuI3 | -0.24 ± 0.13 | -0.07 | yes |
| Au 4f | AuCl3 | Au1 | 4 | AuI3 | +0.25 ± 0.18 | -0.13 | yes |

Where a hole closes the gap in one of two crystals that are compared, that crystal's correction for images is added to the ± of that line's shifts and spacings, and where it does in both, the difference between their corrections is.

The spacing of two elements' lines needs no valence top, and no correction for images while both holes stay compact, so its change from a competing phase is the surer mark. Its error bar is how much the same change, taken from the depths alone, differs in LAK.

| Lines | Phase | Competing phase | Difference of the mean sums (eV) | The same in the competing phase (eV) | Change (eV) |
| --- | --- | --- | --- | --- | --- |
| Au 4f − Cl 2p | F1-219 | AuCl3 | -279.772 | -277.764 | -2.01 ± 0.07 |
| Au 4f − Cl 2p | F1-58 | AuCl3 | -279.796 | -277.764 | -2.03 ± 0.07 |
| Au 4f − I 3d | F1-219 | AuI3 | -384.649 | -383.244 | -1.40 ± 0.18 |
| Au 4f − I 3d | F1-58 | AuI3 | -384.654 | -383.244 | -1.41 ± 0.19 |

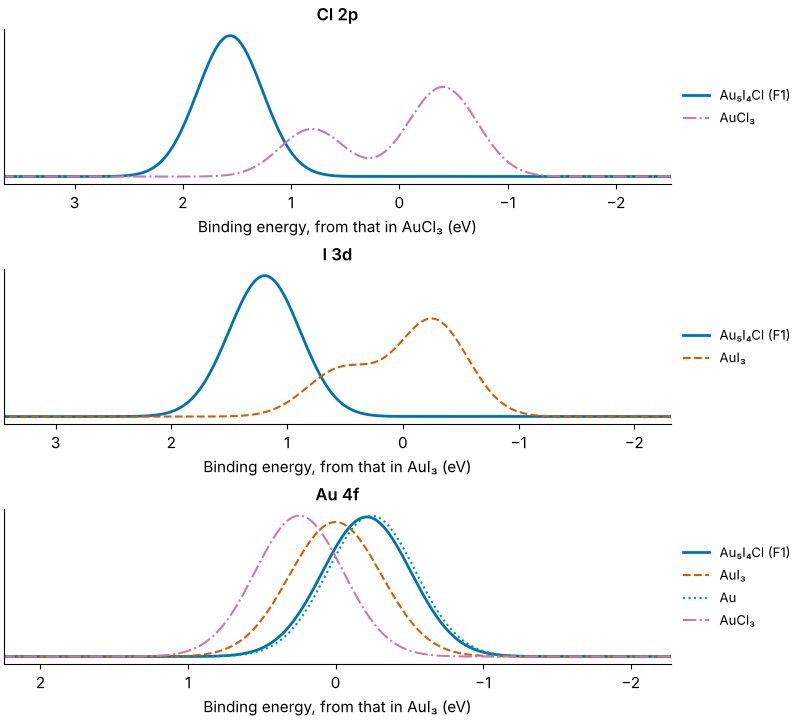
The core-level photoemission lines of Au5I4Cl (F1) and of its competing phases, with a core hole, in r²SCAN. Each crystal's energies are counted from its own valence top, or Fermi level if it has no gap, so unless both are metals, an offset between two crystals' lines includes the difference between those zeros. Each panel's zero is the mean line of the phase that its axis names. Lines are drawn 0.7 eV wide, without spin–orbit partners or satellites.

Each is the whole time from the start to the converged result. Like runs can differ several times over from one machine to another.

```
```

## Valence photoemission of Au5I4Cl, polymorph F1

An X-ray ejects a valence electron from close to a nucleus, where its orbital is much as in the free atom. So the spectrum is the density of filled states, with each element's s, p, d and f parts weighted by that atomic shell's cross-section: I(E) = Σ (σ/s) × D(E), with s the share that is explained below. The weights fall at different rates as the photons harden, so two photon energies tell the orbitals apart.

The states are from r²SCAN, at a cutoff of 500 eV, on the structure that r²SCAN+rVV10 relaxed, and are repeated in LAK, a meta-GGA of another design, for an error bar. Their energies are Kohn–Sham levels, which put localised bands at too small a binding energy. Spin–orbit splitting, satellites, lifetimes and the angle of emission are left out. Spectra are broadened to 0.6 eV at half height.

A cross-section is for a whole electron, while D(E) counts only the part of each state that lies inside the atoms' spheres. So each cross-section is divided by the share of the free atom's orbital that lies inside the same sphere. That is rough where the share is small, as for a cation's empty outer shells.

Nothing bound by more than 34 eV is shown.

Orderings of polymorph F1: F1-219, P1, 40 atoms, standing for orderings with 35% of the polymorph's weight at 300 K; F1-58, P1, 40 atoms, standing for orderings with 33% of the polymorph's weight at 300 K. Taken as metals: Au.

For reference, AuI3, Au and AuCl3 are relaxed in the same way and put through the same calculation. They made up the lowest mixture of competing phases at 0 K in the learned potential of the structure search. DFT may favour another mixture, so a sample that split could hold other phases, with other spectra.

The cross-sections are calculated for free atoms in their ground configurations, in the Hartree–Fock–Slater model, without relativity. For each electron of a shell l they are σ = (4π²αω/3)[l R(l − 1)² + (l + 1) R(l + 1)²]/(2l + 1), with R the radial dipole integral to the continuum. Each orbital is given the cross-section of the element's outermost shell of that kind. Where the filled s or p shell beneath is in the valence too, states within 6 eV of that deep band's peak are given the deep shell's cross-section instead. A d or f part with no such shell in the valence is mostly the neighbours' tails, and gets no weight.

| Shell | Level in the free atom (eV) | Barns per electron at 1.5 keV | Barns per electron at 6 keV | Radius set for the sphere (Å) | Share inside it |
| --- | --- | --- | --- | --- | --- |
| Cl 3s | -24.7 | 1230 | 44.4 | 1.1 | 0.851 |
| Cl 3p | -12.3 | 378 | 3.89 | 1.1 | 0.719 |
| I 5s | -19.5 | 979 | 67.7 | 1.39 | 0.841 |
| I 5p | -10.0 | 768 | 36.1 | 1.39 | 0.669 |
| Au 6s | -6.5 | 273 | 21.2 | 1.36 | 0.304 |
| Au 6p | -3.3 | 84.4 | 5.98 | 1.36 | 0.0732 |
| Au 5d | -12.6 | 2590 | 94.9 | 1.36 | 0.938 |

### Au5I4Cl, polymorph F1, ordering F1-219

In r²SCAN, on a 3×3×2 mesh, the highest filled level is at 3.4811 eV. The settings and the last cycles are below, and then, as a sample of VASP's projections, those of the highest filled band at the first k-point. The atoms are 4 Cl, 16 I, 20 Au, in that order.

```
ENCUT = 500
ISMEAR = 0
SIGMA = 0.03
METAGGA = R2SCAN
LORBIT = 1
RWIGS = 1.1 1.39 1.36

       N       E                     dE             d eps       ncg     rms          rms(c)
DAV:   6    -0.142012120185E+04   -0.23765E-03   -0.34269E-03  9736   0.247E-01    0.209E-01
DAV:   7    -0.142012123139E+04   -0.29543E-04   -0.36591E-04  6056   0.157E-01
   1 F= -.14201212E+04 E0= -.14201212E+04  d E =-.219752E-85

band   260 # energy    3.48108099 # occ.  2.00000000
ion      s     py     pz     px    dxy    dyz    dz2    dxz  x2-y2  fy3x2   fxyz   fyz2    fz3   fxz2   fzx2    fx3    tot
    1  0.000  0.001  0.000  0.000  0.000  0.000  0.000  0.000  0.000  0.000  0.000  0.000  0.000  0.000  0.000  0.000  0.002
    2  0.000  0.016  0.000  0.001  0.000  0.000  0.000  0.000  0.000  0.000  0.000  0.000  0.000  0.000  0.000  0.000  0.018
    3  0.000  0.001  0.000  0.000  0.000  0.000  0.000  0.000  0.000  0.000  0.000  0.000  0.000  0.000  0.000  0.000  0.001
    4  0.000  0.016  0.000  0.001  0.000  0.000  0.000  0.000  0.000  0.000  0.000  0.000  0.000  0.000  0.000  0.000  0.018
    5  0.000  0.027  0.000  0.003  0.000  0.000  0.000  0.000  0.000  0.000  0.000  0.000  0.000  0.000  0.000  0.000  0.031
    6  0.000  0.034  0.000  0.003  0.000  0.000  0.000  0.000  0.000  0.000  0.000  0.000  0.000  0.000  0.000  0.000  0.038
    7  0.000  0.005  0.000  0.001  0.000  0.000  0.000  0.000  0.000  0.000  0.000  0.000  0.000  0.000  0.000  0.000  0.006
    8  0.000  0.005  0.000  0.000  0.000  0.000  0.000  0.000  0.000  0.000  0.000  0.000  0.000  0.000  0.000  0.000  0.006
    9  0.000  0.024  0.000  0.005  0.000  0.000  0.000  0.000  0.000  0.000  0.000  0.000  0.000  0.000  0.000  0.000  0.029
   10  0.000  0.032  0.000  0.004  0.000  0.000  0.000  0.000  0.000  0.000  0.000  0.000  0.000  0.000  0.000  0.000  0.036
   11  0.000  0.008  0.000  0.001  0.000  0.000  0.000  0.000  0.000  0.000  0.000  0.000  0.000  0.000  0.000  0.000  0.009
   12  0.000  0.006  0.000  0.000  0.000  0.000  0.000  0.000  0.000  0.000  0.000  0.000  0.000  0.000  0.000  0.000  0.007
   13  0.000  0.027  0.000  0.002  0.000  0.000  0.000  0.000  0.000  0.000  0.000  0.000  0.000  0.000  0.000  0.000  0.030
   14  0.000  0.032  0.000  0.003  0.000  0.000  0.000  0.000  0.000  0.000  0.000  0.000  0.000  0.000  0.000  0.000  0.036
   15  0.000  0.004  0.000  0.000  0.000  0.000  0.000  0.000  0.000  0.000  0.000  0.000  0.000  0.000  0.000  0.000  0.004
   16  0.000  0.004  0.000  0.001  0.000  0.000  0.000  0.000  0.000  0.000  0.000  0.000  0.000  0.000  0.000  0.000  0.005
   17  0.000  0.030  0.000  0.003  0.000  0.000  0.000  0.000  0.000  0.000  0.000  0.000  0.000  0.000  0.000  0.000  0.034
   18  0.000  0.004  0.000  0.000  0.000  0.000  0.000  0.000  0.000  0.000  0.000  0.000  0.000  0.000  0.000  0.000  0.005
   19  0.000  0.031  0.000  0.003  0.000  0.000  0.000  0.000  0.000  0.000  0.000  0.000  0.000  0.000  0.000  0.000  0.034
   20  0.000  0.003  0.000  0.000  0.000  0.000  0.000  0.000  0.000  0.000  0.000  0.000  0.000  0.000  0.000  0.000  0.003
   21  0.000  0.000  0.000  0.000  0.001  0.001  0.000  0.000  0.000  0.000  0.000  0.000  0.000  0.000  0.000  0.000  0.002
   22  0.000  0.000  0.000  0.000  0.001  0.001  0.000  0.000  0.000  0.000  0.000  0.000  0.000  0.000  0.000  0.000  0.002
   23  0.003  0.000  0.000  0.000  0.000  0.004  0.038  0.000  0.000  0.000  0.000  0.000  0.000  0.000  0.000  0.000  0.046
   24  0.002  0.000  0.000  0.000  0.000  0.008  0.031  0.000  0.000  0.000  0.000  0.000  0.000  0.000  0.000  0.000  0.042
   25  0.000  0.000  0.000  0.000  0.000  0.001  0.000  0.000  0.001  0.000  0.000  0.000  0.000  0.000  0.000  0.000  0.002
   26  0.000  0.000  0.000  0.000  0.001  0.000  0.000  0.000  0.000  0.000  0.000  0.000  0.000  0.000  0.000  0.000  0.001
   27  0.004  0.000  0.000  0.000  0.000  0.005  0.036  0.001  0.001  0.000  0.000  0.000  0.000  0.000  0.000  0.000  0.046
   28  0.003  0.000  0.000  0.000  0.001  0.008  0.032  0.001  0.001  0.000  0.000  0.000  0.000  0.000  0.000  0.000  0.047
   29  0.000  0.000  0.000  0.000  0.000  0.000  0.000  0.000  0.000  0.000  0.000  0.000  0.000  0.000  0.000  0.000  0.001
   30  0.000  0.000  0.000  0.000  0.001  0.000  0.000  0.000  0.000  0.000  0.000  0.000  0.000  0.000  0.000  0.000  0.001
   31  0.003  0.000  0.000  0.000  0.000  0.006  0.034  0.001  0.001  0.000  0.000  0.000  0.000  0.000  0.000  0.000  0.046
   32  0.004  0.000  0.000  0.000  0.001  0.006  0.034  0.001  0.001  0.000  0.000  0.000  0.000  0.000  0.000  0.000  0.047
   33  0.000  0.000  0.000  0.000  0.000  0.000  0.000  0.000  0.000  0.000  0.000  0.000  0.000  0.000  0.000  0.000  0.001
   34  0.000  0.000  0.000  0.000  0.000  0.000  0.000  0.000  0.001  0.000  0.000  0.000  0.000  0.000  0.000  0.000  0.002
   35  0.002  0.000  0.000  0.000  0.000  0.008  0.029  0.001  0.000  0.000  0.000  0.000  0.000  0.000  0.000  0.000  0.041
   36  0.003  0.000  0.000  0.000  0.000  0.005  0.033  0.000  0.000  0.000  0.000  0.000  0.000  0.000  0.000  0.000  0.042
   37  0.000  0.000  0.000  0.000  0.000  0.000  0.000  0.000  0.000  0.000  0.000  0.000  0.000  0.000  0.000  0.000  0.001
   38  0.000  0.000  0.000  0.000  0.000  0.001  0.000  0.000  0.001  0.000  0.000  0.000  0.000  0.000  0.000  0.000  0.002
   39  0.002  0.000  0.000  0.000  0.000  0.007  0.030  0.001  0.000  0.000  0.000  0.000  0.000  0.000  0.000  0.000  0.040
   40  0.002  0.000  0.000  0.000  0.000  0.005  0.034  0.001  0.000  0.000  0.000  0.000  0.000  0.000  0.000  0.000  0.042
tot    0.030  0.312  0.001  0.034  0.007  0.073  0.331  0.009  0.008  0.000  0.000  0.001  0.000  0.000  0.000  0.000  0.805
```

In LAK, on a 3×3×2 mesh, the highest filled level is at 3.7234 eV. The settings and the last cycles are below, and then, as a sample of VASP's projections, those of the highest filled band at the first k-point. The atoms are 4 Cl, 16 I, 20 Au, in that order.

```
ENCUT = 500
ISMEAR = 0
SIGMA = 0.03
METAGGA = LAK
LORBIT = 1
RWIGS = 1.1 1.39 1.36

       N       E                     dE             d eps       ncg     rms          rms(c)
DAV:  16     0.166044000022E+04   -0.47563E-04   -0.96446E-04  8240   0.144E-01    0.247E-01
DAV:  17     0.166043997536E+04   -0.24854E-04   -0.11873E-04  3400   0.738E-02
   1 F= 0.16604400E+04 E0= 0.16604400E+04  d E =-.702294E-45

band   260 # energy    3.72339746 # occ.  2.00000000
ion      s     py     pz     px    dxy    dyz    dz2    dxz  x2-y2  fy3x2   fxyz   fyz2    fz3   fxz2   fzx2    fx3    tot
    1  0.000  0.001  0.000  0.000  0.000  0.000  0.000  0.000  0.000  0.000  0.000  0.000  0.000  0.000  0.000  0.000  0.002
    2  0.000  0.015  0.000  0.001  0.000  0.000  0.000  0.000  0.000  0.000  0.000  0.000  0.000  0.000  0.000  0.000  0.016
    3  0.000  0.001  0.000  0.000  0.000  0.000  0.000  0.000  0.000  0.000  0.000  0.000  0.000  0.000  0.000  0.000  0.001
    4  0.000  0.015  0.000  0.001  0.000  0.000  0.000  0.000  0.000  0.000  0.000  0.000  0.000  0.000  0.000  0.000  0.017
    5  0.000  0.027  0.000  0.003  0.000  0.000  0.000  0.000  0.000  0.000  0.000  0.000  0.000  0.000  0.000  0.000  0.031
    6  0.000  0.034  0.000  0.003  0.000  0.000  0.000  0.000  0.000  0.000  0.000  0.000  0.000  0.000  0.000  0.000  0.038
    7  0.000  0.004  0.000  0.001  0.000  0.000  0.000  0.000  0.000  0.000  0.000  0.000  0.000  0.000  0.000  0.000  0.005
    8  0.000  0.005  0.000  0.000  0.000  0.000  0.000  0.000  0.000  0.000  0.000  0.000  0.000  0.000  0.000  0.000  0.005
    9  0.000  0.024  0.000  0.005  0.000  0.000  0.000  0.000  0.000  0.000  0.000  0.000  0.000  0.000  0.000  0.000  0.029
   10  0.000  0.032  0.000  0.004  0.000  0.000  0.000  0.000  0.000  0.000  0.000  0.000  0.000  0.000  0.000  0.000  0.037
   11  0.000  0.008  0.000  0.001  0.000  0.000  0.000  0.000  0.000  0.000  0.000  0.000  0.000  0.000  0.000  0.000  0.009
   12  0.000  0.006  0.000  0.000  0.000  0.000  0.000  0.000  0.000  0.000  0.000  0.000  0.000  0.000  0.000  0.000  0.006
   13  0.000  0.027  0.000  0.003  0.000  0.000  0.000  0.000  0.000  0.000  0.000  0.000  0.000  0.000  0.000  0.000  0.030
   14  0.000  0.032  0.000  0.003  0.000  0.000  0.000  0.000  0.000  0.000  0.000  0.000  0.000  0.000  0.000  0.000  0.036
   15  0.000  0.004  0.000  0.000  0.000  0.000  0.000  0.000  0.000  0.000  0.000  0.000  0.000  0.000  0.000  0.000  0.004
   16  0.000  0.004  0.000  0.000  0.000  0.000  0.000  0.000  0.000  0.000  0.000  0.000  0.000  0.000  0.000  0.000  0.005
   17  0.000  0.030  0.000  0.003  0.000  0.000  0.000  0.000  0.000  0.000  0.000  0.000  0.000  0.000  0.000  0.000  0.034
   18  0.000  0.004  0.000  0.000  0.000  0.000  0.000  0.000  0.000  0.000  0.000  0.000  0.000  0.000  0.000  0.000  0.004
   19  0.000  0.031  0.000  0.003  0.000  0.000  0.000  0.000  0.000  0.000  0.000  0.000  0.000  0.000  0.000  0.000  0.034
   20  0.000  0.003  0.000  0.000  0.000  0.000  0.000  0.000  0.000  0.000  0.000  0.000  0.000  0.000  0.000  0.000  0.003
   21  0.000  0.000  0.000  0.000  0.001  0.001  0.000  0.000  0.000  0.000  0.000  0.000  0.000  0.000  0.000  0.000  0.002
   22  0.000  0.000  0.000  0.000  0.001  0.001  0.000  0.000  0.000  0.000  0.000  0.000  0.000  0.000  0.000  0.000  0.002
   23  0.003  0.000  0.000  0.000  0.000  0.005  0.038  0.000  0.000  0.000  0.000  0.000  0.000  0.000  0.000  0.000  0.047
   24  0.002  0.000  0.000  0.000  0.000  0.008  0.031  0.000  0.000  0.000  0.000  0.000  0.000  0.000  0.000  0.000  0.042
   25  0.000  0.000  0.000  0.000  0.000  0.001  0.000  0.000  0.001  0.000  0.000  0.000  0.000  0.000  0.000  0.000  0.002
   26  0.000  0.000  0.000  0.000  0.000  0.000  0.000  0.000  0.000  0.000  0.000  0.000  0.000  0.000  0.000  0.000  0.001
   27  0.004  0.000  0.000  0.000  0.000  0.005  0.036  0.001  0.001  0.000  0.000  0.000  0.000  0.000  0.000  0.000  0.047
   28  0.003  0.000  0.000  0.000  0.001  0.009  0.032  0.001  0.001  0.000  0.000  0.000  0.000  0.000  0.000  0.000  0.047
   29  0.000  0.000  0.000  0.000  0.000  0.000  0.000  0.000  0.000  0.000  0.000  0.000  0.000  0.000  0.000  0.000  0.001
   30  0.000  0.000  0.000  0.000  0.000  0.000  0.000  0.000  0.000  0.000  0.000  0.000  0.000  0.000  0.000  0.000  0.001
   31  0.004  0.000  0.000  0.000  0.001  0.006  0.034  0.001  0.001  0.000  0.000  0.000  0.000  0.000  0.000  0.000  0.047
   32  0.004  0.000  0.000  0.000  0.001  0.006  0.034  0.001  0.001  0.000  0.000  0.000  0.000  0.000  0.000  0.000  0.048
   33  0.000  0.000  0.000  0.000  0.000  0.000  0.000  0.000  0.000  0.000  0.000  0.000  0.000  0.000  0.000  0.000  0.001
   34  0.000  0.000  0.000  0.000  0.000  0.000  0.000  0.000  0.001  0.000  0.000  0.000  0.000  0.000  0.000  0.000  0.001
   35  0.002  0.000  0.000  0.000  0.000  0.008  0.029  0.001  0.000  0.000  0.000  0.000  0.000  0.000  0.000  0.000  0.041
   36  0.003  0.000  0.000  0.000  0.000  0.005  0.033  0.000  0.001  0.000  0.000  0.000  0.000  0.000  0.000  0.000  0.043
   37  0.000  0.000  0.000  0.000  0.000  0.000  0.000  0.000  0.000  0.000  0.000  0.000  0.000  0.000  0.000  0.000  0.001
   38  0.000  0.000  0.000  0.000  0.000  0.001  0.000  0.000  0.001  0.000  0.000  0.000  0.000  0.000  0.000  0.000  0.001
   39  0.002  0.000  0.000  0.000  0.000  0.007  0.029  0.001  0.000  0.000  0.000  0.000  0.000  0.000  0.000  0.000  0.040
   40  0.002  0.000  0.000  0.000  0.000  0.005  0.034  0.001  0.000  0.000  0.000  0.000  0.000  0.000  0.000  0.000  0.042
tot    0.033  0.306  0.001  0.034  0.007  0.073  0.331  0.009  0.008  0.000  0.000  0.001  0.000  0.000  0.000  0.000  0.802
```

The filled states of r²SCAN, per eV and atom, summed from VASP's projections with a Gaussian of standard deviation 0.15 eV, and the two spectra in barns per eV and atom, are below. Rows with next to no filled states are left out.

| Binding energy (eV) | Cl s | Cl p | I s | I p | I d | Au s | Au p | Au d | At 1.5 keV | At 6 keV |
| --- | --- | --- | --- | --- | --- | --- | --- | --- | --- | --- |
| -0.2 | 0.000 | 0.000 | 0.000 | 0.003 | 0.000 | 0.000 | 0.000 | 0.004 | 52.4 | 2.06 |
| 0.0 | 0.000 | 0.002 | 0.000 | 0.014 | 0.000 | 0.002 | 0.000 | 0.025 | 168 | 6.62 |
| 0.2 | 0.000 | 0.005 | 0.000 | 0.043 | 0.000 | 0.012 | 0.001 | 0.104 | 382 | 15 |
| 0.4 | 0.000 | 0.009 | 0.001 | 0.086 | 0.001 | 0.023 | 0.003 | 0.203 | 633 | 25 |
| 0.6 | 0.000 | 0.012 | 0.001 | 0.119 | 0.001 | 0.028 | 0.004 | 0.251 | 841 | 33.4 |
| 0.8 | 0.000 | 0.013 | 0.000 | 0.178 | 0.001 | 0.032 | 0.005 | 0.275 | 999 | 40 |
| 1.0 | 0.000 | 0.015 | 0.001 | 0.280 | 0.001 | 0.032 | 0.006 | 0.279 | 1130 | 45.8 |
| 1.2 | 0.000 | 0.018 | 0.002 | 0.376 | 0.001 | 0.026 | 0.007 | 0.290 | 1240 | 50.5 |
| 1.4 | 0.000 | 0.021 | 0.002 | 0.391 | 0.001 | 0.019 | 0.007 | 0.304 | 1320 | 53.2 |
| 1.6 | 0.000 | 0.030 | 0.002 | 0.293 | 0.001 | 0.015 | 0.009 | 0.350 | 1410 | 55.9 |
| 1.8 | 0.000 | 0.055 | 0.002 | 0.240 | 0.001 | 0.016 | 0.015 | 0.431 | 1580 | 61.6 |
| 2.0 | 0.000 | 0.088 | 0.002 | 0.263 | 0.001 | 0.018 | 0.021 | 0.504 | 1880 | 72.3 |
| 2.2 | 0.000 | 0.102 | 0.002 | 0.263 | 0.001 | 0.016 | 0.023 | 0.652 | 2400 | 91.2 |
| 2.4 | 0.000 | 0.079 | 0.002 | 0.235 | 0.001 | 0.017 | 0.023 | 0.953 | 3220 | 121 |
| 2.6 | 0.000 | 0.065 | 0.001 | 0.193 | 0.001 | 0.026 | 0.025 | 1.510 | 4180 | 156 |
| 2.8 | 0.000 | 0.068 | 0.001 | 0.162 | 0.002 | 0.030 | 0.024 | 1.806 | 4750 | 177 |
| 3.0 | 0.000 | 0.062 | 0.002 | 0.134 | 0.002 | 0.025 | 0.019 | 1.669 | 4670 | 174 |
| 3.2 | 0.000 | 0.042 | 0.003 | 0.102 | 0.002 | 0.030 | 0.016 | 1.465 | 4150 | 155 |
| 3.4 | 0.000 | 0.038 | 0.004 | 0.128 | 0.002 | 0.041 | 0.021 | 1.166 | 3470 | 131 |
| 3.6 | 0.000 | 0.043 | 0.005 | 0.171 | 0.002 | 0.036 | 0.027 | 0.873 | 2840 | 108 |
| 3.8 | 0.000 | 0.042 | 0.005 | 0.192 | 0.002 | 0.022 | 0.030 | 0.693 | 2480 | 94.7 |
| 4.0 | 0.000 | 0.045 | 0.005 | 0.193 | 0.003 | 0.022 | 0.030 | 0.709 | 2560 | 97.8 |
| 4.2 | 0.000 | 0.052 | 0.005 | 0.195 | 0.004 | 0.031 | 0.030 | 0.928 | 3080 | 117 |
| 4.4 | 0.001 | 0.065 | 0.006 | 0.228 | 0.006 | 0.045 | 0.031 | 1.389 | 3590 | 136 |
| 4.6 | 0.000 | 0.061 | 0.004 | 0.213 | 0.005 | 0.047 | 0.024 | 1.300 | 3440 | 130 |
| 4.8 | 0.000 | 0.059 | 0.002 | 0.128 | 0.003 | 0.038 | 0.011 | 0.844 | 2620 | 98.5 |
| 5.0 | 0.000 | 0.061 | 0.001 | 0.058 | 0.002 | 0.020 | 0.003 | 0.489 | 1690 | 63.7 |
| 5.2 | 0.000 | 0.030 | 0.003 | 0.066 | 0.003 | 0.017 | 0.001 | 0.245 | 1120 | 42.9 |
| 5.4 | 0.001 | 0.019 | 0.009 | 0.144 | 0.007 | 0.041 | 0.002 | 0.236 | 965 | 38.5 |
| 5.6 | 0.001 | 0.038 | 0.017 | 0.195 | 0.008 | 0.062 | 0.003 | 0.270 | 1030 | 41.9 |
| 5.8 | 0.001 | 0.082 | 0.022 | 0.197 | 0.006 | 0.074 | 0.004 | 0.282 | 1070 | 43.8 |
| 6.0 | 0.002 | 0.106 | 0.024 | 0.168 | 0.005 | 0.072 | 0.003 | 0.271 | 990 | 40.1 |
| 6.2 | 0.006 | 0.089 | 0.018 | 0.100 | 0.003 | 0.052 | 0.002 | 0.192 | 786 | 31.6 |
| 6.4 | 0.008 | 0.082 | 0.012 | 0.057 | 0.002 | 0.042 | 0.002 | 0.137 | 536 | 21.4 |
| 6.6 | 0.004 | 0.037 | 0.006 | 0.029 | 0.001 | 0.023 | 0.001 | 0.062 | 297 | 11.9 |
| 6.8 | 0.001 | 0.007 | 0.001 | 0.007 | 0.000 | 0.006 | 0.000 | 0.013 | 121 | 4.87 |
| 7.0 | 0.000 | 0.001 | 0.000 | 0.001 | 0.000 | 0.001 | 0.000 | 0.001 | 33.6 | 1.36 |
| 12.6 | 0.000 | 0.000 | 0.001 | 0.000 | 0.000 | 0.000 | 0.000 | 0.000 | 28.7 | 1.96 |
| 12.8 | 0.000 | 0.000 | 0.025 | 0.000 | 0.000 | 0.000 | 0.001 | 0.000 | 133 | 9.07 |
| 13.0 | 0.000 | 0.000 | 0.226 | 0.001 | 0.000 | 0.002 | 0.005 | 0.002 | 383 | 26 |
| 13.2 | 0.001 | 0.000 | 0.642 | 0.004 | 0.000 | 0.008 | 0.012 | 0.012 | 718 | 48.4 |
| 13.4 | 0.001 | 0.000 | 0.903 | 0.006 | 0.000 | 0.018 | 0.012 | 0.027 | 907 | 60.8 |
| 13.6 | 0.001 | 0.000 | 0.697 | 0.005 | 0.000 | 0.019 | 0.006 | 0.027 | 784 | 52.3 |
| 13.8 | 0.001 | 0.000 | 0.291 | 0.002 | 0.000 | 0.010 | 0.002 | 0.012 | 463 | 30.8 |
| 14.0 | 0.000 | 0.000 | 0.057 | 0.000 | 0.000 | 0.002 | 0.000 | 0.002 | 185 | 12.3 |
| 14.2 | 0.000 | 0.000 | 0.003 | 0.000 | 0.000 | 0.000 | 0.000 | 0.000 | 48.2 | 3.2 |
| 16.0 | 0.019 | 0.000 | 0.000 | 0.000 | 0.000 | 0.000 | 0.000 | 0.000 | 122 | 4.47 |
| 16.2 | 0.201 | 0.001 | 0.000 | 0.000 | 0.000 | 0.003 | 0.002 | 0.005 | 278 | 10.2 |
| 16.4 | 0.370 | 0.002 | 0.001 | 0.000 | 0.000 | 0.006 | 0.004 | 0.009 | 345 | 12.7 |
| 16.6 | 0.123 | 0.001 | 0.000 | 0.000 | 0.000 | 0.002 | 0.001 | 0.003 | 234 | 8.58 |
| 16.8 | 0.007 | 0.000 | 0.000 | 0.000 | 0.000 | 0.000 | 0.000 | 0.000 | 86.1 | 3.16 |

The peaks at 1.5 keV are below. A peak's place in LAK is the energy that has the same share of the electrons above it.

| Phase | Binding energy (eV) | In LAK (eV) | Height (b/eV per atom) | Made of |
| --- | --- | --- | --- | --- |
| F1-219 | 2.9 ± <0.1 | 2.9 | 4790 | Au d 95% |
| F1-219 | 4.5 ± <0.1 | 4.5 | 3620 | Au d 91% |
| F1-219 | 13.4 ± <0.1 | 13.4 | 907 | I s 90% |
| F1-219 | 16.4 ± 0.3 | 16.7 | 345 | Cl s 93% |

### Au5I4Cl, polymorph F1, ordering F1-58

In r²SCAN, on a 3×3×2 mesh, the highest filled level is at 3.5328 eV. The settings and the last cycles are below, and then, as a sample of VASP's projections, those of the highest filled band at the first k-point. The atoms are 4 Cl, 16 I, 20 Au, in that order.

```
ENCUT = 500
ISMEAR = 0
SIGMA = 0.03
METAGGA = R2SCAN
LORBIT = 1
RWIGS = 1.1 1.39 1.36

       N       E                     dE             d eps       ncg     rms          rms(c)
DAV:   6    -0.142014345828E+04   -0.23337E-03   -0.30088E-03  9880   0.232E-01    0.192E-01
DAV:   7    -0.142014346539E+04   -0.71106E-05   -0.13207E-04  4472   0.128E-01
   1 F= -.14201435E+04 E0= -.14201435E+04  d E =-.205109E-44

band   260 # energy    3.53278663 # occ.  2.00000000
ion      s     py     pz     px    dxy    dyz    dz2    dxz  x2-y2  fy3x2   fxyz   fyz2    fz3   fxz2   fzx2    fx3    tot
    1  0.000  0.016  0.000  0.001  0.000  0.000  0.000  0.000  0.000  0.000  0.000  0.000  0.000  0.000  0.000  0.000  0.018
    2  0.000  0.001  0.000  0.000  0.000  0.000  0.000  0.000  0.000  0.000  0.000  0.000  0.000  0.000  0.000  0.000  0.001
    3  0.000  0.001  0.000  0.000  0.000  0.000  0.000  0.000  0.000  0.000  0.000  0.000  0.000  0.000  0.000  0.000  0.002
    4  0.000  0.001  0.000  0.000  0.000  0.000  0.000  0.000  0.000  0.000  0.000  0.000  0.000  0.000  0.000  0.000  0.001
    5  0.000  0.005  0.000  0.000  0.000  0.000  0.000  0.000  0.000  0.000  0.000  0.000  0.000  0.000  0.000  0.000  0.005
    6  0.000  0.027  0.000  0.004  0.000  0.000  0.000  0.000  0.000  0.000  0.000  0.000  0.000  0.000  0.000  0.000  0.032
    7  0.000  0.029  0.000  0.003  0.000  0.000  0.000  0.000  0.000  0.000  0.000  0.000  0.000  0.000  0.000  0.000  0.032
    8  0.000  0.006  0.000  0.001  0.000  0.000  0.000  0.000  0.000  0.000  0.000  0.000  0.000  0.000  0.000  0.000  0.007
    9  0.000  0.004  0.000  0.000  0.000  0.000  0.000  0.000  0.000  0.000  0.000  0.000  0.000  0.000  0.000  0.000  0.004
   10  0.000  0.030  0.000  0.002  0.000  0.000  0.000  0.000  0.000  0.000  0.000  0.000  0.000  0.000  0.000  0.000  0.033
   11  0.000  0.030  0.000  0.003  0.000  0.000  0.000  0.000  0.000  0.000  0.000  0.000  0.000  0.000  0.000  0.000  0.033
   12  0.000  0.003  0.000  0.000  0.000  0.000  0.000  0.000  0.000  0.000  0.000  0.000  0.000  0.000  0.000  0.000  0.003
   13  0.000  0.003  0.000  0.000  0.000  0.000  0.000  0.000  0.000  0.000  0.000  0.000  0.000  0.000  0.000  0.000  0.004
   14  0.000  0.029  0.000  0.003  0.000  0.000  0.000  0.000  0.000  0.000  0.000  0.000  0.000  0.000  0.000  0.000  0.032
   15  0.000  0.028  0.000  0.003  0.000  0.000  0.000  0.000  0.000  0.000  0.000  0.000  0.000  0.000  0.000  0.000  0.031
   16  0.000  0.032  0.000  0.003  0.000  0.000  0.000  0.000  0.000  0.000  0.000  0.000  0.000  0.000  0.000  0.000  0.035
   17  0.000  0.005  0.000  0.000  0.000  0.000  0.000  0.000  0.000  0.000  0.000  0.000  0.000  0.000  0.000  0.000  0.005
   18  0.000  0.028  0.000  0.004  0.000  0.000  0.000  0.000  0.000  0.000  0.000  0.000  0.000  0.000  0.000  0.000  0.032
   19  0.000  0.033  0.000  0.003  0.000  0.000  0.000  0.000  0.000  0.000  0.000  0.000  0.000  0.000  0.000  0.000  0.037
   20  0.000  0.006  0.000  0.000  0.000  0.000  0.000  0.000  0.000  0.000  0.000  0.000  0.000  0.000  0.000  0.000  0.006
   21  0.000  0.000  0.000  0.000  0.000  0.001  0.000  0.000  0.000  0.000  0.000  0.000  0.000  0.000  0.000  0.000  0.001
   22  0.000  0.000  0.000  0.000  0.001  0.001  0.000  0.000  0.000  0.000  0.000  0.000  0.000  0.000  0.000  0.000  0.002
   23  0.004  0.000  0.000  0.000  0.000  0.006  0.032  0.000  0.000  0.000  0.000  0.000  0.000  0.000  0.000  0.000  0.043
   24  0.003  0.000  0.000  0.000  0.000  0.006  0.034  0.001  0.000  0.000  0.000  0.000  0.000  0.000  0.000  0.000  0.044
   25  0.000  0.000  0.000  0.000  0.000  0.000  0.000  0.000  0.001  0.000  0.000  0.000  0.000  0.000  0.000  0.000  0.002
   26  0.000  0.000  0.000  0.000  0.000  0.000  0.000  0.000  0.000  0.000  0.000  0.000  0.000  0.000  0.000  0.000  0.001
   27  0.003  0.000  0.000  0.000  0.000  0.005  0.035  0.001  0.000  0.000  0.000  0.000  0.000  0.000  0.000  0.000  0.046
   28  0.003  0.000  0.000  0.000  0.000  0.006  0.034  0.001  0.000  0.000  0.000  0.000  0.000  0.000  0.000  0.000  0.045
   29  0.000  0.000  0.000  0.000  0.000  0.000  0.000  0.000  0.000  0.000  0.000  0.000  0.000  0.000  0.000  0.000  0.001
   30  0.000  0.000  0.000  0.000  0.000  0.000  0.000  0.000  0.000  0.000  0.000  0.000  0.000  0.000  0.000  0.000  0.001
   31  0.002  0.000  0.000  0.000  0.000  0.008  0.030  0.001  0.000  0.000  0.000  0.000  0.000  0.000  0.000  0.000  0.042
   32  0.003  0.000  0.000  0.000  0.000  0.004  0.035  0.001  0.000  0.000  0.000  0.000  0.000  0.000  0.000  0.000  0.044
   33  0.000  0.000  0.000  0.000  0.001  0.000  0.000  0.000  0.000  0.000  0.000  0.000  0.000  0.000  0.000  0.000  0.001
   34  0.000  0.000  0.000  0.000  0.000  0.000  0.000  0.000  0.000  0.000  0.000  0.000  0.000  0.000  0.000  0.000  0.001
   35  0.002  0.000  0.000  0.000  0.000  0.005  0.035  0.000  0.000  0.000  0.000  0.000  0.000  0.000  0.000  0.000  0.043
   36  0.003  0.000  0.000  0.000  0.000  0.005  0.035  0.000  0.000  0.000  0.000  0.000  0.000  0.000  0.000  0.000  0.044
   37  0.000  0.000  0.000  0.000  0.001  0.001  0.000  0.000  0.000  0.000  0.000  0.000  0.000  0.000  0.000  0.000  0.001
   38  0.000  0.000  0.000  0.000  0.001  0.001  0.000  0.000  0.000  0.000  0.000  0.000  0.000  0.000  0.000  0.000  0.002
   39  0.003  0.000  0.000  0.000  0.000  0.005  0.035  0.001  0.000  0.000  0.000  0.000  0.000  0.000  0.000  0.000  0.044
   40  0.002  0.000  0.000  0.000  0.000  0.007  0.030  0.001  0.000  0.000  0.000  0.000  0.000  0.000  0.000  0.000  0.041
tot    0.030  0.316  0.001  0.032  0.004  0.067  0.336  0.009  0.004  0.000  0.000  0.001  0.000  0.000  0.000  0.000  0.802
```

In LAK, on a 3×3×2 mesh, the highest filled level is at 3.7811 eV. The settings and the last cycles are below, and then, as a sample of VASP's projections, those of the highest filled band at the first k-point. The atoms are 4 Cl, 16 I, 20 Au, in that order.

```
ENCUT = 500
ISMEAR = 0
SIGMA = 0.03
METAGGA = LAK
LORBIT = 1
RWIGS = 1.1 1.39 1.36

       N       E                     dE             d eps       ncg     rms          rms(c)
DAV:  17     0.166040065011E+04   -0.46294E-04   -0.35898E-04  6784   0.109E-01    0.236E-01
DAV:  18     0.166040062641E+04   -0.23700E-04   -0.30739E-05  3200   0.303E-02
   1 F= 0.16604006E+04 E0= 0.16604006E+04  d E =-.183647E-30

band   260 # energy    3.78113167 # occ.  2.00000000
ion      s     py     pz     px    dxy    dyz    dz2    dxz  x2-y2  fy3x2   fxyz   fyz2    fz3   fxz2   fzx2    fx3    tot
    1  0.000  0.015  0.000  0.001  0.000  0.000  0.000  0.000  0.000  0.000  0.000  0.000  0.000  0.000  0.000  0.000  0.016
    2  0.000  0.001  0.000  0.000  0.000  0.000  0.000  0.000  0.000  0.000  0.000  0.000  0.000  0.000  0.000  0.000  0.001
    3  0.000  0.001  0.000  0.000  0.000  0.000  0.000  0.000  0.000  0.000  0.000  0.000  0.000  0.000  0.000  0.000  0.001
    4  0.000  0.001  0.000  0.000  0.000  0.000  0.000  0.000  0.000  0.000  0.000  0.000  0.000  0.000  0.000  0.000  0.001
    5  0.000  0.005  0.000  0.000  0.000  0.000  0.000  0.000  0.000  0.000  0.000  0.000  0.000  0.000  0.000  0.000  0.005
    6  0.000  0.027  0.000  0.004  0.000  0.000  0.000  0.000  0.000  0.000  0.000  0.000  0.000  0.000  0.000  0.000  0.032
    7  0.000  0.028  0.000  0.003  0.000  0.000  0.000  0.000  0.000  0.000  0.000  0.000  0.000  0.000  0.000  0.000  0.032
    8  0.000  0.006  0.000  0.001  0.000  0.000  0.000  0.000  0.000  0.000  0.000  0.000  0.000  0.000  0.000  0.000  0.006
    9  0.000  0.004  0.000  0.000  0.000  0.000  0.000  0.000  0.000  0.000  0.000  0.000  0.000  0.000  0.000  0.000  0.004
   10  0.000  0.030  0.000  0.002  0.000  0.000  0.000  0.000  0.000  0.000  0.000  0.000  0.000  0.000  0.000  0.000  0.032
   11  0.000  0.030  0.000  0.002  0.000  0.000  0.000  0.000  0.000  0.000  0.000  0.000  0.000  0.000  0.000  0.000  0.033
   12  0.000  0.002  0.000  0.000  0.000  0.000  0.000  0.000  0.000  0.000  0.000  0.000  0.000  0.000  0.000  0.000  0.003
   13  0.000  0.003  0.000  0.000  0.000  0.000  0.000  0.000  0.000  0.000  0.000  0.000  0.000  0.000  0.000  0.000  0.003
   14  0.000  0.028  0.000  0.003  0.000  0.000  0.000  0.000  0.000  0.000  0.000  0.000  0.000  0.000  0.000  0.000  0.032
   15  0.000  0.028  0.000  0.003  0.000  0.000  0.000  0.000  0.000  0.000  0.000  0.000  0.000  0.000  0.000  0.000  0.031
   16  0.000  0.031  0.000  0.003  0.000  0.000  0.000  0.000  0.000  0.000  0.000  0.000  0.000  0.000  0.000  0.000  0.035
   17  0.000  0.005  0.000  0.000  0.000  0.000  0.000  0.000  0.000  0.000  0.000  0.000  0.000  0.000  0.000  0.000  0.005
   18  0.000  0.028  0.000  0.004  0.000  0.000  0.000  0.000  0.000  0.000  0.000  0.000  0.000  0.000  0.000  0.000  0.032
   19  0.000  0.033  0.000  0.003  0.000  0.000  0.000  0.000  0.000  0.000  0.000  0.000  0.000  0.000  0.000  0.000  0.036
   20  0.000  0.005  0.000  0.000  0.000  0.000  0.000  0.000  0.000  0.000  0.000  0.000  0.000  0.000  0.000  0.000  0.006
   21  0.000  0.000  0.000  0.000  0.000  0.000  0.000  0.000  0.000  0.000  0.000  0.000  0.000  0.000  0.000  0.000  0.001
   22  0.000  0.000  0.000  0.000  0.001  0.001  0.000  0.000  0.000  0.000  0.000  0.000  0.000  0.000  0.000  0.000  0.002
   23  0.004  0.000  0.000  0.000  0.000  0.006  0.032  0.000  0.000  0.000  0.000  0.000  0.000  0.000  0.000  0.000  0.043
   24  0.003  0.000  0.000  0.000  0.000  0.006  0.035  0.001  0.000  0.000  0.000  0.000  0.000  0.000  0.000  0.000  0.045
   25  0.000  0.000  0.000  0.000  0.000  0.000  0.000  0.000  0.001  0.000  0.000  0.000  0.000  0.000  0.000  0.000  0.002
   26  0.000  0.000  0.000  0.000  0.000  0.000  0.000  0.000  0.000  0.000  0.000  0.000  0.000  0.000  0.000  0.000  0.001
   27  0.004  0.000  0.000  0.000  0.000  0.006  0.035  0.001  0.000  0.000  0.000  0.000  0.000  0.000  0.000  0.000  0.046
   28  0.004  0.000  0.000  0.000  0.000  0.006  0.034  0.001  0.000  0.000  0.000  0.000  0.000  0.000  0.000  0.000  0.045
   29  0.000  0.000  0.000  0.000  0.000  0.000  0.000  0.000  0.000  0.000  0.000  0.000  0.000  0.000  0.000  0.000  0.001
   30  0.000  0.000  0.000  0.000  0.000  0.000  0.000  0.000  0.000  0.000  0.000  0.000  0.000  0.000  0.000  0.000  0.001
   31  0.003  0.000  0.000  0.000  0.000  0.008  0.029  0.001  0.000  0.000  0.000  0.000  0.000  0.000  0.000  0.000  0.041
   32  0.003  0.000  0.000  0.000  0.000  0.004  0.035  0.001  0.000  0.000  0.000  0.000  0.000  0.000  0.000  0.000  0.044
   33  0.000  0.000  0.000  0.000  0.000  0.000  0.000  0.000  0.000  0.000  0.000  0.000  0.000  0.000  0.000  0.000  0.001
   34  0.000  0.000  0.000  0.000  0.000  0.000  0.000  0.000  0.000  0.000  0.000  0.000  0.000  0.000  0.000  0.000  0.001
   35  0.003  0.000  0.000  0.000  0.000  0.006  0.035  0.000  0.000  0.000  0.000  0.000  0.000  0.000  0.000  0.000  0.044
   36  0.003  0.000  0.000  0.000  0.000  0.005  0.035  0.000  0.000  0.000  0.000  0.000  0.000  0.000  0.000  0.000  0.044
   37  0.000  0.000  0.000  0.000  0.000  0.000  0.000  0.000  0.000  0.000  0.000  0.000  0.000  0.000  0.000  0.000  0.001
   38  0.000  0.000  0.000  0.000  0.001  0.001  0.000  0.000  0.000  0.000  0.000  0.000  0.000  0.000  0.000  0.000  0.002
   39  0.003  0.000  0.000  0.000  0.000  0.005  0.035  0.001  0.000  0.000  0.000  0.000  0.000  0.000  0.000  0.000  0.044
   40  0.003  0.000  0.000  0.000  0.000  0.008  0.029  0.001  0.000  0.000  0.000  0.000  0.000  0.000  0.000  0.000  0.041
tot    0.033  0.311  0.002  0.032  0.004  0.067  0.335  0.009  0.004  0.000  0.000  0.001  0.000  0.000  0.000  0.000  0.798
```

The filled states of r²SCAN, per eV and atom, summed from VASP's projections with a Gaussian of standard deviation 0.15 eV, and the two spectra in barns per eV and atom, are below. Rows with next to no filled states are left out.

| Binding energy (eV) | Cl s | Cl p | I s | I p | I d | Au s | Au p | Au d | At 1.5 keV | At 6 keV |
| --- | --- | --- | --- | --- | --- | --- | --- | --- | --- | --- |
| -0.2 | 0.000 | 0.000 | 0.000 | 0.002 | 0.000 | 0.000 | 0.000 | 0.003 | 38.1 | 1.5 |
| 0.0 | 0.000 | 0.001 | 0.000 | 0.010 | 0.000 | 0.001 | 0.000 | 0.017 | 132 | 5.18 |
| 0.2 | 0.000 | 0.004 | 0.000 | 0.034 | 0.000 | 0.008 | 0.001 | 0.077 | 325 | 12.8 |
| 0.4 | 0.000 | 0.008 | 0.001 | 0.078 | 0.001 | 0.022 | 0.002 | 0.187 | 578 | 22.8 |
| 0.6 | 0.000 | 0.011 | 0.001 | 0.113 | 0.001 | 0.028 | 0.004 | 0.243 | 797 | 31.6 |
| 0.8 | 0.000 | 0.012 | 0.001 | 0.160 | 0.001 | 0.032 | 0.005 | 0.267 | 958 | 38.3 |
| 1.0 | 0.000 | 0.015 | 0.001 | 0.247 | 0.001 | 0.032 | 0.005 | 0.274 | 1100 | 44.4 |
| 1.2 | 0.000 | 0.019 | 0.001 | 0.361 | 0.001 | 0.028 | 0.007 | 0.291 | 1230 | 49.9 |
| 1.4 | 0.000 | 0.022 | 0.002 | 0.408 | 0.001 | 0.021 | 0.007 | 0.308 | 1320 | 53.3 |
| 1.6 | 0.000 | 0.026 | 0.002 | 0.314 | 0.002 | 0.015 | 0.008 | 0.332 | 1390 | 55.3 |
| 1.8 | 0.000 | 0.047 | 0.002 | 0.240 | 0.001 | 0.015 | 0.014 | 0.413 | 1530 | 59.9 |
| 2.0 | 0.000 | 0.079 | 0.002 | 0.263 | 0.001 | 0.018 | 0.021 | 0.488 | 1800 | 69.3 |
| 2.2 | 0.000 | 0.093 | 0.002 | 0.263 | 0.001 | 0.016 | 0.022 | 0.598 | 2250 | 85.9 |
| 2.4 | 0.000 | 0.088 | 0.002 | 0.240 | 0.001 | 0.017 | 0.023 | 0.877 | 3020 | 114 |
| 2.6 | 0.000 | 0.072 | 0.001 | 0.201 | 0.001 | 0.024 | 0.025 | 1.386 | 3970 | 148 |
| 2.8 | 0.000 | 0.067 | 0.001 | 0.164 | 0.002 | 0.029 | 0.024 | 1.755 | 4640 | 173 |
| 3.0 | 0.000 | 0.064 | 0.002 | 0.141 | 0.002 | 0.026 | 0.020 | 1.691 | 4710 | 175 |
| 3.2 | 0.000 | 0.050 | 0.002 | 0.114 | 0.002 | 0.029 | 0.018 | 1.541 | 4310 | 161 |
| 3.4 | 0.000 | 0.037 | 0.004 | 0.123 | 0.002 | 0.039 | 0.020 | 1.249 | 3660 | 137 |
| 3.6 | 0.000 | 0.036 | 0.005 | 0.155 | 0.002 | 0.039 | 0.024 | 0.948 | 2990 | 113 |
| 3.8 | 0.000 | 0.042 | 0.005 | 0.178 | 0.002 | 0.025 | 0.028 | 0.714 | 2550 | 97.1 |
| 4.0 | 0.000 | 0.050 | 0.005 | 0.198 | 0.003 | 0.022 | 0.031 | 0.712 | 2520 | 96.4 |
| 4.2 | 0.000 | 0.051 | 0.005 | 0.194 | 0.004 | 0.029 | 0.030 | 0.861 | 2940 | 112 |
| 4.4 | 0.001 | 0.059 | 0.006 | 0.219 | 0.005 | 0.041 | 0.030 | 1.272 | 3470 | 131 |
| 4.6 | 0.001 | 0.065 | 0.005 | 0.219 | 0.005 | 0.046 | 0.026 | 1.354 | 3490 | 132 |
| 4.8 | 0.000 | 0.062 | 0.002 | 0.151 | 0.004 | 0.040 | 0.015 | 0.937 | 2810 | 106 |
| 5.0 | 0.000 | 0.065 | 0.001 | 0.074 | 0.002 | 0.025 | 0.005 | 0.562 | 1910 | 71.9 |
| 5.2 | 0.000 | 0.041 | 0.002 | 0.071 | 0.003 | 0.019 | 0.002 | 0.315 | 1260 | 48.2 |
| 5.4 | 0.000 | 0.019 | 0.008 | 0.136 | 0.006 | 0.038 | 0.002 | 0.240 | 1000 | 39.6 |
| 5.6 | 0.001 | 0.026 | 0.015 | 0.182 | 0.007 | 0.056 | 0.003 | 0.250 | 980 | 39.9 |
| 5.8 | 0.001 | 0.060 | 0.021 | 0.179 | 0.006 | 0.064 | 0.003 | 0.254 | 1020 | 41.5 |
| 6.0 | 0.002 | 0.098 | 0.025 | 0.172 | 0.005 | 0.072 | 0.003 | 0.274 | 990 | 40.2 |
| 6.2 | 0.005 | 0.096 | 0.019 | 0.121 | 0.004 | 0.059 | 0.002 | 0.218 | 845 | 34 |
| 6.4 | 0.009 | 0.093 | 0.012 | 0.067 | 0.002 | 0.045 | 0.002 | 0.157 | 615 | 24.5 |
| 6.6 | 0.005 | 0.053 | 0.007 | 0.036 | 0.001 | 0.028 | 0.001 | 0.084 | 367 | 14.6 |
| 6.8 | 0.001 | 0.014 | 0.002 | 0.012 | 0.000 | 0.009 | 0.000 | 0.023 | 166 | 6.6 |
| 7.0 | 0.000 | 0.002 | 0.000 | 0.002 | 0.000 | 0.001 | 0.000 | 0.003 | 52.4 | 2.11 |
| 12.6 | 0.000 | 0.000 | 0.001 | 0.000 | 0.000 | 0.000 | 0.000 | 0.000 | 25.4 | 1.74 |
| 12.8 | 0.000 | 0.000 | 0.024 | 0.000 | 0.000 | 0.000 | 0.001 | 0.000 | 115 | 7.84 |
| 13.0 | 0.000 | 0.000 | 0.195 | 0.001 | 0.000 | 0.001 | 0.004 | 0.002 | 330 | 22.4 |
| 13.2 | 0.000 | 0.000 | 0.541 | 0.003 | 0.000 | 0.006 | 0.010 | 0.009 | 633 | 42.7 |
| 13.4 | 0.001 | 0.000 | 0.808 | 0.006 | 0.000 | 0.015 | 0.011 | 0.024 | 851 | 57.1 |
| 13.6 | 0.001 | 0.000 | 0.751 | 0.006 | 0.000 | 0.019 | 0.008 | 0.028 | 813 | 54.3 |
| 13.8 | 0.001 | 0.000 | 0.412 | 0.003 | 0.000 | 0.012 | 0.003 | 0.016 | 548 | 36.5 |
| 14.0 | 0.000 | 0.000 | 0.105 | 0.001 | 0.000 | 0.004 | 0.001 | 0.004 | 252 | 16.8 |
| 14.2 | 0.000 | 0.000 | 0.008 | 0.000 | 0.000 | 0.000 | 0.000 | 0.000 | 75.8 | 5.04 |
| 16.0 | 0.008 | 0.000 | 0.000 | 0.000 | 0.000 | 0.000 | 0.000 | 0.000 | 84.8 | 3.11 |
| 16.2 | 0.121 | 0.001 | 0.000 | 0.000 | 0.000 | 0.002 | 0.001 | 0.003 | 230 | 8.43 |
| 16.4 | 0.360 | 0.002 | 0.001 | 0.000 | 0.000 | 0.006 | 0.004 | 0.009 | 342 | 12.6 |
| 16.6 | 0.209 | 0.001 | 0.000 | 0.000 | 0.000 | 0.003 | 0.002 | 0.005 | 280 | 10.3 |
| 16.8 | 0.023 | 0.000 | 0.000 | 0.000 | 0.000 | 0.000 | 0.000 | 0.001 | 126 | 4.63 |
| 17.0 | 0.000 | 0.000 | 0.000 | 0.000 | 0.000 | 0.000 | 0.000 | 0.000 | 31.1 | 1.14 |

The peaks at 1.5 keV are below. A peak's place in LAK is the energy that has the same share of the electrons above it.

| Phase | Binding energy (eV) | In LAK (eV) | Height (b/eV per atom) | Made of |
| --- | --- | --- | --- | --- |
| F1-58 | 2.9 ± <0.1 | 2.9 | 4750 | Au d 94% |
| F1-58 | 4.5 ± <0.1 | 4.5 | 3580 | Au d 91% |
| F1-58 | 13.5 ± <0.1 | 13.5 | 868 | I s 90% |
| F1-58 | 16.4 ± 0.3 | 16.7 | 342 | Cl s 93% |

### AuI3, a competing phase

In r²SCAN, on a 4×4×2 mesh, the highest filled level is at 2.5933 eV. The settings and the last cycles are below, and then, as a sample of VASP's projections, those of the highest filled band at the first k-point. The atoms are 24 I, 8 Au, in that order.

```
ENCUT = 500
ISMEAR = 0
SIGMA = 0.03
METAGGA = R2SCAN
LORBIT = 1
RWIGS = 1.39 1.36

       N       E                     dE             d eps       ncg     rms          rms(c)
DAV:  10    -0.990962132260E+03   -0.67099E-04   -0.49643E-04  9856   0.111E-01    0.636E-02
DAV:  11    -0.990962133889E+03   -0.16287E-05   -0.15899E-05  4184   0.353E-02
   1 F= -.99096213E+03 E0= -.99096213E+03  d E =-.910692E-31

band   160 # energy    2.58919241 # occ.  2.00000000
ion      s     py     pz     px    dxy    dyz    dz2    dxz  x2-y2  fy3x2   fxyz   fyz2    fz3   fxz2   fzx2    fx3    tot
    1  0.000  0.012  0.000  0.021  0.000  0.000  0.000  0.000  0.000  0.000  0.000  0.000  0.000  0.000  0.000  0.000  0.034
    2  0.000  0.012  0.000  0.021  0.000  0.000  0.000  0.000  0.000  0.000  0.000  0.000  0.000  0.000  0.000  0.000  0.034
    3  0.000  0.012  0.000  0.021  0.000  0.000  0.000  0.000  0.000  0.000  0.000  0.000  0.000  0.000  0.000  0.000  0.034
    4  0.000  0.012  0.000  0.021  0.000  0.000  0.000  0.000  0.000  0.000  0.000  0.000  0.000  0.000  0.000  0.000  0.034
    5  0.000  0.002  0.001  0.018  0.000  0.000  0.000  0.000  0.000  0.000  0.000  0.000  0.000  0.000  0.000  0.000  0.020
    6  0.000  0.002  0.001  0.018  0.000  0.000  0.000  0.000  0.000  0.000  0.000  0.000  0.000  0.000  0.000  0.000  0.020
    7  0.000  0.002  0.001  0.018  0.000  0.000  0.000  0.000  0.000  0.000  0.000  0.000  0.000  0.000  0.000  0.000  0.020
    8  0.000  0.002  0.001  0.018  0.000  0.000  0.000  0.000  0.000  0.000  0.000  0.000  0.000  0.000  0.000  0.000  0.020
    9  0.000  0.000  0.000  0.023  0.000  0.000  0.000  0.000  0.000  0.000  0.000  0.000  0.000  0.000  0.000  0.000  0.024
   10  0.000  0.000  0.000  0.023  0.000  0.000  0.000  0.000  0.000  0.000  0.000  0.000  0.000  0.000  0.000  0.000  0.024
   11  0.000  0.000  0.000  0.023  0.000  0.000  0.000  0.000  0.000  0.000  0.000  0.000  0.000  0.000  0.000  0.000  0.024
   12  0.000  0.000  0.000  0.023  0.000  0.000  0.000  0.000  0.000  0.000  0.000  0.000  0.000  0.000  0.000  0.000  0.024
   13  0.000  0.007  0.000  0.025  0.000  0.000  0.000  0.000  0.000  0.000  0.000  0.000  0.000  0.000  0.000  0.000  0.033
   14  0.000  0.007  0.000  0.025  0.000  0.000  0.000  0.000  0.000  0.000  0.000  0.000  0.000  0.000  0.000  0.000  0.033
   15  0.000  0.007  0.000  0.025  0.000  0.000  0.000  0.000  0.000  0.000  0.000  0.000  0.000  0.000  0.000  0.000  0.033
   16  0.000  0.007  0.000  0.025  0.000  0.000  0.000  0.000  0.000  0.000  0.000  0.000  0.000  0.000  0.000  0.000  0.033
   17  0.000  0.008  0.001  0.011  0.000  0.000  0.000  0.000  0.000  0.000  0.000  0.000  0.000  0.000  0.000  0.000  0.020
   18  0.000  0.008  0.001  0.011  0.000  0.000  0.000  0.000  0.000  0.000  0.000  0.000  0.000  0.000  0.000  0.000  0.020
   19  0.000  0.008  0.001  0.011  0.000  0.000  0.000  0.000  0.000  0.000  0.000  0.000  0.000  0.000  0.000  0.000  0.020
   20  0.000  0.008  0.001  0.011  0.000  0.000  0.000  0.000  0.000  0.000  0.000  0.000  0.000  0.000  0.000  0.000  0.020
   21  0.000  0.003  0.000  0.026  0.000  0.000  0.000  0.000  0.000  0.000  0.000  0.000  0.000  0.000  0.000  0.000  0.029
   22  0.000  0.003  0.000  0.026  0.000  0.000  0.000  0.000  0.000  0.000  0.000  0.000  0.000  0.000  0.000  0.000  0.029
   23  0.000  0.003  0.000  0.026  0.000  0.000  0.000  0.000  0.000  0.000  0.000  0.000  0.000  0.000  0.000  0.000  0.029
   24  0.000  0.003  0.000  0.026  0.000  0.000  0.000  0.000  0.000  0.000  0.000  0.000  0.000  0.000  0.000  0.000  0.029
   25  0.001  0.000  0.000  0.001  0.000  0.001  0.000  0.000  0.000  0.000  0.000  0.000  0.000  0.000  0.000  0.000  0.003
   26  0.001  0.000  0.000  0.001  0.000  0.001  0.000  0.000  0.000  0.000  0.000  0.000  0.000  0.000  0.000  0.000  0.003
   27  0.001  0.000  0.000  0.001  0.000  0.001  0.000  0.000  0.000  0.000  0.000  0.000  0.000  0.000  0.000  0.000  0.003
   28  0.001  0.000  0.000  0.001  0.000  0.001  0.000  0.000  0.000  0.000  0.000  0.000  0.000  0.000  0.000  0.000  0.003
   29  0.000  0.000  0.000  0.001  0.005  0.000  0.000  0.000  0.001  0.000  0.000  0.000  0.000  0.000  0.000  0.000  0.009
   30  0.000  0.000  0.000  0.001  0.005  0.000  0.000  0.000  0.001  0.000  0.000  0.000  0.000  0.000  0.000  0.000  0.009
   31  0.000  0.000  0.000  0.001  0.005  0.000  0.000  0.000  0.001  0.000  0.000  0.000  0.000  0.000  0.000  0.000  0.009
   32  0.000  0.000  0.000  0.001  0.005  0.000  0.000  0.000  0.001  0.000  0.000  0.000  0.000  0.000  0.000  0.000  0.009
tot    0.006  0.130  0.010  0.501  0.022  0.004  0.001  0.002  0.006  0.003  0.000  0.000  0.000  0.000  0.000  0.003  0.688
```

In LAK, on a 4×4×2 mesh, the highest filled level is at 2.8349 eV. The settings and the last cycles are below, and then, as a sample of VASP's projections, those of the highest filled band at the first k-point. The atoms are 24 I, 8 Au, in that order.

```
ENCUT = 500
ISMEAR = 0
SIGMA = 0.03
METAGGA = LAK
LORBIT = 1
RWIGS = 1.39 1.36

       N       E                     dE             d eps       ncg     rms          rms(c)
DAV:  10     0.125529614058E+04   -0.14382E-03   -0.93684E-04 11080   0.155E-01    0.875E-02
DAV:  11     0.125529612714E+04   -0.13442E-04   -0.18603E-05  4336   0.301E-02
   1 F= 0.12552961E+04 E0= 0.12552961E+04  d E =-.546023E-21

band   160 # energy    2.83493849 # occ.  2.00000000
ion      s     py     pz     px    dxy    dyz    dz2    dxz  x2-y2  fy3x2   fxyz   fyz2    fz3   fxz2   fzx2    fx3    tot
    1  0.000  0.011  0.000  0.022  0.000  0.000  0.000  0.000  0.000  0.000  0.000  0.000  0.000  0.000  0.000  0.000  0.033
    2  0.000  0.011  0.000  0.022  0.000  0.000  0.000  0.000  0.000  0.000  0.000  0.000  0.000  0.000  0.000  0.000  0.033
    3  0.000  0.011  0.000  0.022  0.000  0.000  0.000  0.000  0.000  0.000  0.000  0.000  0.000  0.000  0.000  0.000  0.033
    4  0.000  0.011  0.000  0.022  0.000  0.000  0.000  0.000  0.000  0.000  0.000  0.000  0.000  0.000  0.000  0.000  0.033
    5  0.000  0.002  0.001  0.019  0.000  0.000  0.000  0.000  0.000  0.000  0.000  0.000  0.000  0.000  0.000  0.000  0.021
    6  0.000  0.002  0.001  0.019  0.000  0.000  0.000  0.000  0.000  0.000  0.000  0.000  0.000  0.000  0.000  0.000  0.021
    7  0.000  0.002  0.001  0.019  0.000  0.000  0.000  0.000  0.000  0.000  0.000  0.000  0.000  0.000  0.000  0.000  0.021
    8  0.000  0.002  0.001  0.019  0.000  0.000  0.000  0.000  0.000  0.000  0.000  0.000  0.000  0.000  0.000  0.000  0.021
    9  0.000  0.000  0.000  0.024  0.000  0.000  0.000  0.000  0.000  0.000  0.000  0.000  0.000  0.000  0.000  0.000  0.025
   10  0.000  0.000  0.000  0.024  0.000  0.000  0.000  0.000  0.000  0.000  0.000  0.000  0.000  0.000  0.000  0.000  0.025
   11  0.000  0.000  0.000  0.024  0.000  0.000  0.000  0.000  0.000  0.000  0.000  0.000  0.000  0.000  0.000  0.000  0.025
   12  0.000  0.000  0.000  0.024  0.000  0.000  0.000  0.000  0.000  0.000  0.000  0.000  0.000  0.000  0.000  0.000  0.025
   13  0.000  0.006  0.000  0.025  0.000  0.000  0.000  0.000  0.000  0.000  0.000  0.000  0.000  0.000  0.000  0.000  0.032
   14  0.000  0.006  0.000  0.025  0.000  0.000  0.000  0.000  0.000  0.000  0.000  0.000  0.000  0.000  0.000  0.000  0.032
   15  0.000  0.006  0.000  0.025  0.000  0.000  0.000  0.000  0.000  0.000  0.000  0.000  0.000  0.000  0.000  0.000  0.032
   16  0.000  0.006  0.000  0.025  0.000  0.000  0.000  0.000  0.000  0.000  0.000  0.000  0.000  0.000  0.000  0.000  0.032
   17  0.000  0.007  0.000  0.011  0.000  0.000  0.000  0.000  0.000  0.000  0.000  0.000  0.000  0.000  0.000  0.000  0.019
   18  0.000  0.007  0.000  0.011  0.000  0.000  0.000  0.000  0.000  0.000  0.000  0.000  0.000  0.000  0.000  0.000  0.019
   19  0.000  0.007  0.000  0.011  0.000  0.000  0.000  0.000  0.000  0.000  0.000  0.000  0.000  0.000  0.000  0.000  0.019
   20  0.000  0.007  0.000  0.011  0.000  0.000  0.000  0.000  0.000  0.000  0.000  0.000  0.000  0.000  0.000  0.000  0.019
   21  0.000  0.002  0.000  0.028  0.000  0.000  0.000  0.000  0.000  0.000  0.000  0.000  0.000  0.000  0.000  0.000  0.030
   22  0.000  0.002  0.000  0.028  0.000  0.000  0.000  0.000  0.000  0.000  0.000  0.000  0.000  0.000  0.000  0.000  0.030
   23  0.000  0.002  0.000  0.028  0.000  0.000  0.000  0.000  0.000  0.000  0.000  0.000  0.000  0.000  0.000  0.000  0.030
   24  0.000  0.002  0.000  0.028  0.000  0.000  0.000  0.000  0.000  0.000  0.000  0.000  0.000  0.000  0.000  0.000  0.030
   25  0.001  0.000  0.000  0.001  0.000  0.001  0.000  0.000  0.000  0.000  0.000  0.000  0.000  0.000  0.000  0.000  0.003
   26  0.001  0.000  0.000  0.001  0.000  0.001  0.000  0.000  0.000  0.000  0.000  0.000  0.000  0.000  0.000  0.000  0.003
   27  0.001  0.000  0.000  0.001  0.000  0.001  0.000  0.000  0.000  0.000  0.000  0.000  0.000  0.000  0.000  0.000  0.003
   28  0.001  0.000  0.000  0.001  0.000  0.001  0.000  0.000  0.000  0.000  0.000  0.000  0.000  0.000  0.000  0.000  0.003
   29  0.000  0.000  0.000  0.001  0.004  0.000  0.000  0.000  0.001  0.000  0.000  0.000  0.000  0.000  0.000  0.000  0.008
   30  0.000  0.000  0.000  0.001  0.004  0.000  0.000  0.000  0.001  0.000  0.000  0.000  0.000  0.000  0.000  0.000  0.008
   31  0.000  0.000  0.000  0.001  0.004  0.000  0.000  0.000  0.001  0.000  0.000  0.000  0.000  0.000  0.000  0.000  0.008
   32  0.000  0.000  0.000  0.001  0.004  0.000  0.000  0.000  0.001  0.000  0.000  0.000  0.000  0.000  0.000  0.000  0.008
tot    0.006  0.115  0.008  0.520  0.020  0.004  0.001  0.002  0.005  0.004  0.000  0.000  0.000  0.000  0.000  0.003  0.687
```

The filled states of r²SCAN, per eV and atom, summed from VASP's projections with a Gaussian of standard deviation 0.15 eV, and the two spectra in barns per eV and atom, are below. Rows with next to no filled states are left out.

| Binding energy (eV) | I s | I p | I d | Au s | Au p | Au d | At 1.5 keV | At 6 keV |
| --- | --- | --- | --- | --- | --- | --- | --- | --- |
| -0.4 | 0.000 | 0.002 | 0.000 | 0.000 | 0.000 | 0.000 | 37 | 1.7 |
| -0.2 | 0.000 | 0.038 | 0.000 | 0.000 | 0.000 | 0.002 | 162 | 7.38 |
| 0.0 | 0.001 | 0.228 | 0.001 | 0.002 | 0.002 | 0.017 | 467 | 21.2 |
| 0.2 | 0.003 | 0.663 | 0.002 | 0.005 | 0.006 | 0.071 | 923 | 41.7 |
| 0.4 | 0.005 | 1.017 | 0.002 | 0.007 | 0.008 | 0.127 | 1290 | 58.2 |
| 0.6 | 0.006 | 0.965 | 0.003 | 0.007 | 0.009 | 0.131 | 1390 | 62.4 |
| 0.8 | 0.007 | 0.819 | 0.003 | 0.007 | 0.009 | 0.118 | 1270 | 56.9 |
| 1.0 | 0.007 | 0.656 | 0.003 | 0.006 | 0.009 | 0.096 | 1090 | 49 |
| 1.2 | 0.008 | 0.567 | 0.002 | 0.004 | 0.009 | 0.090 | 961 | 43 |
| 1.4 | 0.008 | 0.527 | 0.002 | 0.004 | 0.009 | 0.099 | 873 | 38.9 |
| 1.6 | 0.006 | 0.443 | 0.002 | 0.003 | 0.010 | 0.091 | 786 | 35 |
| 1.8 | 0.006 | 0.370 | 0.002 | 0.003 | 0.015 | 0.075 | 721 | 32.1 |
| 2.0 | 0.006 | 0.385 | 0.002 | 0.004 | 0.022 | 0.085 | 709 | 31.7 |
| 2.2 | 0.006 | 0.371 | 0.002 | 0.004 | 0.024 | 0.093 | 726 | 32.3 |
| 2.4 | 0.006 | 0.379 | 0.002 | 0.004 | 0.027 | 0.102 | 757 | 33.4 |
| 2.6 | 0.005 | 0.311 | 0.002 | 0.007 | 0.024 | 0.115 | 877 | 37.8 |
| 2.8 | 0.006 | 0.287 | 0.001 | 0.026 | 0.024 | 0.222 | 1220 | 50.8 |
| 3.0 | 0.010 | 0.343 | 0.002 | 0.071 | 0.025 | 0.543 | 1610 | 66.1 |
| 3.2 | 0.010 | 0.334 | 0.001 | 0.071 | 0.024 | 0.563 | 1600 | 65.3 |
| 3.4 | 0.005 | 0.252 | 0.001 | 0.021 | 0.021 | 0.207 | 1240 | 50.2 |
| 3.6 | 0.002 | 0.109 | 0.001 | 0.002 | 0.009 | 0.144 | 1280 | 49.4 |
| 3.8 | 0.001 | 0.061 | 0.003 | 0.001 | 0.002 | 0.719 | 2030 | 76 |
| 4.0 | 0.002 | 0.093 | 0.005 | 0.003 | 0.001 | 1.177 | 2890 | 108 |
| 4.2 | 0.007 | 0.145 | 0.006 | 0.009 | 0.001 | 1.192 | 3230 | 121 |
| 4.4 | 0.018 | 0.192 | 0.010 | 0.029 | 0.002 | 1.142 | 2910 | 110 |
| 4.6 | 0.016 | 0.144 | 0.007 | 0.029 | 0.002 | 0.657 | 2030 | 77.4 |
| 4.8 | 0.006 | 0.052 | 0.002 | 0.009 | 0.001 | 0.190 | 1220 | 46.7 |
| 5.0 | 0.014 | 0.077 | 0.003 | 0.003 | 0.001 | 0.229 | 1020 | 39.5 |
| 5.2 | 0.028 | 0.157 | 0.006 | 0.011 | 0.001 | 0.435 | 1270 | 50.1 |
| 5.4 | 0.028 | 0.205 | 0.008 | 0.037 | 0.002 | 0.425 | 1590 | 63.4 |
| 5.6 | 0.034 | 0.341 | 0.013 | 0.078 | 0.003 | 0.602 | 1710 | 68.9 |
| 5.8 | 0.020 | 0.260 | 0.010 | 0.056 | 0.002 | 0.472 | 1360 | 54.7 |
| 6.0 | 0.004 | 0.056 | 0.002 | 0.011 | 0.000 | 0.104 | 688 | 27.7 |
| 6.2 | 0.000 | 0.003 | 0.000 | 0.001 | 0.000 | 0.005 | 207 | 8.3 |
| 11.4 | 0.006 | 0.000 | 0.000 | 0.000 | 0.000 | 0.000 | 106 | 7.13 |
| 11.6 | 0.140 | 0.001 | 0.000 | 0.000 | 0.001 | 0.004 | 373 | 25.1 |
| 11.8 | 0.718 | 0.003 | 0.000 | 0.002 | 0.006 | 0.019 | 780 | 52.5 |
| 12.0 | 1.082 | 0.005 | 0.000 | 0.007 | 0.009 | 0.025 | 1030 | 69.7 |
| 12.2 | 0.796 | 0.004 | 0.000 | 0.008 | 0.006 | 0.013 | 963 | 65.2 |
| 12.4 | 0.573 | 0.002 | 0.000 | 0.007 | 0.004 | 0.007 | 752 | 51 |
| 12.6 | 0.407 | 0.001 | 0.000 | 0.004 | 0.003 | 0.008 | 598 | 40.5 |
| 12.8 | 0.459 | 0.001 | 0.000 | 0.001 | 0.004 | 0.016 | 517 | 34.7 |
| 13.0 | 0.336 | 0.001 | 0.000 | 0.001 | 0.003 | 0.011 | 438 | 29.4 |
| 13.2 | 0.212 | 0.002 | 0.000 | 0.007 | 0.002 | 0.005 | 389 | 26.3 |
| 13.4 | 0.410 | 0.004 | 0.000 | 0.018 | 0.003 | 0.007 | 372 | 25.2 |
| 13.6 | 0.242 | 0.002 | 0.000 | 0.011 | 0.001 | 0.004 | 273 | 18.6 |
| 13.8 | 0.032 | 0.000 | 0.000 | 0.001 | 0.000 | 0.001 | 123 | 8.33 |
| 14.0 | 0.001 | 0.000 | 0.000 | 0.000 | 0.000 | 0.000 | 31.4 | 2.13 |

The peaks at 1.5 keV are below. A peak's place in LAK is the energy that has the same share of the electrons above it.

| Phase | Binding energy (eV) | In LAK (eV) | Height (b/eV per atom) | Made of |
| --- | --- | --- | --- | --- |
| AuI3 | 0.6 ± <0.1 | 0.6 | 1390 | I p 74%, Au d 24% |
| AuI3 | 3.1 ± <0.1 | 3.1 | 1680 | Au d 73%, I p 22% |
| AuI3 | 4.2 ± <0.1 | 4.2 | 3230 | Au d 94% |
| AuI3 | 5.6 ± <0.1 | 5.6 | 1710 | Au d 78%, I p 17% |
| AuI3 | 12.0 ± <0.1 | 12.0 | 1030 | I s 93% |

### Au, a competing phase

In r²SCAN, on a 16×16×16 mesh, the Fermi level is at 8.4047 eV. The settings and the last cycles are below, and then, as a sample of VASP's projections, those of the highest filled band at the first k-point. The atoms are 1 Au, in that order.

```
ENCUT = 500
ISMEAR = 0
SIGMA = 0.1
METAGGA = R2SCAN
LORBIT = 1
RWIGS = 1.36

       N       E                     dE             d eps       ncg     rms          rms(c)
DAV:   6    -0.498871970980E+02   -0.29542E-05   -0.63013E-07  5930   0.192E-02    0.152E-03
DAV:   7    -0.498871971951E+02   -0.97067E-07   -0.12618E-07  3438   0.574E-03
   1 F= -.49887197E+02 E0= -.49886600E+02  d E =-.119536E-02

band    10 # energy    5.03746413 # occ.  2.00000000
ion      s     py     pz     px    dxy    dyz    dz2    dxz  x2-y2  fy3x2   fxyz   fyz2    fz3   fxz2   fzx2    fx3    tot
    1  0.000  0.000  0.000  0.000  0.000  0.000  0.922  0.000  0.011  0.000  0.000  0.000  0.000  0.000  0.000  0.000  0.933
```

In LAK, on a 16×16×16 mesh, the Fermi level is at 8.8358 eV. The settings and the last cycles are below, and then, as a sample of VASP's projections, those of the highest filled band at the first k-point. The atoms are 1 Au, in that order.

```
ENCUT = 500
ISMEAR = 0
SIGMA = 0.1
METAGGA = LAK
LORBIT = 1
RWIGS = 1.36

       N       E                     dE             d eps       ncg     rms          rms(c)
DAV:   6     0.565319766975E+02   -0.15720E-04   -0.30006E-05  7826   0.779E-02    0.438E-03
DAV:   7     0.565319768091E+02    0.11156E-06   -0.20762E-07  3802   0.164E-02
   1 F= 0.56531977E+02 E0= 0.56532601E+02  d E =-.124794E-02

band    10 # energy    5.32888820 # occ.  2.00000000
ion      s     py     pz     px    dxy    dyz    dz2    dxz  x2-y2  fy3x2   fxyz   fyz2    fz3   fxz2   fzx2    fx3    tot
    1  0.000  0.000  0.000  0.000  0.000  0.000  0.934  0.000  0.000  0.000  0.000  0.000  0.000  0.000  0.000  0.000  0.934
```

The filled states of r²SCAN, per eV and atom, summed from VASP's projections with a Gaussian of standard deviation 0.15 eV, and the two spectra in barns per eV and atom, are below. Rows with next to no filled states are left out.

| Binding energy (eV) | Au s | Au p | Au d | Au f | At 1.5 keV | At 6 keV |
| --- | --- | --- | --- | --- | --- | --- |
| -0.4 | 0.000 | 0.000 | 0.001 | 0.000 | 30.7 | 1.31 |
| -0.2 | 0.004 | 0.003 | 0.014 | 0.000 | 118 | 5.04 |
| 0.0 | 0.022 | 0.018 | 0.077 | 0.000 | 286 | 12.2 |
| 0.2 | 0.049 | 0.044 | 0.183 | 0.001 | 437 | 18.7 |
| 0.4 | 0.044 | 0.042 | 0.156 | 0.001 | 435 | 18.6 |
| 0.6 | 0.021 | 0.024 | 0.072 | 0.001 | 339 | 14.5 |
| 0.8 | 0.014 | 0.013 | 0.058 | 0.000 | 346 | 14.4 |
| 1.0 | 0.032 | 0.022 | 0.167 | 0.001 | 511 | 20.7 |
| 1.2 | 0.046 | 0.028 | 0.290 | 0.001 | 647 | 25.9 |
| 1.4 | 0.027 | 0.021 | 0.193 | 0.000 | 672 | 26.4 |
| 1.6 | 0.009 | 0.010 | 0.121 | 0.000 | 1010 | 38.3 |
| 1.8 | 0.011 | 0.009 | 0.552 | 0.001 | 2240 | 83.3 |
| 2.0 | 0.028 | 0.019 | 1.650 | 0.003 | 4070 | 151 |
| 2.2 | 0.022 | 0.017 | 2.299 | 0.004 | 5300 | 195 |
| 2.4 | 0.009 | 0.013 | 1.968 | 0.005 | 5320 | 196 |
| 2.6 | 0.008 | 0.017 | 1.671 | 0.005 | 4750 | 175 |
| 2.8 | 0.011 | 0.020 | 1.398 | 0.005 | 4360 | 161 |
| 3.0 | 0.017 | 0.028 | 1.611 | 0.007 | 4360 | 161 |
| 3.2 | 0.017 | 0.032 | 1.552 | 0.006 | 4540 | 168 |
| 3.4 | 0.021 | 0.039 | 1.767 | 0.008 | 4740 | 176 |
| 3.6 | 0.019 | 0.038 | 1.814 | 0.008 | 4700 | 174 |
| 3.8 | 0.014 | 0.038 | 1.477 | 0.006 | 4400 | 164 |
| 4.0 | 0.023 | 0.050 | 1.419 | 0.006 | 4310 | 161 |
| 4.2 | 0.036 | 0.058 | 1.544 | 0.006 | 4730 | 177 |
| 4.4 | 0.033 | 0.064 | 2.048 | 0.007 | 5460 | 203 |
| 4.6 | 0.031 | 0.062 | 2.290 | 0.007 | 5820 | 217 |
| 4.8 | 0.038 | 0.060 | 1.992 | 0.006 | 5520 | 206 |
| 5.0 | 0.033 | 0.050 | 1.682 | 0.006 | 4950 | 184 |
| 5.2 | 0.022 | 0.045 | 1.590 | 0.006 | 4490 | 167 |
| 5.4 | 0.016 | 0.048 | 1.501 | 0.005 | 4070 | 152 |
| 5.6 | 0.015 | 0.046 | 1.261 | 0.004 | 3600 | 134 |
| 5.8 | 0.022 | 0.039 | 1.060 | 0.003 | 3230 | 121 |
| 6.0 | 0.039 | 0.034 | 1.058 | 0.003 | 3160 | 119 |
| 6.2 | 0.070 | 0.033 | 1.172 | 0.003 | 3310 | 125 |
| 6.4 | 0.112 | 0.035 | 1.261 | 0.003 | 3420 | 131 |
| 6.6 | 0.145 | 0.033 | 1.204 | 0.003 | 3220 | 124 |
| 6.8 | 0.166 | 0.031 | 0.939 | 0.002 | 2640 | 103 |
| 7.0 | 0.162 | 0.025 | 0.560 | 0.001 | 1860 | 74.8 |
| 7.2 | 0.150 | 0.020 | 0.331 | 0.001 | 1170 | 48.9 |
| 7.4 | 0.112 | 0.013 | 0.168 | 0.000 | 677 | 29.7 |
| 7.6 | 0.096 | 0.012 | 0.063 | 0.000 | 363 | 17.3 |
| 7.8 | 0.080 | 0.010 | 0.026 | 0.000 | 193 | 10.3 |
| 8.0 | 0.052 | 0.006 | 0.010 | 0.000 | 114 | 6.82 |
| 8.2 | 0.060 | 0.006 | 0.008 | 0.000 | 83.1 | 5.41 |
| 8.4 | 0.058 | 0.005 | 0.005 | 0.000 | 67.5 | 4.6 |
| 8.6 | 0.040 | 0.003 | 0.002 | 0.000 | 53.8 | 3.8 |
| 8.8 | 0.042 | 0.003 | 0.001 | 0.000 | 44.6 | 3.25 |
| 9.0 | 0.040 | 0.002 | 0.001 | 0.000 | 37.7 | 2.8 |
| 9.2 | 0.028 | 0.001 | 0.000 | 0.000 | 30.3 | 2.29 |
| 9.4 | 0.027 | 0.001 | 0.000 | 0.000 | 23.4 | 1.78 |
| 9.6 | 0.017 | 0.000 | 0.000 | 0.000 | 16.1 | 1.24 |

The peaks at 1.5 keV are below. A peak's place in LAK is the energy that has the same share of the electrons above it.

| Phase | Binding energy (eV) | In LAK (eV) | Height (b/eV per atom) | Made of |
| --- | --- | --- | --- | --- |
| Au | 2.3 ± 0.1 | 2.4 | 5440 | Au d 99% |
| Au | 3.5 ± 0.1 | 3.6 | 4770 | Au d 99% |
| Au | 4.6 ± 0.1 | 4.7 | 5820 | Au d 98% |

### AuCl3, a competing phase

In r²SCAN, on a 5×5×3 mesh, the highest filled level is at 0.7848 eV. The settings and the last cycles are below, and then, as a sample of VASP's projections, those of the highest filled band at the first k-point. The atoms are 12 Cl, 4 Au, in that order.

```
ENCUT = 500
ISMEAR = 0
SIGMA = 0.03
METAGGA = R2SCAN
LORBIT = 1
RWIGS = 1.1 1.36

       N       E                     dE             d eps       ncg     rms          rms(c)
DAV:   7    -0.278390761854E+03   -0.22263E-04   -0.70836E-05  3992   0.117E-01    0.206E-02
DAV:   8    -0.278390772557E+03   -0.10703E-04   -0.10045E-04  5176   0.655E-02
   1 F= -.27839077E+03 E0= -.27839077E+03  d E =-.118806E-66

band    80 # energy    0.78475930 # occ.  2.00000000
ion      s     py     pz     px    dxy    dyz    dz2    dxz  x2-y2  fy3x2   fxyz   fyz2    fz3   fxz2   fzx2    fx3    tot
    1  0.000  0.002  0.013  0.012  0.000  0.000  0.000  0.000  0.000  0.000  0.000  0.000  0.000  0.000  0.000  0.000  0.028
    2  0.000  0.002  0.013  0.012  0.000  0.000  0.000  0.000  0.000  0.000  0.000  0.000  0.000  0.000  0.000  0.000  0.028
    3  0.000  0.002  0.013  0.012  0.000  0.000  0.000  0.000  0.000  0.000  0.000  0.000  0.000  0.000  0.000  0.000  0.028
    4  0.000  0.002  0.013  0.012  0.000  0.000  0.000  0.000  0.000  0.000  0.000  0.000  0.000  0.000  0.000  0.000  0.028
    5  0.000  0.000  0.006  0.003  0.000  0.000  0.000  0.000  0.000  0.000  0.000  0.000  0.000  0.000  0.000  0.000  0.010
    6  0.000  0.000  0.006  0.003  0.000  0.000  0.000  0.000  0.000  0.000  0.000  0.000  0.000  0.000  0.000  0.000  0.010
    7  0.000  0.000  0.006  0.003  0.000  0.000  0.000  0.000  0.000  0.000  0.000  0.000  0.000  0.000  0.000  0.000  0.010
    8  0.000  0.000  0.006  0.003  0.000  0.000  0.000  0.000  0.000  0.000  0.000  0.000  0.000  0.000  0.000  0.000  0.010
    9  0.000  0.004  0.048  0.074  0.000  0.000  0.000  0.000  0.000  0.000  0.000  0.000  0.000  0.000  0.000  0.000  0.126
   10  0.000  0.004  0.048  0.074  0.000  0.000  0.000  0.000  0.000  0.000  0.000  0.000  0.000  0.000  0.000  0.000  0.126
   11  0.000  0.004  0.048  0.074  0.000  0.000  0.000  0.000  0.000  0.000  0.000  0.000  0.000  0.000  0.000  0.000  0.126
   12  0.000  0.004  0.048  0.074  0.000  0.000  0.000  0.000  0.000  0.000  0.000  0.000  0.000  0.000  0.000  0.000  0.126
   13  0.000  0.000  0.000  0.000  0.007  0.000  0.005  0.000  0.001  0.000  0.000  0.000  0.000  0.000  0.000  0.000  0.014
   14  0.000  0.000  0.000  0.000  0.007  0.000  0.005  0.000  0.001  0.000  0.000  0.000  0.000  0.000  0.000  0.000  0.014
   15  0.000  0.000  0.000  0.000  0.007  0.000  0.005  0.000  0.001  0.000  0.000  0.000  0.000  0.000  0.000  0.000  0.014
   16  0.000  0.000  0.000  0.000  0.007  0.000  0.005  0.000  0.001  0.000  0.000  0.000  0.000  0.000  0.000  0.000  0.014
tot    0.001  0.025  0.268  0.362  0.028  0.000  0.020  0.000  0.003  0.001  0.000  0.000  0.002  0.001  0.001  0.000  0.711
```

In LAK, on a 5×5×3 mesh, the highest filled level is at 0.7496 eV. The settings and the last cycles are below, and then, as a sample of VASP's projections, those of the highest filled band at the first k-point. The atoms are 12 Cl, 4 Au, in that order.

```
ENCUT = 500
ISMEAR = 0
SIGMA = 0.03
METAGGA = LAK
LORBIT = 1
RWIGS = 1.1 1.36

       N       E                     dE             d eps       ncg     rms          rms(c)
DAV:   7     0.226230047268E+03   -0.34507E-04   -0.20825E-05  3512   0.621E-02    0.385E-02
DAV:   8     0.226230034434E+03   -0.12834E-04   -0.39232E-05  3688   0.730E-02
   1 F= 0.22623003E+03 E0= 0.22623003E+03  d E =-.288796E-69

band    80 # energy    0.74658671 # occ.  2.00000000
ion      s     py     pz     px    dxy    dyz    dz2    dxz  x2-y2  fy3x2   fxyz   fyz2    fz3   fxz2   fzx2    fx3    tot
    1  0.000  0.002  0.013  0.012  0.000  0.000  0.000  0.000  0.000  0.000  0.000  0.000  0.000  0.000  0.000  0.000  0.027
    2  0.000  0.002  0.013  0.012  0.000  0.000  0.000  0.000  0.000  0.000  0.000  0.000  0.000  0.000  0.000  0.000  0.027
    3  0.000  0.002  0.013  0.012  0.000  0.000  0.000  0.000  0.000  0.000  0.000  0.000  0.000  0.000  0.000  0.000  0.027
    4  0.000  0.002  0.013  0.012  0.000  0.000  0.000  0.000  0.000  0.000  0.000  0.000  0.000  0.000  0.000  0.000  0.027
    5  0.000  0.000  0.006  0.003  0.000  0.000  0.000  0.000  0.000  0.000  0.000  0.000  0.000  0.000  0.000  0.000  0.009
    6  0.000  0.000  0.006  0.003  0.000  0.000  0.000  0.000  0.000  0.000  0.000  0.000  0.000  0.000  0.000  0.000  0.009
    7  0.000  0.000  0.006  0.003  0.000  0.000  0.000  0.000  0.000  0.000  0.000  0.000  0.000  0.000  0.000  0.000  0.009
    8  0.000  0.000  0.006  0.003  0.000  0.000  0.000  0.000  0.000  0.000  0.000  0.000  0.000  0.000  0.000  0.000  0.009
    9  0.000  0.004  0.048  0.074  0.000  0.000  0.000  0.000  0.000  0.000  0.000  0.000  0.000  0.000  0.000  0.000  0.126
   10  0.000  0.004  0.048  0.074  0.000  0.000  0.000  0.000  0.000  0.000  0.000  0.000  0.000  0.000  0.000  0.000  0.126
   11  0.000  0.004  0.048  0.074  0.000  0.000  0.000  0.000  0.000  0.000  0.000  0.000  0.000  0.000  0.000  0.000  0.126
   12  0.000  0.004  0.048  0.074  0.000  0.000  0.000  0.000  0.000  0.000  0.000  0.000  0.000  0.000  0.000  0.000  0.126
   13  0.000  0.000  0.000  0.000  0.007  0.000  0.005  0.000  0.001  0.000  0.000  0.000  0.000  0.000  0.000  0.000  0.014
   14  0.000  0.000  0.000  0.000  0.007  0.000  0.005  0.000  0.001  0.000  0.000  0.000  0.000  0.000  0.000  0.000  0.014
   15  0.000  0.000  0.000  0.000  0.007  0.000  0.005  0.000  0.001  0.000  0.000  0.000  0.000  0.000  0.000  0.000  0.014
   16  0.000  0.000  0.000  0.000  0.007  0.000  0.005  0.000  0.001  0.000  0.000  0.000  0.000  0.000  0.000  0.000  0.014
tot    0.001  0.026  0.268  0.359  0.028  0.000  0.021  0.000  0.003  0.001  0.000  0.000  0.002  0.001  0.001  0.000  0.710
```

The filled states of r²SCAN, per eV and atom, summed from VASP's projections with a Gaussian of standard deviation 0.15 eV, and the two spectra in barns per eV and atom, are below. Rows with next to no filled states are left out.

| Binding energy (eV) | Cl s | Cl p | Cl d | Au s | Au p | Au d | Au f | At 1.5 keV | At 6 keV |
| --- | --- | --- | --- | --- | --- | --- | --- | --- | --- |
| -0.4 | 0.000 | 0.002 | 0.000 | 0.000 | 0.000 | 0.000 | 0.000 | 52.1 | 1.26 |
| -0.2 | 0.000 | 0.064 | 0.000 | 0.000 | 0.000 | 0.013 | 0.000 | 216 | 5.28 |
| 0.0 | 0.001 | 0.433 | 0.000 | 0.001 | 0.001 | 0.088 | 0.002 | 565 | 14 |
| 0.2 | 0.002 | 0.972 | 0.000 | 0.005 | 0.002 | 0.218 | 0.004 | 992 | 24.9 |
| 0.4 | 0.002 | 1.193 | 0.001 | 0.009 | 0.004 | 0.295 | 0.006 | 1260 | 32 |
| 0.6 | 0.003 | 1.095 | 0.001 | 0.009 | 0.004 | 0.277 | 0.006 | 1240 | 31.9 |
| 0.8 | 0.004 | 0.811 | 0.001 | 0.006 | 0.005 | 0.207 | 0.005 | 1010 | 26.4 |
| 1.0 | 0.004 | 0.534 | 0.001 | 0.003 | 0.005 | 0.152 | 0.003 | 743 | 19.7 |
| 1.2 | 0.003 | 0.304 | 0.001 | 0.001 | 0.004 | 0.103 | 0.001 | 529 | 14.3 |
| 1.4 | 0.001 | 0.244 | 0.000 | 0.001 | 0.002 | 0.076 | 0.002 | 439 | 12 |
| 1.6 | 0.001 | 0.339 | 0.000 | 0.003 | 0.003 | 0.095 | 0.003 | 492 | 14 |
| 1.8 | 0.003 | 0.355 | 0.001 | 0.010 | 0.012 | 0.131 | 0.004 | 687 | 21 |
| 2.0 | 0.006 | 0.463 | 0.001 | 0.028 | 0.028 | 0.239 | 0.006 | 1010 | 33.1 |
| 2.2 | 0.006 | 0.513 | 0.002 | 0.051 | 0.034 | 0.413 | 0.007 | 1340 | 45.4 |
| 2.4 | 0.005 | 0.480 | 0.002 | 0.062 | 0.032 | 0.484 | 0.007 | 1440 | 49.3 |
| 2.6 | 0.005 | 0.409 | 0.002 | 0.046 | 0.027 | 0.357 | 0.006 | 1220 | 41.5 |
| 2.8 | 0.006 | 0.360 | 0.002 | 0.018 | 0.029 | 0.184 | 0.003 | 891 | 29.4 |
| 3.0 | 0.007 | 0.366 | 0.002 | 0.006 | 0.037 | 0.120 | 0.003 | 699 | 22.3 |
| 3.2 | 0.008 | 0.365 | 0.002 | 0.002 | 0.040 | 0.118 | 0.003 | 777 | 25.4 |
| 3.4 | 0.005 | 0.260 | 0.002 | 0.001 | 0.027 | 0.267 | 0.002 | 1190 | 40.9 |
| 3.6 | 0.002 | 0.182 | 0.005 | 0.002 | 0.011 | 0.756 | 0.001 | 1670 | 59.2 |
| 3.8 | 0.001 | 0.128 | 0.004 | 0.002 | 0.005 | 0.680 | 0.000 | 1820 | 64.7 |
| 4.0 | 0.002 | 0.113 | 0.003 | 0.002 | 0.002 | 0.430 | 0.000 | 1890 | 67.2 |
| 4.2 | 0.011 | 0.267 | 0.008 | 0.015 | 0.004 | 0.842 | 0.000 | 2240 | 79.6 |
| 4.4 | 0.021 | 0.368 | 0.012 | 0.034 | 0.007 | 1.037 | 0.001 | 2270 | 80.6 |
| 4.6 | 0.011 | 0.193 | 0.006 | 0.020 | 0.005 | 0.487 | 0.001 | 1540 | 54.7 |
| 4.8 | 0.002 | 0.029 | 0.001 | 0.003 | 0.001 | 0.069 | 0.000 | 666 | 23.6 |
| 5.0 | 0.001 | 0.004 | 0.000 | 0.000 | 0.000 | 0.008 | 0.000 | 288 | 10.1 |
| 5.2 | 0.008 | 0.044 | 0.001 | 0.000 | 0.000 | 0.082 | 0.000 | 413 | 14.3 |
| 5.4 | 0.026 | 0.156 | 0.004 | 0.003 | 0.001 | 0.281 | 0.000 | 743 | 25.7 |
| 5.6 | 0.028 | 0.200 | 0.005 | 0.019 | 0.002 | 0.309 | 0.000 | 1020 | 35.6 |
| 5.8 | 0.032 | 0.321 | 0.008 | 0.068 | 0.004 | 0.353 | 0.000 | 1220 | 42.7 |
| 6.0 | 0.031 | 0.362 | 0.010 | 0.067 | 0.004 | 0.424 | 0.000 | 1290 | 44.9 |
| 6.2 | 0.018 | 0.252 | 0.009 | 0.019 | 0.004 | 0.411 | 0.000 | 1070 | 37.1 |
| 6.4 | 0.005 | 0.087 | 0.003 | 0.002 | 0.001 | 0.161 | 0.000 | 616 | 21.3 |
| 6.6 | 0.000 | 0.007 | 0.000 | 0.000 | 0.000 | 0.014 | 0.000 | 224 | 7.74 |
| 13.6 | 0.020 | 0.000 | 0.000 | 0.000 | 0.000 | 0.001 | 0.000 | 221 | 8.04 |
| 13.8 | 0.295 | 0.002 | 0.000 | 0.001 | 0.004 | 0.012 | 0.001 | 647 | 23.6 |
| 14.0 | 0.928 | 0.006 | 0.001 | 0.004 | 0.013 | 0.036 | 0.003 | 1160 | 42.5 |
| 14.2 | 1.058 | 0.007 | 0.000 | 0.010 | 0.015 | 0.031 | 0.003 | 1390 | 50.9 |
| 14.4 | 0.909 | 0.007 | 0.000 | 0.016 | 0.013 | 0.017 | 0.003 | 1170 | 43.1 |
| 14.6 | 0.386 | 0.003 | 0.000 | 0.009 | 0.005 | 0.006 | 0.001 | 691 | 25.4 |
| 14.8 | 0.048 | 0.000 | 0.000 | 0.001 | 0.001 | 0.001 | 0.000 | 283 | 10.4 |
| 15.0 | 0.009 | 0.000 | 0.000 | 0.000 | 0.000 | 0.000 | 0.000 | 165 | 6.02 |
| 15.2 | 0.135 | 0.001 | 0.000 | 0.000 | 0.001 | 0.007 | 0.000 | 309 | 11.2 |
| 15.4 | 0.458 | 0.002 | 0.000 | 0.000 | 0.005 | 0.023 | 0.001 | 514 | 18.7 |
| 15.6 | 0.355 | 0.002 | 0.000 | 0.003 | 0.004 | 0.016 | 0.001 | 593 | 21.8 |
| 15.8 | 0.396 | 0.004 | 0.000 | 0.016 | 0.004 | 0.010 | 0.001 | 565 | 20.9 |
| 16.0 | 0.364 | 0.004 | 0.000 | 0.016 | 0.004 | 0.008 | 0.000 | 435 | 16.2 |
| 16.2 | 0.070 | 0.001 | 0.000 | 0.003 | 0.001 | 0.002 | 0.000 | 221 | 8.23 |
| 16.4 | 0.003 | 0.000 | 0.000 | 0.000 | 0.000 | 0.000 | 0.000 | 65.3 | 2.44 |

The peaks at 1.5 keV are below. A peak's place in LAK is the energy that has the same share of the electrons above it.

| Phase | Binding energy (eV) | In LAK (eV) | Height (b/eV per atom) | Made of |
| --- | --- | --- | --- | --- |
| AuCl3 | 0.5 ± <0.1 | 0.5 | 1280 | Au d 56%, Cl p 43% |
| AuCl3 | 2.4 ± <0.1 | 2.4 | 1440 | Au d 77%, Cl p 17% |
| AuCl3 | 4.3 ± 0.1 | 4.2 | 2350 | Au d 92% |
| AuCl3 | 6.0 ± 0.1 | 5.9 | 1290 | Au d 81%, Cl p 12% |
| AuCl3 | 14.2 ± 0.2 | 14.4 | 1390 | Cl s 93% |
| AuCl3 | 15.6 ± 0.2 | 15.8 | 593 | Cl s 91% |

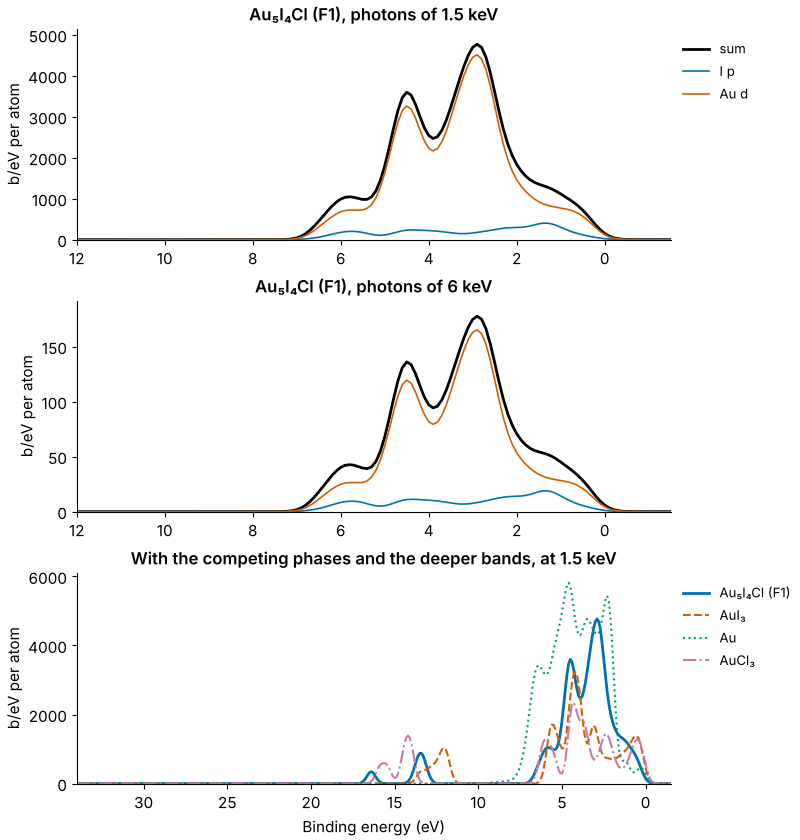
The valence photoemission of Au5I4Cl (F1) in r²SCAN without spin–orbit coupling, by orbital at two photon energies, and beside its competing phases. Each crystal's energies are counted from its own valence top, or Fermi level if it has no gap, and lines are drawn 0.6 eV wide. The first two panels are scaled to the upper band, so a deeper peak may run off them.

Each is the whole time from the start to the converged result. Like runs can differ several times over from one machine to another.

```
```

## X-ray absorption at the K edges of Au5I4Cl, polymorph F1

At a K edge an X-ray lifts a 1s electron into the empty states that have p character at the same atom. The edge's place follows the atom's charge, and its shape the neighbours' arrangement, so it is a fingerprint of the site that needs no long-range order. An electron-loss spectrum at small angles has the same shape.

The hole pulls those states down, so it is put in. For each absorbing site a supercell is converged in r²SCAN at a cutoff of 450 eV, with the atoms held and one electron taken from that atom's 1s shell. With that density held, many more bands are found on a mesh at least as fine, and VASP sums the dipole transitions into the imaginary permittivity ε₂. It prints that multiplied by the factor CH_AMPLIFICATION, and the cross-section is σ = ωε₂V/c, with V the supercell's volume.

A transition's energy is the cost of making the hole, plus the empty level's own energy, which in a metal is counted from the Fermi level. That holds a constant of the absorber's PAW file, so only differences between crystals have meaning. The absorbing atom can have a fuller PAW file than the others, with its hole or without, so one supercell's energy and count of electrons can differ from one absorbing element to the next. The holes are made on sites that are picked to differ in the ground state's core levels and in neighbours, and each stands for the sites that are most like it in both. Quadrupole transitions, spin–orbit coupling, vibrations, multiplets and the hole's lifetime are left out.

Orderings of polymorph F1: F1-219, P1, 40 atoms, standing for orderings with 35% of the polymorph's weight at 300 K; F1-58, P1, 40 atoms, standing for orderings with 33% of the polymorph's weight at 300 K. Taken as metals: Au.

For reference, AuI3, Au and AuCl3 are relaxed in the same way and put through the same calculation. They made up the lowest mixture of competing phases at 0 K in the learned potential of the structure search. DFT may favour another mixture, so a sample that split could hold other phases, with other spectra.

### Au5I4Cl, polymorph F1, ordering F1-219

Within 0.02 Å its space group is P1, and its cell of 40 atoms has these vectors in Å, which fix x, y and z: a₁ = (9.4993, 0.0138, 0.0099); a₂ = (0.0202, 9.5001, -0.0279); a₃ = (3.8206, 1.8571, 13.7649). Each atom's number in VASP's tables for this cell (a supercell has its own), its site and its fractional coordinates are:

(This output is printed above, under “Field gradients at the nuclei of Au5I4Cl, polymorph F1”.)

(This table is printed above, under “NMR shieldings of Au5I4Cl, polymorph F1”.)

Its holes are made in a supercell of 80 atoms, in which a hole's images lie at least 13.4 Å away. The electron leaves the cell, whose charge a uniform background cancels.

With this electronic permittivity, from r²SCAN for independent particles, the images' energy is 0.222 eV.

```
  frequency dependent      REAL DIELECTRIC FUNCTION (independent particle, no local field effects) density-density
     E(ev)        X           Y           Z
  ------------------------------------------------
    0.000000    6.769280    6.751357    6.978008
```

Only the diagonal is shown and used.

A hole in Cl3's 1s shell, on a 2×2×2 mesh. The settings with the hole are below, and then the last cycles without it and with it.

```
ENCUT = 450
LREAL = Auto
NBANDS = 372
ISMEAR = 0
SIGMA = 0.03
METAGGA = R2SCAN
ICORELEVEL = 2
CLNT = 1
CLN = 1
CLL = 0
CLZ = 1
NELECT = 720.0

       N       E                     dE             d eps       ncg     rms          rms(c)
DAV:   6    -0.286839583319E+04    0.31944E-03   -0.19120E-03  6375   0.757E-02    0.263E-01
DAV:   7    -0.286839583632E+04   -0.31313E-05   -0.43607E-04  5475   0.299E-02
   1 F= -.28683958E+04 E0= -.28683958E+04  d E =-.210224E-16
the core state eigenenergies are
   1-  1s  -2775.2876  2s   -253.2195  2p   -192.1181

       N       E                     dE             d eps       ncg     rms          rms(c)
DAV:  15    -0.284453271534E+04   -0.16384E-03   -0.15511E-04  3855   0.314E-02    0.255E-02
DAV:  16    -0.284453272520E+04   -0.98556E-05   -0.42475E-05  3360   0.122E-02
   1 F= -.28445327E+04 E0= -.28445327E+04  d E =-.350190E-11
```

The transitions use 1800 bands on a 2×2×2 mesh, and are amplified 300000 times. These are VASP's rows round the strongest, with the energy in eV on its own scale and ε₂ along xx, yy and zz, cut of the off-diagonal columns, which aren't used:

```
   2755.719315506928      0.000000714958      0.000000530040      0.008714931550
   2755.742293880606      0.000005471856      0.000004299645      0.063712596719
   2755.765272254283      0.000028478276      0.000023779085      0.319229019482
   2755.788250627961      0.000100557852      0.000089167009      1.096549348905
   2755.811229001639      0.000240125809      0.000225403279      2.575914920891
   2755.834207375317      0.000386414022      0.000382129229      4.119857851591
   2755.857185748995      0.000417644141      0.000432621138      4.462372372216
   2755.880164122672      0.000302296997      0.000326008395      3.256050330356
   2755.903142496350      0.000146178584      0.000163122378      1.593070428492
   2755.926120870028      0.000047129994      0.000054098345      0.520631922933
   2755.949099243706      0.000010115014      0.000011875884      0.113306905939
   2755.972077617384      0.000001443077      0.000001723956      0.016382362761
   2755.995055991061      0.000000136690      0.000000165358      0.001570639447
```

In the strongest row the mean of xx, yy and zz is 1.49, so before any further broadening σ = 2755.9 eV × (1.49/300000) × 2485 Å³/(ħc = 1973.3 eV Å) = 1.72 Mb, as 1 Å² is 100 Mb. The table's scale differs from the bands' by a constant, and on theirs that row is at 4.64 eV.

With the PAW file's arbitrary constant, the hole changes the energy by (-2844.533) − (-2868.396) = 23.863 eV, and the lowest empty level is at 4.611 eV. So on the scale with that constant, which isn't the photon's energy, the transitions begin at 28.474 eV. This site stands for Cl1, Cl2, Cl3, Cl4.

A hole in I2's 1s shell, on a 2×2×2 mesh. The settings with the hole are below, and then the last cycles without it and with it.

```
ENCUT = 450
LREAL = Auto
NBANDS = 372
ISMEAR = 0
SIGMA = 0.03
METAGGA = R2SCAN
ICORELEVEL = 2
CLNT = 2
CLN = 1
CLL = 0
CLZ = 1
NELECT = 720.0

       N       E                     dE             d eps       ncg     rms          rms(c)
DAV:   6    -0.286841609865E+04    0.30720E-03   -0.18952E-03  6375   0.750E-02    0.261E-01
DAV:   7    -0.286841609973E+04   -0.10778E-05   -0.40334E-04  5340   0.290E-02
   1 F= -.28684161E+04 E0= -.28684161E+04  d E =-.246107E-16
the core state eigenenergies are
   9-  1s -33095.2582  2s  -5133.5618  2p  -4613.2144  3s  -1041.0663  3p   -871.2583
       3d   -617.1760  4s   -180.9469  4p   -127.1669  4d    -48.0984

       N       E                     dE             d eps       ncg     rms          rms(c)
DAV:  13    -0.228243260616E+04   -0.92440E-04   -0.42868E-04  5460   0.366E-02    0.140E-01
DAV:  14    -0.228243264086E+04   -0.34695E-04   -0.49688E-05  3645   0.153E-02
   1 F= -.22824326E+04 E0= -.22824326E+04  d E =-.177037E-18
```

The transitions use 1800 bands on a 2×2×2 mesh, and are amplified 4e+07 times. These are VASP's rows round the strongest, with the energy in eV on its own scale and ε₂ along xx, yy and zz, cut of the off-diagonal columns, which aren't used:

```
  32981.183671847524      0.000000633183      0.000002037262      0.002937880139
  32981.208341991092      0.000005589850      0.000017187712      0.024416225273
  32981.233012134668      0.000033852504      0.000098009621      0.135295495587
  32981.257682278243      0.000145944562      0.000397265931      0.522770650083
  32981.282352421811      0.000453520689      0.001180955597      1.455017086877
  32981.307022565386      0.000997929094      0.002545372895      2.910256129182
  32981.331692708962      0.001506628761      0.003819350596      4.053782014086
  32981.356362852530      0.001516672497      0.003832151070      3.795350803756
  32981.381032996105      0.000996894878      0.002501593851      2.329008896298
  32981.405703139681      0.000421435084      0.001045124215      0.922774921746
  32981.430373283249      0.000113291849      0.000276625778      0.233867575542
  32981.455043426824      0.000019282489      0.000046810612      0.037650724655
  32981.479713570399      0.000004246731      0.000023911977      0.003827361737
```

In the strongest row the mean of xx, yy and zz is 1.35, so before any further broadening σ = 32981.3 eV × (1.35/4e+07) × 2485 Å³/(ħc = 1973.3 eV Å) = 0.14 Mb, as 1 Å² is 100 Mb. The table's scale differs from the bands' by a constant, and on theirs that row is at 4.84 eV.

With the PAW file's arbitrary constant, the hole changes the energy by (-2282.433) − (-2868.416) = 585.983 eV, and the lowest empty level is at 4.812 eV. So on the scale with that constant, which isn't the photon's energy, the transitions begin at 590.795 eV. This site stands for I2, I3, I6, I12, I16.

A hole in I4's 1s shell, on a 2×2×2 mesh. The settings with the hole are below, and then the last cycles without it and with it.

```
ENCUT = 450
LREAL = Auto
NBANDS = 372
ISMEAR = 0
SIGMA = 0.03
METAGGA = R2SCAN
ICORELEVEL = 2
CLNT = 2
CLN = 1
CLL = 0
CLZ = 1
NELECT = 720.0

       N       E                     dE             d eps       ncg     rms          rms(c)
DAV:   6    -0.286841689328E+04    0.31210E-03   -0.18921E-03  6390   0.749E-02    0.262E-01
DAV:   7    -0.286841689410E+04   -0.81903E-06   -0.40099E-04  5325   0.289E-02
   1 F= -.28684169E+04 E0= -.28684169E+04  d E =-.239440E-16
the core state eigenenergies are
   9-  1s -33095.4524  2s  -5133.7522  2p  -4613.4052  3s  -1041.2530  3p   -871.4450
       3d   -617.3629  4s   -181.1273  4p   -127.3466  4d    -48.2756

       N       E                     dE             d eps       ncg     rms          rms(c)
DAV:  12    -0.228224437556E+04   -0.38577E-03   -0.30966E-03  7890   0.861E-02    0.106E-01
DAV:  13    -0.228224435873E+04    0.16835E-04   -0.30879E-04  4905   0.343E-02
   1 F= -.22822444E+04 E0= -.22822444E+04  d E =-.876939E-17
```

The transitions use 1800 bands on a 2×2×2 mesh, and are amplified 4e+07 times. These are VASP's rows round the strongest, with the energy in eV on its own scale and ε₂ along xx, yy and zz, cut of the off-diagonal columns, which aren't used:

```
  32981.262885997836      0.000011448716      0.000015374626      0.016940004536
  32981.287557470416      0.000077830045      0.000081608496      0.088519629434
  32981.312228942988      0.000425377312      0.000298380944      0.310924970695
  32981.336900415561      0.001866615428      0.000844036465      0.813179026122
  32981.361571888134      0.006259279060      0.002028538486      1.753834098542
  32981.386243360706      0.017089791477      0.004171860320      3.094038717605
  32981.410914833279      0.047863057831      0.007839856526      4.048493645351
  32981.435586305859      0.145748453520      0.016349318138      3.624060226195
  32981.460257778432      0.388204168799      0.036989766316      2.134230676946
  32981.484929251004      0.799460398387      0.073952945575      0.814915259596
  32981.509600723577      1.271088450171      0.119858081761      0.207098269340
  32981.534272196150      1.591005681582      0.155230523713      0.048981436135
  32981.558943668722      1.548188423194      0.155869346467      0.026038967442
```

In the strongest row the mean of xx, yy and zz is 1.37, so before any further broadening σ = 32981.4 eV × (1.37/4e+07) × 2485 Å³/(ħc = 1973.3 eV Å) = 0.142 Mb, as 1 Å² is 100 Mb. The table's scale differs from the bands' by a constant, and on theirs that row is at 4.92 eV.

With the PAW file's arbitrary constant, the hole changes the energy by (-2282.244) − (-2868.417) = 586.173 eV, and the lowest empty level is at 4.869 eV. So on the scale with that constant, which isn't the photon's energy, the transitions begin at 591.042 eV. This site stands for I1, I4, I5, I7, I8, I9, I10, I11, I13, I14, I15.

### Au5I4Cl, polymorph F1, ordering F1-58

Within 0.02 Å its space group is P1, and its cell of 40 atoms has these vectors in Å, which fix x, y and z: a₁ = (9.5548, -0.0245, 0.0117); a₂ = (-0.0182, 9.4603, 0.0201); a₃ = (3.8378, 1.9013, 13.7432). Each atom's number in VASP's tables for this cell (a supercell has its own), its site and its fractional coordinates are:

(This output is printed above, under “Field gradients at the nuclei of Au5I4Cl, polymorph F1”.)

(This table is printed above, under “NMR shieldings of Au5I4Cl, polymorph F1”.)

Its holes are made in a supercell of 80 atoms, in which a hole's images lie at least 13.4 Å away. The electron leaves the cell, whose charge a uniform background cancels.

With this electronic permittivity, from r²SCAN for independent particles, the images' energy is 0.222 eV.

```
  frequency dependent      REAL DIELECTRIC FUNCTION (independent particle, no local field effects) density-density
     E(ev)        X           Y           Z
  ------------------------------------------------
    0.000000    6.704882    6.824398    6.970890
```

Only the diagonal is shown and used.

A hole in Cl4's 1s shell, on a 2×2×2 mesh. The settings with the hole are below, and then the last cycles without it and with it.

```
ENCUT = 450
LREAL = Auto
NBANDS = 372
ISMEAR = 0
SIGMA = 0.03
METAGGA = R2SCAN
ICORELEVEL = 2
CLNT = 1
CLN = 1
CLL = 0
CLZ = 1
NELECT = 720.0

       N       E                     dE             d eps       ncg     rms          rms(c)
DAV:   6    -0.286843657399E+04    0.29272E-03   -0.18029E-03  6345   0.731E-02    0.261E-01
DAV:   7    -0.286843657442E+04   -0.43339E-06   -0.34262E-04  5145   0.271E-02
   1 F= -.28684366E+04 E0= -.28684366E+04  d E =-.239911E-13
the core state eigenenergies are
   1-  1s  -2775.3253  2s   -253.2568  2p   -192.1554

       N       E                     dE             d eps       ncg     rms          rms(c)
DAV:  15    -0.284453095859E+04   -0.17298E-03   -0.19854E-04  4200   0.295E-02    0.268E-02
DAV:  16    -0.284453096137E+04   -0.27814E-05   -0.33619E-05  3360   0.974E-03
   1 F= -.28445310E+04 E0= -.28445310E+04  d E =-.188353E-12
```

The transitions use 1800 bands on a 2×2×2 mesh, and are amplified 300000 times. These are VASP's rows round the strongest, with the energy in eV on its own scale and ε₂ along xx, yy and zz, cut of the off-diagonal columns, which aren't used:

```
   2755.674531564542      0.000000236020      0.000000300622      0.001551712527
   2755.697517591455      0.000002361139      0.000003073170      0.015509768548
   2755.720503618368      0.000016020812      0.000021386968      0.104842129881
   2755.743489645281      0.000073848036      0.000101378400      0.480166117622
   2755.766475672194      0.000231204739      0.000326822001      1.490720701405
   2755.789461699107      0.000490725730      0.000714304166      3.134785537229
   2755.812447726020      0.000703916378      0.001054178215      4.456739457480
   2755.835433752933      0.000679895296      0.001046118813      4.272780359008
   2755.858419779846      0.000440538250      0.000695350022      2.754477604476
   2755.881405806759      0.000190841865      0.000308569093      1.190578926809
   2755.904391833672      0.000055114312      0.000091174733      0.344123329887
   2755.927377860585      0.000010586372      0.000017900520      0.066357032072
   2755.950363887498      0.000001349986      0.000002331438      0.008519171807
```

In the strongest row the mean of xx, yy and zz is 1.49, so before any further broadening σ = 2755.8 eV × (1.49/300000) × 2483 Å³/(ħc = 1973.3 eV Å) = 1.72 Mb, as 1 Å² is 100 Mb. The table's scale differs from the bands' by a constant, and on theirs that row is at 4.60 eV.

With the PAW file's arbitrary constant, the hole changes the energy by (-2844.531) − (-2868.437) = 23.906 eV, and the lowest empty level is at 4.585 eV. So on the scale with that constant, which isn't the photon's energy, the transitions begin at 28.491 eV. This site stands for Cl1, Cl2, Cl3, Cl4.

A hole in I5's 1s shell, on a 2×2×2 mesh. The settings with the hole are below, and then the last cycles without it and with it.

```
ENCUT = 450
LREAL = Auto
NBANDS = 372
ISMEAR = 0
SIGMA = 0.03
METAGGA = R2SCAN
ICORELEVEL = 2
CLNT = 2
CLN = 1
CLL = 0
CLZ = 1
NELECT = 720.0

       N       E                     dE             d eps       ncg     rms          rms(c)
DAV:   6    -0.286845689943E+04    0.29519E-03   -0.17850E-03  6345   0.723E-02    0.259E-01
DAV:   7    -0.286845689969E+04   -0.25932E-06   -0.34271E-04  5145   0.271E-02
   1 F= -.28684569E+04 E0= -.28684569E+04  d E =-.100175E-13
the core state eigenenergies are
   9-  1s -33095.5945  2s  -5133.8924  2p  -4613.5455  3s  -1041.3923  3p   -871.5843
       3d   -617.5023  4s   -181.2653  4p   -127.4844  4d    -48.4126

       N       E                     dE             d eps       ncg     rms          rms(c)
DAV:  12    -0.228213780751E+04   -0.26939E-03   -0.28843E-03  8250   0.856E-02    0.865E-02
DAV:  13    -0.228213781588E+04   -0.83700E-05   -0.32828E-04  4980   0.368E-02
   1 F= -.22821378E+04 E0= -.22821378E+04  d E =-.831837E-11
```

The transitions use 1800 bands on a 2×2×2 mesh, and are amplified 4e+07 times. These are VASP's rows round the strongest, with the energy in eV on its own scale and ε₂ along xx, yy and zz, cut of the off-diagonal columns, which aren't used:

```
  32981.340814920834      0.442801280145      0.053347025578      0.007666504345
  32981.365487712887      0.905562970407      0.108814716353      0.034345101014
  32981.390160504940      1.425684658450      0.171996276828      0.146287223954
  32981.414833296993      1.840773114811      0.224060328477      0.485870728426
  32981.439506089046      1.919811492373      0.235658361228      1.211282012957
  32981.464178881099      1.499991072979      0.185428869854      2.315343290406
  32981.488851673144      0.826115688495      0.103396073830      3.408710161789
  32981.513524465197      0.316513026608      0.041047401887      3.744416707878
  32981.538197257250      0.087148298084      0.012481539137      2.922137923852
  32981.562870049303      0.018327206491      0.003264714752      1.549320165911
  32981.587542841356      0.003101784937      0.000768845774      0.540215489757
  32981.612215633410      0.000424888298      0.000148529699      0.121243269002
  32981.636888425463      0.000045067098      0.000020702475      0.017278966417
```

In the strongest row the mean of xx, yy and zz is 1.45, so before any further broadening σ = 32981.5 eV × (1.45/4e+07) × 2483 Å³/(ħc = 1973.3 eV Å) = 0.15 Mb, as 1 Å² is 100 Mb. The table's scale differs from the bands' by a constant, and on theirs that row is at 5.00 eV.

With the PAW file's arbitrary constant, the hole changes the energy by (-2282.138) − (-2868.457) = 586.319 eV, and the lowest empty level is at 4.882 eV. So on the scale with that constant, which isn't the photon's energy, the transitions begin at 591.201 eV. This site stands for I4, I5, I16.

A hole in I12's 1s shell, on a 2×2×2 mesh. The settings with the hole are below, and then the last cycles without it and with it.

```
ENCUT = 450
LREAL = Auto
NBANDS = 372
ISMEAR = 0
SIGMA = 0.03
METAGGA = R2SCAN
ICORELEVEL = 2
CLNT = 2
CLN = 1
CLL = 0
CLZ = 1
NELECT = 720.0

       N       E                     dE             d eps       ncg     rms          rms(c)
DAV:   6    -0.286845721992E+04    0.29095E-03   -0.17867E-03  6405   0.724E-02    0.260E-01
DAV:   7    -0.286845721910E+04    0.81811E-06   -0.34932E-04  5190   0.274E-02
   1 F= -.28684572E+04 E0= -.28684572E+04  d E =-.803031E-14
the core state eigenenergies are
   9-  1s -33095.2372  2s  -5133.5401  2p  -4613.1928  3s  -1041.0434  3p   -871.2353
       3d   -617.1532  4s   -180.9217  4p   -127.1414  4d    -48.0722

       N       E                     dE             d eps       ncg     rms          rms(c)
DAV:  13    -0.228249493928E+04   -0.12707E-03   -0.58629E-04  5925   0.427E-02    0.141E-01
DAV:  14    -0.228249497865E+04   -0.39375E-04   -0.59594E-05  3735   0.159E-02
   1 F= -.22824950E+04 E0= -.22824950E+04  d E =-.520212E-13
```

The transitions use 1800 bands on a 2×2×2 mesh, and are amplified 4e+07 times. These are VASP's rows round the strongest, with the energy in eV on its own scale and ε₂ along xx, yy and zz, cut of the off-diagonal columns, which aren't used:

```
  32981.226948096824      0.000000284699      0.000005438611      0.017778349112
  32981.251618563692      0.000002124787      0.000028519847      0.092310620103
  32981.276289030560      0.000011994652      0.000103621627      0.326168046618
  32981.300959497428      0.000049609050      0.000289096031      0.864705248370
  32981.325629964296      0.000143335464      0.000654686926      1.860970956236
  32981.350300431164      0.000280257456      0.001136480560      3.171412233922
  32981.374970898032      0.000365248672      0.001376868932      3.916294349151
  32981.399641364900      0.000314689540      0.001099998746      3.276669145740
  32981.424311831768      0.000177818191      0.000567469268      1.799515018398
  32981.448982298636      0.000065264910      0.000188211678      0.639936412736
  32981.473652765504      0.000015420866      0.000040374307      0.146207270445
  32981.498323232372      0.000003055477      0.000012421697      0.021314818474
  32981.522993699240      0.000014034839      0.000128882709      0.001969665340
```

In the strongest row the mean of xx, yy and zz is 1.31, so before any further broadening σ = 32981.4 eV × (1.31/4e+07) × 2483 Å³/(ħc = 1973.3 eV Å) = 0.135 Mb, as 1 Å² is 100 Mb. The table's scale differs from the bands' by a constant, and on theirs that row is at 4.89 eV.

With the PAW file's arbitrary constant, the hole changes the energy by (-2282.495) − (-2868.457) = 585.962 eV, and the lowest empty level is at 4.832 eV. So on the scale with that constant, which isn't the photon's energy, the transitions begin at 590.794 eV. This site stands for I2, I6, I7, I12, I14, I15.

A hole in I13's 1s shell, on a 2×2×2 mesh. The settings with the hole are below, and then the last cycles without it and with it.

```
ENCUT = 450
LREAL = Auto
NBANDS = 372
ISMEAR = 0
SIGMA = 0.03
METAGGA = R2SCAN
ICORELEVEL = 2
CLNT = 2
CLN = 1
CLL = 0
CLZ = 1
NELECT = 720.0

       N       E                     dE             d eps       ncg     rms          rms(c)
DAV:   6    -0.286845698667E+04    0.29141E-03   -0.17780E-03  6405   0.723E-02    0.259E-01
DAV:   7    -0.286845698526E+04    0.14027E-05   -0.35639E-04  5235   0.276E-02
   1 F= -.28684570E+04 E0= -.28684570E+04  d E =-.126298E-13
the core state eigenenergies are
   9-  1s -33095.3654  2s  -5133.6674  2p  -4613.3202  3s  -1041.1705  3p   -871.3624
       3d   -617.2802  4s   -181.0486  4p   -127.2684  4d    -48.1990

       N       E                     dE             d eps       ncg     rms          rms(c)
DAV:  12    -0.228238023456E+04   -0.23444E-03   -0.14357E-03  7995   0.676E-02    0.196E-01
DAV:  13    -0.228238028577E+04   -0.51209E-04   -0.20513E-04  4170   0.315E-02
   1 F= -.22823803E+04 E0= -.22823803E+04  d E =-.681728E-11
```

The transitions use 1800 bands on a 2×2×2 mesh, and are amplified 4e+07 times. These are VASP's rows round the strongest, with the energy in eV on its own scale and ε₂ along xx, yy and zz, cut of the off-diagonal columns, which aren't used:

```
  32981.202428594690      0.000102930770      0.000002292023      0.009342462674
  32981.227099615600      0.000664673923      0.000015423041      0.061014969411
  32981.251770636518      0.002898431127      0.000071902412      0.272401459783
  32981.276441657428      0.008956959999      0.000242499623      0.875078563961
  32981.301112678346      0.020159867292      0.000596092194      2.067323174762
  32981.325783699256      0.032583110988      0.001034332984      3.503112990456
  32981.350454720174      0.036358209026      0.001214422704      4.067247427326
  32981.375125741084      0.027036797524      0.000936168781      3.120659531118
  32981.399796761994      0.013128484664      0.000466630596      1.552159233659
  32981.424467782912      0.004142568653      0.000150859484      0.496600923597
  32981.449138803822      0.001112993626      0.000054678200      0.101953506960
  32981.473809824740      0.002980126883      0.000252987839      0.013550243314
  32981.498480845650      0.018885056738      0.001633236455      0.002074466335
```

In the strongest row the mean of xx, yy and zz is 1.37, so before any further broadening σ = 32981.4 eV × (1.37/4e+07) × 2483 Å³/(ħc = 1973.3 eV Å) = 0.142 Mb, as 1 Å² is 100 Mb. The table's scale differs from the bands' by a constant, and on theirs that row is at 4.86 eV.

With the PAW file's arbitrary constant, the hole changes the energy by (-2282.380) − (-2868.457) = 586.077 eV, and the lowest empty level is at 4.817 eV. So on the scale with that constant, which isn't the photon's energy, the transitions begin at 590.894 eV. This site stands for I1, I3, I8, I9, I10, I11, I13.

### AuI3, a competing phase

Within 0.02 Å its space group is P21/c, and its cell of 32 atoms has these vectors in Å, which fix x, y and z: a₁ = (-7.2545, 0.0000, 0.0099); a₂ = (-2.8364, 0.0000, -7.4952); a₃ = (0.0000, -21.9654, 0.0000). Each atom's number in VASP's tables for this cell (a supercell has its own), its site and its fractional coordinates are:

(This output is printed above, under “Field gradients at the nuclei of Au5I4Cl, polymorph F1”.)

(This table is printed above, under “Field gradients at the nuclei of Au5I4Cl, polymorph F1”.)

Its holes are made in a supercell of 96 atoms, in which a hole's images lie at least 12.6 Å away. The electron leaves the cell, whose charge a uniform background cancels.

With this electronic permittivity, from r²SCAN for independent particles, the images' energy is 0.120 eV.

(This output is printed above, under “Core-level photoemission of Au5I4Cl, polymorph F1”.)

A hole in I1's 1s shell, on a 2×2×1 mesh. The settings with the hole are below, and then the last cycles without it and with it.

```
ENCUT = 450
LREAL = Auto
NBANDS = 399
ISMEAR = 0
SIGMA = 0.03
METAGGA = R2SCAN
ICORELEVEL = 2
CLNT = 1
CLN = 1
CLL = 0
CLZ = 1
NELECT = 768.0

       N       E                     dE             d eps       ncg     rms          rms(c)
DAV:   7    -0.299004873396E+04   -0.17395E-03   -0.59564E-04  3330   0.434E-02    0.942E-02
DAV:   8    -0.299004868669E+04    0.47266E-04   -0.18990E-04  2010   0.369E-02
   1 F= -.29900487E+04 E0= -.29900487E+04  d E =-.506398E-13
the core state eigenenergies are
   1-  1s -33095.1352  2s  -5133.4415  2p  -4613.0943  3s  -1040.9412  3p   -871.1332
       3d   -617.0516  4s   -180.8137  4p   -127.0333  4d    -47.9642

       N       E                     dE             d eps       ncg     rms          rms(c)
DAV:  15    -0.240442947049E+04    0.16282E-04   -0.11299E-03  3735   0.449E-02    0.134E-01
DAV:  16    -0.240442943916E+04    0.31328E-04   -0.14517E-04  2175   0.179E-02
   1 F= -.24044294E+04 E0= -.24044294E+04  d E =-.114028E-05
```

The transitions use 2400 bands on a 2×2×1 mesh, and are amplified 4e+07 times. These are VASP's rows round the strongest, with the energy in eV on its own scale and ε₂ along xx, yy and zz, cut of the off-diagonal columns, which aren't used:

```
  32979.231578924489      0.000661458444      0.000214730511      0.000117687444
  32979.256233011547      0.004841173940      0.001261971086      0.000044714390
  32979.280887098597      0.033717757749      0.008710033972      0.000098446992
  32979.305541185655      0.149317059133      0.038528234293      0.000416749254
  32979.330195272705      0.426361881985      0.109769128253      0.001196575543
  32979.354849359763      0.817091020664      0.209461065723      0.002297179051
  32979.379503446813      1.108765044555      0.282398785016      0.003105242739
  32979.404157533871      1.105505048024      0.279604545371      0.003078484997
  32979.428811620921      0.799812721856      0.201222489765      0.002222829289
  32979.453465707978      0.399497204821      0.100219893670      0.001114350468
  32979.478119795029      0.131178056488      0.032871079176      0.000368724624
  32979.502773882086      0.027446938073      0.006876487962      0.000077890809
  32979.527427969144      0.003600762879      0.000902344107      0.000010321730
```

In the strongest row the mean of xx, yy and zz is 0.465, so before any further broadening σ = 32979.4 eV × (0.465/4e+07) × 3585 Å³/(ħc = 1973.3 eV Å) = 0.0696 Mb, as 1 Å² is 100 Mb. The table's scale differs from the bands' by a constant, and on theirs that row is at 2.89 eV.

With the PAW file's arbitrary constant, the hole changes the energy by (-2404.429) − (-2990.049) = 585.619 eV, and the lowest empty level is at 2.877 eV. So on the scale with that constant, which isn't the photon's energy, the transitions begin at 588.496 eV. This site stands for I1, I4, I5.

A hole in I2's 1s shell, on a 2×2×1 mesh. The settings with the hole are below, and then the last cycles without it and with it.

```
ENCUT = 450
LREAL = Auto
NBANDS = 399
ISMEAR = 0
SIGMA = 0.03
METAGGA = R2SCAN
ICORELEVEL = 2
CLNT = 1
CLN = 1
CLL = 0
CLZ = 1
NELECT = 768.0

       N       E                     dE             d eps       ncg     rms          rms(c)
DAV:   7    -0.299004844908E+04   -0.17618E-03   -0.60685E-04  3360   0.438E-02    0.933E-02
DAV:   8    -0.299004840020E+04    0.48877E-04   -0.19449E-04  2010   0.373E-02
   1 F= -.29900484E+04 E0= -.29900484E+04  d E =-.480573E-13
the core state eigenenergies are
   1-  1s -33095.3651  2s  -5133.6686  2p  -4613.3218  3s  -1041.1639  3p   -871.3559
       3d   -617.2747  4s   -181.0288  4p   -127.2475  4d    -48.1761

       N       E                     dE             d eps       ncg     rms          rms(c)
DAV:  15    -0.240430451100E+04   -0.69707E-04   -0.17971E-03  3840   0.488E-02    0.160E-01
DAV:  16    -0.240430448541E+04    0.25595E-04   -0.14092E-04  2325   0.167E-02
   1 F= -.24043045E+04 E0= -.24043045E+04  d E =-.283192E-09
```

The transitions use 2400 bands on a 2×2×1 mesh, and are amplified 4e+07 times. These are VASP's rows round the strongest, with the energy in eV on its own scale and ε₂ along xx, yy and zz, cut of the off-diagonal columns, which aren't used:

```
  32979.315684408713      0.000704378811      0.002075274477      0.000002072397
  32979.340338939866      0.005661011646      0.016650029831      0.000016288553
  32979.364993471027      0.028298912699      0.082909790577      0.000081170222
  32979.389648002179      0.089563134332      0.259992731890      0.000256428295
  32979.414302533332      0.187269838557      0.532170424326      0.000536631528
  32979.438957064493      0.280189971020      0.764221545421      0.000806887378
  32979.463611595645      0.326632638478      0.843174748164      0.000947529799
  32979.488266126798      0.297848797225      0.734219955329      0.000868253936
  32979.512920657959      0.195664313223      0.470166795584      0.000570754941
  32979.537575189112      0.085280181669      0.202693815124      0.000248239595
  32979.562229720264      0.023571751973      0.055796743660      0.000068383624
  32979.586884251425      0.004053928151      0.009581809057      0.000011717523
  32979.611538782578      0.000437379781      0.001017788043      0.000001291281
```

In the strongest row the mean of xx, yy and zz is 0.39, so before any further broadening σ = 32979.5 eV × (0.39/4e+07) × 3585 Å³/(ħc = 1973.3 eV Å) = 0.0585 Mb, as 1 Å² is 100 Mb. The table's scale differs from the bands' by a constant, and on theirs that row is at 2.98 eV.

With the PAW file's arbitrary constant, the hole changes the energy by (-2404.304) − (-2990.048) = 585.744 eV, and the lowest empty level is at 2.945 eV. So on the scale with that constant, which isn't the photon's energy, the transitions begin at 588.689 eV. This site stands for I2.

A hole in I3's 1s shell, on a 2×2×1 mesh. The settings with the hole are below, and then the last cycles without it and with it.

```
ENCUT = 450
LREAL = Auto
NBANDS = 399
ISMEAR = 0
SIGMA = 0.03
METAGGA = R2SCAN
ICORELEVEL = 2
CLNT = 1
CLN = 1
CLL = 0
CLZ = 1
NELECT = 768.0

       N       E                     dE             d eps       ncg     rms          rms(c)
DAV:   7    -0.299005142772E+04   -0.17104E-03   -0.57895E-04  3300   0.429E-02    0.905E-02
DAV:   8    -0.299005138245E+04    0.45274E-04   -0.18012E-04  2010   0.360E-02
   1 F= -.29900514E+04 E0= -.29900514E+04  d E =-.509435E-13
the core state eigenenergies are
   1-  1s -33096.2105  2s  -5134.5067  2p  -4614.1605  3s  -1041.9992  3p   -872.1912
       3d   -618.1100  4s   -181.8609  4p   -128.0794  4d    -49.0051

       N       E                     dE             d eps       ncg     rms          rms(c)
DAV:  13    -0.240349691754E+04    0.31534E-04   -0.12930E-03  3930   0.523E-02    0.386E-01
DAV:  14    -0.240349685515E+04    0.62391E-04   -0.56521E-04  3240   0.387E-02
   1 F= -.24034969E+04 E0= -.24034969E+04  d E =-.624580E-07
```

The transitions use 2400 bands on a 2×2×1 mesh, and are amplified 4e+07 times. These are VASP's rows round the strongest, with the energy in eV on its own scale and ε₂ along xx, yy and zz, cut of the off-diagonal columns, which aren't used:

```
  32982.106363548373      0.000001978582      0.000189515745      0.000000941635
  32982.131023452297      0.000024435831      0.002268598609      0.000011161421
  32982.155683356221      0.000196284672      0.017396140034      0.000084354988
  32982.180343260145      0.001044009164      0.086973771304      0.000413643784
  32982.205003164068      0.003716423827      0.288121428588      0.001339701824
  32982.229663067992      0.008836132095      0.637460902249      0.002899088600
  32982.254322971916      0.013843286297      0.937807956405      0.004189278723
  32982.278982875840      0.014032109802      0.904431877590      0.003993230528
  32982.303642779763      0.009050485737      0.561886958998      0.002466749377
  32982.328302683687      0.003668764730      0.221448137799      0.000971109383
  32982.352962587611      0.000927144348      0.054751280119      0.000240569323
  32982.377622491542      0.000145346296      0.008430513619      0.000037185106
  32982.402282395466      0.000014093838      0.000804862956      0.000003567749
```

In the strongest row the mean of xx, yy and zz is 0.319, so before any further broadening σ = 32982.3 eV × (0.319/4e+07) × 3585 Å³/(ħc = 1973.3 eV Å) = 0.0477 Mb, as 1 Å² is 100 Mb. The table's scale differs from the bands' by a constant, and on theirs that row is at 5.77 eV.

With the PAW file's arbitrary constant, the hole changes the energy by (-2403.497) − (-2990.051) = 586.555 eV, and the lowest empty level is at 2.915 eV. So on the scale with that constant, which isn't the photon's energy, the transitions begin at 589.470 eV. This site stands for I3, I6.

### Au, a competing phase

Within 0.02 Å its space group is Fm-3m, and its cell of 1 atom has these vectors in Å, which fix x, y and z: a₁ = (0.0000, 2.0514, 2.0514); a₂ = (2.0514, 0.0000, 2.0514); a₃ = (2.0514, 2.0514, 0.0000). Each atom's number in VASP's tables for this cell (a supercell has its own), its site and its fractional coordinates are:

```
  1 Au1   0.50000 0.50000 0.50000
```

| Site | Atoms in the cell | Neighbours (within 1.2 times either atom's nearest, as they are or scaled by covalent radii, with no atom but hydrogen between; a cation among anions lists only those) |
| --- | --- | --- |
| Au1 | 1 | 12 Au at 2.90 Å |

Its holes are made in a supercell of 27 atoms, in which a hole's images lie at least 8.7 Å away. It has no gap, so the electron stays in the cell, at the Fermi level.

The K edge of Au1 gave nothing, since it stopped with an error.

### AuCl3, a competing phase

Within 0.02 Å its space group is P21/c, and its cell of 16 atoms has these vectors in Å, which fix x, y and z: a₁ = (-2.3952, 0.0000, 5.8233); a₂ = (6.4495, 0.0000, 0.0005); a₃ = (0.0000, 10.9240, 0.0000). Each atom's number in VASP's tables for this cell (a supercell has its own), its site and its fractional coordinates are:

(This output is printed above, under “Field gradients at the nuclei of Au5I4Cl, polymorph F1”.)

(This table is printed above, under “NMR shieldings of Au5I4Cl, polymorph F1”.)

Its holes are made in a supercell of 48 atoms, in which a hole's images lie at least 10.6 Å away. The electron leaves the cell, whose charge a uniform background cancels.

With this electronic permittivity, from r²SCAN for independent particles, the images' energy is 0.336 eV.

(This output is printed above, under “Core-level photoemission of Au5I4Cl, polymorph F1”.)

A hole in Cl2's 1s shell, on a 3×2×2 mesh. The settings with the hole are below, and then the last cycles without it and with it.

```
ENCUT = 450
LREAL = Auto
NBANDS = 200
ISMEAR = 0
SIGMA = 0.03
METAGGA = R2SCAN
ICORELEVEL = 2
CLNT = 1
CLN = 1
CLL = 0
CLZ = 1
NELECT = 384.0

       N       E                     dE             d eps       ncg     rms          rms(c)
DAV:   5    -0.843635535755E+03   -0.16340E-03   -0.30987E-03  3540   0.172E-01    0.155E-01
DAV:   6    -0.843635557341E+03   -0.21586E-04   -0.38061E-04  3480   0.569E-02
   1 F= -.84363556E+03 E0= -.84363556E+03  d E =-.166580E-17
the core state eigenenergies are
   1-  1s  -2777.6745  2s   -255.6100  2p   -194.5084

       N       E                     dE             d eps       ncg     rms          rms(c)
DAV:  13    -0.817477032870E+03   -0.13354E-03   -0.32818E-04  3140   0.588E-02    0.372E-02
DAV:  14    -0.817477042998E+03   -0.10128E-04   -0.75348E-05  1840   0.263E-02
   1 F= -.81747704E+03 E0= -.81747704E+03  d E =-.483230E-12
```

The transitions use 900 bands on a 3×3×3 mesh, and are amplified 300000 times. These are VASP's rows round the strongest, with the energy in eV on its own scale and ε₂ along xx, yy and zz, cut of the off-diagonal columns, which aren't used:

```
   2752.497870907955      0.214083690217      0.002508985215      0.014881876368
   2752.520894846704      0.038299393977      0.021885411229      0.047677913396
   2752.543918785453      0.019446491892      0.126925401168      0.267825685547
   2752.566942724203      0.059607892256      0.485576709132      1.025268287145
   2752.589966662952      0.149656961617      1.224852334750      2.589219613433
   2752.612990601701      0.248836854104      2.036534549526      4.309683883347
   2752.636014540451      0.272671563903      2.231298524158      4.726505516985
   2752.659038479200      0.196842921925      1.610526907717      3.414620912873
   2752.682062417950      0.093594647035      0.765632896719      1.624625643113
   2752.705086356699      0.029304972269      0.239675719656      0.508960572500
   2752.728110295448      0.006040985346      0.049396494570      0.104967679829
   2752.751134234198      0.000819737300      0.006701343242      0.014249356059
   2752.774158172947      0.000073210150      0.000598344369      0.001273020186
```

In the strongest row the mean of xx, yy and zz is 2.41, so before any further broadening σ = 2752.6 eV × (2.41/300000) × 1231 Å³/(ħc = 1973.3 eV Å) = 1.38 Mb, as 1 Å² is 100 Mb. The table's scale differs from the bands' by a constant, and on theirs that row is at 1.42 eV.

With the PAW file's arbitrary constant, the hole changes the energy by (-817.477) − (-843.636) = 26.159 eV, and the lowest empty level is at 1.178 eV. So on the scale with that constant, which isn't the photon's energy, the transitions begin at 27.336 eV. This site stands for Cl2.

A hole in Cl3's 1s shell, on a 3×2×2 mesh. The settings with the hole are below, and then the last cycles without it and with it.

```
ENCUT = 450
LREAL = Auto
NBANDS = 200
ISMEAR = 0
SIGMA = 0.03
METAGGA = R2SCAN
ICORELEVEL = 2
CLNT = 1
CLN = 1
CLL = 0
CLZ = 1
NELECT = 384.0

       N       E                     dE             d eps       ncg     rms          rms(c)
DAV:   5    -0.843637365948E+03   -0.16632E-03   -0.31504E-03  3550   0.174E-01    0.156E-01
DAV:   6    -0.843637387381E+03   -0.21432E-04   -0.38500E-04  3520   0.574E-02
   1 F= -.84363739E+03 E0= -.84363739E+03  d E =-.151479E-17
the core state eigenenergies are
   1-  1s  -2776.1706  2s   -254.1376  2p   -193.0331

       N       E                     dE             d eps       ncg     rms          rms(c)
DAV:  14    -0.818808568664E+03   -0.87000E-04   -0.19651E-04  2250   0.447E-02    0.346E-02
DAV:  15    -0.818808579055E+03   -0.10392E-04   -0.46414E-05  2060   0.191E-02
   1 F= -.81880858E+03 E0= -.81880858E+03  d E =-.129909E-12
```

The transitions use 900 bands on a 3×3×3 mesh, and are amplified 300000 times. These are VASP's rows round the strongest, with the energy in eV on its own scale and ε₂ along xx, yy and zz, cut of the off-diagonal columns, which aren't used:

```
   2752.041317660060      0.001124798223      0.000485336226      0.001796803484
   2752.064251987806      0.011796651419      0.005084855207      0.018856090109
   2752.087186315552      0.081855632129      0.035246968499      0.130921107326
   2752.110120643297      0.375902526098      0.161699460753      0.601592635439
   2752.133054971043      1.142715076484      0.491070012137      1.829894013509
   2752.155989298789      2.299850497169      0.987402570014      3.685017080506
   2752.178923626535      3.064673256126      1.314588055851      4.913196284602
   2752.201857954281      2.703809321255      1.158825377890      4.336920535795
   2752.224792282027      1.579142555168      0.676282771447      2.534168512847
   2752.247726609773      0.610423082802      0.261236380788      0.980021491533
   2752.270660937519      0.156129639269      0.066775248160      0.250761794106
   2752.293595265264      0.026414369957      0.011290928489      0.042439301483
   2752.316529593010      0.002954832031      0.001262445024      0.004748906568
```

In the strongest row the mean of xx, yy and zz is 3.1, so before any further broadening σ = 2752.2 eV × (3.1/300000) × 1231 Å³/(ħc = 1973.3 eV Å) = 1.77 Mb, as 1 Å² is 100 Mb. The table's scale differs from the bands' by a constant, and on theirs that row is at 0.96 eV.

With the PAW file's arbitrary constant, the hole changes the energy by (-818.809) − (-843.637) = 24.829 eV, and the lowest empty level is at 0.959 eV. So on the scale with that constant, which isn't the photon's energy, the transitions begin at 25.787 eV. This site stands for Cl1, Cl3.

### The spectra

Each is the mean over directions and sites, broadened by a Gaussian of 0.7 eV and a Lorentzian of 0.4 eV. Energies are counted from where the reference's curve first reaches half its greatest height. Two crystals' maxima need not be the same features. So the reference's whole curve is moved, in steps of 0.01 eV up to 4 either way, and scaled, until it fits the other best by least squares, leaving out the last 4 eV. The misfit is the root mean square of what is left, as a share of the curve's own, and the shift is given only where that is under 15%. Transitions are kept up to 20 eV above the lowest empty level, or until bands run out, so an edge with weak low states ends soon after its main peak. A charged cell's images would raise a tightly bound final state by their energy and lower a free one by as much, so they aren't corrected for. The error bar is the largest of the difference between two crystals' image energies, the fit's own uncertainty, taken as half the range of shifts whose misfit is within a tenth of the best, and the spectra's step of 0.05 eV. Au's edge in Au5I4Cl wasn't calculated. In F1-219 these sites' edges stand in for their element's other sites: Cl3 (of 4 sites); I2 and I4 (of 16 sites). In F1-58 these sites' edges stand in for their element's other sites: Cl4 (of 4 sites); I5, I12 and I13 (of 16 sites).

#### Cl

The curves' zero, the half height of AuCl3's, lies at 25.55 eV on the scale with the file's constant. The cross-sections are in Mb per atom.

| Energy (eV) | Au5I4Cl (F1) | AuCl3 |
| --- | --- | --- |
| -2.75 | 0.000289 | 0.00104 |
| -2.50 | 0.000351 | 0.00123 |
| -2.25 | 0.000501 | 0.00147 |
| -2.00 | 0.000607 | 0.0018 |
| -1.75 | 0.000715 | 0.00227 |
| -1.50 | 0.000831 | 0.00296 |
| -1.25 | 0.000959 | 0.0041 |
| -1.00 | 0.0011 | 0.00621 |
| -0.75 | 0.00126 | 0.0106 |
| -0.50 | 0.00145 | 0.0214 |
| -0.25 | 0.00168 | 0.0449 |
| +0.00 | 0.00197 | 0.0774 |
| +0.25 | 0.00233 | 0.0941 |
| +0.50 | 0.0028 | 0.0776 |
| +0.75 | 0.00343 | 0.0483 |
| +1.00 | 0.00432 | 0.0319 |
| +1.25 | 0.00564 | 0.033 |
| +1.50 | 0.00776 | 0.0464 |
| +1.75 | 0.0116 | 0.0617 |
| +2.00 | 0.0201 | 0.0633 |
| +2.25 | 0.0404 | 0.0474 |
| +2.50 | 0.0817 | 0.0279 |
| +2.75 | 0.134 | 0.0157 |
| +3.00 | 0.162 | 0.0104 |
| +3.25 | 0.153 | 0.00832 |
| +3.50 | 0.136 | 0.00799 |
| +3.75 | 0.123 | 0.00979 |
| +4.00 | 0.103 | 0.0158 |
| +4.25 | 0.0819 | 0.0297 |
| +4.50 | 0.0659 | 0.0496 |
| +4.75 | 0.0535 | 0.061 |
| +5.00 | 0.0427 | 0.0542 |
| +5.25 | 0.0343 | 0.0427 |
| +5.50 | 0.0287 | 0.0443 |
| +5.75 | 0.0253 | 0.061 |
| +6.00 | 0.0231 | 0.079 |
| +6.25 | 0.0217 | 0.0815 |
| +6.50 | 0.021 | 0.0688 |
| +6.75 | 0.021 | 0.0537 |
| +7.00 | 0.022 | 0.0435 |
| +7.25 | 0.0241 | 0.0378 |
| +7.50 | 0.0273 | 0.0355 |
| +7.75 | 0.0323 | 0.0345 |
| +8.00 | 0.0406 | 0.0335 |
| +8.25 | 0.0543 | 0.0346 |
| +8.50 | 0.0754 | 0.0411 |
| +8.75 | 0.1 | 0.0517 |
| +9.00 | 0.118 | 0.0626 |
| +9.25 | 0.125 | 0.071 |
| +9.50 | 0.124 | 0.0783 |
| +9.75 | 0.123 | 0.0875 |
| +10.00 | 0.123 | 0.0986 |
| +10.25 | 0.12 | 0.109 |
| +10.50 | 0.112 | 0.117 |
| +10.75 | 0.103 | 0.126 |
| +11.00 | 0.0979 | 0.136 |
| +11.25 | 0.095 | 0.145 |
| +11.50 | 0.0926 | 0.148 |
| +11.75 | 0.0898 | 0.144 |
| +12.00 | 0.0869 | 0.14 |
| +12.25 | 0.0847 | 0.135 |
| +12.50 | 0.0834 | 0.129 |
| +12.75 | 0.0814 | 0.12 |
| +13.00 | 0.0774 | 0.112 |
| +13.25 | 0.0736 | 0.105 |
| +13.50 | 0.0732 | 0.0994 |
| +13.75 | 0.0757 | 0.0943 |
| +14.00 | 0.0772 | 0.089 |
| +14.25 | 0.075 | 0.0841 |
| +14.50 | 0.0707 | 0.0797 |
| +14.75 | 0.0687 | 0.0762 |
| +15.00 | 0.0721 | 0.0738 |
| +15.25 | 0.0805 | 0.072 |
| +15.50 | 0.0905 | 0.0702 |
| +15.75 | 0.0981 | 0.0685 |
| +16.00 | 0.101 | 0.0672 |
| +16.25 | 0.0999 | 0.0659 |
| +16.50 | 0.0978 | 0.0647 |
| +16.75 | 0.0953 | 0.0638 |
| +17.00 | 0.092 | 0.0635 |
| +17.25 | 0.0901 | 0.0635 |
| +17.50 | 0.0912 | 0.0636 |
| +17.75 | 0.0941 | 0.0635 |
| +18.00 | 0.0951 | 0.0637 |
| +18.25 | 0.0924 | 0.0647 |
| +18.50 | 0.0878 | 0.0661 |
| +18.75 | 0.0839 | 0.0674 |
| +19.00 | 0.082 | 0.0686 |
| +19.25 | 0.0817 |  |
| +19.50 | 0.0824 |  |
| +19.75 | 0.0839 |  |
| +20.00 | 0.0862 |  |
| +20.25 | 0.0886 |  |
| +20.50 | 0.0898 |  |
| +20.75 | 0.0894 |  |
| +21.00 | 0.0886 |  |
| +21.25 | 0.0885 |  |
| +21.50 | 0.0888 |  |
| +21.75 | 0.0888 |  |

#### I

The curves' zero, the half height of AuI3's, lies at 588.44 eV on the scale with the file's constant. The cross-sections are in Mb per atom.

| Energy (eV) | Au5I4Cl (F1) | AuI3 |
| --- | --- | --- |
| -2.95 | 0.0000412 | 0.0000631 |
| -2.70 | 0.000049 | 0.000076 |
| -2.45 | 0.0000565 | 0.0000912 |
| -2.20 | 0.0000652 | 0.00011 |
| -1.95 | 0.0000751 | 0.000139 |
| -1.70 | 0.0000862 | 0.000177 |
| -1.45 | 0.0000987 | 0.000233 |
| -1.20 | 0.000113 | 0.000329 |
| -0.95 | 0.00013 | 0.000517 |
| -0.70 | 0.000151 | 0.000949 |
| -0.45 | 0.000177 | 0.00191 |
| -0.20 | 0.00021 | 0.00346 |
| +0.05 | 0.000253 | 0.00481 |
| +0.30 | 0.000312 | 0.00505 |
| +0.55 | 0.000394 | 0.00465 |
| +0.80 | 0.000517 | 0.00465 |
| +1.05 | 0.000714 | 0.00495 |
| +1.30 | 0.00108 | 0.0048 |
| +1.55 | 0.00186 | 0.00391 |
| +1.80 | 0.0037 | 0.00272 |
| +2.05 | 0.00748 | 0.00179 |
| +2.30 | 0.0128 | 0.00139 |
| +2.55 | 0.0168 | 0.00161 |
| +2.80 | 0.0163 | 0.00233 |
| +3.05 | 0.0123 | 0.00307 |
| +3.30 | 0.00838 | 0.0034 |
| +3.55 | 0.00627 | 0.00355 |
| +3.80 | 0.00533 | 0.00379 |
| +4.05 | 0.00461 | 0.0039 |
| +4.30 | 0.00387 | 0.00385 |
| +4.55 | 0.00318 | 0.00387 |
| +4.80 | 0.00262 | 0.00382 |
| +5.05 | 0.00223 | 0.00342 |
| +5.30 | 0.00196 | 0.00281 |
| +5.55 | 0.00178 | 0.00236 |
| +5.80 | 0.00168 | 0.00224 |
| +6.05 | 0.00162 | 0.0025 |
| +6.30 | 0.00163 | 0.00311 |
| +6.55 | 0.00171 | 0.00391 |
| +6.80 | 0.00185 | 0.00463 |
| +7.05 | 0.00211 | 0.0052 |
| +7.30 | 0.00256 | 0.00582 |
| +7.55 | 0.00332 | 0.00652 |
| +7.80 | 0.00449 | 0.00712 |
| +8.05 | 0.006 | 0.0076 |
| +8.30 | 0.00744 | 0.00802 |
| +8.55 | 0.00838 | 0.00837 |
| +8.80 | 0.00886 | 0.00853 |
| +9.05 | 0.00927 | 0.0086 |
| +9.30 | 0.00981 | 0.00869 |
| +9.55 | 0.0103 | 0.00882 |
| +9.80 | 0.0104 | 0.00894 |
| +10.05 | 0.0102 | 0.00901 |
| +10.30 | 0.00996 | 0.00896 |
| +10.55 | 0.00972 | 0.00869 |
| +10.80 | 0.00952 | 0.00823 |
| +11.05 | 0.00926 | 0.00773 |
| +11.30 | 0.00887 | 0.00729 |
| +11.55 | 0.00833 | 0.00692 |
| +11.80 | 0.00774 | 0.00664 |
| +12.05 | 0.0072 | 0.00645 |
| +12.30 | 0.0067 | 0.00635 |
| +12.55 | 0.00631 | 0.00627 |
| +12.80 | 0.00618 | 0.00622 |
| +13.05 | 0.00641 | 0.00626 |
| +13.30 | 0.00678 | 0.00639 |
| +13.55 | 0.00692 | 0.00652 |
| +13.80 | 0.00668 | 0.00657 |
| +14.05 | 0.00626 | 0.00658 |
| +14.30 | 0.00603 | 0.00664 |
| +14.55 | 0.00621 | 0.00679 |
| +14.80 | 0.00667 | 0.00701 |
| +15.05 | 0.00723 | 0.00721 |
| +15.30 | 0.00767 | 0.00736 |
| +15.55 | 0.00784 | 0.0075 |
| +15.80 | 0.00771 | 0.00764 |
| +16.05 | 0.00741 | 0.00768 |
| +16.30 | 0.00714 | 0.00754 |
| +16.55 | 0.00695 | 0.00734 |
| +16.80 | 0.00683 | 0.00722 |
| +17.05 | 0.00679 | 0.00721 |
| +17.30 | 0.00682 | 0.00723 |
| +17.55 | 0.00683 | 0.00719 |
| +17.80 | 0.00673 | 0.0071 |
| +18.05 | 0.00654 | 0.00694 |
| +18.30 | 0.00631 | 0.00669 |
| +18.55 | 0.00611 | 0.00645 |
| +18.80 | 0.006 | 0.00631 |
| +19.05 | 0.00603 |  |
| +19.30 | 0.00622 |  |
| +19.55 | 0.00648 |  |
| +19.80 | 0.00671 |  |
| +20.05 | 0.00683 |  |
| +20.30 | 0.00688 |  |
| +20.55 | 0.0069 |  |
| +20.80 | 0.00691 |  |
| +21.05 | 0.00692 |  |

| Element | Phase | Reference | Up to five most prominent maxima, in eV (height in Mb) | Misfit to the reference (%) | Shift that aligns them (eV) |
| --- | --- | --- | --- | --- | --- |
| Cl | Au5I4Cl (F1) | AuCl3 | +3.0 (0.162), +9.3 (0.125), +16.0 (0.101), +17.9 (0.0952) | 48.8 | shapes differ |
| Cl | AuCl3 | AuCl3 | +0.2 (0.0941), +1.9 (0.0651), +4.7 (0.061), +6.1 (0.0829), +11.4 (0.148) | the reference |  |
| I | Au5I4Cl (F1) | AuI3 | +2.6 (0.0172), +9.7 (0.0104), +13.5 (0.00693), +15.5 (0.00784) | 43.4 | shapes differ |
| I | AuI3 | AuI3 | +0.2 (0.00509), +1.1 (0.00498), +4.0 (0.0039), +10.1 (0.00901), +16.0 (0.00769) | the reference |  |

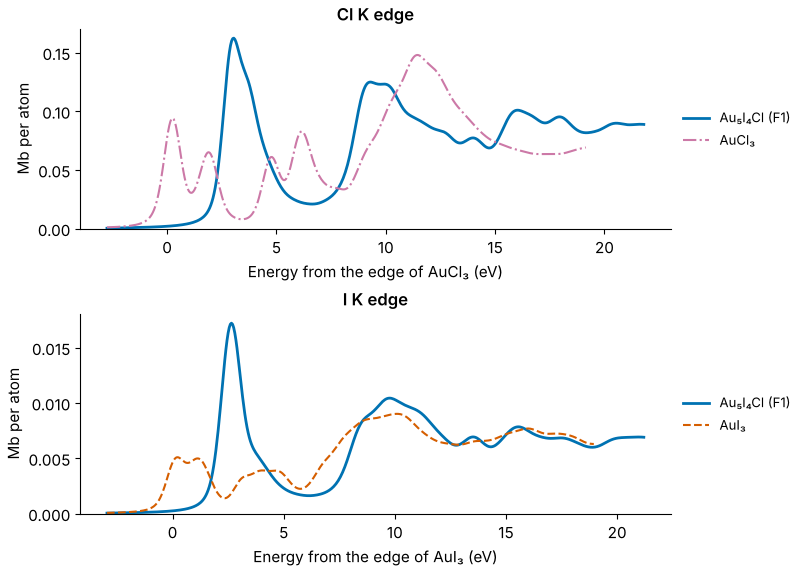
The K edges of a powder of Au5I4Cl (F1) and of its competing phases, with a whole core hole, in r²SCAN. Lines are broadened by a Gaussian of 0.7 eV and a Lorentzian of 0.4 eV. The hole's lifetime isn't included, and would blur a heavy element's edge much more.

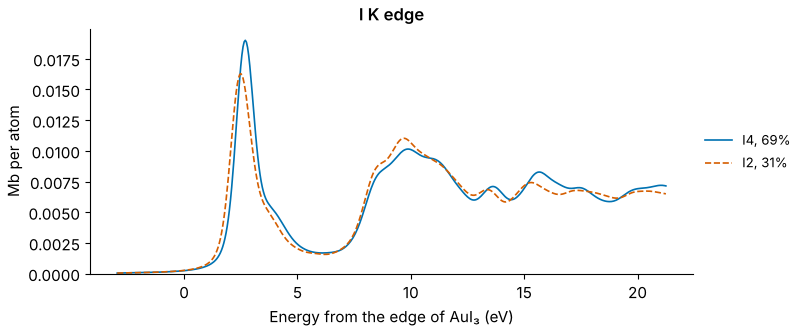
The K edges of single sites of Au5I4Cl (F1-219), each with the share of the element's atoms that it stands for.

Each is the whole time from the start to the converged result. Like runs can differ several times over from one machine to another.

```
```

## Surface energies, cleavage and equilibrium shape of Au₅I₄Cl, polymorph F1

### Set-up

The slabs are cut from F1-219, the ordering of polymorph F1 that stands for the most weight at 300 K, 35%. Miller indices refer to the conventional P1 cell with a = 9.499, b = 9.500 and c = 14.406 Å, α = 82.7°, β = 74.5° and γ = 89.8°.

A face's energy γ is what it costs to make a unit of its area, found from a slab with two faces: γ = (E_slab − N e_crystal)/2A, where the slab has N atoms and A is the area of one side. It sets which faces a crystal shows, where it cleaves, and how much small particles or thin films pay for their surface.

The many faces and cuts are ranked first in PET-MAD, an open machine-learned potential trained on r²SCAN, with the D3 dispersion correction added. The faces tried are the lattice's densest planes and those whose planes of atoms lie furthest apart. Each is cut between every two planes of atoms, through a plane whose atoms can be shared between the two sides, and along the path that breaks the weakest bonds, which needn't be flat. Every slab has the crystal's own composition. The lowest cuts are relaxed with their middle held, first in their own symmetry and then after a random shake of 0.1 Å.

### The ranking in PET-MAD

| Face | Spacing of lattice planes (Å) | Widest empty space between planes of atoms (Å) | Faces of its kind, with their opposites |
| --- | --- | --- | --- |
| (001) | 13.77 | 2.60 | 2 |
| (010) | 9.42 | 0.64 | 2 |
| (100) | 9.15 | 0.83 | 2 |
| (101) | 8.78 | 0.45 | 2 |
| (011) | 8.29 | 0.56 | 2 |
| (0 1 −1) | 7.34 | 0.55 | 2 |
| (1 0 −1) | 6.82 | 0.39 | 2 |
| (1 −1 0) | 6.67 | 0.52 | 2 |
| (111) | 6.60 | 0.41 | 2 |
| (110) | 6.46 | 0.66 | 2 |
| (1 −2 2) | 3.62 | 1.48 | 2 |
| (2 1 −1) | 3.62 | 1.46 | 2 |
| (213) | 3.62 | 1.45 | 2 |
| (−1 2 2) | 3.60 | 1.43 | 2 |

For the cuts that were relaxed the program returned the following, with energies in J/m². Each relaxation has at most 90 steps, and a shake is kept only if it gains over 0.02 J/m² and 4%. A result is rejected if an atom moves over 3 Å, atoms come too close, the slab swells by 2.4 Å or its surface energy falls below −0.03 J/m², which may also drop a real reconstruction. Broken bonds are counted for one surface cell, whose area is given. A bond's cutoff is put in the widest gap among that pair's distances in the crystal, between 1.15 and 1.4 times the shortest, which gives 3.04 Å for Au–Cl and 3.30 Å for Au–I.

| Face | Atoms | Area (Å²) | Like sides | Broken bonds | Largest move (Å) | As cut | Relaxed | Shaken |
| --- | --- | --- | --- | --- | --- | --- | --- | --- |
| (001) | 40 | 90.2 | no | none | 0.08 | 0.135 | 0.133 | 0.133 |
| (001) | 40 | 90.2 | no | none | 0.03 | 0.142 | 0.141 | 0.141 |
| (001) | 80 | 180.5 | no | 2 Au–I | 0.93 | 0.290 | 0.261 | 0.261 |
| (1 0 −1) | 80 | 182.0 | no | 1 Au–I, 3 Au–Cl | 2.50 | 0.497 | 0.289 | 0.288 |
| (011) | 160 | 299.6 | no | 4 Au–I, 4 Au–Cl | 2.41 | 0.564 | 0.296 | 0.296 |
| (0 1 −1) | 80 | 169.3 | no | 4 Au–I | 2.11 | 0.534 | 0.297 | 0.297 |
| (1 0 −1) | 80 | 182.0 | no | 4 Au–I | 2.31 | 0.503 | 0.297 | 0.297 |
| (213) | 120 | 343.4 | no | 6 Au–I, 4 Au–Cl | 2.55 | 0.628 | 0.299 | 0.299 |
| (2 1 −1) | 120 | 343.2 | no | 6 Au–I, 4 Au–Cl | 2.48 | 0.639 | 0.301 | 0.300 |
| (011) | 160 | 299.6 | no | 8 Au–I | 2.16 | 0.561 | 0.304 | 0.304 |
| (011) | 80 | 149.8 | no | 4 Au–I | 2.16 | 0.561 | 0.304 | 0.304 |
| (0 1 −1) | 80 | 169.3 | no | 1 Au–I, 3 Au–Cl | 2.15 | 0.529 | 0.308 | 0.308 |
| (0 1 −1) | 80 | 169.3 | no | 4 Au–I | 2.67 | 0.529 | 0.309 | 0.309 |
| (−1 2 2) | 120 | 345.0 | no | 9 Au–I, 1 Au–Cl | 2.37 | 0.643 | 0.310 | 0.309 |
| (101) | 80 | 141.4 | no | 4 Au–I | 2.14 | 0.600 | 0.317 | 0.317 |
| (011) | 80 | 149.8 | no | 3 Au–Cl, 1 Au–I | 2.66 | 0.558 | 0.318 | 0.318 |
| (010) | 160 | 263.8 | no | 4 Au–I, 4 Au–Cl | 2.24 | 0.614 | 0.321 | 0.321 |
| (010) | 80 | 131.9 | no | 2 Au–I, 2 Au–Cl | 2.24 | 0.614 | 0.321 | 0.321 |
| (010) | 80 | 131.9 | no | 4 Au–I | 2.44 | 0.630 | 0.329 | 0.329 |
| (−1 2 2) | 120 | 345.0 | no | 10 Au–I | 2.55 | 0.663 | 0.329 | 0.329 |
| (110) | 80 | 192.2 | no | 4 Au–I, 2 Au–Cl | 2.40 | 0.638 | 0.329 | 0.329 |
| (100) | 160 | 271.5 | no | 4 Au–I, 4 Au–Cl | 2.24 | 0.603 | 0.333 | 0.333 |
| (100) | 80 | 135.8 | no | 2 Au–I, 2 Au–Cl | 2.24 | 0.603 | 0.333 | 0.333 |
| (110) | 160 | 384.5 | no | 2 Au–Cl, 10 Au–I | 2.68 | 0.641 | 0.334 | rejected |
| (101) | 160 | 282.9 | no | 2 Au–I, 6 Au–Cl | 2.43 | 0.588 | 0.334 (cut to 40 steps, as more were rejected) | rejected |
| (1 −1 0) | 80 | 186.3 | no | 3 Au–I, 3 Au–Cl | 2.46 | 0.641 | 0.337 | 0.337 |
| (1 0 −1) | 160 | 364.1 | no | 12 Au–I | 2.73 | 0.650 | 0.342 | 0.341 |
| (101) | 80 | 141.4 | no | 1 Au–I, 3 Au–Cl | 2.21 | 0.586 | 0.342 | 0.342 |
| (1 0 −1) | 80 | 182.0 | no | 6 Au–I | 2.73 | 0.650 | 0.342 | 0.341 |
| (101) | 160 | 282.9 | no | 4 Au–I, 4 Au–Cl | 2.65 | 0.587 | 0.342 (cut to 40 steps, as more were rejected) | rejected |
| (101) | 80 | 141.4 | no | 2 Au–I, 2 Au–Cl | 2.65 | 0.587 | 0.342 (cut to 40 steps, as more were rejected) | rejected |
| (110) | 80 | 192.2 | no | 3 Au–I, 3 Au–Cl | 2.21 | 0.636 | 0.342 (cut to 40 steps, as more were rejected) | rejected |
| (2 1 −1) | 120 | 343.2 | no | 10 Au–I | 2.46 | 0.668 | 0.343 | 0.331 |
| (213) | 120 | 343.4 | no | 10 Au–I | 2.51 | 0.667 | 0.344 | 0.344 |
| (1 −2 2) | 120 | 342.9 | no | 10 Au–I | 2.07 | 0.665 | 0.345 | 0.345 |
| (010) | 80 | 131.9 | no | 4 Au–I | 2.17 | 0.629 | 0.348 | 0.348 |
| (1 −1 0) | 160 | 372.5 | no | 6 Au–I, 6 Au–Cl | 2.47 | 0.651 | 0.350 | 0.348 |
| (111) | 160 | 376.4 | no | 10 Au–I, 2 Au–Cl | 2.77 | 0.642 | 0.350 | 0.349 |
| (1 −1 0) | 80 | 186.3 | no | 2 Au–I, 4 Au–Cl | 2.52 | 0.654 | 0.350 | 0.349 |
| (111) | 80 | 188.2 | no | 5 Au–I, 1 Au–Cl | 2.77 | 0.642 | 0.350 | 0.349 |
| (1 −1 0) | 80 | 186.3 | no | 6 Au–I | 2.59 | 0.672 | 0.350 | 0.350 |
| (110) | 80 | 192.2 | no | 6 Au–I | 2.25 | 0.667 | 0.350 | 0.350 |
| (1 −1 0) | 160 | 372.5 | no | 6 Au–Cl, 6 Au–I | 2.50 | 0.648 | 0.351 | 0.351 |
| (213) | 120 | 343.4 | no | 7 Au–I, 3 Au–Cl | 2.54 | 0.652 | 0.351 | 0.349 |
| (0 1 −1) | 160 | 338.5 | no | 12 Au–I | 2.26 | 0.675 | 0.351 | 0.351 |
| (110) | 80 | 192.2 | no | 1 Au–Cl, 5 Au–I | 2.05 | 0.632 | 0.357 (cut to 40 steps, as more were rejected) | rejected |
| (111) | 80 | 188.2 | no | 6 Au–I | 2.24 | 0.671 | 0.357 | 0.357 |
| (100) | 80 | 135.8 | no | 4 Au–I | 2.13 | 0.620 | 0.361 | 0.361 |
| (1 0 −1) | 80 | 182.0 | no | 4 Au–I | 2.91 | 0.541 | 0.374 | rejected |
| (1 −1 0) | 80 | 186.3 | no | 6 Au–I | 2.37 | 0.686 | 0.376 | 0.376 |
| (2 1 −1) | 120 | 343.2 | no | 7 Au–I, 3 Au–Cl | 2.58 | 0.670 | 0.380 (cut to 40 steps, as more were rejected) | rejected |
| (1 −2 2) | 120 | 342.9 | no | 7 Au–I, 3 Au–Cl | 2.52 | 0.666 | 0.382 (cut to 40 steps, as more were rejected) | rejected |
| (1 0 −1) | 80 | 182.0 | no | 6 Au–I, 2 Au–Cl | 2.69 | 0.788 | 0.384 (cut to 40 steps, as more were rejected) | rejected |
| (0 1 −1) | 160 | 338.5 | no | 4 Au–I, 8 Au–Cl | 2.20 | 0.673 | 0.390 (cut to 40 steps, as more were rejected) | rejected |
| (0 1 −1) | 80 | 169.3 | no | 2 Au–I, 4 Au–Cl | 2.20 | 0.673 | 0.390 (cut to 40 steps, as more were rejected) | rejected |
| (001) | 40 | 90.2 | no | 2 Au–I | 0.93 | 0.440 | 0.391 | 0.391 |
| (−1 2 2) | 120 | 345.0 | no | 4 Au–I, 6 Au–Cl | 2.69 | 0.635 | 0.400 | 0.399 |
| (1 −2 2) | 120 | 342.9 | no | 4 Au–I, 6 Au–Cl | 2.14 | 0.645 | 0.402 | 0.402 |
| (101) | 80 | 141.4 | no | 4 Au–I | 2.39 | 0.631 | 0.408 | 0.409 |
| (−1 2 2) | 120 | 345.0 | no | 10 Au–I | 2.64 | 0.619 | 0.411 | 0.411 |
| (1 −2 2) | 120 | 342.9 | no | 10 Au–I | 2.87 | 0.623 | 0.456 | 0.456 |
| (110) | 80 | 192.2 | no | 6 Au–I | 1.96 | 0.664 | 0.459 | 0.459 |
| (100) | 80 | 135.8 | no | 4 Au–I | 1.75 | 0.662 | 0.509 (cut to 15 steps, as more were rejected) | rejected |
| (213) | 120 | 343.4 | no | 10 Au–I | 1.60 | 0.638 | 0.563 (cut to 15 steps, as more were rejected) | rejected |
| (111) | 80 | 188.2 | no | 6 Au–I | 1.72 | 0.701 | 0.588 (cut to 15 steps, as more were rejected) | rejected |

A face's best cut is its lowest, though a tie within 5% goes to one with like sides, and then to the one with fewest atoms.

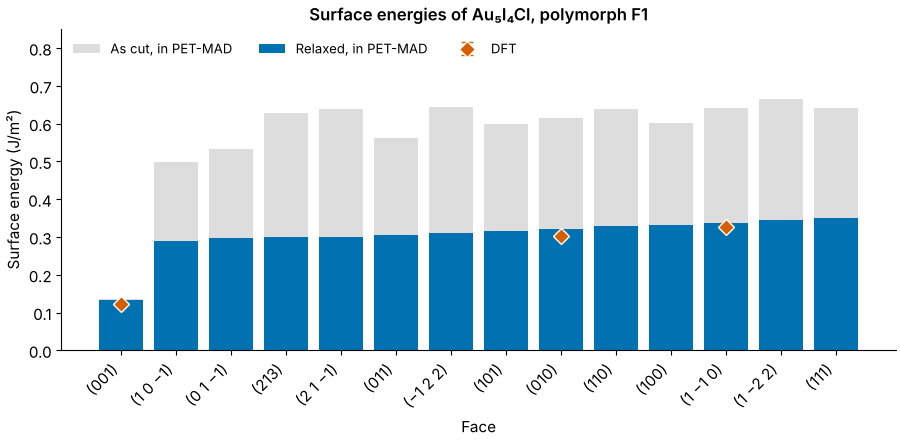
The energy of each face's best cut, before and after relaxing in PET-MAD, and in DFT for the faces that were run there, with their numerical errors where those are larger than the markers.

### The equilibrium shape

By Wulff's construction, the shape of least surface energy for its volume has each face at a distance from the centre in proportion to its γ. A face whose plane lies outside the others' doesn't appear. Where a slab's sides differ, both get their mean energy.

| Face | γ (J/m²) | Share of the area |
| --- | --- | --- |
| (001) | 0.133 | 46% |
| (1 0 −1) | 0.289 | 3% |
| (0 1 −1) | 0.297 | 3% |
| (213) | 0.299 | 6% |
| (2 1 −1) | 0.301 | 5% |
| (011) | 0.304 | 5% |
| (−1 2 2) | 0.310 | 3% |
| (101) | 0.317 | 6% |
| (010) | 0.321 | 7% |
| (110) | 0.329 | 4% |
| (100) | 0.333 | 3% |
| (1 −1 0) | 0.337 | 7% |
| (1 −2 2) | 0.345 | 1% |
| (111) | 0.350 | 1% |

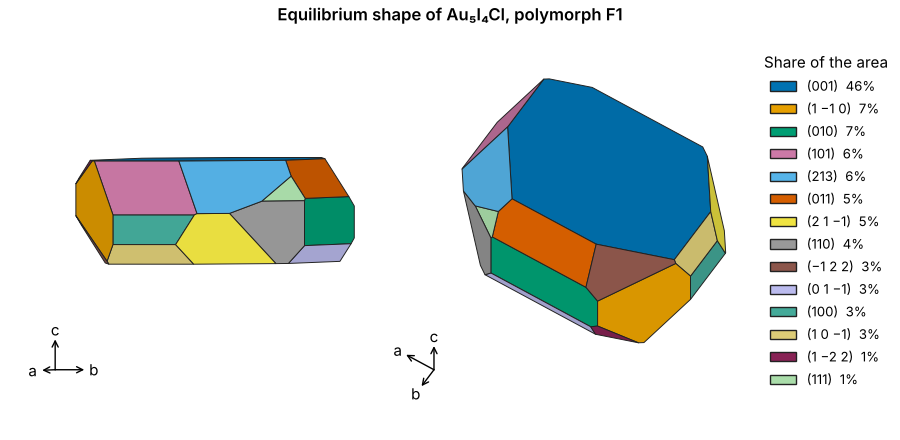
The equilibrium shape by Wulff's construction from PET-MAD's surface energies, seen from two directions. Faces that symmetry makes equal share a colour with their opposites, and the arrows are the cell's edges.

The mean over the area is Σ share × γ = 0.231 J/m², and the faces' spread about it is 40% of that. With the distances in units of γ, the shape has an area of 1.157 and a volume of 0.08894, so its shape factor A/V^(2/3) is 5.81, against (36π)^(1/3) = 4.84 for a sphere. The crystal has 31.06 Å³ an atom, so a particle whose volume is that of a cube of side L has a surface energy per atom of 14.40 meV/Å² × 5.81 × 31.06 Å³/L, which is 52 meV for 5 nm, 13 meV for 20 nm and 3 meV for 100 nm.

### Slabs in DFT

The faces (001), (010) and (1 −1 0) are calculated in r²SCAN+rVV10, in VASP with a 600 eV cutoff. Each run starts from PET-MAD's slab. After each DFT point, the next geometry is the least of PET-MAD's energy with its slope corrected to DFT's forces, within 0.2 Å.

#### The (001) face

The slab has 40 atoms in 1 repeat of the crystal, and as cut is 11.3 Å thick between its outermost atoms, with 14.3 Å of vacuum. Its surface cell is 9.499 by 9.500 Å at 89.8°, with an area of 90.24 Å², and its k-mesh is 2×2×1. The cut breaks no bond of the crystal's first shells. Its two sides differ, so a dipole correction is applied, and the energy is the mean of the two. The 10 atoms nearest the middle are held.

The crystal itself is calculated first, in a cell with the same surface vectors and a 2×2×2 mesh, so that errors of the mesh cancel. VASP printed:

```
  FREE ENERGIE OF THE ION-ELECTRON SYSTEM (eV)
  ---------------------------------------------------
  free  energy   TOTEN  =     -1404.50259392 eV

  energy  without entropy=    -1404.50259392  energy(sigma->0) =    -1404.50259392

 POSITION                                       TOTAL-FORCE (eV/Angst)
 -----------------------------------------------------------------------------------
      5.76459      2.74244     12.29701        -0.006184     -0.000749      0.002166
      9.50827      4.68097      5.40886        -0.008600     -0.018983      0.020294
      4.83555      9.36153      8.39350         0.007940     -0.000169      0.007736
      5.80040      2.80177      5.40842        -0.008540     -0.016258     -0.017402
      2.02888      0.94552      5.68530         0.002866     -0.003139     -0.002763
      2.86718      3.71112      1.30102         0.007117      0.005745     -0.000018
      6.73645      5.62712      8.12411         0.005752      0.004199     -0.000868
     11.55743     10.34492     12.41317         0.001808     -0.000441      0.000405
      7.60568      8.53280      5.67206         0.003401     -0.010281     -0.001475
      8.63743      1.85245      1.38503         0.002402      0.000461     -0.001946
      2.98032      3.61445      8.24763        -0.000446      0.008732      0.004293
      7.65415      8.52066     12.42512         0.001330      0.005121      0.004154
      3.83054      6.50432      5.63642        -0.006595     -0.005261     -0.003402
      4.80173      9.47123      1.41624         0.002095      0.009276      0.000797
      8.49711      1.83636      8.22212         0.010048      0.001601      0.002076
      3.90210      6.45119     12.46532        -0.002271     -0.000767      0.001636
      0.99290      7.54310      1.44253         0.002230      0.009621     -0.004050
      9.50983      4.60940     12.46338        -0.008271      0.004307      0.002964
      6.67883      5.63137      1.39779         0.001393      0.008721     -0.001483
     10.56474      7.48831      8.17873         0.005775      0.001788      0.001379
      5.32437      6.05790     10.29459        -0.004923     -0.004605     -0.005548
      4.37939      3.18958     10.38988         0.008959     -0.004660     -0.004713
      2.44288      2.34770      3.51672         0.001414      0.005895     -0.009589
      9.08120      3.27962      3.51844         0.005048      0.003283     -0.001151
     10.98164      4.16044     10.33439         0.006277     -0.001098      0.005412
     10.06424     10.81838     10.29502        -0.008347      0.001772      0.004476
      8.15834      9.94698      3.54310        -0.010876      0.004645      0.004951
      5.29109      1.40900      3.51733         0.002497      0.012433      0.022852
      7.12979      2.28926     10.37711        -0.006442      0.000978     -0.008745
      6.23107      8.93829     10.29422        -0.009569      0.000772     -0.013695
      4.31943      7.99101      3.52860        -0.000560     -0.002838     -0.007037
      1.49922      8.99027      3.57594        -0.004827     -0.000698      0.002929
      3.46266      9.84052     10.29383        -0.000608     -0.002237     -0.008992
     11.99581      6.99091     10.31196        -0.003730      0.003066      0.006774
      9.99788      6.08839      3.53966         0.009738      0.007186     -0.016457
      7.16711      7.06185      3.55001         0.001959      0.000754      0.001975
      9.10582      7.97882     10.30099        -0.000147     -0.007451     -0.004781
      8.12446      5.13118     10.30054         0.002163     -0.009804     -0.000059
      6.22239      4.20123      3.52062        -0.001110     -0.002949      0.001436
      3.35045      5.12463      3.46555        -0.000167     -0.007967      0.015472
 -----------------------------------------------------------------------------------
    total drift:                                0.003289     -0.001563      0.005926
```

Its 40 atoms have −1404.5026 eV, or −35.11256 eV each, and its largest force is 0.029 eV/Å. Those leftover forces are taken off the slab's, and the work that they do is added back to its energy, so that only the face moves the atoms.

The slab's point 1:

```
       N       E                     dE             d eps       ncg     rms          rms(c)
DAV:   1    -0.140311766982E+04   -0.14031E+04   -0.20551E-05  1880   0.626E-02    0.791E-02
DAV:   2    -0.140311768388E+04   -0.14064E-04   -0.62402E-05  2600   0.449E-02    0.643E-02
DAV:   3    -0.140311769972E+04   -0.15840E-04   -0.13636E-05  1696   0.332E-02    0.432E-02
DAV:   4    -0.140311772592E+04   -0.26198E-04   -0.50445E-05  2440   0.403E-02    0.188E-02
DAV:   5    -0.140311773481E+04   -0.88908E-05   -0.24747E-05  1880   0.370E-02
   1 F= -.14031177E+04 E0= -.14031177E+04  d E =-.680321E-22

  FREE ENERGIE OF THE ION-ELECTRON SYSTEM (eV)
  ---------------------------------------------------
  free  energy   TOTEN  =     -1403.11773481 eV

  energy  without entropy=    -1403.11773481  energy(sigma->0) =    -1403.11773481

 dipolmoment           0.000000      0.000000      0.151674 electrons x Angstroem

 POSITION                                       TOTAL-FORCE (eV/Angst)
 -----------------------------------------------------------------------------------
      4.83619      9.35612      7.43140         0.007176      0.002110     -0.022084
      5.76459      2.74244     11.31291        -0.009278      0.035544     -0.034907
      0.14855      4.60815     18.16237        -0.005344     -0.011849     -0.000996
      3.82869      6.49886     18.16183        -0.011758     -0.018426      0.037933
      6.73859      5.69892      7.13727         0.003196      0.004991     -0.035057
      1.10345      7.52905      7.18345         0.006495     -0.002044     -0.036655
      8.47227      1.76499      7.24110         0.014507      0.010028     -0.024990
      2.95979      3.56449      7.26123        -0.001155      0.016326     -0.022161
      2.02419      0.84482     11.42907        -0.029705      0.022968      0.052585
      7.65415      8.52066     11.44102         0.083596     -0.035797     -0.003313
      9.50983      4.60940     11.47927        -0.038129      0.010965     -0.068626
      3.90210      6.45119     11.48121        -0.020911     -0.026489      0.010849
      6.70483      5.52216     14.08324         0.017897      0.018613     -0.012582
      2.97579      3.66349     14.16726        -0.022533     -0.071571     -0.029469
      1.01719      7.44241     14.18002         0.005898      0.088981     -0.034180
      8.60544      1.78217     14.19847        -0.024301     -0.075590      0.005624
      4.83056      9.35414     14.22476         0.046449      0.098268     -0.007754
      7.65359      8.30408     18.43254        -0.016215     -0.004563      0.011397
      1.95819      0.82559     18.47128         0.001167     -0.016252      0.010560
      5.84468      2.79127     18.47874        -0.001143     -0.011514      0.019622
      3.43534      0.33930      9.32638        -0.016955     -0.000359     -0.008868
      6.23166      8.93755      9.32362         0.001185     -0.010843      0.002985
      5.32040      6.05668      9.31333        -0.004474     -0.003290      0.020941
      0.51248      1.31616      9.32752        -0.001450     -0.000276      0.027856
      8.11985      5.13868      9.31355         0.010236     -0.013884      0.005754
      9.12880      7.96947      9.32452        -0.004162     -0.001125      0.025522
      2.49080      6.99023      9.33474        -0.002971     -0.001263      0.033650
      1.47751      4.15487      9.34809        -0.007767     -0.002146      0.012560
      7.13241      2.29134      9.39769        -0.015856      0.006037      0.004948
      4.37739      3.18875      9.40231         0.024162     -0.011716      0.025924
      7.18633      6.93988     16.24737         0.001902     -0.016481      0.010234
      6.27815      4.15534     16.29064         0.002433      0.009398      0.001786
      9.13293      3.21431     16.28988         0.002929      0.009802      0.024420
      3.41535      5.08902     16.28891         0.006096      0.000212     -0.005959
      0.55762      6.01522     16.29070         0.000098     -0.005500     -0.003338
      8.11798      0.29074     16.31459         0.006757      0.004069     -0.003491
      4.33276      7.90263     16.30922         0.008365      0.005826     -0.021362
      2.46560      2.23527     16.31616        -0.015113      0.007553      0.020197
      1.50533      8.89311     16.32340        -0.000419     -0.006253     -0.000974
      5.31480      1.32116     16.35312        -0.000908     -0.004460      0.011423
 -----------------------------------------------------------------------------------
    total drift:                                0.004870     -0.015563     -0.077497
```

For each point the relaxation's driver returned the following. Its force is the largest on a free atom, after the crystal's are taken off.

| Point | Energy (eV) | Work added back (eV) | Largest force (eV/Å) | Surface energy (J/m²) | Expected further fall (J/m²) | Electronic cycles |
| --- | --- | --- | --- | --- | --- | --- |
| 1 | −1403.1177 | −0.0004 | 0.038 | 0.1229 | 0.0001 | 5 |

At the lowest point, γ = (E_slab + W − N e_crystal)/2A = (−1403.1177 + (−0.0004) − 40 × (−35.11256))/(2 × 90.24) = 0.00767 eV/Å², or 0.123 J/m². PET-MAD gave 0.133. The largest force on a held atom is 0.11 eV/Å. The relaxation ends here, since the forces on free atoms are under 0.04 eV/Å.

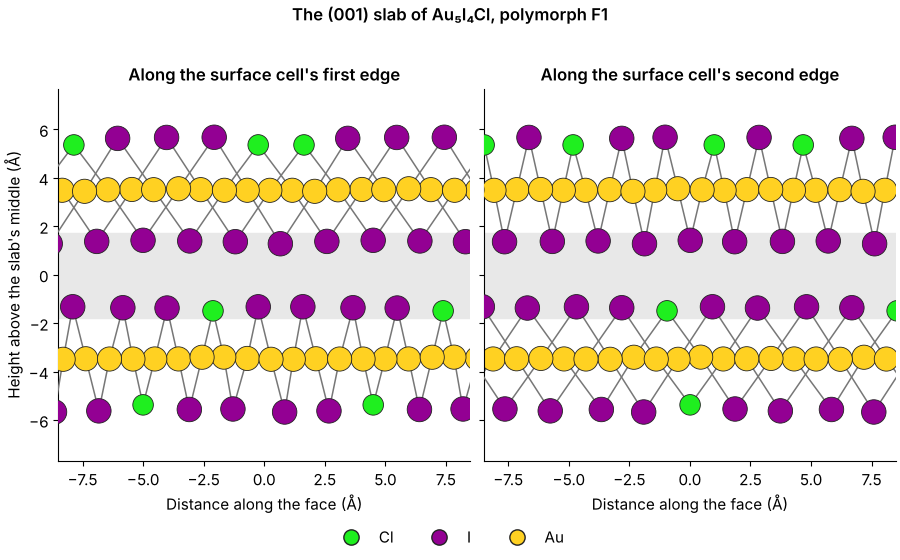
The (001) slab as PET-MAD relaxed it, seen edge on from two directions, with vacuum above and below. The grey band spans the atoms that were held where the crystal has them.

To test the thickness, the same cut is relaxed in PET-MAD with more repeats and a deeper skin of free atoms, in the cut's own symmetry. It returned:

| Atoms | Thickness (Å) | Energy (eV) | Crystal's energy per atom (eV) | γ (J/m²) |
| --- | --- | --- | --- | --- |
| 40 | 11.33 | −118.9724 | −3.011788 | 0.1331 |
| 80 | 25.09 | −239.4608 | −3.011788 | 0.1316 |
| 120 | 38.86 | −359.9326 | −3.011788 | 0.1316 |

To test the mesh, the first point is run again on 3×3×1, with the crystal on 3×3×2. The crystal's energy and then the slab's:

```
  FREE ENERGIE OF THE ION-ELECTRON SYSTEM (eV)
  ---------------------------------------------------
  free  energy   TOTEN  =     -1404.54434551 eV

  energy  without entropy=    -1404.54434551  energy(sigma->0) =    -1404.54434551

  FREE ENERGIE OF THE ION-ELECTRON SYSTEM (eV)
  ---------------------------------------------------
  free  energy   TOTEN  =     -1403.16252741 eV

  energy  without entropy=    -1403.16252741  energy(sigma->0) =    -1403.16252741
```

With −0.0003 eV of work added back, they give 0.1226 J/m² against 0.1229, a change of −0.0003.

Once relaxed it has I and Cl outermost. The atom that moved most is I 7, by 0.08 Å. The atoms are numbered in the order of VASP's output. In the table x and y lie in the face and z is the height above the slab's middle, all in Å. The move is from the atom's place in the crystal, and a positive outward move is away from the middle. Neighbours are counted out to the bonds' cutoffs.

| Atom | x | y | z | Move | Outward | Neighbours in the crystal, as cut and relaxed |
| --- | --- | --- | --- | --- | --- | --- |
| Cl 1 | 4.836 | 9.356 | −5.372 | 0.023 | −0.022 | 2, 2, 2 |
| Cl 2 | 5.765 | 2.742 | −1.491 | held |  | 2, 2, 2 |
| Cl 3 | 0.149 | 4.608 | 5.359 | 0.030 | −0.028 | 2, 2, 2 |
| Cl 4 | 3.829 | 6.499 | 5.358 | 0.035 | −0.029 | 2, 2, 2 |
| I 5 | 6.739 | 5.699 | −5.666 | 0.072 | +0.003 | 2, 2, 2 |
| I 6 | 1.103 | 7.529 | −5.620 | 0.057 | +0.011 | 2, 2, 2 |
| I 7 | 8.472 | 1.765 | −5.563 | 0.076 | −0.003 | 2, 2, 2 |
| I 8 | 2.960 | 3.564 | −5.543 | 0.054 | +0.002 | 2, 2, 2 |
| I 9 | 2.024 | 0.845 | −1.375 | held |  | 2, 2, 2 |
| I 10 | 7.654 | 8.521 | −1.363 | held |  | 2, 2, 2 |
| I 11 | 9.510 | 4.609 | −1.324 | held |  | 2, 2, 2 |
| I 12 | 3.902 | 6.451 | −1.323 | held |  | 2, 2, 2 |
| I 13 | 6.705 | 5.522 | 1.279 | held |  | 2, 2, 2 |
| I 14 | 2.976 | 3.663 | 1.363 | held |  | 2, 2, 2 |
| I 15 | 1.017 | 7.442 | 1.376 | held |  | 2, 2, 2 |
| I 16 | 8.605 | 1.782 | 1.395 | held |  | 2, 2, 2 |
| I 17 | 4.831 | 9.354 | 1.421 | held |  | 2, 2, 2 |
| I 18 | 7.654 | 8.304 | 5.629 | 0.023 | +0.014 | 2, 2, 2 |
| I 19 | 1.958 | 0.826 | 5.668 | 0.054 | +0.017 | 2, 2, 2 |
| I 20 | 5.845 | 2.791 | 5.675 | 0.043 | +0.011 | 2, 2, 2 |
| Au 21 | 3.435 | 0.339 | −3.477 | 0.018 | −0.017 | 2, 2, 2 |
| Au 22 | 6.232 | 8.938 | −3.480 | 0.014 | −0.014 | 2, 2, 2 |
| Au 23 | 5.320 | 6.057 | −3.490 | 0.005 | −0.003 | 2, 2, 2 |
| Au 24 | 0.512 | 1.316 | −3.476 | 0.025 | −0.017 | 2, 2, 2 |
| Au 25 | 8.120 | 5.139 | −3.490 | 0.009 | +0.003 | 2, 2, 2 |
| Au 26 | 9.129 | 7.969 | −3.479 | 0.026 | −0.008 | 2, 2, 2 |
| Au 27 | 2.491 | 6.990 | −3.469 | 0.009 | −0.007 | 2, 2, 2 |
| Au 28 | 1.478 | 4.155 | −3.456 | 0.008 | +0.002 | 2, 2, 2 |
| Au 29 | 7.132 | 2.291 | −3.406 | 0.006 | −0.005 | 2, 2, 2 |
| Au 30 | 4.377 | 3.189 | −3.401 | 0.004 | +0.003 | 2, 2, 2 |
| Au 31 | 7.186 | 6.940 | 3.444 | 0.005 | 0.000 | 2, 2, 2 |
| Au 32 | 6.278 | 4.155 | 3.487 | 0.009 | −0.008 | 2, 2, 2 |
| Au 33 | 9.133 | 3.214 | 3.486 | 0.012 | −0.010 | 2, 2, 2 |
| Au 34 | 3.415 | 5.089 | 3.485 | 0.013 | −0.012 | 2, 2, 2 |
| Au 35 | 0.558 | 6.015 | 3.487 | 0.013 | −0.012 | 2, 2, 2 |
| Au 36 | 8.118 | 0.291 | 3.511 | 0.013 | +0.004 | 2, 2, 2 |
| Au 37 | 4.333 | 7.903 | 3.505 | 0.014 | −0.013 | 2, 2, 2 |
| Au 38 | 2.466 | 2.235 | 3.512 | 0.025 | −0.009 | 2, 2, 2 |
| Au 39 | 1.505 | 8.893 | 3.520 | 0.022 | −0.009 | 2, 2, 2 |
| Au 40 | 5.315 | 1.321 | 3.549 | 0.024 | −0.005 | 2, 2, 2 |

These are the cut slab's bonds that have an atom within 2 Å of the outermost ones, with the same pairs of atoms after relaxing.

| Bond | Count | Mean and range as cut (Å) | Relaxed (Å) |
| --- | --- | --- | --- |
| Au–Cl | 6 | 2.394 (2.39 to 2.40) | 2.383 (2.38 to 2.39) |
| Au–I | 14 | 2.618 (2.59 to 2.63) | 2.623 (2.59 to 2.64) |

The surface stress f is the face's pull on the crystal along it. VASP printed these stresses for the slab's lowest point and then for the crystal, where a negative one is tension. x and y are those of the coordinates above, in which the surface cell's edges are (9.499, 0.000) and (0.034, 9.500) Å.

```
  Direction    XX          YY          ZZ          XY          YZ          ZX
  in kB      -0.59998    -0.80182     0.05498    -0.12258    -0.17453    -0.17055

  Direction    XX          YY          ZZ          XY          YZ          ZX
  in kB      -1.25132    -1.14925    -1.09401    -0.09727    -0.12671    -0.29471
```

With the slab's cell of 2310.9 Å³, and the 1242.3 Å³ that its atoms fill in the crystal, f = −0.01 (σ_slab V_slab − σ_crystal V_crystal)/2A in N/m. So f_xx = −0.01 × (−0.600 × 2310.9 − (−1.251) × 1242.3)/(2 × 90.24) = −0.01 N/m, and likewise f_yy = 0.02 and f_xy = 0.01. Its principal values are −0.01 and 0.03 N/m. A positive value means that the face would shrink, and each is the mean of the slab's two sides.

At the starting geometry the slab's stress and the crystal's on the finer mesh were:

```
  Direction    XX          YY          ZZ          XY          YZ          ZX
  in kB      -0.84057    -1.03777     0.09942    -0.12221    -0.17471    -0.16987

  Direction    XX          YY          ZZ          XY          YZ          ZX
  in kB      -1.77374    -1.67202    -1.10963    -0.09900    -0.12519    -0.29331
```

There f_xx, f_yy and f_xy are −0.01, 0.02 and 0.01 N/m on the usual mesh, and −0.01, 0.02 and 0.01 on the finer. The largest change of a principal value is 0.01 N/m.

The error bar of this face's principal stresses, in N/m, is 0.006 for the mesh. It leaves out the thickness and the held atoms.

By Tersoff and Hamann's rule, an STM's current follows the density of the states between the Fermi level and the bias, at the tip. The tip is set to follow the density that those states have on average 2.5 Å above the outermost atom, or 8 times their largest near 5 Å if that is more. From VASP's partial densities the program returned:

| States | Window on the slab's zero (eV) | Levels in it | Density followed (e/Å³) | Lowest and highest tip (Å) | Corrugation (Å) |
| --- | --- | --- | --- | --- | --- |
| filled | −1.03 to −0.52 | 9 | 2.32e−05 | 0.87 and 3.05 | 2.18 |
| empty | 1.31 to 1.82 | 24 | 2.27e−04 | 0.16 and 3.11 | 2.95 |

The tip is kept between −2.0 and 5 Å. An image that rests on few levels depends on the k-mesh. A crystal with a gap would have to be doped, or be a thin film on a conductor, to be imaged.

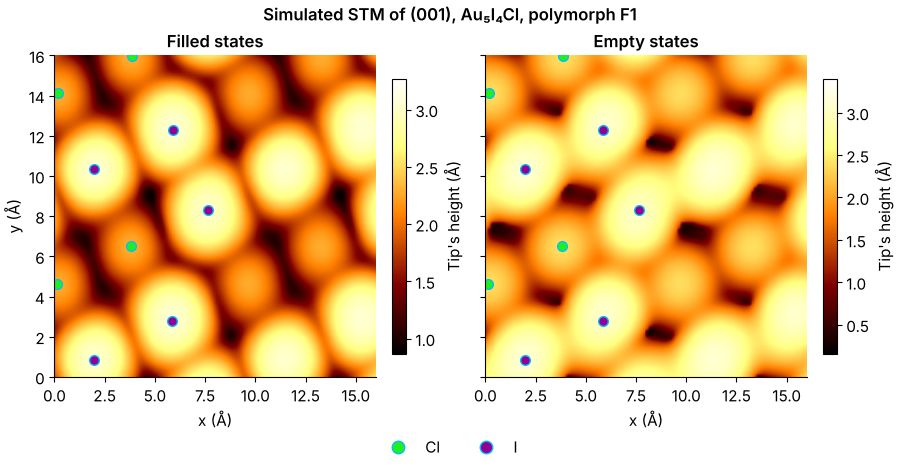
The (001) slab's upper side in a simulated constant-current STM, from its filled and empty states within 0.5 eV of the gap. Heights are from the outermost atom, and the atoms within 1.2 Å of that are marked in the left half.

#### The (010) face

The slab has 80 atoms in 2 repeats of the crystal, and as cut is 18.9 Å thick between its outermost atoms, with 14.3 Å of vacuum. Its surface cell is 9.499 by 14.406 Å at 105.5°, with an area of 131.90 Å², and its k-mesh is 2×2×1. The cut breaks 2 Au–I bonds and 2 Au–Cl bonds in each surface cell. For speed the projectors are applied in real space, here and in the crystal's run. Its two sides differ, so a dipole correction is applied, and the energy is the mean of the two. The 34 atoms nearest the middle are held.

The crystal itself is calculated first, in a cell with the same surface vectors and a 2×2×2 mesh, so that errors of the mesh cancel. VASP printed:

```
  FREE ENERGIE OF THE ION-ELECTRON SYSTEM (eV)
  ---------------------------------------------------
  free  energy   TOTEN  =     -1404.52607274 eV

  energy  without entropy=    -1404.52607274  energy(sigma->0) =    -1404.52607274

 POSITION                                       TOTAL-FORCE (eV/Angst)
 -----------------------------------------------------------------------------------
     -1.87678      7.18378      4.49845        -0.007123     -0.001423      0.000809
      5.70455     -0.12471      7.31885        -0.007977     -0.016673     -0.020059
     -2.83976     11.42972      2.15120         0.009853     -0.006682     -0.000910
      1.99669      0.12084      5.45577        -0.008308      0.021612     -0.014853
      7.72446      0.08843      3.57926        -0.009107     -0.004479     -0.013533
     -0.93654      4.07455      6.89309         0.025331     -0.005176     -0.007695
     -0.90493     10.94479      7.90277         0.014257      0.022447     -0.004047
      3.88211      7.31612      2.60189         0.018070     -0.000875      0.008368
      3.76802      0.35106      1.68451        -0.010850      0.014568     -0.029204
      4.83372      4.23368      5.03934         0.000260     -0.016084      0.032235
      4.83824     11.08483      5.89119        -0.032955      0.019512     -0.016848
     -0.02117      7.54222      0.79166         0.008903     -0.010469      0.016510
      0.02682     -0.58814      9.09695         0.009534      0.006121      0.015597
      0.96407      4.44812      3.17002        -0.006329     -0.021883     -0.018166
      0.85574     11.34204      4.13161         0.009298     -0.027705     -0.003035
      5.76002      6.53317      8.15357        -0.022821     -0.027684     -0.030609
      6.65454      4.67354      1.25493         0.005636      0.013446      0.015736
      1.86846      6.77533      6.32776        -0.031982      0.000383      0.020256
      2.87511      3.72813      8.78431         0.013078     -0.020567      0.031253
      2.88943     11.88698      0.32199         0.027218      0.012533     -0.008825
     -2.31700      8.73666      8.04677        -0.004026      0.008072     -0.001416
      6.23732      9.01630      5.19052         0.008323      0.007619     -0.004495
      8.13846      2.05560      5.25232         0.000121      0.010954      0.007119
      5.27749      1.93234      6.17605         0.007121      0.003246      0.003085
      3.34027      8.94469      6.16033         0.009865     -0.004034      0.000412
      2.38892      9.35443      3.34758        -0.007660     -0.002474      0.003086
      4.32068      2.27738      3.36429        -0.011791     -0.003524      0.003858
      1.48737      2.17744      4.32156         0.002190     -0.022532      0.010795
     -0.51158      9.14640      4.29956        -0.006917      0.010043      0.004677
     -1.44425      9.60045      1.48366        -0.008769      0.015931      0.004643
      0.48177      2.54687      1.42692        -0.001205      0.008775      0.001389
      7.16086      2.36960      2.41147        -0.004149     -0.002216      0.002001
      5.28664      9.48315      2.37823         0.000896      0.012265     -0.000174
      4.35444      8.59774      8.96954        -0.002108     -0.005878      0.004118
      6.19417      1.54496      8.95806         0.009371      0.016173      0.012528
      3.32945      2.64684      0.50291         0.000941      0.000468      0.002944
      1.43051      9.71888      0.53151         0.000731      0.006513     -0.006619
      0.48309      8.85164      7.12719         0.003121      0.003243     -0.007799
      2.41868      1.80998      7.08950        -0.001836     -0.000477     -0.003906
     -0.45326      1.74413      8.01220         0.001797     -0.013088     -0.009226
 -----------------------------------------------------------------------------------
    total drift:                               -0.026512     -0.073785     -0.051734
```

Its 40 atoms have −1404.5261 eV, or −35.11315 eV each, and its largest force is 0.047 eV/Å. Those leftover forces are taken off the slab's, and the work that they do is added back to its energy, so that only the face moves the atoms.

The slab's point 1:

```
       N       E                     dE             d eps       ncg     rms          rms(c)
DAV:   1    -0.280377385012E+04   -0.28038E+04   -0.99702E-06  3296   0.636E-02    0.104E-01
DAV:   2    -0.280377388379E+04   -0.33671E-04   -0.36864E-05  3256   0.407E-02    0.930E-02
DAV:   3    -0.280377393635E+04   -0.52562E-04   -0.51784E-05  3664   0.216E-02    0.664E-02
DAV:   4    -0.280377403207E+04   -0.95713E-04   -0.23435E-05  3304   0.400E-02    0.328E-02
DAV:   5    -0.280377409197E+04   -0.59900E-04   -0.60011E-05  3688   0.303E-02    0.250E-02
DAV:   6    -0.280377409230E+04   -0.33560E-06   -0.20275E-05  2960   0.256E-02
   1 F= -.28037741E+04 E0= -.28037741E+04  d E =-.341859E-22

  FREE ENERGIE OF THE ION-ELECTRON SYSTEM (eV)
  ---------------------------------------------------
  free  energy   TOTEN  =     -2803.77409230 eV

  energy  without entropy=    -2803.77409230  energy(sigma->0) =    -2803.77409230

 dipolmoment           0.000000      0.000000      0.083106 electrons x Angstroem

 POSITION                                       TOTAL-FORCE (eV/Angst)
 -----------------------------------------------------------------------------------
      1.89354     13.80317      8.57479        -0.025219     -0.066498     -0.081774
     -2.73149     10.13656     12.56739        -0.013862     -0.053378     -0.039171
      7.65645      5.94467     14.89707         0.000396      0.025578     -0.028622
     -1.80703     12.76667     15.85438        -0.016046     -0.013358      0.024416
      1.90084     12.52113     17.71746         0.007908      0.000284     -0.038399
      6.64111      8.84500     22.04957        -0.010563      0.049828      0.000074
      7.96625      4.26095     24.08488        -0.005425     -0.090467     -0.002724
     -1.52279     11.54324     24.98288        -0.053685      0.085604     -0.007658
      1.17718      6.53137      6.46412         0.034279      0.159714      0.248894
      8.24387      3.43769      7.53681        -0.132501      0.020538     -0.128207
     -0.76699     10.78684      8.75484        -0.026656     -0.074807      0.043377
      5.68552      6.54966      8.71296        -0.086766      0.085704      0.071404
      3.18196      3.81327      9.40182        -0.072667      0.007187      0.055364
      5.63877     13.14807     10.19247        -0.052534     -0.141563     -0.009611
      2.92257     10.51501     10.71188         0.001319     -0.063472     -0.055188
     -0.04789      6.20879     11.06062         0.020187     -0.048227     -0.015155
      6.65427      3.50622     11.78267         0.054525      0.093491      0.030293
     -0.18636     13.13018     12.01408         0.026476      0.016581      0.006861
      3.91605      6.07701     13.00050        -0.044595      0.131114     -0.096638
      0.99801      3.20901     13.56863         0.034122     -0.076665     -0.068529
      3.92074     12.73427     13.97787        -0.043061     -0.044748      0.019785
      0.88968     10.10293     14.53022        -0.015793      0.007097     -0.096704
      4.86765      2.99456     15.43795        -0.010400     -0.019640      0.076486
      4.87218      9.84572     16.28980        -0.002417      0.030330     -0.038927
      1.90240      5.53621     16.72637         0.011900      0.004724     -0.053474
      8.59669      2.83543     17.29170         0.002455     -0.028158      0.040561
     -0.87099      9.70567     18.30138         0.034148      0.055962     -0.003477
      5.79396      5.29406     18.55218        -0.054304     -0.070247     -0.133221
      2.90905      2.48902     19.18292        -0.084580     -0.101953     -0.063331
      5.72240     12.05769     19.49556        -0.020659      0.116036      0.259935
      2.95731      9.40876     20.13955         0.026533      0.023093      0.023163
      0.00672      5.07436     20.46754        -0.010777     -0.047025     -0.085435
      6.74995      2.06712     21.14869         0.009459      0.033714      0.020603
      0.26466     11.82905     21.46829         0.008067     -0.013145      0.008725
      3.81463      4.74091     22.19471        -0.036485     -0.054788      0.009469
      1.29138      1.97004     22.97963        -0.075088     -0.114683      0.090632
      3.96635     10.48966     24.96480         0.144959      0.164078     -0.176472
      0.70339      8.63521     23.99878        -0.083807     -0.033555     -0.014969
      5.47603      1.27907     25.31396         0.039604     -0.105271     -0.046775
      4.14609      6.83591     25.74744         0.217825      0.003759      0.150803
      2.81979      7.20113      8.44877         0.083903     -0.014092     -0.045967
      0.86016      2.63309      9.15963         0.003043     -0.006728      0.028233
      0.39199      8.55405      7.96683        -0.008515      0.030958     -0.054363
      8.23592      1.08941      8.72758         0.268039      0.057725      0.161531
     -2.26834      8.66643      9.07079        -0.013867      0.050949     -0.027652
      5.88342      1.62206     10.16594         0.036124     -0.009273      0.079422
      4.54608      8.56787     10.03746        -0.048831     -0.071714     -0.135566
      3.10807      1.49197     10.69138        -0.064301     -0.053872      0.037610
      1.52331      8.29584     10.82494         0.003512      0.030747      0.022643
      0.44186      1.32023     11.79122         0.022296      0.035617     -0.097493
     -1.37921      8.27346     11.88858        -0.021595      0.001188      0.011246
      5.32058      8.24404     12.77684         0.169275     -0.031849      0.181098
      7.19480      1.13048     12.81008        -0.043353      0.073935      0.015559
      2.42286      8.11532     13.74619        -0.054475     -0.026776      0.001382
      4.35462      1.03826     13.76290        -0.023900     -0.012186     -0.020813
     -0.47764      7.90728     14.69817         0.022539     -0.014569      0.012691
      1.52131      0.93832     14.72017        -0.004026      0.020408     -0.018519
      6.27126      7.77719     15.58913         0.008436     -0.011354      0.037606
      8.17240      0.81649     15.65093        -0.004338      0.026501     -0.028546
      3.37421      7.70557     16.55894         0.008734     -0.015749      0.049215
      5.31143      0.69323     16.57466         0.000169      0.019789     -0.033226
      2.45262      0.57087     17.48811         0.006028      0.018309     -0.041117
      0.51703      7.61252     17.52580         0.017922      0.000229      0.002026
      9.07997      0.50502     18.41081         0.008362     -0.044031     -0.020138
      7.21624      7.49754     18.44538        -0.021432      0.014342     -0.034352
      6.22811      0.30584     19.35667         0.002505     -0.052277     -0.090783
      4.38838      7.35863     19.36815        -0.016291     -0.006022     -0.003904
      3.39733      0.16861     20.32046         0.042622      0.052744     -0.073951
      1.49839      7.24065     20.34906        -0.013538     -0.017920      0.017781
     -3.18436     13.80691     21.37424         0.097851     -0.008286     -0.028483
     -1.45423      7.07794     21.24353        -0.013733      0.002617      0.001023
      5.28284      6.88062     22.16790         0.019788      0.036278      0.006327
      3.74473     13.81387     22.50581        -0.000709      0.019476      0.103667
      2.41342      6.80662     23.12964        -0.052140     -0.031895      0.032637
      0.95525     13.62736     23.25685        -0.049696     -0.002894     -0.079621
     -0.50847      6.37200     23.92487         0.032668      0.085007      0.072321
     -1.73571     13.66223     24.06472        -0.051969     -0.058939     -0.032865
      6.16900      5.62120     24.76448        -0.059523      0.140181      0.071560
      5.55066     12.19743     23.67830        -0.003708     -0.062986      0.050305
      3.00201     12.90492     25.07584         0.019853     -0.016354     -0.024908
 -----------------------------------------------------------------------------------
    total drift:                               -0.189071      0.170878      0.079041
```

The slab's point 2:

```
       N       E                     dE             d eps       ncg     rms          rms(c)
DAV:   1    -0.280396009854E+04   -0.28040E+04   -0.76183E-06  3056   0.650E-02    0.577E+00
DAV:   2    -0.280395521691E+04    0.48816E-02   -0.45622E-03  8160   0.562E-01    0.484E+00
DAV:   3    -0.280396145009E+04   -0.62332E-02   -0.89447E-02  9288   0.201E+00    0.893E-01
DAV:   4    -0.280395360973E+04    0.78404E-02   -0.31322E-02  7768   0.169E+00    0.269E-01
DAV:   5    -0.280395518200E+04   -0.15723E-02   -0.14373E-02  7960   0.255E-01    0.133E-01
DAV:   6    -0.280395528983E+04   -0.10783E-03   -0.71441E-04  7264   0.841E-02    0.113E-01
DAV:   7    -0.280395536088E+04   -0.71059E-04   -0.78538E-05  4256   0.627E-02    0.800E-02
DAV:   8    -0.280395545270E+04   -0.91815E-04   -0.30316E-04  6632   0.121E-01    0.336E-02
DAV:   9    -0.280395546460E+04   -0.11897E-04   -0.37861E-05  3432   0.634E-02
   1 F= -.28039555E+04 E0= -.28039555E+04  d E =-.786111E-24

  FREE ENERGIE OF THE ION-ELECTRON SYSTEM (eV)
  ---------------------------------------------------
  free  energy   TOTEN  =     -2803.95546460 eV

  energy  without entropy=    -2803.95546460  energy(sigma->0) =    -2803.95546460

 dipolmoment           0.000000      0.000000      0.159725 electrons x Angstroem
```

The slab's point 3, which is its lowest:

```
       N       E                     dE             d eps       ncg     rms          rms(c)
DAV:   1    -0.280403709650E+04   -0.28040E+04   -0.54132E-06  3000   0.710E-02    0.236E+00
DAV:   2    -0.280403697722E+04    0.11928E-03   -0.59189E-05  3936   0.934E-02    0.187E+00
DAV:   3    -0.280403733802E+04   -0.36080E-03   -0.44625E-03  8520   0.332E-01    0.140E-01
DAV:   4    -0.280403750491E+04   -0.16689E-03   -0.19556E-03  8400   0.126E-01    0.167E-01
DAV:   5    -0.280403750167E+04    0.32436E-05   -0.35551E-05  3328   0.329E-02    0.148E-01
DAV:   6    -0.280403751835E+04   -0.16683E-04   -0.91654E-06  2936   0.205E-02    0.158E-01
DAV:   7    -0.280403747070E+04    0.47648E-04   -0.12156E-05  2968   0.566E-02    0.124E-01
DAV:   8    -0.280403757973E+04   -0.10903E-03   -0.15128E-03  8104   0.208E-01    0.829E-02
DAV:   9    -0.280403759488E+04   -0.15151E-04   -0.39645E-04  7272   0.641E-02    0.729E-02
DAV:  10    -0.280403757917E+04    0.15716E-04   -0.60762E-06  2952   0.140E-02
   1 F= -.28040376E+04 E0= -.28040376E+04  d E =-.408962E-42

  FREE ENERGIE OF THE ION-ELECTRON SYSTEM (eV)
  ---------------------------------------------------
  free  energy   TOTEN  =     -2804.03757917 eV

  energy  without entropy=    -2804.03757917  energy(sigma->0) =    -2804.03757917

 dipolmoment           0.000000      0.000000      0.206748 electrons x Angstroem

 POSITION                                       TOTAL-FORCE (eV/Angst)
 -----------------------------------------------------------------------------------
      1.71271     13.60255      8.65390        -0.013827     -0.043619     -0.019477
     -2.73003     10.11355     12.52696         0.003684     -0.007890      0.001534
      7.65645      5.94467     14.89707        -0.008592      0.028591     -0.024148
     -1.80703     12.76667     15.85438        -0.029787      0.003208      0.060563
      1.90084     12.52113     17.71746         0.010530      0.004829     -0.032211
      6.66738      8.86167     21.99169         0.007131     -0.019974     -0.000616
      7.87177      4.32675     24.05512         0.002119     -0.001763      0.008678
     -1.41434     11.67273     25.07165        -0.012098     -0.001986     -0.000245
      1.05406      6.44160      6.67043         0.018035     -0.017433      0.032214
      7.87624      3.14303      7.31640         0.006955     -0.048168      0.031420
     -0.88783     10.78125      8.73991         0.013450     -0.024366     -0.008160
      5.59061      6.50172      8.85342         0.014622     -0.034453     -0.026986
      2.96497      3.57258      9.64713        -0.038145     -0.019789      0.001448
      5.73286     13.11140     10.23128         0.070117      0.013114     -0.005065
      2.83694     10.51890     10.66803         0.008619      0.039103      0.016552
     -0.06061      6.15053     11.06688         0.010856      0.020895      0.004133
      6.67937      3.45018     11.65836        -0.017710      0.088087      0.046324
     -0.11678     12.92559     12.19432        -0.036931     -0.002083      0.002378
      3.91605      6.07701     13.00050        -0.045490      0.107287     -0.079603
      0.99801      3.20901     13.56863        -0.028874     -0.108987     -0.086360
      3.92074     12.73427     13.97787        -0.019049     -0.032142      0.031883
      0.88968     10.10293     14.53022         0.003389     -0.087469     -0.040963
      4.86765      2.99456     15.43795         0.001374      0.018157      0.010266
      4.87218      9.84572     16.28980        -0.003259      0.022974     -0.042665
      1.90240      5.53621     16.72637         0.008215      0.013399     -0.050376
      8.59669      2.83543     17.29170         0.000001     -0.022224      0.033713
     -0.87099      9.70567     18.30138         0.023817      0.014012     -0.053944
      5.79396      5.29406     18.55218        -0.090674     -0.047330     -0.041709
      2.90905      2.48902     19.18292        -0.061378     -0.044546      0.012422
      5.72240     12.05769     19.49556        -0.015585      0.121654      0.215683
      2.95731      9.40876     20.13955         0.014983     -0.043613      0.053495
      0.03001      5.06246     20.47258         0.015434      0.013751      0.021364
      6.73281      2.08756     21.13572         0.033321      0.028297      0.011299
      0.17303     11.75626     21.38919         0.017803      0.017126      0.002800
      3.80547      4.81664     22.43787         0.053589     -0.019038      0.017796
      1.19883      2.00073     23.00988         0.028586     -0.037027      0.033682
      4.24926     10.31227     24.63480        -0.062051      0.017808     -0.005040
      0.68105      8.68864     24.09401         0.005696     -0.074484     -0.016994
      5.53200      0.95492     25.33516         0.055340     -0.027430      0.018329
      4.45214      7.12906     26.14744         0.021796     -0.041932     -0.043091
      2.82289      7.20919      8.45120         0.017474     -0.012926      0.009335
      0.61502      3.03309      8.77035         0.014169      0.245387     -0.040047
      0.33586      8.57042      8.03336        -0.011564      0.005048     -0.015524
      8.33815      0.97860      8.76853        -0.097575     -0.022573     -0.078983
     -2.35660      8.64704      9.06987        -0.015464     -0.001713     -0.002691
      5.94832      1.42531     10.17028         0.017534      0.022121      0.023432
      4.48426      8.59933     10.05234        -0.014105     -0.008400      0.008198
      3.24107      1.33736     10.98748         0.030538      0.026278      0.010726
      1.46911      8.28290     10.85430        -0.001848      0.014978     -0.011468
      0.48085      1.32876     11.76804        -0.018308     -0.018695      0.060209
     -1.38275      8.22982     11.88167        -0.009547      0.021502      0.009217
      5.32058      8.24404     12.77684         0.122394     -0.075076      0.165217
      7.19480      1.13048     12.81008         0.026442      0.017257      0.004086
      2.42286      8.11532     13.74619        -0.064161     -0.033718     -0.008348
      4.35462      1.03826     13.76290        -0.009137     -0.034120      0.038112
     -0.47764      7.90728     14.69817         0.021939     -0.020699      0.020074
      1.52131      0.93832     14.72017        -0.015825      0.039799     -0.003441
      6.27126      7.77719     15.58913         0.012313     -0.006765      0.038793
      8.17240      0.81649     15.65093        -0.002154      0.022383     -0.038265
      3.37421      7.70557     16.55894         0.006544     -0.017489      0.035615
      5.31143      0.69323     16.57466        -0.002974      0.013930     -0.035702
      2.45262      0.57087     17.48811         0.005440      0.004945     -0.058037
      0.51703      7.61252     17.52580         0.005409      0.002222     -0.003506
      9.07997      0.50502     18.41081         0.006614     -0.026486     -0.023001
      7.21624      7.49754     18.44538        -0.022624      0.011490     -0.036975
      6.22811      0.30584     19.35667        -0.008409     -0.050371     -0.087360
      4.38838      7.35863     19.36815        -0.006987     -0.026485      0.059086
      3.39733      0.16861     20.32046         0.093186      0.034364     -0.094423
      1.49839      7.24065     20.34906        -0.004316      0.007238     -0.005487
      0.67455      0.00116     21.30676        -0.009743      0.010010      0.019847
     -1.43921      7.06080     21.24580        -0.003863      0.016256      0.007523
      5.28642      6.93039     22.24222         0.006327      0.013111      0.005086
      3.74605     13.82970     22.46886        -0.006478     -0.031176      0.006979
      2.28851      6.81473     23.20232         0.006307      0.005113      0.012913
      0.94477     13.50182     23.17766         0.007610     -0.010150      0.005725
     -0.55409      6.43667     23.98854        -0.019690      0.006037     -0.003049
     -1.73310     13.73776     24.09562        -0.018596      0.007729     -0.009388
      6.25584      5.85250     24.90287        -0.012571      0.026360      0.009004
      5.65392     12.20285     23.48380         0.009679      0.041948     -0.050280
      3.07337     12.62398     24.88487         0.000010      0.016788     -0.033526
 -----------------------------------------------------------------------------------
    total drift:                                0.049938      0.081046      0.090505
```

For each point the relaxation's driver returned the following. Its force is the largest on a free atom, after the crystal's are taken off.

| Point | Energy (eV) | Work added back (eV) | Largest force (eV/Å) | Surface energy (J/m²) | Expected further fall (J/m²) | Electronic cycles |
| --- | --- | --- | --- | --- | --- | --- |
| 1 | −2803.7741 | −0.0083 | 0.315 | 0.3201 | 0.0128 | 6 |
| 2 | −2803.9555 | −0.0111 | 0.139 | 0.3089 | 0.0059 | 9 |
| 3 | −2804.0376 | −0.0109 | 0.249 | 0.3039 | 0.0042 | 10 |

At the lowest point, γ = (E_slab + W − N e_crystal)/2A = (−2804.0376 + (−0.0109) − 80 × (−35.11315))/(2 × 131.90) = 0.01897 eV/Å², or 0.304 J/m². PET-MAD gave 0.321. The largest force on a held atom is 0.25 eV/Å. The relaxation was stopped before it finished, and a further step is expected to gain 0.004 J/m², so this is an upper bound.

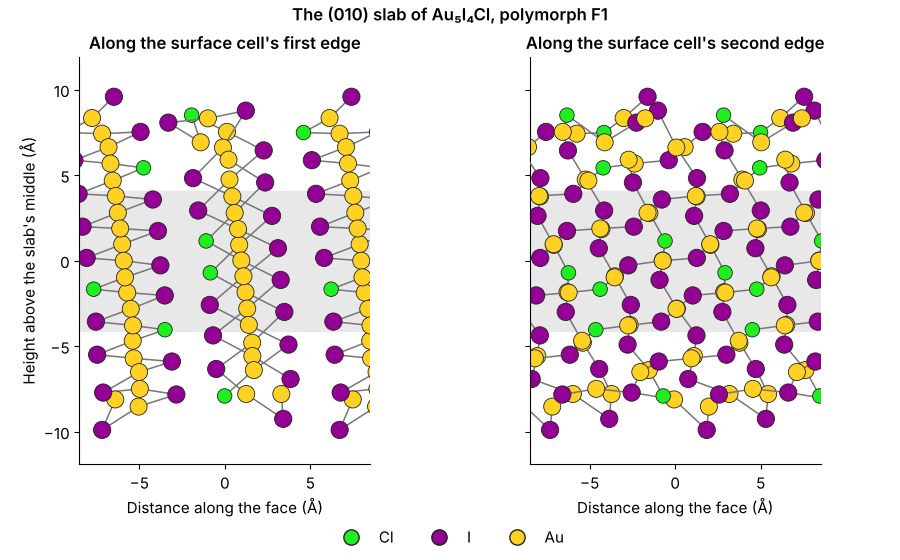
The (010) slab at its lowest point in DFT, seen edge on from two directions, with vacuum above and below. The grey band spans the atoms that were held where the crystal has them.

To test the thickness, the same cut is relaxed in PET-MAD with more repeats and a deeper skin of free atoms, in the cut's own symmetry. It returned:

| Atoms | Thickness (Å) | Energy (eV) | Crystal's energy per atom (eV) | γ (J/m²) |
| --- | --- | --- | --- | --- |
| 80 | 18.85 | −235.5671 | −3.010595 | 0.3207 |
| 120 | 28.27 | −356.1260 | −3.010595 | 0.3125 |

Once relaxed it has I outermost. The atom that moved most is Au 79, by 2.40 Å. The atoms are numbered in the order of VASP's output. In the table x and y lie in the face and z is the height above the slab's middle, all in Å. The move is from the atom's place in the crystal, and a positive outward move is away from the middle. Neighbours are counted out to the bonds' cutoffs.

| Atom | x | y | z | Move | Outward | Neighbours in the crystal, as cut and relaxed |
| --- | --- | --- | --- | --- | --- | --- |
| Cl 1 | 1.713 | 13.603 | −7.913 | 0.418 | −0.355 | 2, 1, 1 |
| Cl 2 | −2.730 | 10.114 | −4.040 | 0.110 | +0.023 | 2, 2, 2 |
| Cl 3 | 7.656 | 5.945 | −1.670 | held |  | 2, 2, 2 |
| Cl 4 | −1.807 | 12.767 | −0.712 | held |  | 2, 2, 2 |
| Cl 5 | 1.901 | 12.521 | 1.151 | held |  | 2, 2, 2 |
| Cl 6 | 6.667 | 8.862 | 5.425 | 0.110 | +0.023 | 2, 2, 2 |
| Cl 7 | 7.872 | 4.327 | 7.488 | 0.494 | −0.261 | 2, 2, 2 |
| Cl 8 | −1.414 | 11.673 | 8.505 | 0.436 | −0.202 | 2, 1, 2 |
| I 9 | 1.054 | 6.442 | −9.896 | 1.086 | +0.637 | 2, 2, 2 |
| I 10 | −1.623 | 3.143 | −9.250 | 1.284 | +0.556 | 2, 1, 2 |
| I 11 | −0.888 | 10.781 | −7.827 | 0.218 | +0.143 | 2, 2, 2 |
| I 12 | 5.591 | 6.502 | −7.713 | 0.329 | +0.280 | 2, 2, 3 |
| I 13 | 2.965 | 3.573 | −6.920 | 0.214 | +0.117 | 2, 2, 2 |
| I 14 | 5.733 | 13.111 | −6.336 | 0.245 | −0.155 | 2, 2, 2 |
| I 15 | 2.837 | 10.519 | −5.899 | 0.164 | +0.053 | 2, 2, 2 |
| I 16 | −0.061 | 6.151 | −5.500 | 0.209 | +0.123 | 2, 2, 2 |
| I 17 | 6.679 | 3.450 | −4.908 | 0.019 | −0.005 | 2, 2, 2 |
| I 18 | −0.117 | 12.926 | −4.372 | 0.155 | −0.111 | 2, 2, 2 |
| I 19 | 3.916 | 6.077 | −3.566 | held |  | 2, 2, 2 |
| I 20 | 0.998 | 3.209 | −2.998 | held |  | 2, 2, 2 |
| I 21 | 3.921 | 12.734 | −2.589 | held |  | 2, 2, 2 |
| I 22 | 0.890 | 10.103 | −2.037 | held |  | 2, 2, 2 |
| I 23 | 4.868 | 2.995 | −1.129 | held |  | 2, 2, 2 |
| I 24 | 4.872 | 9.846 | −0.277 | held |  | 2, 2, 2 |
| I 25 | 1.902 | 5.536 | 0.160 | held |  | 2, 2, 2 |
| I 26 | 8.597 | 2.835 | 0.725 | held |  | 2, 2, 2 |
| I 27 | −0.871 | 9.706 | 1.735 | held |  | 2, 2, 2 |
| I 28 | 5.794 | 5.294 | 1.985 | held |  | 2, 2, 2 |
| I 29 | 2.909 | 2.489 | 2.616 | held |  | 2, 2, 2 |
| I 30 | 5.722 | 12.058 | 2.929 | held |  | 2, 2, 2 |
| I 31 | 2.957 | 9.409 | 3.573 | held |  | 2, 2, 2 |
| I 32 | 0.030 | 5.062 | 3.906 | 0.138 | −0.137 | 2, 2, 2 |
| I 33 | 6.733 | 2.088 | 4.569 | 0.125 | +0.063 | 2, 2, 2 |
| I 34 | 0.173 | 11.756 | 4.822 | 0.208 | −0.113 | 2, 2, 2 |
| I 35 | 3.805 | 4.817 | 5.871 | 0.147 | +0.018 | 2, 2, 2 |
| I 36 | 1.199 | 2.001 | 6.443 | 0.171 | +0.022 | 2, 2, 2 |
| I 37 | 4.249 | 10.312 | 8.068 | 1.737 | +1.238 | 2, 2, 2 |
| I 38 | 0.681 | 8.689 | 7.527 | 0.332 | +0.145 | 2, 2, 2 |
| I 39 | 5.532 | 0.955 | 8.768 | 1.126 | +0.478 | 2, 2, 2 |
| I 40 | 4.452 | 7.129 | 9.581 | 1.607 | +0.439 | 2, 1, 1 |
| Au 41 | 2.823 | 7.209 | −8.116 | 2.236 | −1.311 | 2, 1, 2 |
| Au 42 | 0.615 | 3.033 | −7.796 | 2.289 | −0.701 | 2, 1, 2 |
| Au 43 | 0.336 | 8.570 | −8.533 | 0.326 | +0.073 | 2, 2, 2 |
| Au 44 | −1.161 | 0.979 | −7.798 | 1.066 | +0.223 | 2, 2, 2 |
| Au 45 | −2.357 | 8.647 | −7.497 | 0.107 | −0.043 | 2, 2, 2 |
| Au 46 | 5.948 | 1.425 | −6.397 | 0.359 | −0.233 | 2, 2, 2 |
| Au 47 | 4.484 | 8.599 | −6.514 | 0.166 | −0.103 | 2, 2, 2 |
| Au 48 | 3.241 | 1.337 | −5.579 | 0.165 | −0.086 | 2, 2, 2 |
| Au 49 | 1.469 | 8.283 | −5.713 | 0.211 | +0.076 | 2, 2, 2 |
| Au 50 | 0.481 | 1.329 | −4.799 | 0.070 | +0.057 | 2, 2, 2 |
| Au 51 | −1.383 | 8.230 | −4.685 | 0.134 | +0.001 | 2, 2, 2 |
| Au 52 | 5.321 | 8.244 | −3.790 | held |  | 2, 2, 2 |
| Au 53 | 7.195 | 1.130 | −3.757 | held |  | 2, 2, 2 |
| Au 54 | 2.423 | 8.115 | −2.821 | held |  | 2, 2, 2 |
| Au 55 | 4.355 | 1.038 | −2.804 | held |  | 2, 2, 2 |
| Au 56 | −0.478 | 7.907 | −1.869 | held |  | 2, 2, 2 |
| Au 57 | 1.521 | 0.938 | −1.847 | held |  | 2, 2, 2 |
| Au 58 | 6.271 | 7.777 | −0.978 | held |  | 2, 2, 2 |
| Au 59 | 8.172 | 0.816 | −0.916 | held |  | 2, 2, 2 |
| Au 60 | 3.374 | 7.706 | −0.008 | held |  | 2, 2, 2 |
| Au 61 | 5.311 | 0.693 | 0.008 | held |  | 2, 2, 2 |
| Au 62 | 2.453 | 0.571 | 0.921 | held |  | 2, 2, 2 |
| Au 63 | 0.517 | 7.613 | 0.959 | held |  | 2, 2, 2 |
| Au 64 | 9.080 | 0.505 | 1.844 | held |  | 2, 2, 2 |
| Au 65 | 7.216 | 7.498 | 1.879 | held |  | 2, 2, 2 |
| Au 66 | 6.228 | 0.306 | 2.790 | held |  | 2, 2, 2 |
| Au 67 | 4.388 | 7.359 | 2.801 | held |  | 2, 2, 2 |
| Au 68 | 3.397 | 0.169 | 3.754 | held |  | 2, 2, 2 |
| Au 69 | 1.498 | 7.241 | 3.782 | held |  | 2, 2, 2 |
| Au 70 | 0.675 | 0.001 | 4.740 | 0.155 | +0.062 | 2, 2, 2 |
| Au 71 | −1.439 | 7.061 | 4.679 | 0.104 | −0.055 | 2, 2, 2 |
| Au 72 | 5.286 | 6.930 | 5.675 | 0.111 | +0.046 | 2, 2, 2 |
| Au 73 | 3.746 | 13.830 | 5.902 | 0.432 | +0.240 | 2, 2, 1 |
| Au 74 | 2.289 | 6.815 | 6.636 | 0.183 | +0.037 | 2, 2, 2 |
| Au 75 | 0.945 | 13.502 | 6.611 | 0.434 | −0.004 | 2, 2, 2 |
| Au 76 | −0.554 | 6.437 | 7.422 | 0.287 | −0.129 | 2, 2, 2 |
| Au 77 | −1.733 | 13.738 | 7.529 | 0.572 | −0.043 | 2, 2, 2 |
| Au 78 | 6.256 | 5.853 | 8.336 | 0.695 | −0.105 | 2, 2, 2 |
| Au 79 | 5.654 | 12.203 | 6.917 | 2.399 | −1.586 | 2, 1, 2 |
| Au 80 | 3.073 | 12.624 | 8.318 | 2.047 | −1.109 | 2, 1, 2 |

These are the cut slab's bonds that have an atom within 2 Å of the outermost ones, with the same pairs of atoms after relaxing.

| Bond | Count | Mean and range as cut (Å) | Relaxed (Å) |
| --- | --- | --- | --- |
| Au–Cl | 3 | 2.398 (2.39 to 2.40) | 2.334 (2.31 to 2.38) |
| Au–I | 9 | 2.619 (2.59 to 2.63) | 2.793 (2.54 to 4.16) |

The surface stress f is the face's pull on the crystal along it. VASP printed these stresses for the slab's lowest point and then for the crystal, where a negative one is tension. x and y are those of the coordinates above, in which the surface cell's edges are (9.499, 0.000) and (−3.838, 13.885) Å.

```
  Direction    XX          YY          ZZ          XY          YZ          ZX
  in kB      -0.27429    -1.03678    -0.56647     0.68431    -0.30687    -0.06697

  Direction    XX          YY          ZZ          XY          YZ          ZX
  in kB      -1.21188    -1.16504    -1.09610     0.32900     0.18883    -0.03729
```

With the slab's cell of 4370.2 Å³, and the 2484.7 Å³ that its atoms fill in the crystal, f = −0.01 (σ_slab V_slab − σ_crystal V_crystal)/2A in N/m. So f_xx = −0.01 × (−0.274 × 4370.2 − (−1.212) × 2484.7)/(2 × 131.90) = −0.07 N/m, and likewise f_yy = 0.06 and f_xy = −0.08. Its principal values are −0.11 and 0.10 N/m. A positive value means that the face would shrink, and each is the mean of the slab's two sides.

At point 2, one step from the lowest, the slab's stress was:

```
  Direction    XX          YY          ZZ          XY          YZ          ZX
  in kB      -0.22984    -1.24904    -0.72595     0.83051    -0.11605     0.07037
```

That step changes a principal value by at most 0.05 N/m.

The error bar of this face's principal stresses, in N/m, is 0.046 for the last step and 0.006 for the mesh, as tested on (001), which combine as √(0.046² + 0.006²) = 0.046. It leaves out the thickness and the held atoms.

By Tersoff and Hamann's rule, an STM's current follows the density of the states between the Fermi level and the bias, at the tip. The tip is set to follow the density that those states have on average 2.5 Å above the outermost atom, or 8 times their largest near 5 Å if that is more. From VASP's partial densities the program returned:

| States | Window on the slab's zero (eV) | Levels in it | Density followed (e/Å³) | Lowest and highest tip (Å) | Corrugation (Å) |
| --- | --- | --- | --- | --- | --- |
| filled | −0.98 to −0.47 | 18 | 7.24e−05 | −1.84 and 3.54 | at least 5.38 |
| empty | 0.18 to 0.69 | 4 | 5.97e−06 | −1.85 and 3.58 | at least 5.43 |

The tip is kept between −2.0 and 5 Å. An image that rests on few levels depends on the k-mesh. A crystal with a gap would have to be doped, or be a thin film on a conductor, to be imaged.

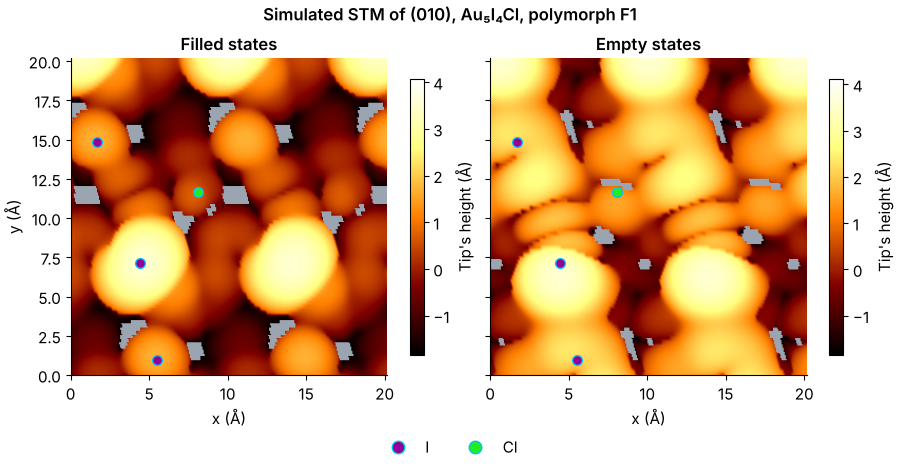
The (010) slab's upper side in a simulated constant-current STM, from its filled and empty states within 0.5 eV of the gap. Heights are from the outermost atom, and the atoms within 1.2 Å of that are marked in the left half. In the grey areas the tip came within 1.5 Å of an atom, or within 0.15 Å of its lowest allowed height, before it reached that current, and gaps of under about 1 Å between such areas are grey too.

#### The (1 −1 0) face

The slab has 80 atoms in 2 repeats of the crystal, and as cut is 13.0 Å thick between its outermost atoms, with 14.3 Å of vacuum. Its surface cell is 13.459 by 14.406 Å at 73.9°, with an area of 186.27 Å², and its k-mesh is 2×2×1. The cut breaks 3 Au–I bonds and 3 Au–Cl bonds in each surface cell. For speed the projectors are applied in real space, here and in the crystal's run. Its two sides differ, so a dipole correction is applied, and the energy is the mean of the two. The 32 atoms nearest the middle are held.

The crystal itself is calculated first, in a cell with the same surface vectors and a 2×2×3 mesh, so that errors of the mesh cancel. VASP printed:

```
  FREE ENERGIE OF THE ION-ELECTRON SYSTEM (eV)
  ---------------------------------------------------
  free  energy   TOTEN  =     -1404.56024308 eV

  energy  without entropy=    -1404.56024308  energy(sigma->0) =    -1404.56024308

 POSITION                                       TOTAL-FORCE (eV/Angst)
 -----------------------------------------------------------------------------------
      8.75107      6.12101      1.84409        -0.002992      0.000153     -0.001526
     16.76793     13.24033      3.81653        -0.018211      0.019522      0.006761
      6.03533      2.37851      3.60005         0.007577      0.013143      0.003971
     12.81504     13.10736      2.53724        -0.017221     -0.016518      0.008326
      8.83325     13.24394      1.16851        -0.018052     -0.005131     -0.000635
     11.37922      8.74210      0.26030         0.017818     -0.018274     -0.020065
     11.47570      1.83045      0.92398        -0.001376     -0.004396     -0.017991
      4.76213      6.10300      0.54292         0.002983      0.014152     -0.000888
     11.40925     13.77353      6.40932        -0.012636     -0.025172      0.038169
     14.15451      9.38102      5.61260        -0.012562     -0.008573      0.026247
     14.12311      2.51794      6.36169        -0.021365      0.017772     -0.011365
     20.89691      6.65505      5.75607        -0.002565      0.005088     -0.015311
     20.76195     13.61155      5.19160        -0.028221      0.018533      0.015091
     10.08552      9.26792      4.21795         0.001017     -0.004730      0.010597
     10.04704      2.33269      4.82092         0.021711     -0.017919     -0.016216
     16.77842      6.57318      4.57562         0.033976      0.022240      0.001295
      6.02657      9.15778      2.89949        -0.002157      0.025991     -0.037117
     12.72180      6.42263      3.14116         0.010343     -0.015851     -0.011557
     15.43460      8.97545      1.57361         0.020977     -0.021581     -0.011611
     15.50119      2.02739      2.29493        -0.000317      0.001902      0.011308
     17.50825      4.54616      6.07500        -0.004393     -0.002688      0.000953
      8.08551      4.09064      0.75300         0.002631     -0.004619      0.012363
     10.11627     11.01467      0.69470         0.005861     -0.011207     -0.000771
     15.47626     11.43119      4.69881         0.008424     -0.001542      0.004392
     13.44744      4.44479      4.71023         0.005574      0.005152      0.006809
     10.76735      4.54387      6.04882        -0.003050      0.005538     -0.006609
     12.79895     11.59287      6.02034        -0.003775      0.005763     -0.011155
     11.47115     11.29094      3.35580         0.011694      0.021328     -0.007955
      9.39821      4.34369      3.31975        -0.001775     -0.008008     -0.004546
      6.72507      4.40150      4.68222        -0.002957     -0.012234     -0.004437
      8.69904     11.44200      4.70458         0.000686     -0.007046      0.003408
      7.40674     11.21103      2.01554        -0.001359      0.001105     -0.000974
      5.40096      4.13391      2.10283        -0.001316     -0.007350      0.004382
     16.16376      4.28966      3.43036         0.002130      0.007944     -0.005344
     18.10821     11.31396      3.36128         0.013799     -0.015111      0.003102
     16.79021     11.04731      0.68681         0.002769      0.003000      0.003151
     14.81402      3.99644      0.70632        -0.003627     -0.001830      0.006457
     12.10880      4.13245      2.02369        -0.002509      0.004735      0.009988
     14.10179     11.15815      2.04203        -0.003735      0.000246      0.003245
     19.44800     11.51802      6.05029        -0.003797      0.016471      0.006058
 -----------------------------------------------------------------------------------
    total drift:                               -0.067609     -0.035832     -0.053797
```

Its 40 atoms have −1404.5602 eV, or −35.11401 eV each, and its largest force is 0.047 eV/Å. Those leftover forces are taken off the slab's, and the work that they do is added back to its energy, so that only the face moves the atoms.

The slab's point 1:

```
       N       E                     dE             d eps       ncg     rms          rms(c)
DAV:   1    -0.280159373849E+04   -0.28016E+04   -0.26470E+01  6672   0.151E+01    0.198E+01
DAV:   2    -0.280151842441E+04    0.75314E-01   -0.22536E+00  7864   0.792E+00    0.203E+01
DAV:   3    -0.280148241431E+04    0.36010E-01   -0.16734E-01  9192   0.108E+00    0.190E+01
DAV:   4    -0.280134287038E+04    0.13954E+00   -0.42245E-01  9568   0.309E+00    0.836E+00
DAV:   5    -0.280138489803E+04   -0.42028E-01   -0.36041E-01  9536   0.177E+00    0.226E+00
DAV:   6    -0.280137802468E+04    0.68733E-02   -0.25874E-02  7648   0.971E-01    0.217E+00
DAV:   7    -0.280137284573E+04    0.51790E-02   -0.32738E-03  8648   0.232E-01    0.177E+00
DAV:   8    -0.280135127562E+04    0.21570E-01   -0.53162E-02  9184   0.133E+00    0.130E+00
DAV:   9    -0.280135344347E+04   -0.21679E-02   -0.29383E-02  8784   0.512E-01    0.133E+00
DAV:  10    -0.280135345300E+04   -0.95246E-05   -0.15457E-03  8432   0.169E-01    0.105E+00
DAV:  11    -0.280135353522E+04   -0.82227E-04   -0.62055E-05  4240   0.641E-02    0.753E-01
DAV:  12    -0.280135429285E+04   -0.75763E-03   -0.10654E-03  6488   0.180E-01    0.298E-01
DAV:  13    -0.280135510074E+04   -0.80788E-03   -0.12830E-03  8144   0.785E-02    0.263E-01
DAV:  14    -0.280135506503E+04    0.35709E-04   -0.61718E-05  3600   0.882E-02    0.152E-01
DAV:  15    -0.280135518023E+04   -0.11520E-03   -0.81208E-05  4200   0.242E-02    0.152E-01
DAV:  16    -0.280135525841E+04   -0.78183E-04   -0.17995E-05  3104   0.381E-02    0.120E-01
DAV:  17    -0.280135573712E+04   -0.47871E-03   -0.79221E-05  3720   0.212E-02    0.107E-01
DAV:  18    -0.280135622183E+04   -0.48471E-03   -0.75444E-05  3920   0.511E-02    0.738E-02
DAV:  19    -0.280135679230E+04   -0.57047E-03   -0.21058E-04  5352   0.281E-02    0.842E-02
DAV:  20    -0.280135688059E+04   -0.88288E-04   -0.16191E-05  3400   0.228E-02    0.843E-02
DAV:  21    -0.280135693188E+04   -0.51287E-04   -0.10636E-05  3128   0.145E-02    0.623E-02
DAV:  22    -0.280135716590E+04   -0.23403E-03   -0.13363E-05  3208   0.190E-02    0.657E-02
DAV:  23    -0.280135749486E+04   -0.32895E-03   -0.43473E-05  3504   0.209E-02    0.201E-02
DAV:  24    -0.280135774998E+04   -0.25513E-03   -0.73823E-05  3952   0.230E-02    0.350E-02
DAV:  25    -0.280135794023E+04   -0.19025E-03   -0.44923E-05  3672   0.287E-02    0.317E-02
DAV:  26    -0.280135799567E+04   -0.55439E-04   -0.23018E-05  3408   0.212E-02    0.304E-02
DAV:  27    -0.280135802991E+04   -0.34243E-04   -0.17541E-05  3200   0.222E-02    0.355E-02
DAV:  28    -0.280135808779E+04   -0.57877E-04   -0.17550E-05  3232   0.194E-02    0.256E-02
DAV:  29    -0.280135813287E+04   -0.45081E-04   -0.18835E-05  3264   0.201E-02    0.293E-02
DAV:  30    -0.280135818367E+04   -0.50802E-04   -0.61644E-05  3752   0.169E-02    0.255E-02
DAV:  31    -0.280135818689E+04   -0.32132E-05   -0.12635E-05  3168   0.192E-02
   1 F= -.28013582E+04 E0= -.28013582E+04  d E =-.582114E-78

  FREE ENERGIE OF THE ION-ELECTRON SYSTEM (eV)
  ---------------------------------------------------
  free  energy   TOTEN  =     -2801.35818689 eV

  energy  without entropy=    -2801.35818689  energy(sigma->0) =    -2801.35818689

 dipolmoment           0.000000      0.000000     -0.057275 electrons x Angstroem

 POSITION                                       TOTAL-FORCE (eV/Angst)
 -----------------------------------------------------------------------------------
      6.00595      2.38967      8.07988        -0.009396     -0.121976     -0.073015
     16.59907     13.16919      8.20264        -0.007433      0.009387      0.018093
      2.02115      6.81193     12.75422         0.010433     -0.073319      0.033069
      6.08512     13.79828     13.44737        -0.003801     -0.055723      0.068922
     12.76403      3.06943     14.51018        -0.006852      0.056468     -0.052410
      6.04130      0.09124     14.72666        -0.009506     -0.077246     -0.010920
      8.67759      7.53116     19.08945         0.003000      0.091215      0.066101
      8.78247      0.64552     19.99476        -0.026226     -0.008324      0.031369
      6.00892      9.42170      6.86212        -0.081612      0.024188      0.031223
     12.00690      5.87279      6.89554        -0.014644     -0.022303      0.059414
     10.10351      9.50657      7.30045         0.067450      0.100667     -0.002200
      3.63169      6.41896      8.38639         0.009144     -0.020390      0.042371
     10.06952      2.48793      8.85246         0.096569     -0.060246      0.010908
      7.40238     13.47152      9.27308        -0.051055      0.078213      0.058166
     14.05901      9.13675      9.56151         0.052333      0.080250      0.075764
      7.65100      6.64713      9.76777         0.071939      0.036216      0.007898
     14.14642      2.59298     10.37436        -0.009845     -0.103504      0.014366
     11.44062     13.65682     10.36611         0.020336     -0.012576      0.033666
      4.64930      9.43302     11.17043        -0.043627     -0.009118     -0.016872
     11.49083      6.79392     11.45305         0.194175      0.072937      0.199214
      4.74578      2.52137     11.83411        -0.052417      0.123412      0.064046
     11.56523      0.09485     12.07863         0.024958      0.013672     -0.028965
      8.70468      9.66636     12.48374         0.002573      0.109794     -0.016742
      8.77127      2.71831     13.20506        -0.085292     -0.077817      0.102188
     12.75527      9.84869     13.80962         0.014325     -0.048897     -0.099599
      5.99188      7.11355     14.05128         0.002029      0.047396     -0.149196
      3.35560      9.95884     15.12808         0.016082      0.080813      0.070513
     10.04850      7.26410     15.48575         0.083380     -0.096814     -0.064351
      3.31712      3.02360     15.73105        -0.168485     -0.148247     -0.230399
     10.03531      0.46246     16.10172         0.020242     -0.042514     -0.130666
      7.39714     10.23764     16.84957         0.006316      0.100500      0.052822
     14.13952      7.33603     16.73281        -0.029627      0.053005     -0.018593
      7.15258      3.18773     17.46907        -0.077233     -0.085099      0.040874
      0.65013      0.83738     17.55206         0.005418     -0.077602     -0.094226
     11.32832     10.25934     18.03845         0.074053     -0.085246      0.009127
      4.65838      7.34417     18.35171        -0.077173      0.122674      0.008805
     11.00106      3.31606     18.87410         0.142633      0.035706     -0.041209
      4.87761      0.45011     20.06069         0.013842     -0.155047     -0.007352
     15.55749     10.49576     19.34330        -0.028671      0.006530      0.002973
      2.66507      3.96672     20.18080         0.016946      0.038042     -0.030332
      9.88732      6.44510      8.34547        -0.012847     -0.012233     -0.044118
     10.56025     11.57264      8.82191        -0.107941     -0.053630     -0.030049
      4.52422     11.33397      7.65868        -0.030502     -0.016144     -0.003505
      1.74591      4.69059      8.83116        -0.140409      0.070793     -0.031232
      6.80213      4.33346      8.95042         0.071719      0.061815      0.124349
     15.43540     11.25825      9.01737        -0.006338      0.007465     -0.029673
      7.90957     11.07966      8.10324         0.030203     -0.040369      0.028168
     12.65730      3.86737      8.51855         0.062725      0.096234      0.026953
     12.90385     11.39248     10.36556        -0.006903      0.006390     -0.043509
     10.63513      4.51991     10.40298         0.051297     -0.066266      0.027848
      6.00793     11.51167     10.28970        -0.015715     -0.012928      0.017193
      4.22295      4.56489     10.21892        -0.059222     -0.011835      0.055597
     10.06029     11.73823     11.59693         0.105045     -0.025283      0.172761
      3.38635     11.70558     11.60483         0.055321     -0.050866      0.036041
      8.08410      4.68736     11.61645        -0.269001      0.120198     -0.175739
     14.81421      4.78156     11.66312         0.005206     -0.025689      0.051429
     14.13544     11.90195     12.92566         0.062382     -0.022951      0.040978
      5.37888      4.82337     12.93382         0.030484     -0.048424     -0.086240
      7.37187     11.84907     12.95216         0.028977     -0.006065     -0.062543
     12.12966      4.82483     13.01296         0.026193     -0.050088     -0.014011
      2.66829      5.03461     14.22987        -0.023523      0.042004     -0.007280
      4.74123     11.98186     14.26592        -0.026547      0.046705     -0.022844
     11.37829     12.00488     14.27141        -0.019352     -0.006365      0.035194
      9.43384      4.98058     14.34048        -0.043004      0.061953      0.068652
     13.45377      5.09242     15.59235        -0.024586      0.069328      0.061411
      8.74634     12.12211     15.60894        -0.109002      0.060698     -0.151261
     15.42774     12.13292     15.61471        -0.015017     -0.007081     -0.019486
      6.71752      5.13571     15.62036         0.273184     -0.109280      0.128202
      5.89310     12.45045     16.92312         0.000891     -0.006747      0.011748
      4.17449      5.26602     16.83555        -0.031950      0.090609     -0.082841
     12.71506     12.17314     16.90409         0.010092      0.045784     -0.003649
     10.64211      5.24512     17.09557         0.033752      0.026753     -0.059056
     16.73402     12.56533     18.25207        -0.002002     -0.029469      0.039575
     10.99641     12.71340     19.12640        -0.146414     -0.006478     -0.042140
      2.01243      5.93129     18.53301        -0.047488     -0.091104     -0.057897
      7.98393      5.53049     18.25166        -0.091856     -0.071208     -0.117894
      8.30697     12.36093     18.38748         0.085272      0.074740      0.009060
     13.17691      4.65441     18.40676         0.059103     -0.023055      0.092803
     14.05255     12.58383     19.58859         0.065370     -0.028016     -0.033297
      4.84714      3.27831     18.82681         0.007124      0.041031      0.055455
 -----------------------------------------------------------------------------------
    total drift:                               -0.020782     -0.007044      0.052078
```

The slab's point 2, which is its lowest:

```
       N       E                     dE             d eps       ncg     rms          rms(c)
DAV:   1    -0.280150549918E+04   -0.28015E+04   -0.99875E-06  3200   0.648E-02    0.337E-01
DAV:   2    -0.280150555220E+04   -0.53020E-04   -0.48817E-05  3400   0.483E-02    0.255E-01
DAV:   3    -0.280150573417E+04   -0.18197E-03   -0.20062E-04  4944   0.682E-02    0.853E-02
DAV:   4    -0.280150590703E+04   -0.17286E-03   -0.38937E-04  6144   0.466E-02    0.273E-02
DAV:   5    -0.280150593517E+04   -0.28145E-04   -0.33436E-05  3528   0.272E-02    0.322E-02
DAV:   6    -0.280150594338E+04   -0.82048E-05   -0.15045E-05  2864   0.186E-02
   1 F= -.28015059E+04 E0= -.28015059E+04  d E =-.134587E-11

  FREE ENERGIE OF THE ION-ELECTRON SYSTEM (eV)
  ---------------------------------------------------
  free  energy   TOTEN  =     -2801.50594338 eV

  energy  without entropy=    -2801.50594338  energy(sigma->0) =    -2801.50594338

 dipolmoment           0.000000      0.000000     -0.020208 electrons x Angstroem

 POSITION                                       TOTAL-FORCE (eV/Angst)
 -----------------------------------------------------------------------------------
      6.07911      2.37890      8.10515         0.019272      0.025979      0.004525
     16.57108     13.24371      8.17840        -0.007619      0.019952     -0.001171
      2.02115      6.81193     12.75422         0.001814     -0.046923      0.010516
      6.08512     13.79828     13.44737         0.018830     -0.049082      0.050333
     12.76403      3.06943     14.51018        -0.001667      0.044532     -0.040801
      6.04130      0.09124     14.72666        -0.006750     -0.070137     -0.019795
      8.59119      7.48124     19.07717        -0.005309     -0.017110      0.003505
      8.78095      0.65051     19.96258         0.001392      0.003634      0.019633
      5.95068      9.44371      6.93987        -0.014032      0.059556     -0.035654
     12.04245      5.76554      7.00904         0.011629     -0.036260      0.029367
     10.14383      9.59217      7.24389        -0.004978     -0.027233     -0.005730
      3.68992      6.45670      8.46963        -0.030179      0.029610      0.011980
     10.16625      2.40557      8.91910         0.010587     -0.007616      0.007357
      7.38858     13.48317      9.30517        -0.036619      0.019793     -0.019390
     14.10839      9.20455      9.65188        -0.028374     -0.019054      0.022324
      7.68558      6.67360      9.78366         0.024381      0.026473     -0.057648
     14.17280      2.51190     10.51338        -0.004405      0.063343     -0.058801
     11.41968     13.69126     10.39175        -0.050235     -0.035550     -0.009375
      4.64930      9.43302     11.17043        -0.045874     -0.035627      0.025806
     11.49083      6.79392     11.45305         0.195058      0.073538      0.181496
      4.74578      2.52137     11.83411        -0.071812      0.091041      0.080249
     11.56523      0.09485     12.07863         0.011581     -0.035029      0.020230
      8.70468      9.66636     12.48374         0.010059      0.113828     -0.012457
      8.77127      2.71831     13.20506        -0.088124     -0.101295      0.136351
     12.75527      9.84869     13.80962        -0.000794     -0.039409     -0.085131
      5.99188      7.11355     14.05128         0.015356      0.070255     -0.182547
      3.35560      9.95884     15.12808         0.014941      0.101513      0.057047
     10.04850      7.26410     15.48575         0.072977     -0.071194     -0.058810
      3.31712      3.02360     15.73105        -0.125150     -0.048882     -0.153101
     10.03531      0.46246     16.10172        -0.019737     -0.031015     -0.154672
      7.45198     10.21986     16.87452        -0.029110      0.001940      0.031674
     14.09633      7.35994     16.71135        -0.000235     -0.054652     -0.001855
      7.11340      3.11578     17.45276        -0.032264      0.062068     -0.001404
      0.62833      0.78368     17.37311        -0.014197     -0.025874      0.086103
     11.42070     10.20945     18.05850         0.001499     -0.011251     -0.001384
      4.57003      7.46355     18.25841         0.005816     -0.046682      0.006193
     11.07299      3.28723     18.79842        -0.024282      0.010502     -0.015123
      4.90114      0.33345     20.16068         0.012663     -0.002086     -0.074092
     15.57782     10.51555     19.40136         0.044076      0.021424     -0.005770
      2.73664      4.07079     20.19066         0.013657      0.021972     -0.038869
      9.88533      6.35119      8.36263         0.001586     -0.015042      0.031823
     10.51671     11.62076      8.82255        -0.016651     -0.008561      0.007637
      4.47142     11.38449      7.66700         0.012148     -0.011759      0.000686
      1.64738      4.89059      8.81202         0.045766      0.111597     -0.013691
      6.81160      4.33742      9.02680         0.017630     -0.034352      0.023181
     15.40941     11.34466      9.01633         0.006485     -0.001711      0.004974
      7.89860     11.05668      8.13833         0.007716     -0.017305      0.003705
     12.73046      3.80146      8.67106        -0.023557      0.004276      0.029988
     12.87627     11.44240     10.35271        -0.001080      0.001259     -0.007789
     10.65843      4.45516     10.48256        -0.016371     -0.010448      0.010347
      5.99842     11.51214     10.29492        -0.005504      0.010525      0.014153
      4.15643      4.55431     10.25110        -0.019708     -0.016832      0.007162
     10.06029     11.73823     11.59693         0.103858     -0.015855      0.201852
      3.38635     11.70558     11.60483         0.060883     -0.027555      0.053797
      8.08410      4.68736     11.61645        -0.262597      0.109813     -0.122421
     14.81421      4.78156     11.66312         0.022650     -0.109066      0.002927
     14.13544     11.90195     12.92566         0.063711     -0.002028      0.046073
      5.37888      4.82337     12.93382         0.049494     -0.040770     -0.052004
      7.37187     11.84907     12.95216         0.028651     -0.002495     -0.044064
     12.12966      4.82483     13.01296         0.045631     -0.054442      0.021419
      2.66829      5.03461     14.22987        -0.047909      0.046502     -0.035066
      4.74123     11.98186     14.26592        -0.040404      0.013405     -0.052175
     11.37829     12.00488     14.27141        -0.006941     -0.011043      0.055513
      9.43384      4.98058     14.34048        -0.057524      0.056294      0.053774
     13.45377      5.09242     15.59235        -0.046827      0.077693      0.097934
      8.74634     12.12211     15.60894        -0.066593      0.068536     -0.133831
     15.42774     12.13292     15.61471        -0.019594     -0.031422     -0.033026
      6.71752      5.13571     15.62036         0.284051     -0.176787      0.117241
      5.92031     12.39966     16.90267        -0.001000      0.001760     -0.006515
      4.15255      5.34846     16.74734         0.004471      0.016408     -0.013459
     12.73029     12.17054     16.91421        -0.002666      0.024076      0.004823
     10.67625      5.23538     17.05941        -0.005726     -0.014856      0.014965
     16.75993     12.53907     18.24259         0.003655      0.000767      0.004503
     10.97024     12.66780     19.11005         0.001461     -0.008682      0.012503
      2.01960      5.96563     18.48564         0.026908      0.013408     -0.007021
      7.94981      5.47508     18.19089        -0.005785      0.014560     -0.011477
      8.30696     12.35832     18.39627        -0.006918      0.006812     -0.014500
     13.26321      4.59882     18.43634        -0.000277     -0.008672     -0.001914
     14.08019     12.60838     19.58428         0.020102     -0.004231      0.008840
      4.90816      3.46222     18.86037         0.002933     -0.002764     -0.031976
 -----------------------------------------------------------------------------------
    total drift:                               -0.227376     -0.043581     -0.117475
```

For each point the relaxation's driver returned the following. Its force is the largest on a free atom, after the crystal's are taken off.

| Point | Energy (eV) | Work added back (eV) | Largest force (eV/Å) | Surface energy (J/m²) | Expected further fall (J/m²) | Electronic cycles |
| --- | --- | --- | --- | --- | --- | --- |
| 1 | −2801.3582 | 0.0002 | 0.173 | 0.3338 | 0.0067 | 31 |
| 2 | −2801.5059 | −0.0005 | 0.121 | 0.3275 | 0.0015 | 6 |

At the lowest point, γ = (E_slab + W − N e_crystal)/2A = (−2801.5059 + (−0.0005) − 80 × (−35.11401))/(2 × 186.27) = 0.02044 eV/Å², or 0.327 J/m². PET-MAD gave 0.337. The largest force on a held atom is 0.35 eV/Å. The relaxation ends here, since a further step is expected to gain under 0.004 J/m².

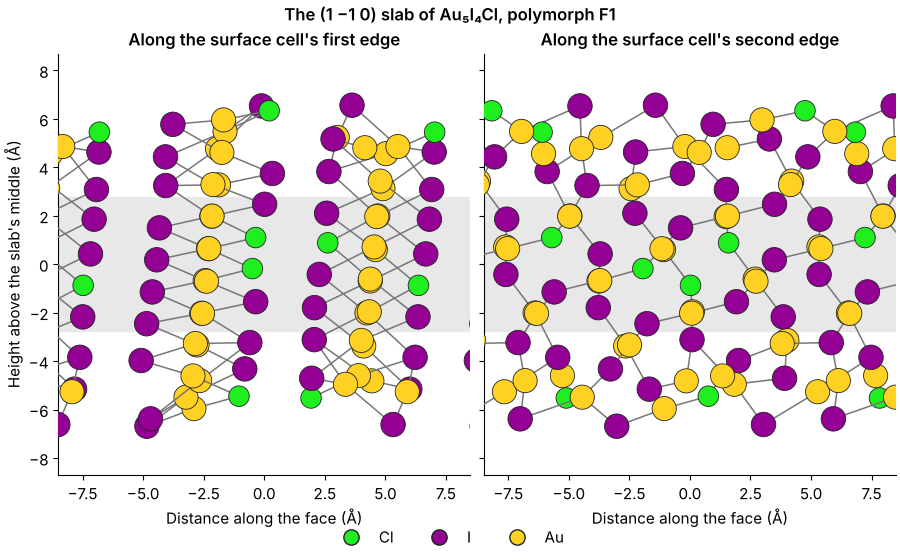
The (1 −1 0) slab at its lowest point in DFT, seen edge on from two directions, with vacuum above and below. The grey band spans the atoms that were held where the crystal has them.

To test the thickness, the same cut is relaxed in PET-MAD with more repeats and a deeper skin of free atoms, in the cut's own symmetry. It returned:

| Atoms | Thickness (Å) | Energy (eV) | Crystal's energy per atom (eV) | γ (J/m²) |
| --- | --- | --- | --- | --- |
| 80 | 12.98 | −233.0252 | −3.010769 | 0.3370 |
| 120 | 19.65 | −353.6665 | −3.010769 | 0.3280 |

Once relaxed it has I and Cl outermost on top and I below. The atom that moved most is Au 80, by 2.27 Å. The atoms are numbered in the order of VASP's output. In the table x and y lie in the face and z is the height above the slab's middle, all in Å. The move is from the atom's place in the crystal, and a positive outward move is away from the middle. Neighbours are counted out to the bonds' cutoffs.

| Atom | x | y | z | Move | Outward | Neighbours in the crystal, as cut and relaxed |
| --- | --- | --- | --- | --- | --- | --- |
| Cl 1 | 6.079 | 2.379 | −5.523 | 0.268 | −0.265 | 2, 1, 1 |
| Cl 2 | 16.571 | 13.244 | −5.450 | 0.231 | −0.121 | 2, 2, 2 |
| Cl 3 | 2.021 | 6.812 | −0.874 | held |  | 2, 2, 2 |
| Cl 4 | 6.085 | 13.798 | −0.181 | held |  | 2, 2, 2 |
| Cl 5 | 12.764 | 3.069 | 0.882 | held |  | 2, 2, 2 |
| Cl 6 | 6.041 | 0.091 | 1.098 | held |  | 2, 2, 2 |
| Cl 7 | 8.591 | 7.481 | 5.449 | 0.382 | −0.347 | 2, 1, 1 |
| Cl 8 | 8.781 | 0.651 | 6.334 | 0.159 | −0.154 | 2, 1, 2 |
| I 9 | 5.951 | 9.444 | −6.689 | 0.357 | +0.200 | 2, 1, 2 |
| I 10 | 12.042 | 5.766 | −6.619 | 1.016 | +0.373 | 2, 1, 2 |
| I 11 | 10.144 | 9.592 | −6.385 | 1.258 | +1.215 | 2, 2, 2 |
| I 12 | 3.690 | 6.457 | −5.159 | 0.520 | +0.346 | 2, 2, 2 |
| I 13 | 10.166 | 2.406 | −4.709 | 0.199 | +0.142 | 2, 2, 2 |
| I 14 | 7.389 | 13.483 | −4.323 | 0.200 | +0.127 | 2, 2, 2 |
| I 15 | 14.108 | 9.205 | −3.977 | 0.272 | +0.201 | 2, 2, 2 |
| I 16 | 7.686 | 6.674 | −3.845 | 0.327 | +0.213 | 2, 2, 3 |
| I 17 | 14.173 | 2.512 | −3.115 | 0.102 | +0.089 | 2, 2, 3 |
| I 18 | 11.420 | 13.691 | −3.237 | 0.271 | +0.258 | 2, 2, 3 |
| I 19 | 4.649 | 9.433 | −2.458 | held |  | 2, 2, 2 |
| I 20 | 11.491 | 6.794 | −2.175 | held |  | 2, 2, 2 |
| I 21 | 4.746 | 2.521 | −1.794 | held |  | 2, 2, 2 |
| I 22 | 11.565 | 0.095 | −1.550 | held |  | 2, 2, 2 |
| I 23 | 8.705 | 9.666 | −1.145 | held |  | 2, 2, 2 |
| I 24 | 8.771 | 2.718 | −0.423 | held |  | 2, 2, 2 |
| I 25 | 12.755 | 9.849 | 0.181 | held |  | 2, 2, 2 |
| I 26 | 5.992 | 7.114 | 0.423 | held |  | 2, 2, 2 |
| I 27 | 3.356 | 9.959 | 1.500 | held |  | 2, 2, 2 |
| I 28 | 10.049 | 7.264 | 1.857 | held |  | 2, 2, 2 |
| I 29 | 3.317 | 3.024 | 2.103 | held |  | 2, 2, 2 |
| I 30 | 10.035 | 0.462 | 2.473 | held |  | 2, 2, 2 |
| I 31 | 7.452 | 10.220 | 3.246 | 0.383 | +0.352 | 2, 2, 3 |
| I 32 | 14.096 | 7.360 | 3.083 | 0.085 | +0.045 | 2, 2, 2 |
| I 33 | 7.113 | 3.116 | 3.824 | 0.346 | +0.181 | 2, 2, 3 |
| I 34 | 0.628 | 0.784 | 3.745 | 0.177 | +0.054 | 2, 2, 2 |
| I 35 | 11.421 | 10.209 | 4.430 | 0.238 | +0.218 | 2, 2, 2 |
| I 36 | 4.570 | 7.464 | 4.630 | 0.235 | +0.136 | 2, 2, 2 |
| I 37 | 11.073 | 3.287 | 5.170 | 0.504 | +0.295 | 2, 2, 2 |
| I 38 | 4.901 | 0.333 | 6.532 | 1.485 | +1.412 | 2, 2, 2 |
| I 39 | 15.578 | 10.516 | 5.773 | 0.328 | +0.248 | 2, 2, 2 |
| I 40 | 2.737 | 4.071 | 6.562 | 1.010 | +0.316 | 2, 1, 2 |
| Au 41 | 9.885 | 6.351 | −5.266 | 2.216 | −0.802 | 2, 1, 2 |
| Au 42 | 10.517 | 11.621 | −4.806 | 1.589 | −1.226 | 2, 1, 2 |
| Au 43 | 4.471 | 11.384 | −5.961 | 0.202 | −0.065 | 2, 2, 2 |
| Au 44 | 1.647 | 4.891 | −4.816 | 1.668 | −1.141 | 2, 1, 2 |
| Au 45 | 6.812 | 4.337 | −4.602 | 0.150 | −0.104 | 2, 2, 2 |
| Au 46 | 15.409 | 11.345 | −4.612 | 0.134 | −0.077 | 2, 2, 2 |
| Au 47 | 7.899 | 11.057 | −5.490 | 1.200 | +0.807 | 2, 2, 3 |
| Au 48 | 12.730 | 3.801 | −4.957 | 1.003 | +0.280 | 2, 2, 3 |
| Au 49 | 12.876 | 11.442 | −3.276 | 0.193 | −0.092 | 2, 2, 2 |
| Au 50 | 10.658 | 4.455 | −3.146 | 0.239 | −0.193 | 2, 2, 2 |
| Au 51 | 5.998 | 11.512 | −3.334 | 0.012 | −0.004 | 2, 2, 2 |
| Au 52 | 4.156 | 4.554 | −3.377 | 0.125 | +0.064 | 2, 2, 2 |
| Au 53 | 10.060 | 11.738 | −2.032 | held |  | 2, 2, 2 |
| Au 54 | 3.386 | 11.706 | −2.024 | held |  | 2, 2, 2 |
| Au 55 | 8.084 | 4.687 | −2.012 | held |  | 2, 2, 2 |
| Au 56 | 14.814 | 4.782 | −1.965 | held |  | 2, 2, 2 |
| Au 57 | 14.135 | 11.902 | −0.703 | held |  | 2, 2, 2 |
| Au 58 | 5.379 | 4.823 | −0.695 | held |  | 2, 2, 2 |
| Au 59 | 7.372 | 11.849 | −0.676 | held |  | 2, 2, 2 |
| Au 60 | 12.130 | 4.825 | −0.616 | held |  | 2, 2, 2 |
| Au 61 | 2.668 | 5.035 | 0.601 | held |  | 2, 2, 2 |
| Au 62 | 4.741 | 11.982 | 0.637 | held |  | 2, 2, 2 |
| Au 63 | 11.378 | 12.005 | 0.643 | held |  | 2, 2, 2 |
| Au 64 | 9.434 | 4.981 | 0.712 | held |  | 2, 2, 2 |
| Au 65 | 13.454 | 5.092 | 1.964 | held |  | 2, 2, 2 |
| Au 66 | 8.746 | 12.122 | 1.980 | held |  | 2, 2, 2 |
| Au 67 | 15.428 | 12.133 | 1.986 | held |  | 2, 2, 2 |
| Au 68 | 6.718 | 5.136 | 1.992 | held |  | 2, 2, 2 |
| Au 69 | 5.920 | 12.400 | 3.274 | 0.191 | −0.028 | 2, 2, 2 |
| Au 70 | 4.153 | 5.348 | 3.119 | 0.266 | −0.212 | 2, 2, 2 |
| Au 71 | 12.730 | 12.171 | 3.286 | 0.061 | −0.046 | 2, 2, 2 |
| Au 72 | 10.676 | 5.235 | 3.431 | 0.126 | +0.074 | 2, 2, 2 |
| Au 73 | 16.760 | 12.539 | 4.614 | 0.116 | −0.024 | 2, 2, 2 |
| Au 74 | 10.970 | 12.668 | 5.482 | 1.226 | +0.836 | 2, 2, 3 |
| Au 75 | 15.478 | 5.966 | 4.857 | 0.910 | +0.200 | 2, 2, 3 |
| Au 76 | 7.950 | 5.475 | 4.562 | 0.195 | −0.142 | 2, 2, 2 |
| Au 77 | 8.307 | 12.358 | 4.768 | 1.518 | −1.199 | 2, 1, 2 |
| Au 78 | 13.263 | 4.599 | 4.808 | 1.880 | −1.167 | 2, 1, 1 |
| Au 79 | 14.080 | 12.608 | 5.956 | 0.081 | −0.038 | 2, 2, 2 |
| Au 80 | 4.908 | 3.462 | 5.232 | 2.266 | −0.822 | 2, 1, 2 |

These are the cut slab's bonds that have an atom within 2 Å of the outermost ones, with the same pairs of atoms after relaxing.

| Bond | Count | Mean and range as cut (Å) | Relaxed (Å) |
| --- | --- | --- | --- |
| Au–Cl | 5 | 2.393 (2.39 to 2.40) | 2.326 (2.29 to 2.38) |
| Au–I | 23 | 2.618 (2.59 to 2.64) | 2.766 (2.55 to 4.06) |

The surface stress f is the face's pull on the crystal along it. VASP printed these stresses for the slab's lowest point and then for the crystal, where a negative one is tension. x and y are those of the coordinates above, in which the surface cell's edges are (13.459, 0.000) and (3.997, 13.840) Å.

```
  Direction    XX          YY          ZZ          XY          YZ          ZX
  in kB      -0.57111    -2.11000    -0.83858     0.09526    -0.21654     0.05571

  Direction    XX          YY          ZZ          XY          YZ          ZX
  in kB      -1.78002    -1.06845    -1.48282    -0.32645    -0.15170    -0.03427
```

With the slab's cell of 5077.1 Å³, and the 2484.7 Å³ that its atoms fill in the crystal, f = −0.01 (σ_slab V_slab − σ_crystal V_crystal)/2A in N/m. So f_xx = −0.01 × (−0.571 × 5077.1 − (−1.780) × 2484.7)/(2 × 186.27) = −0.04 N/m, and likewise f_yy = 0.22 and f_xy = −0.03. Its principal values are −0.05 and 0.22 N/m. A positive value means that the face would shrink, and each is the mean of the slab's two sides.

At point 1, one step from the lowest, the slab's stress was:

```
  Direction    XX          YY          ZZ          XY          YZ          ZX
  in kB      -1.24834    -2.24537    -1.18173    -0.00919    -0.15548     0.17006
```

That step changes a principal value by at most 0.09 N/m.

The error bar of this face's principal stresses, in N/m, is 0.095 for the last step and 0.006 for the mesh, as tested on (001), which combine as √(0.095² + 0.006²) = 0.095. It leaves out the thickness and the held atoms.

By Tersoff and Hamann's rule, an STM's current follows the density of the states between the Fermi level and the bias, at the tip. The tip is set to follow the density that those states have on average 2.5 Å above the outermost atom, or 8 times their largest near 5 Å if that is more. From VASP's partial densities the program returned:

| States | Window on the slab's zero (eV) | Levels in it | Density followed (e/Å³) | Lowest and highest tip (Å) | Corrugation (Å) |
| --- | --- | --- | --- | --- | --- |
| filled | −1.94 to −1.43 | 43 | 2.36e−05 | −0.35 and 3.44 | 3.79 |
| empty | 0.24 to 0.75 | 24 | 4.99e−05 | −1.09 and 3.73 | at least 4.82 |

The tip is kept between −2.0 and 5 Å. An image that rests on few levels depends on the k-mesh. A crystal with a gap would have to be doped, or be a thin film on a conductor, to be imaged.

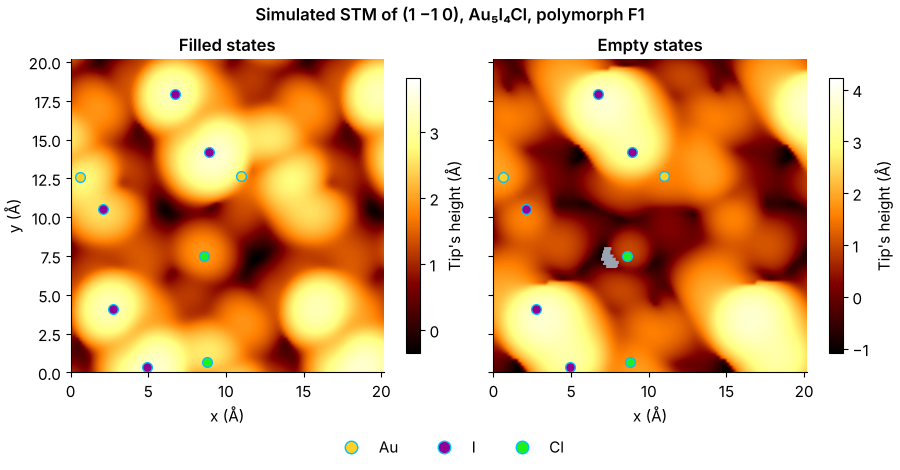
The (1 −1 0) slab's upper side in a simulated constant-current STM, from its filled and empty states within 0.5 eV of the gap. Heights are from the outermost atom, and the atoms within 1.2 Å of that are marked up to x = 11 Å. In the grey areas the tip came within 1.5 Å of an atom, or within 0.15 Å of its lowest allowed height, before it reached that current, and gaps of under about 1 Å between such areas are grey too.

### What the slabs give

| Face | DFT (J/m²) | PET-MAD (J/m²) | Ratio | 2γ in DFT (meV/Å²) |
| --- | --- | --- | --- | --- |
| (001) | 0.123 | 0.133 | 0.92 | 15.3 |
| (010) | 0.304 | 0.321 | 0.95 | 37.9 |
| (1 −1 0) | 0.327 | 0.337 | 0.97 | 40.9 |

The errors of (001) in J/m² are 0.000 for further relaxation, 0.002 for the thickness and 0.000 for the mesh, which combine as √(0.000² + 0.002² + 0.000²) = 0.002 (rounded up to 0.01). The errors of (010) in J/m² are 0.004 for further relaxation, 0.008 for the thickness and 0.000 for the mesh, which combine as √(0.004² + 0.008² + 0.000²) = 0.009. The errors of (1 −1 0) in J/m² are 0.002 for further relaxation, 0.009 for the thickness and 0.000 for the mesh, which combine as √(0.002² + 0.009² + 0.000²) = 0.009. The mesh's was found on (001), and is taken for every face. The error bars cover further relaxation, the thickness and the mesh. They don't cover the functional's own error.

The least work that parts the crystal along (001) is that of making two faces, 2γ = 0.246 J/m². A real crack takes more. Since that cut breaks no bond of the first shells, it is also the energy of peeling thick flakes apart there.

### Other orderings of this polymorph

Each of these is ranked in the same way, and the faces below are calculated in DFT. Its indices refer to its own conventional cell, so they needn't name the same plane.

#### F1-58

It stands for 33% of the weight, and its P1 cell has a = 9.460, b = 9.555 and c = 14.395 Å, α = 105.5°, β = 97.7° and γ = 90.3°. In PET-MAD its faces have (001) 0.133, (2 −1 2) 0.286, (121) 0.294, (101) 0.295, (011) 0.298, (1 2 −3) 0.302, (100) 0.305, (−2 1 2) 0.320, (1 0 −1) 0.322, (0 1 −1) 0.324, (110) 0.326, (1 1 −1) 0.335, (010) 0.336 and (1 −1 0) 0.350 J/m².

##### The (001) face of F1-58

The slab has 40 atoms in 1 repeat of the crystal, and as cut is 11.3 Å thick between its outermost atoms, with 14.3 Å of vacuum. Its surface cell is 9.460 by 9.555 Å at 89.7°, with an area of 90.39 Å², and its k-mesh is 2×2×1. The cut breaks no bond of the crystal's first shells. Its two sides differ, so a dipole correction is applied, and the energy is the mean of the two. The 10 atoms nearest the middle are held.

The crystal itself is calculated first, in a cell with the same surface vectors and a 2×2×2 mesh, so that errors of the mesh cancel. VASP printed:

```
  FREE ENERGIE OF THE ION-ELECTRON SYSTEM (eV)
  ---------------------------------------------------
  free  energy   TOTEN  =     -1404.52700797 eV

  energy  without entropy=    -1404.52700797  energy(sigma->0) =    -1404.52700797

 POSITION                                       TOTAL-FORCE (eV/Angst)
 -----------------------------------------------------------------------------------
      6.68694      5.68407      5.41248        -0.006380      0.002251      0.003398
      1.95647      1.00052      8.37135         0.000962      0.000940      0.003106
      6.70429      5.66396     12.25046         0.001092      0.008892      0.003233
      9.57463      4.63193      8.32788        -0.000213     -0.005100      0.000845
      3.02582      3.73842     12.40737        -0.004885      0.006349     -0.003662
      0.90459      7.55634      5.62072        -0.006144      0.004968      0.001286
      3.88417      6.66418      1.40183         0.004437      0.002502     -0.001917
      5.77627      2.85887      8.23589         0.001759     -0.007081      0.000177
     10.41218     -1.97448     12.24468         0.001313      0.003884      0.001183
      8.61270      1.94605      5.66020        -0.007969      0.007396      0.003657
      1.93412      0.90010      1.32032         0.006854     -0.001103     -0.000171
      3.77186      6.67944      8.13134         0.006351     -0.002136     -0.001366
      8.56789      1.93660     12.39343         0.000684      0.002334      0.002518
      9.49309      4.74850      1.38832         0.011277     -0.000124     -0.001648
      4.75517     -0.07923      5.64794        -0.004768      0.003000      0.002956
      7.59994      8.61668      1.28233         0.005252     -0.002604     -0.003268
      4.85555     -0.13860     12.45206        -0.004368      0.001573     -0.000751
      2.93011      3.77544      5.66084        -0.002723      0.007535      0.000648
      5.73754      2.79598      1.33693         0.006622     -0.002236     -0.001277
      7.67302     -1.12497      8.22741         0.002968     -0.003550     -0.002704
      6.25756      4.28322     10.34317         0.000220     -0.001053     -0.002045
      3.40782      5.20562     10.26546        -0.001358     -0.001051     -0.003705
      2.40440      7.13285      3.51623        -0.002515     -0.005098      0.003488
      3.34262      0.43883      3.49373        -0.003637     -0.003273      0.005197
      4.31568     -1.49209     10.27308        -0.001111     -0.000669      0.000107
      1.51082     -0.43916     10.22965         0.000578      0.003256     -0.001279
      0.53148      1.38976      3.49454        -0.003800     -0.006556     -0.005860
      1.50435      4.25053      3.50600        -0.006579     -0.005648      0.008682
      2.46221      2.34814     10.28227        -0.001431     -0.005580     -0.006763
      9.08115      3.29504     10.24534         0.001792      0.003481     -0.000399
      8.07179      5.22862      3.51046        -0.002691     -0.000155     -0.001664
      8.99652      8.10371      3.45528         0.000377     -0.003059      0.000867
      9.99786      6.05010     10.20896        -0.002879     -0.003403     -0.004420
      7.13309     -2.52473     10.33688        -0.003073     -0.002100      0.000351
      6.17776     -0.50669      3.48599         0.001030      0.001730     -0.001679
      7.15114      2.35936      3.51825         0.003104      0.001581     -0.000636
      8.12398      0.44173     10.27587         0.000599      0.000476     -0.000690
      5.26949      1.32978     10.30565         0.003747      0.001741      0.001898
      4.34397      3.29930      3.50675        -0.001234     -0.000429     -0.001209
      5.29490      6.16623      3.52593         0.006739     -0.001881      0.003515
 -----------------------------------------------------------------------------------
    total drift:                                0.000468      0.000538     -0.000944
```

Its 40 atoms have −1404.5270 eV, or −35.11318 eV each, and its largest force is 0.012 eV/Å. Those leftover forces are taken off the slab's, and the work that they do is added back to its energy, so that only the face moves the atoms.

The slab's point 1:

```
       N       E                     dE             d eps       ncg     rms          rms(c)
DAV:   1    -0.140313592167E+04   -0.14031E+04   -0.14811E-05  1768   0.632E-02    0.116E-01
DAV:   2    -0.140313593735E+04   -0.15678E-04   -0.38810E-05  2040   0.496E-02    0.962E-02
DAV:   3    -0.140313597182E+04   -0.34470E-04   -0.30292E-05  1928   0.356E-02    0.647E-02
DAV:   4    -0.140313604178E+04   -0.69961E-04   -0.78848E-05  2632   0.361E-02    0.197E-02
DAV:   5    -0.140313605960E+04   -0.17819E-04   -0.11208E-05  1784   0.353E-02    0.970E-03
DAV:   6    -0.140313607057E+04   -0.10966E-04   -0.70213E-06  1600   0.160E-02
   1 F= -.14031361E+04 E0= -.14031361E+04  d E =-.145911E-21

  FREE ENERGIE OF THE ION-ELECTRON SYSTEM (eV)
  ---------------------------------------------------
  free  energy   TOTEN  =     -1403.13607057 eV

  energy  without entropy=    -1403.13607057  energy(sigma->0) =    -1403.13607057

 dipolmoment           0.000000      0.000000     -0.028458 electrons x Angstroem

 POSITION                                       TOTAL-FORCE (eV/Angst)
 -----------------------------------------------------------------------------------
      0.12546      4.61742      7.35625        -0.002753     -0.009424     -0.021161
      1.95862      1.00997      7.40352         0.003303      0.004718     -0.014085
      6.70429      5.66395     11.25912        -0.016091      0.010030     -0.074393
      8.61440      1.82632     18.12811        -0.011066      0.006493      0.023254
      3.70039      6.71176      7.12567         0.009085     -0.001957     -0.028768
      7.77577      8.41281      7.22862        -0.000703      0.005249     -0.026687
      5.77477      2.84646      7.23983        -0.006836     -0.011405     -0.022296
      0.99465      7.58030     11.25334         0.001834      0.000378      0.075133
      8.56789      1.93660     11.40208        -0.037024     -0.046921      0.052916
      3.02582      3.73842     11.41602         0.040888      0.090894      0.002248
      4.89841      9.41618     11.46072         0.003388     -0.033967     -0.035823
      0.06268      4.75822     14.02538         0.019121      0.007463     -0.005153
      3.90011      6.59642     14.06337         0.016002      0.010517      0.060924
      7.70352      8.49230     14.07997        -0.011307     -0.018760     -0.050199
      1.95584      0.89004     14.13137         0.089497     -0.033183     -0.013134
      5.80730      2.80571     14.14488        -0.078026      0.027505     -0.012968
      2.81131      3.70207     18.37548        -0.008998      0.006103      0.015626
      6.71496      5.56148     18.39280         0.003405      0.006110      0.031555
      1.10083      7.64841     18.39983        -0.013169      0.010423      0.021481
      4.94078      9.53349     18.41017         0.007245     -0.000858      0.020838
      0.53723      6.03763      9.23535        -0.002775     -0.005493     -0.002583
      1.55798      9.12669      9.25686         0.000303      0.005749      0.005386
      9.07682      3.29129      9.26416         0.000087     -0.002561      0.002450
      3.41044      5.22242      9.27600        -0.000351      0.000420      0.009768
      4.35637      8.05533      9.28277         0.001564     -0.006204      0.005041
      8.12341      0.42292      9.29578         0.003831      0.004740      0.007269
      2.46673      2.35419      9.30084        -0.000577     -0.004184     -0.002598
      5.27603      1.32603      9.31612         0.001720     -0.004025      0.010407
      7.17997      7.02963      9.34039        -0.005540     -0.008954      0.015069
      6.24890      4.28308      9.34738         0.004237      0.008320      0.005271
      1.46593      4.25105     16.19230         0.001416     -0.002271     -0.005340
      8.13926      5.18606     16.22449         0.007616     -0.003381     -0.013531
      5.30626      6.12745     16.24210        -0.005198      0.003364      0.001725
      2.50018      7.09821     16.23862        -0.001156     -0.001896     -0.014304
      3.44331      0.39628     16.24848        -0.009055     -0.002092      0.004253
      6.30681      8.99326     16.24317         0.000940     -0.003615     -0.004788
      0.53903      1.37218     16.24233        -0.000156     -0.004152     -0.007724
      4.30709      3.27978     16.25063        -0.008861     -0.000260      0.001248
      9.11882      8.05120     16.24982        -0.001888     -0.000554     -0.008478
      7.22016      2.30723     16.25420         0.006048     -0.002358     -0.007845
 -----------------------------------------------------------------------------------
    total drift:                               -0.006189     -0.003909      0.028089
```

For each point the relaxation's driver returned the following. Its force is the largest on a free atom, after the crystal's are taken off.

| Point | Energy (eV) | Work added back (eV) | Largest force (eV/Å) | Surface energy (J/m²) | Expected further fall (J/m²) | Electronic cycles |
| --- | --- | --- | --- | --- | --- | --- |
| 1 | −1403.1361 | 0.0000 | 0.030 | 0.1233 | 0.0000 | 6 |

At the lowest point, γ = (E_slab + W − N e_crystal)/2A = (−1403.1361 + (0.0000) − 40 × (−35.11318))/(2 × 90.39) = 0.00769 eV/Å², or 0.123 J/m². PET-MAD gave 0.133. The largest force on a held atom is 0.10 eV/Å. The relaxation ends here, since the forces on free atoms are under 0.04 eV/Å.

To test the thickness, the same cut is relaxed in PET-MAD with more repeats and a deeper skin of free atoms, in the cut's own symmetry. It returned:

| Atoms | Thickness (Å) | Energy (eV) | Crystal's energy per atom (eV) | γ (J/m²) |
| --- | --- | --- | --- | --- |
| 40 | 11.26 | −118.9896 | −3.012271 | 0.1330 |
| 80 | 25.00 | −239.4985 | −3.012271 | 0.1314 |
| 120 | 38.73 | −359.9900 | −3.012271 | 0.1314 |

Once relaxed it has I and Cl outermost. The atom that moved most is I 5, by 0.08 Å. The atoms are numbered in the order of VASP's output. In the table x and y lie in the face and z is the height above the slab's middle, all in Å. The move is from the atom's place in the crystal, and a positive outward move is away from the middle. Neighbours are counted out to the bonds' cutoffs.

| Atom | x | y | z | Move | Outward | Neighbours in the crystal, as cut and relaxed |
| --- | --- | --- | --- | --- | --- | --- |
| Cl 1 | 0.125 | 4.617 | −5.416 | 0.027 | −0.020 | 2, 2, 2 |
| Cl 2 | 1.959 | 1.010 | −5.368 | 0.025 | −0.024 | 2, 2, 2 |
| Cl 3 | 6.704 | 5.664 | −1.513 | held |  | 2, 2, 2 |
| Cl 4 | 8.614 | 1.826 | 5.356 | 0.028 | −0.027 | 2, 2, 2 |
| I 5 | 3.700 | 6.712 | −5.646 | 0.080 | +0.014 | 2, 2, 2 |
| I 6 | 7.776 | 8.413 | −5.543 | 0.063 | +0.007 | 2, 2, 2 |
| I 7 | 5.775 | 2.846 | −5.532 | 0.013 | +0.005 | 2, 2, 2 |
| I 8 | 0.995 | 7.580 | −1.519 | held |  | 2, 2, 2 |
| I 9 | 8.568 | 1.937 | −1.370 | held |  | 2, 2, 2 |
| I 10 | 3.026 | 3.738 | −1.356 | held |  | 2, 2, 2 |
| I 11 | 4.898 | 9.416 | −1.311 | held |  | 2, 2, 2 |
| I 12 | 0.063 | 4.758 | 1.253 | held |  | 2, 2, 2 |
| I 13 | 3.900 | 6.596 | 1.291 | held |  | 2, 2, 2 |
| I 14 | 7.704 | 8.492 | 1.308 | held |  | 2, 2, 2 |
| I 15 | 1.956 | 0.890 | 1.359 | held |  | 2, 2, 2 |
| I 16 | 5.807 | 2.806 | 1.373 | held |  | 2, 2, 2 |
| I 17 | 2.811 | 3.702 | 5.604 | 0.021 | +0.012 | 2, 2, 2 |
| I 18 | 6.715 | 5.561 | 5.621 | 0.056 | +0.002 | 2, 2, 2 |
| I 19 | 1.101 | 7.648 | 5.628 | 0.019 | −0.003 | 2, 2, 2 |
| I 20 | 4.941 | 9.533 | 5.638 | 0.076 | +0.006 | 2, 2, 2 |
| Au 21 | 0.537 | 6.038 | −3.537 | 0.022 | −0.018 | 2, 2, 2 |
| Au 22 | 1.558 | 9.127 | −3.515 | 0.022 | −0.019 | 2, 2, 2 |
| Au 23 | 9.077 | 3.291 | −3.508 | 0.012 | −0.010 | 2, 2, 2 |
| Au 24 | 3.410 | 5.222 | −3.496 | 0.017 | −0.002 | 2, 2, 2 |
| Au 25 | 4.356 | 8.055 | −3.489 | 0.008 | −0.001 | 2, 2, 2 |
| Au 26 | 8.123 | 0.423 | −3.476 | 0.022 | −0.011 | 2, 2, 2 |
| Au 27 | 2.467 | 2.354 | −3.471 | 0.012 | −0.010 | 2, 2, 2 |
| Au 28 | 5.276 | 1.326 | −3.456 | 0.008 | −0.002 | 2, 2, 2 |
| Au 29 | 7.180 | 7.030 | −3.432 | 0.007 | +0.005 | 2, 2, 2 |
| Au 30 | 6.249 | 4.283 | −3.425 | 0.010 | +0.004 | 2, 2, 2 |
| Au 31 | 1.466 | 4.251 | 3.420 | 0.011 | −0.006 | 2, 2, 2 |
| Au 32 | 8.139 | 5.186 | 3.453 | 0.007 | −0.005 | 2, 2, 2 |
| Au 33 | 5.306 | 6.127 | 3.470 | 0.010 | +0.005 | 2, 2, 2 |
| Au 34 | 2.500 | 7.098 | 3.467 | 0.012 | +0.001 | 2, 2, 2 |
| Au 35 | 3.443 | 0.396 | 3.477 | 0.016 | −0.001 | 2, 2, 2 |
| Au 36 | 6.307 | 8.993 | 3.471 | 0.008 | −0.007 | 2, 2, 2 |
| Au 37 | 0.539 | 1.372 | 3.470 | 0.012 | −0.011 | 2, 2, 2 |
| Au 38 | 4.307 | 3.280 | 3.479 | 0.023 | −0.009 | 2, 2, 2 |
| Au 39 | 9.119 | 8.051 | 3.478 | 0.012 | −0.011 | 2, 2, 2 |
| Au 40 | 7.220 | 2.307 | 3.482 | 0.015 | −0.015 | 2, 2, 2 |

These are the cut slab's bonds that have an atom within 2 Å of the outermost ones, with the same pairs of atoms after relaxing.

| Bond | Count | Mean and range as cut (Å) | Relaxed (Å) |
| --- | --- | --- | --- |
| Au–Cl | 6 | 2.393 (2.39 to 2.40) | 2.384 (2.38 to 2.39) |
| Au–I | 14 | 2.617 (2.59 to 2.63) | 2.622 (2.59 to 2.64) |

#### F1-128

It stands for 19% of the weight, and its P1 cell has a = 9.497, b = 9.514 and c = 14.440 Å, α = 105.7°, β = 97.7° and γ = 90.1°. In PET-MAD its faces have (001) 0.133, (1 2 −3) 0.272, (011) 0.288, (121) 0.294, (101) 0.301, (010) 0.305, (1 0 −1) 0.315, (100) 0.320, (0 1 −1) 0.325, (2 −1 2) 0.328, (−2 1 2) 0.329, (1 −1 0) 0.332, (1 1 −1) 0.344 and (110) 0.361 J/m².

##### The (001) face of F1-128

The slab has 40 atoms in 1 repeat of the crystal, and as cut is 11.3 Å thick between its outermost atoms, with 14.3 Å of vacuum. Its surface cell is 9.497 by 9.514 Å at 89.9°, with an area of 90.36 Å², and its k-mesh is 2×2×1. The cut breaks no bond of the crystal's first shells. Its two sides differ, so a dipole correction is applied, and the energy is the mean of the two. The 10 atoms nearest the middle are held.

The crystal itself is calculated first, in a cell with the same surface vectors and a 2×2×2 mesh, so that errors of the mesh cancel. VASP printed:

```
  FREE ENERGIE OF THE ION-ELECTRON SYSTEM (eV)
  ---------------------------------------------------
  free  energy   TOTEN  =     -1404.51039246 eV

  energy  without entropy=    -1404.51039246  energy(sigma->0) =    -1404.51039246

 POSITION                                       TOTAL-FORCE (eV/Angst)
 -----------------------------------------------------------------------------------
      8.56741      1.77450      5.41932        -0.006288     -0.010253     -0.008399
      1.85675      0.77895      8.34944        -0.007996      0.001461      0.001111
      1.95223      0.80920      1.51358         0.001896     -0.009973      0.000382
      7.78014     -1.13589      8.38422         0.015623     -0.006340     -0.016349
      2.81478      3.61144      5.54728         0.003817      0.003693     -0.002082
      2.93819      3.64149     12.47202        -0.009103      0.007450      0.001489
      5.73890      2.57181      8.16289         0.007025     -0.003089     -0.000626
      5.61489      2.73431      1.29670         0.005452     -0.004556     -0.002386
      0.94958      7.64311      5.60405         0.004553      0.001524      0.001401
     10.51291     -2.12431     12.44718        -0.000053     -0.000771      0.002436
      3.90939      6.56226      8.13640         0.010660      0.000772     -0.003321
      3.80903      6.59560      1.33394         0.005564     -0.003823     -0.000152
      8.65096      1.71163     12.44444        -0.007629      0.002962      0.002081
      6.75158      5.49731      5.61094         0.003436      0.002485      0.004920
      6.69099      5.50207     12.46080        -0.001235      0.006248     -0.000573
      9.55862      4.53915      8.17037         0.009974     -0.000910     -0.001731
      9.58401      4.56440      1.42037         0.002815      0.000046     -0.003467
      4.90861     -0.13970      5.63322         0.004550      0.001569      0.010267
      4.79201     -0.21177     12.25467        -0.007653      0.001141      0.001430
      7.70513      8.47480      1.39414         0.005597     -0.006695     -0.001614
      6.20543      4.11649      3.45231        -0.002514     -0.001868     -0.002900
      3.37800      5.13574      3.48404        -0.004411     -0.001245     -0.000458
      4.32548      3.14064     10.29434        -0.002819     -0.003437     -0.002111
      5.32990      5.98356     10.25932        -0.004420     -0.002155      0.013641
      4.33313      7.97640      3.49928        -0.002799     -0.000691     -0.000699
      1.47366     -0.54386      3.44210        -0.003034      0.004820     -0.002912
      2.43543     -2.56485     10.27673        -0.007993      0.002891     -0.008410
      3.28790      0.31722     10.21047         0.001087     -0.000681      0.003890
      2.39624      2.19116      3.42278        -0.004480      0.000475      0.000852
      9.05355      3.14603      3.52067        -0.000707     -0.001090     -0.002446
     10.02041      1.24374     10.28249         0.003921     -0.002678     -0.010555
      1.51569      4.08369     10.30329        -0.002307     -0.000656      0.000520
      0.54245      6.09459      3.51390        -0.000891      0.002395      0.002937
      7.17493      6.97823      3.48415        -0.001209      0.001820      0.000693
      8.13254      5.04873     10.30793        -0.001457     -0.000617     -0.004693
      9.12203     -1.62706     10.30163         0.000604     -0.000556      0.002820
      8.12513      0.39338      3.50852         0.005912      0.010894      0.017286
      5.26366      1.29735      3.46910        -0.004144      0.005666     -0.003318
      6.33740     -0.70264     10.23405        -0.008774      0.004393      0.012768
      7.20054      2.17516     10.29960        -0.000570     -0.000619     -0.001722
 -----------------------------------------------------------------------------------
    total drift:                               -0.002609     -0.005660     -0.003491
```

Its 40 atoms have −1404.5104 eV, or −35.11276 eV each, and its largest force is 0.023 eV/Å. Those leftover forces are taken off the slab's, and the work that they do is added back to its energy, so that only the face moves the atoms.

The slab's point 1:

```
       N       E                     dE             d eps       ncg     rms          rms(c)
DAV:   1    -0.140312619876E+04   -0.14031E+04   -0.27624E-05  2008   0.723E-02    0.582E-02
DAV:   2    -0.140312621610E+04   -0.17342E-04   -0.92920E-05  2984   0.424E-02    0.500E-02
DAV:   3    -0.140312622462E+04   -0.85195E-05   -0.82208E-06  1616   0.251E-02    0.398E-02
DAV:   4    -0.140312624640E+04   -0.21781E-04   -0.16580E-05  1664   0.342E-02    0.299E-02
DAV:   5    -0.140312626406E+04   -0.17662E-04   -0.44425E-05  2224   0.309E-02    0.112E-02
DAV:   6    -0.140312626731E+04   -0.32496E-05   -0.86912E-06  1624   0.228E-02
   1 F= -.14031263E+04 E0= -.14031263E+04  d E =-.499969E-18

  FREE ENERGIE OF THE ION-ELECTRON SYSTEM (eV)
  ---------------------------------------------------
  free  energy   TOTEN  =     -1403.12626731 eV

  energy  without entropy=    -1403.12626731  energy(sigma->0) =    -1403.12626731

 dipolmoment           0.000000      0.000000     -0.145116 electrons x Angstroem

 POSITION                                       TOTAL-FORCE (eV/Angst)
 -----------------------------------------------------------------------------------
      1.84462      0.76729      7.37824        -0.008232      0.003859     -0.010277
      7.80648      8.37241      7.41159         0.022969     -0.008453     -0.029805
      3.89424      6.41958     14.28589         0.016765      0.020863      0.036075
      1.00848      7.38202     18.16941        -0.005334     -0.004755      0.012956
      3.93987      6.60462      7.13050         0.008755     -0.001833     -0.041228
      5.69880      2.50809      7.15497         0.002707      0.007184     -0.020387
      0.06625      4.56127      7.17068         0.011195     -0.001620     -0.029622
      4.80993      9.30261     11.25826        -0.001707      0.003366      0.095588
      8.65096      1.71163     11.44804        -0.093311      0.050377      0.013057
      1.03375      7.39007     11.45078         0.078600     -0.040804      0.029689
      6.69099      5.50207     11.46440        -0.005713     -0.013338     -0.016342
      2.93819      3.64149     11.47562        -0.009869      0.020057     -0.019359
      7.55691      8.34469     14.06901        -0.000759     -0.006530      0.009737
      5.73312      2.69160     14.10625         0.033251      0.046219      0.042576
      0.13214      4.57080     14.16645        -0.023716     -0.088061      0.009687
      2.01101      0.66040     14.19268         0.002474      0.026046     -0.069012
      4.73160      9.24606     18.31990         0.003563      0.007719      0.025752
      2.90916      3.72597     18.36961        -0.001261     -0.000131      0.023173
      8.68088      1.57251     18.39393        -0.005197      0.002716      0.029758
      6.86072      5.48595     18.41724         0.006002     -0.009130      0.035938
      3.27547      0.31602      9.23284         0.002752     -0.000070      0.006086
      6.36749      8.81035      9.25660        -0.003123     -0.005240      0.013222
      5.32826      5.98531      9.26365        -0.002271     -0.003335      0.019254
      2.47490      6.94558      9.28476        -0.011487      0.002066     -0.013347
      0.51641      1.24885      9.29496        -0.002591      0.001173     -0.021866
      4.32370      3.13736      9.29616        -0.006353     -0.000967     -0.008246
      7.18220      2.17611      9.30115         0.009068     -0.011551      0.010179
      9.14641      7.88070      9.31536         0.000717     -0.001991     -0.004257
      1.51367      4.09306      9.30905        -0.002006     -0.003531     -0.003016
      8.12891      5.03707      9.31163        -0.000744     -0.000669     -0.003885
      4.33769      7.81279     16.19345        -0.017158     -0.019856     -0.019531
      3.42507      5.06555     16.20792         0.001394      0.019273     -0.011982
      8.12759      0.21545     16.22209        -0.006777     -0.010721     -0.027341
      7.19790      6.90835     16.23693        -0.002599      0.006491     -0.003179
      5.30024      1.23237     16.24821        -0.000687      0.004577     -0.010606
      9.09400      3.06113     16.25702         0.004008      0.015147     -0.009175
      6.26879      4.08453     16.26786         0.006033     -0.001201     -0.013786
      0.57005      6.00079     16.26929         0.006213      0.000811      0.010113
      2.46577      2.20684     16.26617        -0.003551     -0.009739     -0.017616
      1.49499      8.75110     16.27711        -0.002023      0.005581     -0.018975
 -----------------------------------------------------------------------------------
    total drift:                                0.010330      0.001513     -0.008490
```

For each point the relaxation's driver returned the following. Its force is the largest on a free atom, after the crystal's are taken off.

| Point | Energy (eV) | Work added back (eV) | Largest force (eV/Å) | Surface energy (J/m²) | Expected further fall (J/m²) | Electronic cycles |
| --- | --- | --- | --- | --- | --- | --- |
| 1 | −1403.1263 | 0.0005 | 0.038 | 0.1228 | 0.0001 | 6 |

At the lowest point, γ = (E_slab + W − N e_crystal)/2A = (−1403.1263 + (0.0005) − 40 × (−35.11276))/(2 × 90.36) = 0.00766 eV/Å², or 0.123 J/m². PET-MAD gave 0.133. The largest force on a held atom is 0.11 eV/Å. The relaxation ends here, since the forces on free atoms are under 0.04 eV/Å.

To test the thickness, the same cut is relaxed in PET-MAD with more repeats and a deeper skin of free atoms, in the cut's own symmetry. It returned:

| Atoms | Thickness (Å) | Energy (eV) | Crystal's energy per atom (eV) | γ (J/m²) |
| --- | --- | --- | --- | --- |
| 40 | 11.27 | −118.9644 | −3.011539 | 0.1327 |
| 80 | 25.03 | −239.4434 | −3.011539 | 0.1312 |
| 120 | 38.80 | −359.9056 | −3.011539 | 0.1311 |

Once relaxed it has I and Cl outermost. The atom that moved most is I 6, by 0.08 Å. The atoms are numbered in the order of VASP's output. In the table x and y lie in the face and z is the height above the slab's middle, all in Å. The move is from the atom's place in the crystal, and a positive outward move is away from the middle. Neighbours are counted out to the bonds' cutoffs.

| Atom | x | y | z | Move | Outward | Neighbours in the crystal, as cut and relaxed |
| --- | --- | --- | --- | --- | --- | --- |
| Cl 1 | 1.845 | 0.767 | −5.395 | 0.030 | −0.025 | 2, 2, 2 |
| Cl 2 | 7.806 | 8.372 | −5.361 | 0.026 | −0.024 | 2, 2, 2 |
| Cl 3 | 3.894 | 6.420 | 1.513 | held |  | 2, 2, 2 |
| Cl 4 | 1.008 | 7.382 | 5.397 | 0.023 | −0.022 | 2, 2, 2 |
| I 5 | 3.940 | 6.605 | −5.642 | 0.053 | +0.010 | 2, 2, 2 |
| I 6 | 5.699 | 2.508 | −5.618 | 0.076 | +0.012 | 2, 2, 2 |
| I 7 | 0.066 | 4.561 | −5.602 | 0.023 | +0.003 | 2, 2, 2 |
| I 8 | 4.810 | 9.303 | −1.515 | held |  | 2, 2, 2 |
| I 9 | 8.651 | 1.712 | −1.325 | held |  | 2, 2, 2 |
| I 10 | 1.034 | 7.390 | −1.322 | held |  | 2, 2, 2 |
| I 11 | 6.691 | 5.502 | −1.308 | held |  | 2, 2, 2 |
| I 12 | 2.938 | 3.641 | −1.297 | held |  | 2, 2, 2 |
| I 13 | 7.557 | 8.345 | 1.296 | held |  | 2, 2, 2 |
| I 14 | 5.733 | 2.692 | 1.333 | held |  | 2, 2, 2 |
| I 15 | 0.132 | 4.571 | 1.394 | held |  | 2, 2, 2 |
| I 16 | 2.011 | 0.660 | 1.420 | held |  | 2, 2, 2 |
| I 17 | 4.732 | 9.246 | 5.547 | 0.035 | 0.000 | 2, 2, 2 |
| I 18 | 2.909 | 3.726 | 5.597 | 0.038 | −0.007 | 2, 2, 2 |
| I 19 | 8.681 | 1.573 | 5.621 | 0.024 | +0.011 | 2, 2, 2 |
| I 20 | 6.861 | 5.486 | 5.644 | 0.022 | +0.012 | 2, 2, 2 |
| Au 21 | 3.275 | 0.316 | −3.540 | 0.023 | −0.019 | 2, 2, 2 |
| Au 22 | 6.367 | 8.810 | −3.516 | 0.023 | −0.019 | 2, 2, 2 |
| Au 23 | 5.328 | 5.985 | −3.509 | 0.003 | −0.001 | 2, 2, 2 |
| Au 24 | 2.475 | 6.946 | −3.488 | 0.022 | −0.004 | 2, 2, 2 |
| Au 25 | 0.516 | 1.249 | −3.478 | 0.012 | −0.009 | 2, 2, 2 |
| Au 26 | 4.324 | 3.137 | −3.477 | 0.004 | +0.002 | 2, 2, 2 |
| Au 27 | 7.182 | 2.176 | −3.472 | 0.018 | +0.002 | 2, 2, 2 |
| Au 28 | 9.146 | 7.881 | −3.457 | 0.014 | −0.010 | 2, 2, 2 |
| Au 29 | 1.514 | 4.093 | −3.464 | 0.010 | −0.002 | 2, 2, 2 |
| Au 30 | 8.129 | 5.037 | −3.461 | 0.012 | 0.000 | 2, 2, 2 |
| Au 31 | 4.338 | 7.813 | 3.421 | 0.011 | −0.002 | 2, 2, 2 |
| Au 32 | 3.425 | 5.066 | 3.435 | 0.011 | −0.006 | 2, 2, 2 |
| Au 33 | 8.128 | 0.215 | 3.449 | 0.004 | −0.003 | 2, 2, 2 |
| Au 34 | 7.198 | 6.908 | 3.464 | 0.009 | −0.004 | 2, 2, 2 |
| Au 35 | 5.300 | 1.232 | 3.475 | 0.008 | −0.008 | 2, 2, 2 |
| Au 36 | 9.094 | 3.061 | 3.484 | 0.014 | +0.001 | 2, 2, 2 |
| Au 37 | 6.269 | 4.085 | 3.495 | 0.017 | −0.004 | 2, 2, 2 |
| Au 38 | 0.570 | 6.001 | 3.497 | 0.012 | −0.012 | 2, 2, 2 |
| Au 39 | 2.466 | 2.207 | 3.493 | 0.026 | −0.020 | 2, 2, 2 |
| Au 40 | 1.495 | 8.751 | 3.504 | 0.017 | −0.016 | 2, 2, 2 |

These are the cut slab's bonds that have an atom within 2 Å of the outermost ones, with the same pairs of atoms after relaxing.

| Bond | Count | Mean and range as cut (Å) | Relaxed (Å) |
| --- | --- | --- | --- |
| Au–Cl | 6 | 2.392 (2.39 to 2.40) | 2.384 (2.38 to 2.39) |
| Au–I | 14 | 2.618 (2.59 to 2.63) | 2.622 (2.59 to 2.64) |

Over the orderings F1-219, F1-58 and F1-128, which stand for 87% of the weight at 300 K, the lowest face in DFT averages 0.12 J/m², with a spread of 0.00. The weighted mean is (0.349 × 0.123 + 0.332 × 0.123 + 0.187 × 0.123)/0.868 = 0.123 J/m².

### Result

Of the 3 faces calculated in r²SCAN+rVV10, the lowest is (001) at 0.12 ± 0.01 J/m², with I and Cl outermost. Its cut breaks no bond of the crystal's first shells. Making two such faces takes 2γ = 0.25 J/m², or 15 meV/Å². Next come (010) at 0.30 ± 0.01 and (1 −1 0) at 0.33 ± 0.01 J/m². PET-MAD gives 0.13, 0.32 and 0.34 for these. The error bars cover further relaxation, the thickness and the mesh. They don't cover the functional's own error. In PET-MAD the 14 faces run from 0.13 to 0.35 J/m².

By PET-MAD's energies the equilibrium crystal has the most area on (001) (46% of its area), (1 −1 0) (7%) and (010) (7%), with a mean of 0.23 J/m².

### Limits

The faces are clean, in vacuum and at 0 K, and have the crystal's own composition. A rearrangement that one shake missed, a reconstruction in a larger cell, another termination or adsorbed molecules could lower them. The relaxation of (010) ended with forces of up to 0.25 eV/Å. Its next step was expected to gain 0.004 J/m², and later ones could gain more. The two sides of (001) differ, so its energy is their mean. The two sides of (010) differ, so its energy is their mean. The two sides of (1 −1 0) differ, so its energy is their mean. F1-1, which stands for 13% of the weight at 300 K, has no slab in DFT. In PET-MAD an atom moves over 2 Å on (1 0 −1), (0 1 −1), (213), (2 1 −1), (011), (−1 2 2), (101), (110), (100), (1 −2 2) and (111), which may be a reaction. DFT didn't check that, and the ranking depends on it. Spin–orbit coupling is left out, though it is strong in Au.

## Band edges against the vacuum of Au₅I₄Cl, polymorph F1

### Set-up

The slabs are cut from F1-219, the ordering of polymorph F1 that stands for the most weight at 300 K, 35%. The slabs are those of the surface energies, with the same indices.

A crystal's levels have no zero of their own, so a slab ties them to the vacuum. A thin slab's own levels are moved by its faces and by confinement, so the crystal's edges are carried into it instead, by the potential at the cores of the atoms in its middle. The ionisation energy runs from the valence top to the vacuum, and the electron affinity from the conduction bottom. Both depend on the face, through its dipole.

### The crystal

In r²SCAN+rVV10 on a 3×3×2 mesh, VASP printed the potential at each atom's core, and the levels at the k-points of the two edges:

```
 average (electrostatic) potential at core
       1-150.7324       2-150.8043       3-150.7381       4-150.7569       5 -97.6300
       6 -97.5438       7 -97.5505       8 -97.7150       9 -97.6333      10 -97.6243
      11 -97.6863      12 -97.7052      13 -97.6394      14 -97.6581      15 -97.6595
      16 -97.6232      17 -97.6715      18 -97.6319      19 -97.6711      20 -97.6261
      21 -95.6351      22 -95.6012      23 -95.6216      24 -95.6063      25 -95.6038
      26 -95.5882      27 -95.6136      28 -95.5696      29 -95.5942      30 -95.6169
      31 -95.5912      32 -95.5977      33 -95.6226      34 -95.6286      35 -95.6117
      36 -95.6119      37 -95.6125      38 -95.6208      39 -95.6158      40 -95.6384

 k-point     1 :       0.0000    0.0000    0.0000
  band No.  band energies     occupation 
    258       2.7194      2.00000
    259       3.4454      2.00000
    260       3.4698      2.00000
    261       5.4001      0.00000
    262       5.4918      0.00000
    263       5.5255      0.00000

 k-point     2 :       0.3333    0.0000    0.0000
  band No.  band energies     occupation 
    258       3.0501      2.00000
    259       3.1424      2.00000
    260       3.2120      2.00000
    261       5.2360      0.00000
    262       5.3619      0.00000
    263       5.4427      0.00000
```

The highest filled level is 3.470 eV and the lowest empty one 5.236, on the crystal's own zero. The band structure of this state, which has more k-points and is given with its DFT results, found its top 0.000 eV above the mesh's, so at 3.470 eV, and a gap of 1.766.

### The (001) face

The slab has 40 atoms in 1 repeat of the crystal, and as cut is 11.3 Å thick. No thicker one was run in DFT.

This is VASP's electrostatic energy of an electron, averaged over planes, on the slab's own zero. Each pair is a height above the slab's middle in Å and the energy in eV.

```
−12.30 4.503; −11.80 4.503; −11.30 4.503; −10.80 4.503; −10.30 4.503; −9.80 4.503; −9.30 4.504; −8.80 4.503; −8.30 4.498; −7.80 4.469; −7.30 4.321; −6.80 3.619; −6.30 −0.265; −5.80 −6.791; −5.30 −7.295; −4.80 −0.716; −4.30 −1.343; −3.80 −10.801; −3.30 −13.274; −2.80 −4.432; −2.30 0.423; −1.80 −5.317; −1.30 −8.309; −0.80 −2.817; −0.30 2.683; 0.20 2.890; 0.70 −1.971; 1.20 −8.573; 1.70 −7.301; 2.20 −0.515; 2.70 −1.820; 3.20 −11.334; 3.70 −12.758; 4.20 −3.514; 4.70 0.679; 5.20 −5.321; 5.70 −6.251; 6.20 −0.812; 6.70 3.670; 7.20 4.566; 7.70 4.757; 8.20 4.796; 8.70 4.804; 9.20 4.806; 9.70 4.806; 10.20 4.806; 10.70 4.807; 11.20 4.807; 11.70 4.807; 12.20 4.807
```

The vacuum level, read 1.5 Å from the cell's edge, is 4.503 eV below the slab and 4.807 above it. It changes by 0.000 eV over the next 0.7 Å inward.

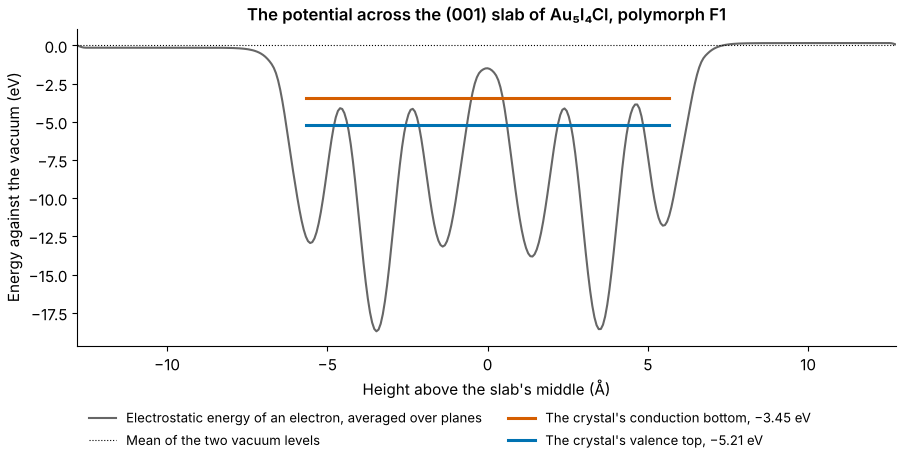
The potential across the (001) slab in r²SCAN+rVV10, with the crystal's band edges placed on it. The step at the cell's edge is the dipole correction.

VASP printed the potential at each atom's core, and the levels at the k-points of the slab's highest filled one and its lowest empty one:

```
 average (electrostatic) potential at core
       1-154.7583       2-154.8081       3-154.6720       4-154.6920       5-101.6225
       6-101.6513       7-101.7227       8-101.7379       9-101.7813      10-101.7701
      11-101.7153      12-101.7012      13-101.5266      14-101.6065      15-101.6532
      16-101.6441      17-101.6556      18-101.5274      19-101.5258      20-101.5174
      21 -99.6737      22 -99.6731      23 -99.7162      24 -99.6537      25 -99.7074
      26 -99.6630      27 -99.7049      28 -99.6863      29 -99.6846      30 -99.6734
      31 -99.5823      32 -99.5787      33 -99.5422      34 -99.5484      35 -99.5620
      36 -99.5504      37 -99.5606      38 -99.5638      39 -99.5616      40 -99.5422

 k-point     1 :       0.0000    0.0000    0.0000
  band No.  band energies     occupation 
    258      -1.2702      2.00000
    259      -0.6599      2.00000
    260      -0.5293      2.00000
    261       1.4320      0.00000
    262       1.5223      0.00000
    263       1.5620      0.00000

 k-point     3 :       0.0000    0.5000    0.0000
  band No.  band energies     occupation 
    258      -1.0442      2.00000
    259      -1.0167      2.00000
    260      -1.0121      2.00000
    261       1.3229      0.00000
    262       1.3635      0.00000
    263       1.4545      0.00000
```

The potential at each atom's core, in eV, is compared with that at the same site of the crystal. The atoms marked as inner give the shift between the two zeros, and the others show how far the face's influence reaches.

| Atom | Height (Å) | In the slab | In the crystal | Shift | Inner |
| --- | --- | --- | --- | --- | --- |
| I 5 | −5.67 | −101.623 | −97.550 | −4.072 |  |
| I 6 | −5.62 | −101.651 | −97.626 | −4.025 |  |
| I 7 | −5.56 | −101.723 | −97.659 | −4.063 |  |
| I 8 | −5.54 | −101.738 | −97.686 | −4.052 |  |
| Cl 1 | −5.37 | −154.758 | −150.738 | −4.020 |  |
| Au 23 | −3.49 | −99.716 | −95.635 | −4.081 |  |
| Au 25 | −3.49 | −99.707 | −95.621 | −4.087 |  |
| Au 22 | −3.48 | −99.673 | −95.617 | −4.056 |  |
| Au 26 | −3.48 | −99.663 | −95.612 | −4.050 |  |
| Au 21 | −3.48 | −99.674 | −95.623 | −4.051 |  |
| Au 24 | −3.48 | −99.654 | −95.588 | −4.066 |  |
| Au 27 | −3.47 | −99.705 | −95.629 | −4.076 |  |
| Au 28 | −3.46 | −99.686 | −95.604 | −4.082 |  |
| Au 29 | −3.41 | −99.685 | −95.594 | −4.090 |  |
| Au 30 | −3.40 | −99.673 | −95.601 | −4.072 |  |
| Cl 2 | −1.49 | −154.808 | −150.732 | −4.076 | yes |
| I 9 | −1.37 | −101.781 | −97.715 | −4.066 | yes |
| I 10 | −1.36 | −101.770 | −97.705 | −4.065 | yes |
| I 11 | −1.32 | −101.715 | −97.632 | −4.083 | yes |
| I 12 | −1.32 | −101.701 | −97.623 | −4.078 | yes |
| I 13 | 1.28 | −101.527 | −97.544 | −3.983 | yes |
| I 14 | 1.36 | −101.606 | −97.624 | −3.982 | yes |
| I 15 | 1.38 | −101.653 | −97.671 | −3.982 | yes |
| I 16 | 1.39 | −101.644 | −97.658 | −3.986 | yes |
| I 17 | 1.42 | −101.656 | −97.671 | −3.984 | yes |
| Au 31 | 3.44 | −99.582 | −95.638 | −3.944 |  |
| Au 34 | 3.49 | −99.548 | −95.606 | −3.942 |  |
| Au 33 | 3.49 | −99.542 | −95.570 | −3.973 |  |
| Au 32 | 3.49 | −99.579 | −95.622 | −3.957 |  |
| Au 35 | 3.49 | −99.562 | −95.616 | −3.946 |  |
| Au 37 | 3.51 | −99.561 | −95.612 | −3.949 |  |
| Au 36 | 3.51 | −99.550 | −95.591 | −3.959 |  |
| Au 38 | 3.51 | −99.564 | −95.614 | −3.950 |  |
| Au 39 | 3.52 | −99.562 | −95.612 | −3.950 |  |
| Au 40 | 3.55 | −99.542 | −95.598 | −3.944 |  |
| Cl 4 | 5.36 | −154.692 | −150.804 | −3.888 |  |
| Cl 3 | 5.36 | −154.672 | −150.757 | −3.915 |  |
| I 18 | 5.63 | −101.527 | −97.639 | −3.888 |  |
| I 19 | 5.67 | −101.526 | −97.633 | −3.892 |  |
| I 20 | 5.67 | −101.517 | −97.630 | −3.887 |  |

The 10 inner atoms' mean shift is −4.029 eV, with a scatter of 0.006 about a slope that, if it went on, would drop 0.19 eV from the middle to a side.

So the crystal's valence top lies at 3.470 + (−4.029) = −0.559 eV on the slab's zero. The ionisation energy is 4.655 − (−0.559) = 5.214 eV, as the mean of 5.06 below and 5.37 above. The electron affinity is that less the gap, 5.214 − 1.766 = 3.448 eV.

To test the mesh, the slab's starting geometry is run on 2×2×1 and on 3×3×1. The cores' potentials and the planar averages, on each in turn:

```
 average (electrostatic) potential at core
       1-154.7583       2-154.8081       3-154.6720       4-154.6920       5-101.6225
       6-101.6513       7-101.7227       8-101.7379       9-101.7813      10-101.7701
      11-101.7153      12-101.7012      13-101.5266      14-101.6065      15-101.6532
      16-101.6441      17-101.6556      18-101.5274      19-101.5258      20-101.5174
      21 -99.6737      22 -99.6731      23 -99.7162      24 -99.6537      25 -99.7074
      26 -99.6630      27 -99.7049      28 -99.6863      29 -99.6846      30 -99.6734
      31 -99.5823      32 -99.5787      33 -99.5422      34 -99.5484      35 -99.5620
      36 -99.5504      37 -99.5606      38 -99.5638      39 -99.5616      40 -99.5422

−11.30 4.503; −9.80 4.503; −8.30 4.498; −6.80 3.619; −5.30 −7.295; −3.80 −10.801; −2.30 0.423; −0.80 −2.817; 0.70 −1.971; 2.20 −0.515; 3.70 −12.758; 5.20 −5.321; 6.70 3.670; 8.20 4.796; 9.70 4.806; 11.20 4.807

 average (electrostatic) potential at core
       1-154.7579       2-154.8065       3-154.6759       4-154.6959       5-101.6239
       6-101.6521       7-101.7236       8-101.7393       9-101.7813      10-101.7708
      11-101.7150      12-101.7011      13-101.5335      14-101.6135      15-101.6605
      16-101.6518      17-101.6631      18-101.5331      19-101.5308      20-101.5234
      21 -99.6765      22 -99.6761      23 -99.7183      24 -99.6562      25 -99.7096
      26 -99.6656      27 -99.7070      28 -99.6889      29 -99.6872      30 -99.6760
      31 -99.5901      32 -99.5868      33 -99.5512      34 -99.5574      35 -99.5708
      36 -99.5590      37 -99.5695      38 -99.5717      39 -99.5697      40 -99.5507

−11.30 4.517; −9.80 4.516; −8.30 4.509; −6.80 3.624; −5.30 −7.293; −3.80 −10.799; −2.30 0.425; −0.80 −2.817; 0.70 −1.976; 2.20 −0.520; 3.70 −12.763; 5.20 −5.326; 6.70 3.664; 8.20 4.788; 9.70 4.798; 11.20 4.798
```

The vacuum level less the inner cores' mean is 4.655 − (−106.986) = 111.641 eV on the first, and 4.658 − (−106.990) = 111.648 on the second.

For both energies the error in eV is 0.006 for the inner cores' scatter, 0.186 for the field inside and 0.007 for the mesh, which combine as √(0.006² + 0.186² + 0.007²) = 0.186. The slab's highest filled level lies 0.03 eV above the crystal's valence top. Within the atoms' spheres it is 57% Au d, 36% I p and 3% Cl p, with 75% on the 75% of the atoms that lie within 2.5 Å of the outermost. The slab's lowest empty level lies 0.12 eV above the crystal's conduction bottom. Within the atoms' spheres it is 31% I p, 24% Au s and 22% Au d, with 77% on the 75% of the atoms that lie within 2.5 Å of the outermost.

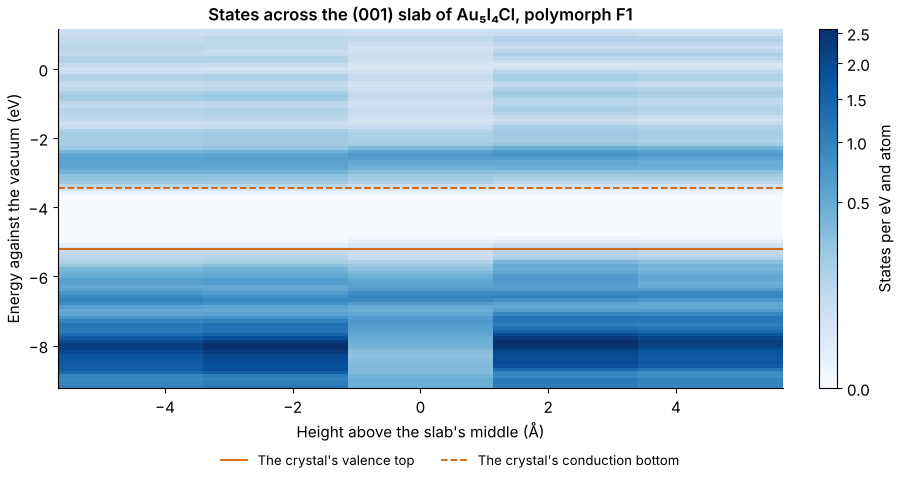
The density of states in slices across the (001) slab in r²SCAN+rVV10, counting only what lies within the atoms' spheres, with each atom shared between its two nearest slices. It comes from a 2×2×1 mesh with each level broadened by a Gaussian of 0.1 eV, so edges are blurred and a wide band can show false dips. The colour scale is stretched at its low end, so that faint states show.

These are the states per eV and atom near the edges, by slices of height in Å. Energies are in eV from the crystal's valence top.

| Energy | −5.7 to −3.4 | −3.4 to −1.1 | −1.1 to 1.1 | 1.1 to 3.4 | 3.4 to 5.7 |
| --- | --- | --- | --- | --- | --- |
| −2.37 | 1.102 | 1.196 | 0.566 | 1.532 | 1.411 |
| −2.17 | 1.170 | 1.270 | 0.660 | 1.062 | 1.035 |
| −1.97 | 0.719 | 0.771 | 0.664 | 1.192 | 1.181 |
| −1.77 | 0.502 | 0.493 | 0.449 | 0.640 | 0.654 |
| −1.57 | 0.852 | 0.821 | 0.659 | 0.566 | 0.535 |
| −1.37 | 0.903 | 0.809 | 0.975 | 1.019 | 0.951 |
| −1.17 | 0.563 | 0.528 | 0.646 | 0.649 | 0.627 |
| −0.97 | 0.595 | 0.636 | 0.570 | 0.645 | 0.461 |
| −0.77 | 0.478 | 0.519 | 0.430 | 0.663 | 0.530 |
| −0.57 | 0.374 | 0.421 | 0.284 | 0.460 | 0.376 |
| −0.37 | 0.150 | 0.180 | 0.151 | 0.371 | 0.308 |
| −0.17 | 0.102 | 0.113 | 0.060 | 0.132 | 0.112 |
| 0.03 | 0.033 | 0.037 | 0.057 | 0.108 | 0.090 |
| 0.23 | 0.000 | 0.001 | 0.005 | 0.012 | 0.010 |
| 0.43 | 0.000 | 0.000 | 0.000 | 0.000 | 0.000 |
| 0.63 | 0.000 | 0.000 | 0.000 | 0.000 | 0.000 |
| 0.83 | 0.000 | 0.000 | 0.000 | 0.000 | 0.000 |
| 1.03 | 0.000 | 0.000 | 0.000 | 0.000 | 0.000 |
| 1.23 | 0.000 | 0.000 | 0.000 | 0.000 | 0.000 |
| 1.43 | 0.000 | 0.000 | 0.000 | 0.000 | 0.000 |
| 1.63 | 0.003 | 0.003 | 0.002 | 0.001 | 0.001 |
| 1.83 | 0.121 | 0.118 | 0.076 | 0.046 | 0.047 |
| 2.03 | 0.270 | 0.263 | 0.200 | 0.165 | 0.164 |
| 2.23 | 0.422 | 0.420 | 0.310 | 0.297 | 0.290 |
| 2.43 | 0.563 | 0.563 | 0.465 | 0.488 | 0.468 |
| 2.63 | 0.576 | 0.607 | 0.628 | 0.620 | 0.554 |
| 2.83 | 0.391 | 0.423 | 0.558 | 0.668 | 0.589 |
| 3.03 | 0.185 | 0.208 | 0.213 | 0.262 | 0.219 |
| 3.23 | 0.181 | 0.207 | 0.167 | 0.214 | 0.174 |
| 3.43 | 0.155 | 0.173 | 0.129 | 0.216 | 0.181 |
| 3.63 | 0.053 | 0.058 | 0.045 | 0.091 | 0.076 |
| 3.83 | 0.110 | 0.123 | 0.054 | 0.086 | 0.071 |
| 4.03 | 0.124 | 0.141 | 0.075 | 0.169 | 0.143 |
| 4.23 | 0.100 | 0.112 | 0.048 | 0.116 | 0.098 |

### The (010) face

The slab has 80 atoms in 2 repeats of the crystal, and as cut is 18.9 Å thick. No thicker one was run in DFT.

This is VASP's electrostatic energy of an electron, averaged over planes, on the slab's own zero. Each pair is a height above the slab's middle in Å and the energy in eV.

```
−16.07 5.063; −15.57 5.063; −15.07 5.063; −14.57 5.062; −14.07 5.062; −13.57 5.061; −13.07 5.060; −12.57 5.057; −12.07 5.048; −11.57 5.011; −11.07 4.849; −10.57 4.021; −10.07 2.566; −9.57 1.418; −9.07 1.102; −8.57 −0.843; −8.07 −5.382; −7.57 −5.805; −7.07 −3.409; −6.57 −3.700; −6.07 −4.874; −5.57 −4.637; −5.07 −4.090; −4.57 −3.714; −4.07 −4.233; −3.57 −3.680; −3.07 −3.919; −2.57 −3.986; −2.07 −3.778; −1.57 −3.893; −1.07 −3.394; −0.57 −4.182; −0.07 −3.754; 0.43 −3.733; 0.93 −3.688; 1.43 −4.248; 1.93 −4.314; 2.43 −4.722; 2.93 −4.322; 3.43 −4.401; 3.93 −4.309; 4.43 −4.280; 4.93 −3.503; 5.43 −3.382; 5.93 −3.358; 6.43 −3.611; 6.93 −3.856; 7.43 −4.682; 7.93 −4.320; 8.43 −3.353; 8.93 −0.441; 9.43 1.893; 9.93 3.399; 10.43 4.743; 10.93 5.220; 11.43 5.321; 11.93 5.343; 12.43 5.347; 12.93 5.348; 13.43 5.348; 13.93 5.347; 14.43 5.347; 14.93 5.347; 15.43 5.347; 15.93 5.347
```

The vacuum level, read 1.5 Å from the cell's edge, is 5.063 eV below the slab and 5.347 above it. It changes by 0.001 eV over the next 0.7 Å inward.

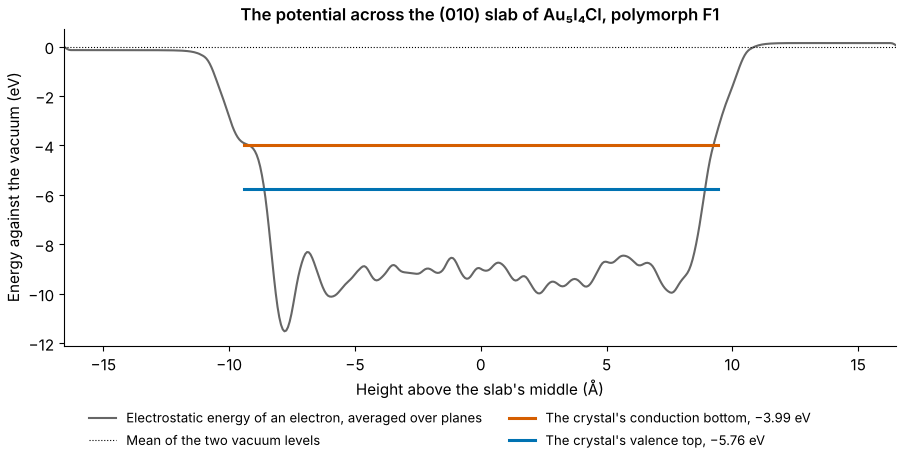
The potential across the (010) slab in r²SCAN+rVV10, with the crystal's band edges placed on it. The step at the cell's edge is the dipole correction.

VASP printed the potential at each atom's core, and the levels at the k-points of the slab's highest filled one and its lowest empty one:

```
 average (electrostatic) potential at core
       1-153.2313       2-154.9384       3-154.7889       4-154.7456       5-154.8051
       6-154.6201       7-154.4451       8-153.7129       9-101.5522      10-101.0930
      11-101.6349      12-102.3082      13-101.5563      14-101.4225      15-101.8265
      16-101.8690      17-101.4181      18-101.4220      19-101.8395      20-101.5777
      21-101.5780      22-101.7246      23-101.5862      24-101.7533      25-101.6270
      26-101.5909      27-101.5487      28-101.5754      29-101.7596      30-101.9477
      31-101.5346      32-101.5785      33-101.7281      34-101.7388      35-101.5119
      36-101.9021      37-101.6880      38-101.3706      39-101.6137      40-100.3336
      41 -99.6320      42 -99.0733      43 -99.6165      44 -99.2212      45 -99.8091
      46 -99.2351      47-100.2626      48 -99.3568      49 -99.8889      50 -99.4078
      51 -99.7815      52 -99.9152      53 -99.4977      54 -99.6855      55 -99.5311
      56 -99.6793      57 -99.4898      58 -99.6816      59 -99.6215      60 -99.6214
      61 -99.5846      62 -99.6400      63 -99.6059      64 -99.7415      65 -99.6212
      66 -99.6327      67 -99.5352      68 -99.8051      69 -99.4742      70-100.2064
      71 -99.4699      72 -99.3575      73 -99.4606      74 -99.1791      75 -99.7545
      76 -99.2295      77 -99.9953      78 -98.8627      79 -99.6894      80 -99.8119

 k-point     4 :       0.5000    0.5000    0.0000
  band No.  band energies     occupation 
    518      -0.8795      2.00000
    519      -0.7996      2.00000
    520      -0.4797      2.00000
    521       0.2652      0.00000
    522       0.8275      0.00000
    523       1.3012      0.00000

 k-point     3 :       0.0000    0.5000    0.0000
  band No.  band energies     occupation 
    518      -0.8042      2.00000
    519      -0.6391      2.00000
    520      -0.5704      2.00000
    521       0.1899      0.00000
    522       0.8598      0.00000
    523       1.2415      0.00000
```

The potential at each atom's core, in eV, is compared with that at the same site of the crystal. The atoms marked as inner give the shift between the two zeros, and the others show how far the face's influence reaches.

| Atom | Height (Å) | In the slab | In the crystal | Shift | Inner |
| --- | --- | --- | --- | --- | --- |
| I 9 | −9.90 | −101.552 | −97.632 | −3.920 |  |
| I 10 | −9.25 | −101.093 | −97.544 | −3.549 |  |
| Au 43 | −8.53 | −99.617 | −95.621 | −3.996 |  |
| Au 41 | −8.12 | −99.632 | −95.604 | −4.028 |  |
| Cl 1 | −7.91 | −153.231 | −150.804 | −2.427 |  |
| I 11 | −7.83 | −101.635 | −97.550 | −4.084 |  |
| Au 44 | −7.80 | −99.221 | −95.638 | −3.583 |  |
| Au 42 | −7.80 | −99.073 | −95.616 | −3.458 |  |
| I 12 | −7.71 | −102.308 | −97.623 | −4.685 |  |
| Au 45 | −7.50 | −99.809 | −95.635 | −4.174 |  |
| I 13 | −6.92 | −101.556 | −97.671 | −3.885 |  |
| Au 47 | −6.51 | −100.263 | −95.629 | −4.634 |  |
| Au 46 | −6.40 | −99.235 | −95.612 | −3.623 |  |
| I 14 | −6.34 | −101.422 | −97.639 | −3.783 |  |
| I 15 | −5.90 | −101.826 | −97.626 | −4.200 |  |
| Au 49 | −5.71 | −99.889 | −95.612 | −4.276 |  |
| Au 48 | −5.58 | −99.357 | −95.612 | −3.745 |  |
| I 16 | −5.50 | −101.869 | −97.705 | −4.164 |  |
| I 17 | −4.91 | −101.418 | −97.671 | −3.747 |  |
| Au 50 | −4.80 | −99.408 | −95.591 | −3.817 |  |
| Au 51 | −4.69 | −99.781 | −95.617 | −4.165 |  |
| I 18 | −4.37 | −101.422 | −97.633 | −3.789 |  |
| Cl 2 | −4.04 | −154.938 | −150.738 | −4.200 |  |
| Au 52 | −3.79 | −99.915 | −95.623 | −4.293 | yes |
| Au 53 | −3.76 | −99.498 | −95.598 | −3.900 | yes |
| I 19 | −3.57 | −101.840 | −97.715 | −4.124 | yes |
| I 20 | −3.00 | −101.578 | −97.658 | −3.920 | yes |
| Au 54 | −2.82 | −99.686 | −95.588 | −4.097 | yes |
| Au 55 | −2.80 | −99.531 | −95.614 | −3.917 | yes |
| I 21 | −2.59 | −101.578 | −97.630 | −3.948 | yes |
| I 22 | −2.04 | −101.725 | −97.659 | −4.065 | yes |
| Au 56 | −1.87 | −99.679 | −95.594 | −4.085 | yes |
| Au 57 | −1.85 | −99.490 | −95.570 | −3.920 | yes |
| Cl 3 | −1.67 | −154.789 | −150.732 | −4.056 | yes |
| I 23 | −1.13 | −101.586 | −97.624 | −3.962 | yes |
| Au 58 | −0.98 | −99.682 | −95.601 | −4.080 | yes |
| Au 59 | −0.92 | −99.621 | −95.622 | −4.000 | yes |
| Cl 4 | −0.71 | −154.746 | −150.757 | −3.989 | yes |
| I 24 | −0.28 | −101.753 | −97.686 | −4.067 | yes |
| Au 60 | −0.01 | −99.621 | −95.604 | −4.018 | yes |
| Au 61 | 0.01 | −99.585 | −95.606 | −3.978 | yes |
| I 25 | 0.16 | −101.627 | −97.632 | −3.995 | yes |
| I 26 | 0.72 | −101.591 | −97.544 | −4.047 | yes |
| Au 62 | 0.92 | −99.640 | −95.616 | −4.024 | yes |
| Au 63 | 0.96 | −99.606 | −95.621 | −3.985 | yes |
| Cl 5 | 1.15 | −154.805 | −150.804 | −4.001 | yes |
| I 27 | 1.73 | −101.549 | −97.550 | −3.998 | yes |
| Au 64 | 1.84 | −99.742 | −95.638 | −4.103 | yes |
| Au 65 | 1.88 | −99.621 | −95.635 | −3.986 | yes |
| I 28 | 1.99 | −101.575 | −97.623 | −3.952 | yes |
| I 29 | 2.62 | −101.760 | −97.671 | −4.089 | yes |
| Au 66 | 2.79 | −99.633 | −95.612 | −4.021 | yes |
| Au 67 | 2.80 | −99.535 | −95.629 | −3.907 | yes |
| I 30 | 2.93 | −101.948 | −97.639 | −4.308 | yes |
| I 31 | 3.57 | −101.535 | −97.626 | −3.909 | yes |
| Au 68 | 3.75 | −99.805 | −95.612 | −4.193 | yes |
| Au 69 | 3.78 | −99.474 | −95.612 | −3.862 | yes |
| I 32 | 3.91 | −101.579 | −97.705 | −3.873 |  |
| I 33 | 4.57 | −101.728 | −97.671 | −4.057 |  |
| Au 71 | 4.68 | −99.470 | −95.617 | −3.853 |  |
| Au 70 | 4.74 | −100.206 | −95.591 | −4.615 |  |
| I 34 | 4.82 | −101.739 | −97.633 | −4.105 |  |
| Cl 6 | 5.42 | −154.620 | −150.738 | −3.882 |  |
| Au 72 | 5.68 | −99.358 | −95.623 | −3.735 |  |
| I 35 | 5.87 | −101.512 | −97.715 | −3.797 |  |
| Au 73 | 5.90 | −99.461 | −95.598 | −3.863 |  |
| I 36 | 6.44 | −101.902 | −97.658 | −4.244 |  |
| Au 75 | 6.61 | −99.754 | −95.614 | −4.141 |  |
| Au 74 | 6.64 | −99.179 | −95.588 | −3.591 |  |
| Au 79 | 6.92 | −99.689 | −95.622 | −4.068 |  |
| Au 76 | 7.42 | −99.230 | −95.594 | −3.635 |  |
| Cl 7 | 7.49 | −154.445 | −150.732 | −3.713 |  |
| I 38 | 7.53 | −101.371 | −97.659 | −3.711 |  |
| Au 77 | 7.53 | −99.995 | −95.570 | −4.426 |  |
| I 37 | 8.07 | −101.688 | −97.630 | −4.058 |  |
| Au 80 | 8.32 | −99.812 | −95.606 | −4.206 |  |
| Au 78 | 8.34 | −98.863 | −95.601 | −3.261 |  |
| Cl 8 | 8.50 | −153.713 | −150.757 | −2.956 |  |
| I 39 | 8.77 | −101.614 | −97.624 | −3.989 |  |
| I 40 | 9.58 | −100.334 | −97.686 | −2.647 |  |

The 34 inner atoms' mean shift is −4.024 eV, with a scatter of 0.101 about a slope that, if it went on, would drop 0.01 eV from the middle to a side.

So the crystal's valence top lies at 3.470 + (−4.024) = −0.554 eV on the slab's zero. The ionisation energy is 5.205 − (−0.554) = 5.759 eV, as the mean of 5.62 below and 5.90 above. The electron affinity is that less the gap, 5.759 − 1.766 = 3.993 eV.

At each point of the relaxation the driver returned the mean vacuum level and the held cores' mean potential, in eV.

| Point | Vacuum | Cores | Difference |
| --- | --- | --- | --- |
| 1 | 5.196 | −105.262 | 110.458 |
| 2 | 5.198 | −105.262 | 110.460 |
| 3 | 5.205 | −105.275 | 110.480 |

For both energies the error in eV is 0.101 for the inner cores' scatter, 0.011 for the field inside, 0.020 for the last step of the relaxation and 0.007 for the mesh, which combine as √(0.101² + 0.011² + 0.020² + 0.007²) = 0.104, with the mesh's taken from (001). The slab's highest filled level lies 0.07 eV above the crystal's valence top. Within the atoms' spheres it is 71% Au d, 20% I p and 6% Au s, with 22% on the 25% of the atoms that lie within 2.5 Å of the outermost. The slab's lowest empty level lies 1.02 eV below the crystal's conduction bottom. Within the atoms' spheres it is 39% I p, 36% Au d and 13% Au s, with 38% on the 25% of the atoms that lie within 2.5 Å of the outermost.

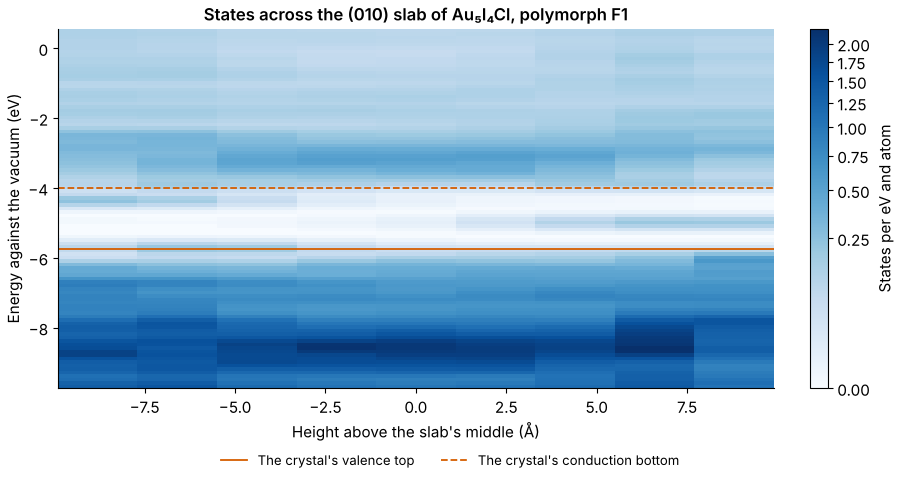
The density of states in slices across the (010) slab in r²SCAN+rVV10, counting only what lies within the atoms' spheres, with each atom shared between its two nearest slices. It comes from a 2×2×1 mesh with each level broadened by a Gaussian of 0.1 eV, so edges are blurred and a wide band can show false dips. The colour scale is stretched at its low end, so that faint states show.

These are the states per eV and atom near the edges, by slices of height in Å. Energies are in eV from the crystal's valence top.

| Energy | −9.9 to −7.7 | −7.7 to −5.5 | −5.5 to −3.3 | −3.3 to −1.1 | −1.1 to 1.1 | 1.1 to 3.3 | 3.3 to 5.5 | 5.5 to 7.7 | 7.7 to 9.9 |
| --- | --- | --- | --- | --- | --- | --- | --- | --- | --- |
| −2.33 | 1.348 | 1.407 | 1.292 | 1.281 | 1.364 | 1.242 | 1.282 | 1.856 | 1.343 |
| −2.13 | 1.301 | 1.523 | 1.202 | 1.009 | 1.008 | 0.985 | 1.011 | 1.586 | 1.525 |
| −1.93 | 0.942 | 1.108 | 0.880 | 0.746 | 0.775 | 0.801 | 0.788 | 1.158 | 1.251 |
| −1.73 | 0.863 | 0.875 | 0.646 | 0.615 | 0.640 | 0.685 | 0.695 | 0.845 | 0.857 |
| −1.53 | 0.826 | 0.827 | 0.721 | 0.700 | 0.699 | 0.669 | 0.684 | 0.739 | 0.752 |
| −1.33 | 0.854 | 0.742 | 0.722 | 0.747 | 0.696 | 0.759 | 0.847 | 0.801 | 0.794 |
| −1.13 | 0.839 | 0.717 | 0.663 | 0.652 | 0.603 | 0.649 | 0.714 | 0.697 | 0.691 |
| −0.93 | 0.892 | 0.844 | 0.740 | 0.656 | 0.594 | 0.576 | 0.571 | 0.598 | 0.621 |
| −0.73 | 0.451 | 0.464 | 0.428 | 0.401 | 0.441 | 0.501 | 0.487 | 0.487 | 0.558 |
| −0.53 | 0.430 | 0.347 | 0.325 | 0.398 | 0.408 | 0.422 | 0.434 | 0.412 | 0.509 |
| −0.33 | 0.141 | 0.146 | 0.135 | 0.212 | 0.254 | 0.235 | 0.223 | 0.301 | 0.617 |
| −0.13 | 0.041 | 0.096 | 0.090 | 0.065 | 0.080 | 0.102 | 0.115 | 0.151 | 0.263 |
| 0.07 | 0.096 | 0.213 | 0.181 | 0.070 | 0.032 | 0.028 | 0.026 | 0.027 | 0.028 |
| 0.27 | 0.009 | 0.019 | 0.015 | 0.005 | 0.002 | 0.000 | 0.000 | 0.000 | 0.000 |
| 0.47 | 0.000 | 0.000 | 0.000 | 0.000 | 0.000 | 0.000 | 0.002 | 0.003 | 0.003 |
| 0.67 | 0.000 | 0.000 | 0.000 | 0.001 | 0.003 | 0.022 | 0.075 | 0.125 | 0.125 |
| 0.87 | 0.000 | 0.000 | 0.000 | 0.001 | 0.004 | 0.025 | 0.081 | 0.139 | 0.130 |
| 1.07 | 0.001 | 0.001 | 0.000 | 0.000 | 0.000 | 0.001 | 0.002 | 0.004 | 0.004 |
| 1.27 | 0.114 | 0.081 | 0.033 | 0.007 | 0.002 | 0.001 | 0.000 | 0.000 | 0.000 |
| 1.47 | 0.203 | 0.145 | 0.060 | 0.011 | 0.004 | 0.001 | 0.001 | 0.000 | 0.000 |
| 1.67 | 0.046 | 0.073 | 0.051 | 0.034 | 0.019 | 0.020 | 0.033 | 0.035 | 0.025 |
| 1.87 | 0.110 | 0.191 | 0.157 | 0.138 | 0.115 | 0.111 | 0.178 | 0.190 | 0.138 |
| 2.07 | 0.128 | 0.193 | 0.211 | 0.239 | 0.256 | 0.262 | 0.242 | 0.149 | 0.091 |
| 2.27 | 0.201 | 0.278 | 0.360 | 0.352 | 0.400 | 0.421 | 0.308 | 0.192 | 0.123 |
| 2.47 | 0.248 | 0.343 | 0.477 | 0.522 | 0.498 | 0.459 | 0.383 | 0.253 | 0.175 |
| 2.67 | 0.276 | 0.318 | 0.455 | 0.517 | 0.517 | 0.547 | 0.497 | 0.349 | 0.253 |
| 2.87 | 0.335 | 0.324 | 0.369 | 0.412 | 0.402 | 0.415 | 0.398 | 0.363 | 0.344 |
| 3.07 | 0.307 | 0.337 | 0.301 | 0.263 | 0.267 | 0.278 | 0.282 | 0.290 | 0.255 |
| 3.27 | 0.323 | 0.335 | 0.255 | 0.205 | 0.196 | 0.203 | 0.234 | 0.282 | 0.236 |
| 3.47 | 0.152 | 0.147 | 0.121 | 0.113 | 0.119 | 0.140 | 0.170 | 0.211 | 0.215 |
| 3.67 | 0.114 | 0.120 | 0.105 | 0.107 | 0.113 | 0.125 | 0.143 | 0.194 | 0.181 |
| 3.87 | 0.159 | 0.166 | 0.140 | 0.138 | 0.134 | 0.137 | 0.134 | 0.188 | 0.206 |
| 4.07 | 0.148 | 0.149 | 0.136 | 0.140 | 0.126 | 0.118 | 0.110 | 0.133 | 0.131 |

### The (1 −1 0) face

The slab has 80 atoms in 2 repeats of the crystal, and as cut is 13.0 Å thick. No thicker one was run in DFT.

This is VASP's electrostatic energy of an electron, averaged over planes, on the slab's own zero. Each pair is a height above the slab's middle in Å and the energy in eV.

```
−13.13 4.497; −12.63 4.497; −12.13 4.496; −11.63 4.496; −11.13 4.496; −10.63 4.495; −10.13 4.494; −9.63 4.492; −9.13 4.486; −8.63 4.461; −8.13 4.350; −7.63 3.864; −7.13 1.850; −6.63 −0.279; −6.13 −1.213; −5.63 −3.419; −5.13 −5.694; −4.63 −5.906; −4.13 −4.670; −3.63 −4.921; −3.13 −4.778; −2.63 −4.398; −2.13 −5.267; −1.63 −4.894; −1.13 −4.443; −0.63 −4.701; −0.13 −4.259; 0.37 −4.150; 0.87 −4.637; 1.37 −4.023; 1.87 −5.070; 2.37 −4.641; 2.87 −4.489; 3.37 −5.319; 3.87 −4.589; 4.37 −5.227; 4.87 −5.921; 5.37 −4.649; 5.87 −2.601; 6.37 −1.314; 6.87 1.256; 7.37 3.492; 7.87 4.277; 8.37 4.433; 8.87 4.466; 9.37 4.474; 9.87 4.475; 10.37 4.476; 10.87 4.476; 11.37 4.477; 11.87 4.477; 12.37 4.477; 12.87 4.477; 13.37 4.477
```

The vacuum level, read 1.5 Å from the cell's edge, is 4.496 eV below the slab and 4.477 above it. It changes by 0.000 eV over the next 0.7 Å inward.

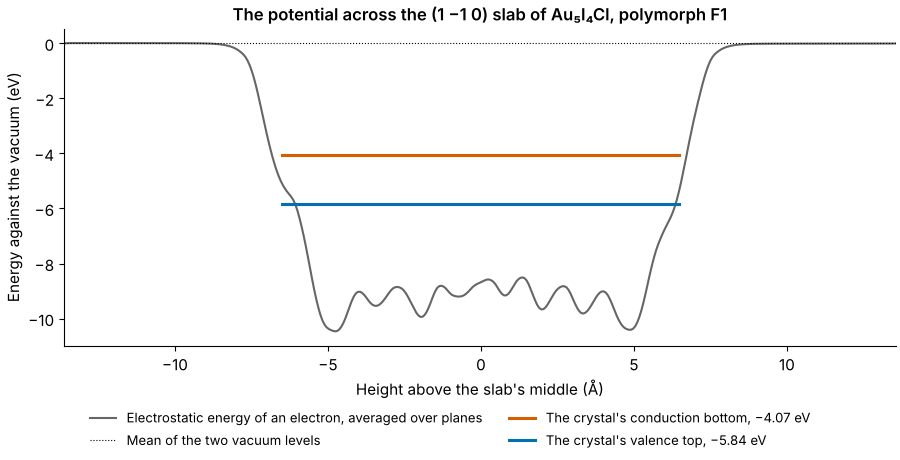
The potential across the (1 −1 0) slab in r²SCAN+rVV10, with the crystal's band edges placed on it.

VASP printed the potential at each atom's core, and the levels at the k-points of the slab's highest filled one and its lowest empty one:

```
 average (electrostatic) potential at core
       1-153.8137       2-155.3158       3-155.5321       4-155.5955       5-155.5426
       6-155.7173       7-153.8102       8-154.5364       9-101.8071      10-102.3897
      11-101.8812      12-102.2252      13-101.5767      14-102.0179      15-102.2291
      16-103.2068      17-102.7834      18-103.0049      19-102.1898      20-102.4297
      21-102.2271      22-102.3474      23-102.5832      24-102.5500      25-102.5500
      26-102.5428      27-102.4133      28-102.3093      29-102.3510      30-102.2662
      31-103.1151      32-102.6769      33-103.1436      34-102.2742      35-102.0218
      36-101.5584      37-102.2291      38-102.0509      39-102.1443      40-102.5242
      41-100.0934      42-100.2763      43 -99.8916      44-100.0844      45-100.0060
      46-100.1635      47 -99.9168      48-100.7783      49-100.4269      50-100.3884
      51-100.2649      52-100.1873      53-100.5272      54-100.3374      55-100.5005
      56-100.4171      57-100.4815      58-100.4944      59-100.5047      60-100.4783
      61-100.4406      62-100.4440      63-100.5221      64-100.5060      65-100.4436
      66-100.5676      67-100.3394      68-100.4778      69-100.4957      70-100.3801
      71-100.2928      72-100.1586      73-100.1141      74 -99.9182      75-100.9384
      76-100.0081      77-100.2787      78-100.0114      79 -99.8555      80-100.0997

 k-point     1 :       0.0000    0.0000    0.0000
  band No.  band energies     occupation 
    518      -1.5949      2.00000
    519      -1.5367      2.00000
    520      -1.4419      2.00000
    521       0.2512      0.00000
    522       0.3759      0.00000
    523       0.5874      0.00000
```

The potential at each atom's core, in eV, is compared with that at the same site of the crystal. The atoms marked as inner give the shift between the two zeros, and the others show how far the face's influence reaches.

| Atom | Height (Å) | In the slab | In the crystal | Shift | Inner |
| --- | --- | --- | --- | --- | --- |
| I 9 | −6.69 | −101.807 | −97.671 | −4.136 |  |
| I 10 | −6.62 | −102.390 | −97.632 | −4.758 |  |
| I 11 | −6.38 | −101.881 | −97.658 | −4.223 |  |
| Au 43 | −5.96 | −99.892 | −95.612 | −4.280 |  |
| Cl 1 | −5.52 | −153.814 | −150.738 | −3.076 |  |
| Au 47 | −5.49 | −99.917 | −95.591 | −4.326 |  |
| Cl 2 | −5.45 | −155.316 | −150.804 | −4.511 |  |
| Au 41 | −5.27 | −100.093 | −95.594 | −4.499 |  |
| I 12 | −5.16 | −102.225 | −97.623 | −4.602 |  |
| Au 48 | −4.96 | −100.778 | −95.604 | −5.174 |  |
| Au 44 | −4.82 | −100.084 | −95.629 | −4.456 |  |
| Au 42 | −4.81 | −100.276 | −95.570 | −4.707 |  |
| I 13 | −4.71 | −101.577 | −97.659 | −3.917 |  |
| Au 46 | −4.61 | −100.163 | −95.606 | −4.557 |  |
| Au 45 | −4.60 | −100.006 | −95.617 | −4.389 |  |
| I 14 | −4.32 | −102.018 | −97.639 | −4.379 |  |
| I 15 | −3.98 | −102.229 | −97.624 | −4.605 |  |
| I 16 | −3.84 | −103.207 | −97.705 | −5.502 |  |
| Au 52 | −3.38 | −100.187 | −95.635 | −4.552 |  |
| Au 51 | −3.33 | −100.265 | −95.638 | −4.626 |  |
| Au 49 | −3.28 | −100.427 | −95.614 | −4.813 |  |
| I 18 | −3.24 | −103.005 | −97.633 | −5.372 |  |
| Au 50 | −3.15 | −100.388 | −95.588 | −4.800 |  |
| I 17 | −3.12 | −102.783 | −97.686 | −5.097 |  |
| I 19 | −2.46 | −102.190 | −97.544 | −4.646 | yes |
| I 20 | −2.18 | −102.430 | −97.715 | −4.715 | yes |
| Au 53 | −2.03 | −100.527 | −95.612 | −4.915 | yes |
| Au 54 | −2.02 | −100.337 | −95.622 | −4.716 | yes |
| Au 55 | −2.01 | −100.501 | −95.612 | −4.888 | yes |
| Au 56 | −1.97 | −100.417 | −95.601 | −4.816 | yes |
| I 21 | −1.79 | −102.227 | −97.550 | −4.677 | yes |
| I 22 | −1.55 | −102.347 | −97.630 | −4.717 | yes |
| I 23 | −1.14 | −102.583 | −97.671 | −4.912 | yes |
| Cl 3 | −0.87 | −155.532 | −150.732 | −4.800 | yes |
| Au 57 | −0.70 | −100.481 | −95.598 | −4.884 | yes |
| Au 58 | −0.69 | −100.494 | −95.621 | −4.874 | yes |
| Au 59 | −0.68 | −100.505 | −95.616 | −4.889 | yes |
| Au 60 | −0.62 | −100.478 | −95.623 | −4.856 | yes |
| I 24 | −0.42 | −102.550 | −97.626 | −4.924 | yes |
| Cl 4 | −0.18 | −155.595 | −150.757 | −4.839 | yes |
| I 25 | 0.18 | −102.550 | −97.671 | −4.879 | yes |
| I 26 | 0.42 | −102.543 | −97.632 | −4.911 | yes |
| Au 61 | 0.60 | −100.441 | −95.594 | −4.846 | yes |
| Au 62 | 0.64 | −100.444 | −95.570 | −4.874 | yes |
| Au 63 | 0.64 | −100.522 | −95.612 | −4.910 | yes |
| Au 64 | 0.71 | −100.506 | −95.629 | −4.877 | yes |
| Cl 5 | 0.88 | −155.543 | −150.738 | −4.804 | yes |
| Cl 6 | 1.10 | −155.717 | −150.804 | −4.913 | yes |
| I 27 | 1.50 | −102.413 | −97.658 | −4.755 | yes |
| I 28 | 1.86 | −102.309 | −97.623 | −4.686 | yes |
| Au 65 | 1.96 | −100.444 | −95.617 | −4.827 | yes |
| Au 66 | 1.98 | −100.568 | −95.606 | −4.961 | yes |
| Au 67 | 1.99 | −100.339 | −95.591 | −4.748 | yes |
| Au 68 | 1.99 | −100.478 | −95.604 | −4.874 | yes |
| I 29 | 2.10 | −102.351 | −97.659 | −4.692 | yes |
| I 30 | 2.47 | −102.266 | −97.639 | −4.627 | yes |
| I 32 | 3.08 | −102.677 | −97.705 | −4.972 |  |
| Au 70 | 3.12 | −100.380 | −95.588 | −4.792 |  |
| I 31 | 3.25 | −103.115 | −97.624 | −5.491 |  |
| Au 69 | 3.27 | −100.496 | −95.614 | −4.882 |  |
| Au 71 | 3.29 | −100.293 | −95.638 | −4.654 |  |
| Au 72 | 3.43 | −100.159 | −95.635 | −4.524 |  |
| I 34 | 3.74 | −102.274 | −97.633 | −4.641 |  |
| I 33 | 3.82 | −103.144 | −97.686 | −5.457 |  |
| I 35 | 4.43 | −102.022 | −97.544 | −4.478 |  |
| Au 76 | 4.56 | −100.008 | −95.601 | −4.407 |  |
| Au 73 | 4.61 | −100.114 | −95.612 | −4.502 |  |
| I 36 | 4.63 | −101.558 | −97.715 | −3.843 |  |
| Au 77 | 4.77 | −100.279 | −95.598 | −4.681 |  |
| Au 78 | 4.81 | −100.011 | −95.621 | −4.391 |  |
| Au 75 | 4.86 | −100.938 | −95.612 | −5.326 |  |
| I 37 | 5.17 | −102.229 | −97.550 | −4.679 |  |
| Au 80 | 5.23 | −100.100 | −95.623 | −4.477 |  |
| Cl 7 | 5.45 | −153.810 | −150.732 | −3.078 |  |
| Au 74 | 5.48 | −99.918 | −95.622 | −4.297 |  |
| I 39 | 5.77 | −102.144 | −97.671 | −4.473 |  |
| Au 79 | 5.96 | −99.856 | −95.616 | −4.240 |  |
| Cl 8 | 6.33 | −154.536 | −150.757 | −3.779 |  |
| I 38 | 6.53 | −102.051 | −97.630 | −4.421 |  |
| I 40 | 6.56 | −102.524 | −97.626 | −4.898 |  |

The 32 inner atoms' mean shift is −4.820 eV, with a scatter of 0.092 about a slope that, if it went on, would drop 0.01 eV from the middle to a side.

So the crystal's valence top lies at 3.470 + (−4.820) = −1.350 eV on the slab's zero. The ionisation energy is 4.487 − (−1.350) = 5.837 eV, as the mean of 5.85 below and 5.83 above. The electron affinity is that less the gap, 5.837 − 1.766 = 4.071 eV.

At each point of the relaxation the driver returned the mean vacuum level and the held cores' mean potential, in eV.

| Point | Vacuum | Cores | Difference |
| --- | --- | --- | --- |
| 1 | 4.494 | −108.090 | 112.584 |
| 2 | 4.487 | −108.082 | 112.569 |

For both energies the error in eV is 0.092 for the inner cores' scatter, 0.011 for the field inside, 0.015 for the last step of the relaxation and 0.007 for the mesh, which combine as √(0.092² + 0.011² + 0.015² + 0.007²) = 0.094, with the mesh's taken from (001). The slab's highest filled level lies 0.09 eV below the crystal's valence top. Within the atoms' spheres it is 54% Au d, 39% I p and 3% Au s, with 38% on the 40% of the atoms that lie within 2.5 Å of the outermost. The slab's lowest empty level lies 0.16 eV below the crystal's conduction bottom. Within the atoms' spheres it is 37% I p, 29% Au d and 19% Au s, with 66% on the 40% of the atoms that lie within 2.5 Å of the outermost.

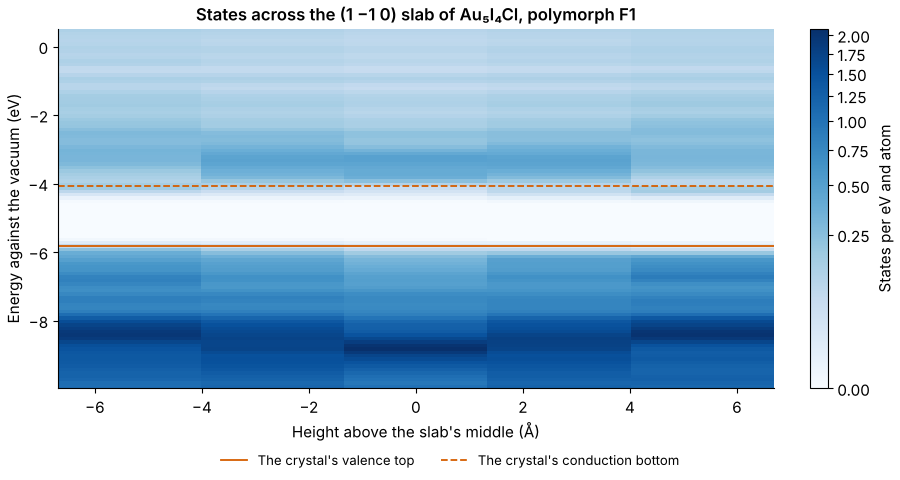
The density of states in slices across the (1 −1 0) slab in r²SCAN+rVV10, counting only what lies within the atoms' spheres, with each atom shared between its two nearest slices. It comes from a 2×2×1 mesh with each level broadened by a Gaussian of 0.1 eV, so edges are blurred and a wide band can show false dips. The colour scale is stretched at its low end, so that faint states show.

These are the states per eV and atom near the edges, by slices of height in Å. Energies are in eV from the crystal's valence top.

| Energy | −6.7 to −4.0 | −4.0 to −1.3 | −1.3 to 1.3 | 1.3 to 4.0 | 4.0 to 6.7 |
| --- | --- | --- | --- | --- | --- |
| −2.49 | 1.913 | 1.627 | 1.312 | 1.593 | 1.985 |
| −2.29 | 1.717 | 1.499 | 1.232 | 1.482 | 1.721 |
| −2.09 | 1.317 | 1.177 | 0.975 | 1.194 | 1.374 |
| −1.89 | 0.861 | 0.838 | 0.769 | 0.828 | 0.864 |
| −1.69 | 0.792 | 0.747 | 0.710 | 0.778 | 0.860 |
| −1.49 | 0.853 | 0.825 | 0.741 | 0.758 | 0.817 |
| −1.29 | 0.673 | 0.644 | 0.603 | 0.612 | 0.657 |
| −1.09 | 0.771 | 0.591 | 0.505 | 0.574 | 0.675 |
| −0.89 | 0.798 | 0.652 | 0.502 | 0.648 | 0.883 |
| −0.69 | 0.625 | 0.531 | 0.406 | 0.525 | 0.721 |
| −0.49 | 0.582 | 0.484 | 0.343 | 0.508 | 0.638 |
| −0.29 | 0.425 | 0.362 | 0.262 | 0.372 | 0.426 |
| −0.09 | 0.236 | 0.141 | 0.082 | 0.079 | 0.062 |
| 0.11 | 0.009 | 0.007 | 0.004 | 0.003 | 0.002 |
| 0.31 | 0.000 | 0.000 | 0.000 | 0.000 | 0.000 |
| 0.51 | 0.000 | 0.000 | 0.000 | 0.000 | 0.000 |
| 0.71 | 0.000 | 0.000 | 0.000 | 0.000 | 0.000 |
| 0.91 | 0.000 | 0.000 | 0.000 | 0.000 | 0.000 |
| 1.11 | 0.000 | 0.000 | 0.000 | 0.000 | 0.000 |
| 1.31 | 0.000 | 0.000 | 0.000 | 0.000 | 0.001 |
| 1.51 | 0.022 | 0.015 | 0.011 | 0.036 | 0.071 |
| 1.71 | 0.167 | 0.105 | 0.056 | 0.094 | 0.153 |
| 1.91 | 0.121 | 0.203 | 0.246 | 0.189 | 0.088 |
| 2.11 | 0.157 | 0.339 | 0.399 | 0.330 | 0.174 |
| 2.31 | 0.235 | 0.401 | 0.420 | 0.425 | 0.262 |
| 2.51 | 0.309 | 0.475 | 0.481 | 0.477 | 0.305 |
| 2.71 | 0.317 | 0.415 | 0.414 | 0.406 | 0.308 |
| 2.91 | 0.301 | 0.331 | 0.259 | 0.339 | 0.281 |
| 3.11 | 0.261 | 0.270 | 0.205 | 0.247 | 0.228 |
| 3.31 | 0.287 | 0.264 | 0.226 | 0.251 | 0.270 |
| 3.51 | 0.209 | 0.163 | 0.137 | 0.169 | 0.238 |
| 3.71 | 0.188 | 0.158 | 0.135 | 0.160 | 0.208 |
| 3.91 | 0.141 | 0.118 | 0.097 | 0.114 | 0.135 |
| 4.11 | 0.170 | 0.152 | 0.125 | 0.152 | 0.179 |

### The hybrid's correction

A semilocal functional usually puts a crystal's filled levels too high and its gap too narrow. The effect of the hybrid HSE06 is found on a thin slab of 40 atoms cut on (001) and relaxed in PET-MAD, and on the crystal. Each is run in both functionals at one geometry, cutoff (500 eV) and mesh, so that those errors cancel. The slab gives the move of the valence top against the vacuum, and the crystal the change of the gap.

The thin slab in r²SCAN+rVV10, with its cycles, its levels at the two edges and its planar average:

```
       N       E                     dE             d eps       ncg     rms          rms(c)
DAV:   1    -0.140319751533E+04   -0.14032E+04   -0.37183E-04   900   0.359E-01    0.567E-02
DAV:   2    -0.140319747208E+04    0.43251E-04   -0.35799E-04   795   0.875E-02    0.476E-02
DAV:   3    -0.140319743138E+04    0.40697E-04   -0.14777E-05   450   0.413E-02    0.406E-02
DAV:   4    -0.140319737482E+04    0.56560E-04   -0.14137E-05   465   0.707E-02    0.200E-02
DAV:   5    -0.140319736767E+04    0.71564E-05   -0.15340E-04   765   0.480E-02    0.123E-02
DAV:   6    -0.140319736915E+04   -0.14804E-05   -0.26766E-05   495   0.292E-02
   1 F= -.14031974E+04 E0= -.14031974E+04  d E =-.735763E-79

 k-point     1 :       0.0000    0.0000    0.0000
  band No.  band energies     occupation 
    258      -1.2689      2.00000
    259      -0.6502      2.00000
    260      -0.5279      2.00000
    261       1.4402      0.00000
    262       1.5324      0.00000
    263       1.5647      0.00000

−12.30 4.509; −11.80 4.509; −11.30 4.509; −10.80 4.509; −10.30 4.509; −9.80 4.509; −9.30 4.508; −8.80 4.507; −8.30 4.501; −7.80 4.471; −7.30 4.324; −6.80 3.623; −6.30 −0.254; −5.80 −6.775; −5.30 −7.285; −4.80 −0.712; −4.30 −1.333; −3.80 −10.779; −3.30 −13.247; −2.80 −4.417; −2.30 0.427; −1.80 −5.313; −1.30 −8.299; −0.80 −2.809; −0.30 2.684; 0.20 2.889; 0.70 −1.968; 1.20 −8.567; 1.70 −7.303; 2.20 −0.521; 2.70 −1.819; 3.20 −11.322; 3.70 −12.742; 4.20 −3.510; 4.70 0.673; 5.20 −5.326; 5.70 −6.249; 6.20 −0.813; 6.70 3.661; 7.20 4.552; 7.70 4.741; 8.20 4.778; 8.70 4.786; 9.20 4.787; 9.70 4.787; 10.20 4.788; 10.70 4.788; 11.20 4.788; 11.70 4.788; 12.20 4.788
```

The crystal in r²SCAN+rVV10:

```
       N       E                     dE             d eps       ncg     rms          rms(c)
DAV:   1    -0.140450680757E+04   -0.14045E+04   -0.13650E+01  3300   0.147E+01    0.155E+01
DAV:   2    -0.140437949338E+04    0.12731E+00   -0.87133E-01  4605   0.651E+00    0.116E+01
DAV:   3    -0.140443452113E+04   -0.55028E-01   -0.77598E-01  4500   0.381E+00    0.288E+00
DAV:   4    -0.140437186722E+04    0.62654E-01   -0.20620E-01  4380   0.340E+00    0.120E+00
DAV:   5    -0.140437689898E+04   -0.50318E-02   -0.61701E-02  3915   0.768E-01    0.316E-01
DAV:   6    -0.140437713269E+04   -0.23370E-03   -0.26607E-03  4020   0.277E-01    0.214E-01
DAV:   7    -0.140437719958E+04   -0.66892E-04   -0.27700E-04  3690   0.868E-02    0.353E-02
DAV:   8    -0.140437720240E+04   -0.28221E-05   -0.12633E-05  1455   0.388E-02
   1 F= -.14043772E+04 E0= -.14043772E+04  d E =-.354008E-25

 k-point     1 :       0.0000    0.0000    0.0000
  band No.  band energies     occupation 
    258       2.7216      2.00000
    259       3.4479      2.00000
    260       3.4716      2.00000
    261       5.4022      0.00000
    262       5.4937      0.00000
    263       5.5273      0.00000

 k-point     2 :       0.5000    0.0000    0.0000
  band No.  band energies     occupation 
    258       2.9890      2.00000
    259       3.0190      2.00000
    260       3.0846      2.00000
    261       5.1911      0.00000
    262       5.2982      0.00000
    263       5.4150      0.00000
```

The thin slab in HSE06, with its cycles, its levels at the two edges and its planar average:

```
       N       E                     dE             d eps       ncg     rms          rms(c)
DAV:   1    -0.708771440247E+02   -0.70877E+02   -0.12157E+01  1080   0.174E+01    0.150E+01
DAV:   2    -0.710756431348E+02   -0.19850E+00   -0.12550E+00  1020   0.403E+00    0.126E+01
DAV:   3    -0.709821088217E+02    0.93534E-01   -0.17552E+00  1080   0.817E+00    0.532E+00
DAV:   4    -0.709126329658E+02    0.69476E-01   -0.22176E-01  1020   0.361E+00    0.280E+00
DAV:   5    -0.709120244210E+02    0.60854E-03   -0.10134E-01  1020   0.198E+00    0.995E-01
DAV:   6    -0.709152371332E+02   -0.32127E-02   -0.22159E-02  1020   0.119E+00    0.617E-01
DAV:   7    -0.709133885692E+02    0.18486E-02   -0.26891E-03  1080   0.390E-01    0.187E-01
DAV:   8    -0.709132473508E+02    0.14122E-03   -0.11558E-03  1080   0.182E-01    0.780E-02
DAV:   9    -0.709132547982E+02   -0.74475E-05   -0.26166E-04  1080   0.861E-02    0.521E-02
DAV:  10    -0.709132779015E+02   -0.23103E-04   -0.87385E-05   960   0.474E-02    0.334E-02
DAV:  11    -0.709132781091E+02   -0.20763E-06   -0.48927E-06   480   0.250E-02
   1 F= -.70913278E+02 E0= -.70913278E+02  d E =-.719681E-18

 k-point     1 :       0.0000    0.0000    0.0000
  band No.  band energies     occupation 
    258      -1.7334      2.00000
    259      -1.0624      2.00000
    260      -0.9259      2.00000
    261       1.7588      0.00000
    262       1.8357      0.00000
    263       1.8825      0.00000

−12.30 4.500; −11.80 4.500; −11.30 4.500; −10.80 4.500; −10.30 4.500; −9.80 4.500; −9.30 4.500; −8.80 4.499; −8.30 4.493; −7.80 4.464; −7.30 4.316; −6.80 3.620; −6.30 −0.246; −5.80 −6.762; −5.30 −7.284; −4.80 −0.729; −4.30 −1.359; −3.80 −10.790; −3.30 −13.252; −2.80 −4.445; −2.30 0.399; −1.80 −5.328; −1.30 −8.305; −0.80 −2.822; −0.30 2.661; 0.20 2.870; 0.70 −1.967; 1.20 −8.553; 1.70 −7.292; 2.20 −0.525; 2.70 −1.831; 3.20 −11.316; 3.70 −12.732; 4.20 −3.522; 4.70 0.661; 5.20 −5.319; 5.70 −6.227; 6.20 −0.790; 6.70 3.678; 7.20 4.566; 7.70 4.756; 8.20 4.795; 8.70 4.803; 9.20 4.804; 9.70 4.805; 10.20 4.805; 10.70 4.805; 11.20 4.805; 11.70 4.805; 12.20 4.805
```

The crystal in HSE06:

```
       N       E                     dE             d eps       ncg     rms          rms(c)
DAV:   1    -0.700275882686E+02   -0.70028E+02   -0.10959E+01  4140   0.173E+01    0.149E+01
DAV:   2    -0.702440803103E+02   -0.21649E+00   -0.13666E+00  3525   0.512E+00    0.125E+01
DAV:   3    -0.700820602854E+02    0.16202E+00   -0.86724E-01  4500   0.570E+00    0.531E+00
DAV:   4    -0.700846998303E+02   -0.26395E-02   -0.62323E-02  3720   0.141E+00    0.257E+00
DAV:   5    -0.700777282250E+02    0.69716E-02   -0.25126E-02  4080   0.140E+00    0.618E-01
DAV:   6    -0.700798610797E+02   -0.21329E-02   -0.44109E-03  4065   0.482E-01    0.429E-01
DAV:   7    -0.700786460118E+02    0.12151E-02   -0.17417E-03  4200   0.304E-01    0.143E-01
DAV:   8    -0.700786468260E+02   -0.81426E-06   -0.35598E-04  4095   0.793E-02    0.991E-02
DAV:   9    -0.700786757223E+02   -0.28896E-04   -0.11624E-05  2010   0.336E-02    0.122E-01
DAV:  10    -0.700785950798E+02    0.80642E-04   -0.35742E-04  4320   0.118E-01    0.273E-02
DAV:  11    -0.700786076603E+02   -0.12580E-04   -0.23516E-05  2460   0.248E-02    0.112E-02
DAV:  12    -0.700786077191E+02   -0.58802E-07   -0.24622E-06  1380   0.122E-02
   1 F= -.70078608E+02 E0= -.70078608E+02  d E =-.819243E-34

 k-point     1 :       0.0000    0.0000    0.0000
  band No.  band energies     occupation 
    258       2.2933      2.00000
    259       3.0795      2.00000
    260       3.1051      2.00000
    261       5.7107      0.00000
    262       5.8230      0.00000
    263       5.8545      0.00000

 k-point     2 :       0.5000    0.0000    0.0000
  band No.  band energies     occupation 
    258       2.5675      2.00000
    259       2.6045      2.00000
    260       2.6644      2.00000
    261       5.4828      0.00000
    262       5.5913      0.00000
    263       5.7236      0.00000
```

| eV | r²SCAN+rVV10 | HSE06 |
| --- | --- | --- |
| Slab (1×1×1): vacuum level | 4.649 | 4.652 |
| Slab: highest filled level | −0.528 | −0.926 |
| Slab: their difference | 5.177 | 5.578 |
| Crystal (2×2×1): highest filled level | 3.472 | 3.105 |
| Crystal: lowest empty level | 5.191 | 5.483 |
| Crystal: gap on that mesh | 1.719 | 2.378 |

HSE06 changes the ionisation energy by 5.578 − 5.177 = +0.401 eV, and the gap by +0.659 eV, to 2.42. The electron affinity therefore changes by −0.258 eV. These changes are applied to every face, which assumes that the thin slab's levels respond as the crystal's do. As a test, the thin slab's own gap goes from 1.968 to 2.685 eV, a change that differs from the crystal's by 0.058 eV. That is taken as the error of the shift, though it tests the gap and not the valence top alone.

### The alignment

| Face | Ionisation energy, r²SCAN+rVV10 (eV) | Electron affinity (eV) | Ionisation energy, shifted by HSE06 (eV) | Electron affinity (eV) |
| --- | --- | --- | --- | --- |
| (001) | 5.21 | 3.45 | 5.62 | 3.19 |
| (010) | 5.76 | 3.99 | 6.16 | 3.74 |
| (1 −1 0) | 5.84 | 4.07 | 6.24 | 3.81 |

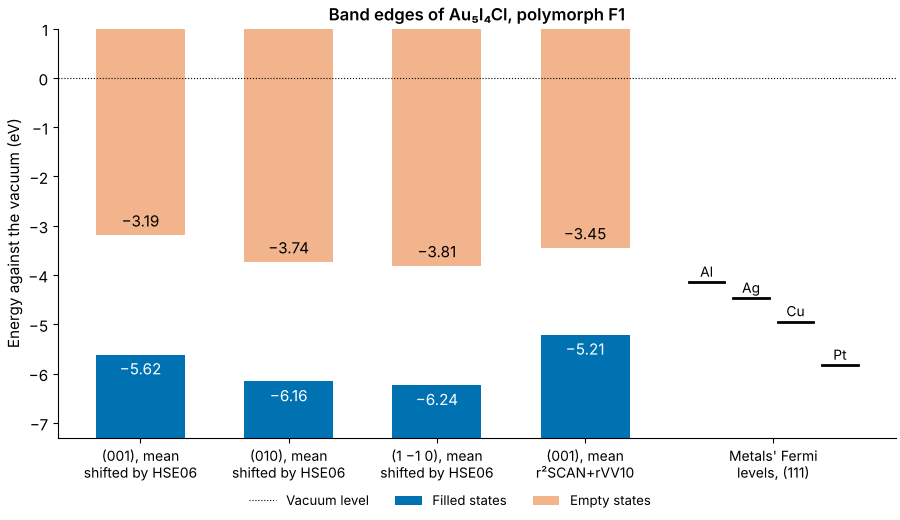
The band edges against the vacuum, face by face, beside the Fermi levels of metals as calculated in r²SCAN+rVV10. A mean is that of a slab's two unlike sides.

In r²SCAN+rVV10 the (001) slab has no state as much as 0.15 eV inside the crystal's gap, on its k-mesh.

By the Schottky–Mott rule a metal of work function Φ has a barrier of Φ less the affinity for electrons, and of the ionisation energy less Φ for holes. A negative barrier means that carriers spill in. Real interfaces have states of their own, which draw the barriers toward a common value. The metals' work functions come from (111) slabs, calculated in r²SCAN+rVV10 by the same method. For each, the Fermi level and the planar average were:

```
Al, 9 layers, 20×20×1 mesh

 E-fermi :   4.0038     XC(G=0):  -7.6679     alpha+bet : -9.9940

−14.64 8.146; −13.14 8.146; −11.64 8.032; −10.14 3.371; −8.64 −3.695; −7.14 −11.490; −5.64 3.044; −4.14 −6.661; −2.64 −9.401; −1.14 3.188; 0.36 −9.142; 1.86 −6.858; 3.36 3.047; 4.86 −11.383; 6.36 −4.547; 7.86 2.814; 9.36 −13.411; 10.86 7.278; 12.36 8.130; 13.86 8.147; 15.36 8.145
```

So Al has 8.146 − (4.004) = 4.14 eV.

```
Ag, 9 layers, 20×20×1 mesh

 E-fermi :   3.0705     XC(G=0):  -8.9833     alpha+bet : -6.3007

−15.12 7.538; −13.62 7.537; −12.12 7.489; −10.62 5.384; −9.12 −10.134; −7.62 −4.396; −6.12 2.654; −4.62 −13.264; −3.12 0.235; −1.62 −0.237; −0.12 −13.071; 1.38 2.918; 2.88 −5.026; 4.38 −9.917; 5.88 3.656; 7.38 −9.875; 8.88 −4.741; 10.38 3.585; 11.88 7.450; 13.38 7.536; 14.88 7.538
```

So Ag has 7.538 − (3.070) = 4.47 eV.

```
Cu, 10 layers, 22×22×1 mesh

 E-fermi :   1.7365     XC(G=0):  -9.4817     alpha+bet : -7.3724

−14.81 6.679; −13.31 6.674; −11.81 6.627; −10.31 4.255; −8.81 −5.879; −7.31 −8.695; −5.81 −1.137; −4.31 0.255; −2.81 −7.567; −1.31 −7.301; 0.19 0.661; 1.69 −1.623; 3.19 −9.003; 4.69 −5.147; 6.19 1.355; 7.69 −3.765; 9.19 −9.046; 10.69 5.743; 12.19 6.656; 13.69 6.675; 15.19 6.680
```

So Cu has 6.679 − (1.736) = 4.94 eV.

```
Pt, 9 layers, 20×20×1 mesh

 E-fermi :   4.3449     XC(G=0): -10.1580     alpha+bet : -9.2344

−14.69 10.172; −13.19 10.170; −11.69 10.127; −10.19 6.765; −8.69 −10.223; −7.19 −10.721; −5.69 3.965; −4.19 −12.144; −2.69 −10.215; −1.19 3.995; 0.31 −12.902; 1.81 −9.117; 3.31 3.831; 4.81 −13.684; 6.31 −8.427; 7.81 4.113; 9.31 −14.334; 10.81 9.616; 12.31 10.164; 13.81 10.171; 15.31 10.172
```

So Pt has 10.172 − (4.345) = 5.83 eV.

The barriers are those on (001), as the mean of its two sides, in the HSE06-shifted levels, whose ionisation energy is 5.62 eV and affinity 3.19 eV. Another face's differ as its edges do.

| Metal | Φ on (111) (eV) | Barrier for electrons (eV) | Barrier for holes (eV) |
| --- | --- | --- | --- |
| Al | 4.14 | 0.95 | 1.47 |
| Ag | 4.47 | 1.28 | 1.15 |
| Cu | 4.94 | 1.75 | 0.67 |
| Pt | 5.83 | 2.64 | −0.21 |

### Other orderings of this polymorph

#### F1-58

It stands for 33% of the weight at 300 K. For its crystal VASP printed:

```
 average (electrostatic) potential at core
       1-150.7065       2-150.8181       3-150.7584       4-150.7767       5 -97.7239
       6 -97.5515       7 -97.6174       8 -97.7560       9 -97.8482      10 -97.5381
      11 -97.5403      12 -97.6539      13 -97.7225      14 -97.6448      15 -97.5908
      16 -97.5173      17 -97.6426      18 -97.5344      19 -97.5198      20 -97.7641
      21 -95.6343      22 -95.6560      23 -95.5519      24 -95.5698      25 -95.6722
      26 -95.6194      27 -95.5627      28 -95.5393      29 -95.6564      30 -95.6689
      31 -95.5388      32 -95.5766      33 -95.6260      34 -95.6286      35 -95.5865
      36 -95.5703      37 -95.6391      38 -95.6463      39 -95.5816      40 -95.5531

 k-point     1 :       0.0000    0.0000    0.0000
  band No.  band energies     occupation 
    258       2.7257      2.00000
    259       3.4058      2.00000
    260       3.5208      2.00000
    261       5.4456      0.00000
    262       5.4566      0.00000
    263       5.5137      0.00000

 k-point     8 :       0.0000    0.3333    0.5000
  band No.  band energies     occupation 
    258       3.0602      2.00000
    259       3.1139      2.00000
    260       3.1582      2.00000
    261       5.2570      0.00000
    262       5.2995      0.00000
    263       5.5329      0.00000
```

With the k-points of its band structure as well, its valence top is 3.521 eV, and its gap is 1.736 eV.

##### The (001) face of F1-58

The slab has 40 atoms in 1 repeat of the crystal, and as cut is 11.3 Å thick. No thicker one was run in DFT.

This is VASP's electrostatic energy of an electron, averaged over planes, on the slab's own zero. Each pair is a height above the slab's middle in Å and the energy in eV.

```
−12.27 4.687; −11.77 4.687; −11.27 4.687; −10.77 4.686; −10.27 4.686; −9.77 4.686; −9.27 4.685; −8.77 4.683; −8.27 4.677; −7.77 4.652; −7.27 4.531; −6.77 3.947; −6.27 0.712; −5.77 −5.601; −5.27 −6.704; −4.77 −0.328; −4.27 −2.032; −3.77 −11.559; −3.27 −12.711; −2.77 −3.507; −2.27 −0.039; −1.77 −6.186; −1.27 −7.894; −0.77 −1.769; −0.27 2.895; 0.23 2.636; 0.73 −3.294; 1.23 −8.943; 1.73 −6.286; 2.23 0.239; 2.73 −2.802; 3.23 −12.247; 3.73 −11.952; 4.23 −2.387; 4.73 0.351; 5.23 −6.188; 5.73 −7.367; 6.23 −1.492; 6.73 3.477; 7.23 4.389; 7.73 4.588; 8.23 4.627; 8.73 4.634; 9.23 4.634; 9.73 4.634; 10.23 4.633; 10.73 4.633; 11.23 4.632; 11.73 4.632; 12.23 4.632
```

The vacuum level, read 1.5 Å from the cell's edge, is 4.687 eV below the slab and 4.632 above it. It changes by 0.001 eV over the next 0.7 Å inward.

VASP printed the potential at each atom's core, and the levels at the k-points of the slab's highest filled one and its lowest empty one:

```
 average (electrostatic) potential at core
       1-154.7399       2-154.7640       3-154.7806       4-154.6729       5-101.6230
       6-101.7322       7-101.7323       8-101.8630       9-101.7409      10-101.7454
      11-101.6744      12-101.5501      13-101.5786      14-101.5557      15-101.6779
      16-101.6462      17-101.5336      18-101.5442      19-101.5408      20-101.5280
      21 -99.6228      22 -99.6094      23 -99.6736      24 -99.6586      25 -99.6875
      26 -99.6333      27 -99.6608      28 -99.6568      29 -99.6491      30 -99.6510
      31 -99.6009      32 -99.5923      33 -99.5914      34 -99.5999      35 -99.5627
      36 -99.6059      37 -99.5623      38 -99.5589      39 -99.5939      40 -99.5518

 k-point     1 :       0.0000    0.0000    0.0000
  band No.  band energies     occupation 
    258      -1.3104      2.00000
    259      -0.6490      2.00000
    260      -0.5370      2.00000
    261       1.4394      0.00000
    262       1.5373      0.00000
    263       1.6002      0.00000

 k-point     2 :       0.5000    0.0000    0.0000
  band No.  band energies     occupation 
    258      -1.0616      2.00000
    259      -1.0331      2.00000
    260      -0.9742      2.00000
    261       1.3506      0.00000
    262       1.3832      0.00000
    263       1.5469      0.00000
```

The potential at each atom's core, in eV, is compared with that at the same site of the crystal. The atoms marked as inner give the shift between the two zeros, and the others show how far the face's influence reaches.

| Atom | Height (Å) | In the slab | In the crystal | Shift | Inner |
| --- | --- | --- | --- | --- | --- |
| I 5 | −5.65 | −101.623 | −97.654 | −3.969 |  |
| I 6 | −5.54 | −101.732 | −97.764 | −3.968 |  |
| I 7 | −5.53 | −101.732 | −97.756 | −3.976 |  |
| Cl 1 | −5.42 | −154.740 | −150.777 | −3.963 |  |
| Cl 2 | −5.37 | −154.764 | −150.818 | −3.946 |  |
| Au 21 | −3.54 | −99.623 | −95.626 | −3.997 |  |
| Au 22 | −3.52 | −99.609 | −95.619 | −3.990 |  |
| Au 23 | −3.51 | −99.674 | −95.669 | −4.005 |  |
| Au 24 | −3.50 | −99.659 | −95.656 | −4.003 |  |
| Au 25 | −3.49 | −99.688 | −95.672 | −4.015 |  |
| Au 26 | −3.48 | −99.633 | −95.639 | −3.994 |  |
| Au 27 | −3.47 | −99.661 | −95.656 | −4.004 |  |
| Au 28 | −3.46 | −99.657 | −95.646 | −4.011 |  |
| Au 29 | −3.43 | −99.649 | −95.629 | −4.020 |  |
| Au 30 | −3.42 | −99.651 | −95.634 | −4.017 |  |
| I 8 | −1.52 | −101.863 | −97.848 | −4.015 | yes |
| Cl 3 | −1.51 | −154.781 | −150.758 | −4.022 | yes |
| I 9 | −1.37 | −101.741 | −97.722 | −4.018 | yes |
| I 10 | −1.36 | −101.745 | −97.724 | −4.022 | yes |
| I 11 | −1.31 | −101.674 | −97.643 | −4.032 | yes |
| I 12 | 1.25 | −101.550 | −97.517 | −4.033 | yes |
| I 13 | 1.29 | −101.579 | −97.540 | −4.038 | yes |
| I 14 | 1.31 | −101.556 | −97.520 | −4.036 | yes |
| I 15 | 1.36 | −101.678 | −97.645 | −4.033 | yes |
| I 16 | 1.37 | −101.646 | −97.617 | −4.029 | yes |
| Au 31 | 3.42 | −99.601 | −95.577 | −4.024 |  |
| Au 32 | 3.45 | −99.592 | −95.587 | −4.006 |  |
| Au 34 | 3.47 | −99.600 | −95.563 | −4.037 |  |
| Au 33 | 3.47 | −99.591 | −95.570 | −4.022 |  |
| Au 37 | 3.47 | −99.562 | −95.539 | −4.023 |  |
| Au 36 | 3.47 | −99.606 | −95.582 | −4.024 |  |
| Au 35 | 3.48 | −99.563 | −95.539 | −4.023 |  |
| Au 39 | 3.48 | −99.594 | −95.570 | −4.024 |  |
| Au 38 | 3.48 | −99.559 | −95.552 | −4.007 |  |
| Au 40 | 3.48 | −99.552 | −95.553 | −3.999 |  |
| Cl 4 | 5.36 | −154.673 | −150.707 | −3.966 |  |
| I 17 | 5.60 | −101.534 | −97.552 | −3.982 |  |
| I 18 | 5.62 | −101.544 | −97.591 | −3.953 |  |
| I 19 | 5.63 | −101.541 | −97.538 | −4.003 |  |
| I 20 | 5.64 | −101.528 | −97.534 | −3.994 |  |

The 10 inner atoms' mean shift is −4.028 eV, with a scatter of 0.004 about a slope that, if it went on, would drop 0.03 eV from the middle to a side.

So the crystal's valence top lies at 3.521 + (−4.028) = −0.507 eV on the slab's zero. The ionisation energy is 4.659 − (−0.507) = 5.166 eV, as the mean of 5.19 below and 5.14 above. The electron affinity is that less the gap, 5.166 − 1.736 = 3.430 eV.

For both energies the error in eV is 0.004 for the inner cores' scatter and 0.025 for the field inside, which combine as √(0.004² + 0.025²) = 0.025. The slab's highest filled level lies 0.03 eV below the crystal's valence top. Within the atoms' spheres it is 56% Au d, 39% I p and 3% Au s, with 76% on the 75% of the atoms that lie within 2.5 Å of the outermost. The slab's lowest empty level lies 0.12 eV above the crystal's conduction bottom. Within the atoms' spheres it is 33% I p, 23% Au d and 23% Au s, with 78% on the 75% of the atoms that lie within 2.5 Å of the outermost.

These are the states per eV and atom near the edges, by slices of height in Å. Energies are in eV from the crystal's valence top.

| Energy | −5.6 to −3.4 | −3.4 to −1.1 | −1.1 to 1.1 | 1.1 to 3.4 | 3.4 to 5.6 |
| --- | --- | --- | --- | --- | --- |
| −2.43 | 1.135 | 1.205 | 0.543 | 1.521 | 1.388 |
| −2.23 | 1.227 | 1.259 | 0.660 | 1.069 | 1.019 |
| −2.03 | 0.849 | 0.888 | 0.726 | 1.184 | 1.150 |
| −1.83 | 0.499 | 0.516 | 0.423 | 0.571 | 0.583 |
| −1.63 | 0.659 | 0.673 | 0.596 | 0.582 | 0.553 |
| −1.43 | 0.879 | 0.833 | 1.018 | 1.078 | 1.081 |
| −1.23 | 0.561 | 0.632 | 0.709 | 0.653 | 0.711 |
| −1.03 | 0.523 | 0.612 | 0.541 | 0.567 | 0.462 |
| −0.83 | 0.453 | 0.523 | 0.456 | 0.721 | 0.623 |
| −0.63 | 0.355 | 0.408 | 0.292 | 0.484 | 0.419 |
| −0.43 | 0.179 | 0.215 | 0.160 | 0.357 | 0.302 |
| −0.23 | 0.133 | 0.150 | 0.059 | 0.110 | 0.094 |
| −0.03 | 0.044 | 0.051 | 0.059 | 0.089 | 0.077 |
| 0.17 | 0.001 | 0.001 | 0.006 | 0.011 | 0.010 |
| 0.37 | 0.000 | 0.000 | 0.000 | 0.000 | 0.000 |
| 0.57 | 0.000 | 0.000 | 0.000 | 0.000 | 0.000 |
| 0.77 | 0.000 | 0.000 | 0.000 | 0.000 | 0.000 |
| 0.97 | 0.000 | 0.000 | 0.000 | 0.000 | 0.000 |
| 1.17 | 0.000 | 0.000 | 0.000 | 0.000 | 0.000 |
| 1.37 | 0.000 | 0.000 | 0.000 | 0.000 | 0.000 |
| 1.57 | 0.001 | 0.001 | 0.000 | 0.000 | 0.000 |
| 1.77 | 0.079 | 0.077 | 0.053 | 0.038 | 0.039 |
| 1.97 | 0.236 | 0.235 | 0.199 | 0.193 | 0.198 |
| 2.17 | 0.390 | 0.400 | 0.340 | 0.364 | 0.364 |
| 2.37 | 0.456 | 0.465 | 0.430 | 0.501 | 0.485 |
| 2.57 | 0.517 | 0.552 | 0.606 | 0.641 | 0.598 |
| 2.77 | 0.445 | 0.494 | 0.546 | 0.576 | 0.526 |
| 2.97 | 0.272 | 0.317 | 0.256 | 0.241 | 0.206 |
| 3.17 | 0.188 | 0.221 | 0.179 | 0.223 | 0.190 |
| 3.37 | 0.174 | 0.198 | 0.134 | 0.196 | 0.170 |
| 3.57 | 0.074 | 0.083 | 0.043 | 0.062 | 0.054 |
| 3.77 | 0.088 | 0.101 | 0.059 | 0.120 | 0.104 |
| 3.97 | 0.135 | 0.155 | 0.071 | 0.139 | 0.119 |
| 4.17 | 0.128 | 0.145 | 0.055 | 0.108 | 0.092 |

#### F1-128

It stands for 19% of the weight at 300 K. For its crystal VASP printed:

```
 average (electrostatic) potential at core
       1-150.6973       2-150.7692       3-150.7280       4-150.7928       5 -97.7264
       6 -97.5684       7 -97.6688       8 -97.6334       9 -97.6474      10 -97.6499
      11 -97.6909      12 -97.6363      13 -97.6763      14 -97.6378      15 -97.5821
      16 -97.6471      17 -97.7306      18 -97.5892      19 -97.7855      20 -97.7224
      21 -95.6511      22 -95.6180      23 -95.6417      24 -95.6406      25 -95.6462
      26 -95.6021      27 -95.6350      28 -95.5944      29 -95.6080      30 -95.6156
      31 -95.6266      32 -95.6362      33 -95.5846      34 -95.6025      35 -95.6461
      36 -95.6347      37 -95.5942      38 -95.6366      39 -95.6029      40 -95.6310

 k-point     1 :       0.0000    0.0000    0.0000
  band No.  band energies     occupation 
    258       2.7187      2.00000
    259       3.4380      2.00000
    260       3.4442      2.00000
    261       5.4187      0.00000
    262       5.4826      0.00000
    263       5.4890      0.00000

 k-point     8 :       0.0000    0.3333    0.5000
  band No.  band energies     occupation 
    258       3.0382      2.00000
    259       3.1218      2.00000
    260       3.1564      2.00000
    261       5.2213      0.00000
    262       5.3392      0.00000
    263       5.4373      0.00000
```

With the k-points of its band structure as well, its valence top is 3.444 eV, and its gap is 1.777 eV.

##### The (001) face of F1-128

The slab has 40 atoms in 1 repeat of the crystal, and as cut is 11.3 Å thick. No thicker one was run in DFT.

This is VASP's electrostatic energy of an electron, averaged over planes, on the slab's own zero. Each pair is a height above the slab's middle in Å and the energy in eV.

```
−12.27 4.806; −11.77 4.806; −11.27 4.806; −10.77 4.806; −10.27 4.806; −9.77 4.805; −9.27 4.805; −8.77 4.804; −8.27 4.798; −7.77 4.770; −7.27 4.635; −6.77 3.991; −6.27 0.413; −5.77 −5.577; −5.27 −6.328; −4.77 0.114; −4.27 −1.954; −3.77 −11.544; −3.27 −12.566; −2.77 −3.303; −2.27 0.150; −1.77 −6.125; −1.27 −8.912; −0.77 −3.436; −0.27 2.590; 0.23 2.955; 0.73 −1.490; 1.23 −7.730; 1.73 −6.498; 2.23 −0.053; 2.73 −2.820; 3.23 −12.266; 3.73 −12.137; 4.23 −2.626; 4.73 0.083; 5.23 −6.440; 5.73 −7.556; 6.23 −1.397; 6.73 3.402; 7.23 4.280; 7.73 4.471; 8.23 4.509; 8.73 4.516; 9.23 4.516; 9.73 4.516; 10.23 4.516; 10.73 4.516; 11.23 4.516; 11.73 4.516; 12.23 4.516
```

The vacuum level, read 1.5 Å from the cell's edge, is 4.806 eV below the slab and 4.516 above it. It changes by 0.000 eV over the next 0.7 Å inward.

VASP printed the potential at each atom's core, and the levels at the k-points of the slab's highest filled one and its lowest empty one:

```
 average (electrostatic) potential at core
       1-154.6538       2-154.6754       3-154.7921       4-154.7414       5-101.5378
       6-101.5400       7-101.5414       8-101.7357       9-101.6331      10-101.6072
      11-101.5501      12-101.5340      13-101.6896      14-101.6978      15-101.7778
      16-101.7877      17-101.7327      18-101.7032      19-101.6367      20-101.6254
      21 -99.5136      22 -99.5205      23 -99.5762      24 -99.5470      25 -99.5732
      26 -99.5772      27 -99.5546      28 -99.5686      29 -99.5751      30 -99.5896
      31 -99.6575      32 -99.6787      33 -99.6980      34 -99.6995      35 -99.6675
      36 -99.6505      37 -99.6980      38 -99.6629      39 -99.6401      40 -99.6612

 k-point     1 :       0.0000    0.0000    0.0000
  band No.  band energies     occupation 
    258      -1.2913      2.00000
    259      -0.6475      2.00000
    260      -0.5370      2.00000
    261       1.4474      0.00000
    262       1.5354      0.00000
    263       1.5966      0.00000

 k-point     2 :       0.5000    0.0000    0.0000
  band No.  band energies     occupation 
    258      -1.0477      2.00000
    259      -1.0345      2.00000
    260      -1.0086      2.00000
    261       1.3412      0.00000
    262       1.3643      0.00000
    263       1.4875      0.00000
```

The potential at each atom's core, in eV, is compared with that at the same site of the crystal. The atoms marked as inner give the shift between the two zeros, and the others show how far the face's influence reaches.

| Atom | Height (Å) | In the slab | In the crystal | Shift | Inner |
| --- | --- | --- | --- | --- | --- |
| I 5 | −5.64 | −101.538 | −97.691 | −3.847 |  |
| I 6 | −5.62 | −101.540 | −97.669 | −3.871 |  |
| I 7 | −5.60 | −101.541 | −97.647 | −3.894 |  |
| Cl 1 | −5.39 | −154.654 | −150.769 | −3.885 |  |
| Cl 2 | −5.36 | −154.675 | −150.793 | −3.883 |  |
| Au 21 | −3.54 | −99.514 | −95.594 | −3.919 |  |
| Au 22 | −3.52 | −99.520 | −95.603 | −3.918 |  |
| Au 23 | −3.51 | −99.576 | −95.641 | −3.936 |  |
| Au 24 | −3.49 | −99.547 | −95.635 | −3.912 |  |
| Au 25 | −3.48 | −99.573 | −95.627 | −3.947 |  |
| Au 26 | −3.48 | −99.577 | −95.642 | −3.936 |  |
| Au 27 | −3.47 | −99.555 | −95.631 | −3.924 |  |
| Au 29 | −3.46 | −99.575 | −95.636 | −3.939 |  |
| Au 30 | −3.46 | −99.590 | −95.646 | −3.944 |  |
| Au 28 | −3.46 | −99.569 | −95.635 | −3.934 |  |
| I 8 | −1.51 | −101.736 | −97.785 | −3.950 | yes |
| I 9 | −1.32 | −101.633 | −97.676 | −3.957 | yes |
| I 10 | −1.32 | −101.607 | −97.650 | −3.957 | yes |
| I 11 | −1.31 | −101.550 | −97.582 | −3.968 | yes |
| I 12 | −1.30 | −101.534 | −97.568 | −3.966 | yes |
| I 13 | 1.30 | −101.690 | −97.633 | −4.056 | yes |
| I 14 | 1.33 | −101.698 | −97.636 | −4.061 | yes |
| I 15 | 1.39 | −101.778 | −97.722 | −4.055 | yes |
| I 16 | 1.42 | −101.788 | −97.731 | −4.057 | yes |
| Cl 3 | 1.51 | −154.792 | −150.728 | −4.064 | yes |
| Au 31 | 3.42 | −99.657 | −95.608 | −4.049 |  |
| Au 32 | 3.44 | −99.679 | −95.602 | −4.077 |  |
| Au 33 | 3.45 | −99.698 | −95.651 | −4.047 |  |
| Au 34 | 3.46 | −99.700 | −95.637 | −4.063 |  |
| Au 35 | 3.48 | −99.668 | −95.618 | −4.050 |  |
| Au 36 | 3.48 | −99.650 | −95.603 | −4.048 |  |
| Au 39 | 3.49 | −99.640 | −95.585 | −4.056 |  |
| Au 37 | 3.50 | −99.698 | −95.646 | −4.052 |  |
| Au 38 | 3.50 | −99.663 | −95.594 | −4.069 |  |
| Au 40 | 3.50 | −99.661 | −95.616 | −4.046 |  |
| Cl 4 | 5.40 | −154.741 | −150.697 | −4.044 |  |
| I 17 | 5.55 | −101.733 | −97.726 | −4.006 |  |
| I 18 | 5.60 | −101.703 | −97.647 | −4.056 |  |
| I 19 | 5.62 | −101.637 | −97.638 | −3.999 |  |
| I 20 | 5.64 | −101.625 | −97.589 | −4.036 |  |

The 10 inner atoms' mean shift is −4.009 eV, with a scatter of 0.004 about a slope that, if it went on, would drop 0.20 eV from the middle to a side.

So the crystal's valence top lies at 3.444 + (−4.009) = −0.565 eV on the slab's zero. The ionisation energy is 4.661 − (−0.565) = 5.226 eV, as the mean of 5.37 below and 5.08 above. The electron affinity is that less the gap, 5.226 − 1.777 = 3.449 eV.

For both energies the error in eV is 0.004 for the inner cores' scatter and 0.204 for the field inside, which combine as √(0.004² + 0.204²) = 0.204. The slab's highest filled level lies 0.03 eV above the crystal's valence top. Within the atoms' spheres it is 57% Au d, 36% I p and 3% Cl p, with 75% on the 75% of the atoms that lie within 2.5 Å of the outermost. The slab's lowest empty level lies 0.13 eV above the crystal's conduction bottom. Within the atoms' spheres it is 31% I p, 25% Au s and 22% Au d, with 76% on the 75% of the atoms that lie within 2.5 Å of the outermost.

These are the states per eV and atom near the edges, by slices of height in Å. Energies are in eV from the crystal's valence top.

| Energy | −5.6 to −3.4 | −3.4 to −1.1 | −1.1 to 1.1 | 1.1 to 3.4 | 3.4 to 5.6 |
| --- | --- | --- | --- | --- | --- |
| −2.37 | 1.486 | 1.611 | 0.578 | 1.215 | 1.128 |
| −2.17 | 1.096 | 1.117 | 0.680 | 1.277 | 1.199 |
| −1.97 | 1.166 | 1.162 | 0.666 | 0.802 | 0.754 |
| −1.77 | 0.609 | 0.607 | 0.432 | 0.500 | 0.502 |
| −1.57 | 0.534 | 0.565 | 0.628 | 0.765 | 0.799 |
| −1.37 | 0.916 | 0.998 | 0.982 | 0.843 | 0.939 |
| −1.17 | 0.705 | 0.700 | 0.676 | 0.560 | 0.600 |
| −0.97 | 0.423 | 0.621 | 0.569 | 0.606 | 0.573 |
| −0.77 | 0.574 | 0.717 | 0.462 | 0.528 | 0.493 |
| −0.57 | 0.378 | 0.466 | 0.290 | 0.427 | 0.388 |
| −0.37 | 0.315 | 0.380 | 0.160 | 0.193 | 0.163 |
| −0.17 | 0.111 | 0.130 | 0.058 | 0.123 | 0.113 |
| 0.03 | 0.083 | 0.101 | 0.061 | 0.047 | 0.043 |
| 0.23 | 0.010 | 0.011 | 0.006 | 0.001 | 0.001 |
| 0.43 | 0.000 | 0.000 | 0.000 | 0.000 | 0.000 |
| 0.63 | 0.000 | 0.000 | 0.000 | 0.000 | 0.000 |
| 0.83 | 0.000 | 0.000 | 0.000 | 0.000 | 0.000 |
| 1.03 | 0.000 | 0.000 | 0.000 | 0.000 | 0.000 |
| 1.23 | 0.000 | 0.000 | 0.000 | 0.000 | 0.000 |
| 1.43 | 0.000 | 0.000 | 0.000 | 0.000 | 0.000 |
| 1.63 | 0.000 | 0.000 | 0.001 | 0.002 | 0.002 |
| 1.83 | 0.036 | 0.035 | 0.060 | 0.095 | 0.097 |
| 2.03 | 0.147 | 0.148 | 0.192 | 0.262 | 0.270 |
| 2.23 | 0.355 | 0.363 | 0.341 | 0.404 | 0.406 |
| 2.43 | 0.431 | 0.453 | 0.440 | 0.538 | 0.542 |
| 2.63 | 0.487 | 0.536 | 0.580 | 0.597 | 0.574 |
| 2.83 | 0.567 | 0.637 | 0.557 | 0.451 | 0.420 |
| 3.03 | 0.274 | 0.334 | 0.256 | 0.231 | 0.205 |
| 3.23 | 0.199 | 0.241 | 0.181 | 0.208 | 0.183 |
| 3.43 | 0.183 | 0.218 | 0.138 | 0.183 | 0.166 |
| 3.63 | 0.087 | 0.103 | 0.049 | 0.058 | 0.053 |
| 3.83 | 0.077 | 0.091 | 0.053 | 0.116 | 0.106 |
| 4.03 | 0.134 | 0.159 | 0.075 | 0.148 | 0.132 |
| 4.23 | 0.098 | 0.116 | 0.050 | 0.119 | 0.109 |

Over the lowest such faces of the orderings F1-219, F1-58 and F1-128, which stand for 87% of the weight at 300 K, the ionisation energy averages 5.60 eV with a spread of 0.03, and the affinity 3.18 eV with a spread of 0.01, with the same correction from HSE06 for each. The weighted means are (0.349 × 5.615 + 0.332 × 5.568 + 0.187 × 5.627)/0.868 = 5.600 and (0.349 × 3.190 + 0.332 × 3.173 + 0.187 × 3.191)/0.868 = 3.184 eV.

### Result

On (001), the lowest of the faces that give band edges in DFT, the ionisation energy is 5.62 ± 0.20 eV and the electron affinity 3.19 ± 0.20 eV in the HSE06-shifted levels, with a gap of 2.42 eV. These are the means of its two unlike sides. The error in eV is 0.006 for the inner cores' scatter, 0.186 for the field inside, 0.007 for the mesh and 0.058 for the hybrid's shift, which combine as √(0.006² + 0.186² + 0.007² + 0.058²) = 0.195, and leaves out the functional's own. In r²SCAN+rVV10 they are 5.21 and 3.45 eV, which shows how much the functional matters. In the HSE06-shifted levels they are 6.16 and 3.74 eV on (010) and 6.24 and 3.81 eV on (1 −1 0).

By the Schottky–Mott rule, which ignores the interface's own states, the barrier for electrons from Al is 0.95 eV, and that for holes from Pt is none. Water's redox levels weren't simulated, so nothing is claimed about splitting it.

### Limits

The faces are clean and in vacuum. Water, adsorbates or another termination add dipoles, which would move these levels. Spin–orbit coupling is left out, and would move an edge that lies on a heavy element. The (001) slab's highest filled level is 57% Au d, so spin–orbit coupling could move that edge, and the gap and barriers that rest on it.

## Native point defects in polymorph F1 of Au₅I₄Cl

### The set-up

The host is state F1-219, which belongs to polymorph F1. Its space group is P1, with 40 atoms in its smallest cell. Only one of the polymorph's orderings was used, and it stands for orderings with 35% of the weight at 300 K.

Each defect is put in a supercell of 80 atoms, whose edges are 13.41, 13.46 and 14.41 Å and whose angles are 73.9°, 84.3° and 90.0°. A defect lies 13.41 Å from its nearest image. The supercell's vectors are the rows (1, −1, 0), (1, 1, 0) and (0, 0, 1) in the small cell's. The cell is held at the perfect crystal's size and shape, as suits a dilute defect, and all the atoms move, with no symmetry imposed.

The energies are from VASP in r²SCAN+rVV10, with plane waves to 330 eV and lighter PAW datasets than the crystal's own relaxation had, as is usual for supercells. The supercell has one k-point, (0.230, 0.270, −0.208), chosen so that the waves of the shortest lattice vectors are small there, which is meant to average a defect level's dispersion. A second point, (0.230, 0.312, −0.083), is used to measure the error of that choice. VASP's output for the small cell, with these settings, ended as follows.

```
       N       E                     dE             d eps       ncg     rms          rms(c)
DAV:   1    -0.142439535340E+04   -0.14244E+04   -0.10529E+01  4491   0.928E+00    0.970E+00
DAV:   2    -0.142394512214E+04    0.45023E+00   -0.17025E+00  4473   0.478E+00    0.450E+00
DAV:   3    -0.142395768122E+04   -0.12559E-01   -0.31460E-01  4581   0.118E+00    0.227E+00
DAV:   4    -0.142395760776E+04    0.73466E-04   -0.42697E-02  4491   0.779E-01    0.925E-01
DAV:   5    -0.142395674193E+04    0.86583E-03   -0.14900E-02  4680   0.392E-01    0.202E-01
DAV:   6    -0.142395657697E+04    0.16496E-03   -0.69962E-04  4545   0.616E-02    0.109E-01
DAV:   7    -0.142395658610E+04   -0.91339E-05   -0.35370E-04  4446   0.392E-02    0.358E-02
DAV:   8    -0.142395658212E+04    0.39813E-05   -0.15647E-05  2502   0.109E-02
   1 F= -.14239566E+04 E0= -.14239566E+04  d E =-.125807E-16

  free  energy   TOTEN  =     -1423.95658212 eV
  energy  without entropy=    -1423.95658212  energy(sigma->0) =    -1423.95658212
```

VASP's last iterations for it, and its energy in eV, were these.

```
       N       E                     dE             d eps       ncg     rms          rms(c)
...
DAV:   2    -0.284791706066E+04    0.53633E+00   -0.30440E+00   784   0.448E+00    0.723E+00
DAV:   3    -0.284794142360E+04   -0.24363E-01   -0.59009E-01   816   0.117E+00    0.255E+00
DAV:   4    -0.284793363815E+04    0.77854E-02   -0.93239E-02   840   0.742E-01    0.112E+00
DAV:   5    -0.284793537481E+04   -0.17367E-02   -0.29878E-02   824   0.307E-01    0.392E-01
DAV:   6    -0.284793501848E+04    0.35633E-03   -0.20605E-03   744   0.804E-02    0.288E-01
DAV:   7    -0.284793500158E+04    0.16899E-04   -0.38437E-04   456   0.309E-02
   1 F= -.28479350E+04 E0= -.28479350E+04  d E =-.100824E-12

  free  energy   TOTEN  =     -2847.93500158 eV
  energy  without entropy=    -2847.93500158  energy(sigma->0) =    -2847.93500158
```

With the second sampling of k, which measures the error of the first, it gave this.

```
   1 F= -.28479770E+04 E0= -.28479770E+04  d E =-.328461E-11
```

Its levels round the gap, in eV, were these.

```
 k-point     1 :       0.2300    0.2700   -0.2080
  band No.  band energies     occupation
    355       3.0858      2.00000
    356       3.1583      2.00000
    357       3.2775      2.00000
    358       3.3251      2.00000
    359       3.3326      2.00000
    360       3.4253      2.00000
    361       5.4520      0.00000
    362       5.5280      0.00000
    363       5.5401      0.00000
    364       5.5940      0.00000
    365       5.6032      0.00000
    366       5.7209      0.00000
```

It printed this electrostatic potential at each atom, as an electron's energy in eV. Its atoms are Cl 1 to 8, I 9 to 40 and Au 41 to 80.

```
       1 -95.6454       2 -95.7164       3 -95.6559       4 -95.6769       5 -95.6451
       6 -95.7166       7 -95.6555       8 -95.6770       9 -97.4881      10 -97.3983
      11 -97.4069      12 -97.5731      13 -97.4930      14 -97.4809      15 -97.5435
      16 -97.5596      17 -97.4989      18 -97.5168      19 -97.5182      20 -97.4788
      21 -97.5307      22 -97.4892      23 -97.5272      24 -97.4820      25 -97.4875
      26 -97.3982      27 -97.4072      28 -97.5729      29 -97.4935      30 -97.4813
      31 -97.5437      32 -97.5600      33 -97.4996      34 -97.5173      35 -97.5181
      36 -97.4790      37 -97.5303      38 -97.4891      39 -97.5277      40 -97.4820
      41 -74.4763      42 -74.4515      43 -74.4699      44 -74.4575      45 -74.4481
      46 -74.4368      47 -74.4605      48 -74.4268      49 -74.4429      50 -74.4635
      51 -74.4402      52 -74.4484      53 -74.4703      54 -74.4734      55 -74.4615
      56 -74.4596      57 -74.4559      58 -74.4652      59 -74.4653      60 -74.4883
      61 -74.4763      62 -74.4515      63 -74.4700      64 -74.4576      65 -74.4482
      66 -74.4367      67 -74.4605      68 -74.4268      69 -74.4430      70 -74.4635
      71 -74.4404      72 -74.4483      73 -74.4703      74 -74.4734      75 -74.4614
      76 -74.4597      77 -74.4559      78 -74.4653      79 -74.4653      80 -74.4883
```

With these settings the largest force in the small cell was 0.035 eV/Å, so its atoms were relaxed again, which left 0.015 eV/Å on a 3×3×2 mesh. The perfect supercell's energy is −2847.9350 eV, or −35.5992 eV per atom, against −1423.9566/40 = −35.5989 from the small cell on that mesh. Defects are compared with the perfect supercell, and the second sampling shows how much of that difference cancels.

A defect's formation energy is

E_f = E_defect − E_perfect + E_corr − Σ n_i μ_i + q (E_v + E_F),

where n_i atoms of element i are added from a reservoir at the chemical potential μ_i, q is the defect's charge, E_v is the top of the valence band, E_F is the Fermi level above it, and E_corr removes what the charge owes to the cell's finite size. The sections that follow find each term.

### The band edges and the screening

These are the small cell's levels, in eV, at the k-points that hold the valence band's top and the conduction band's bottom.

```
 k-point     1 :       0.0000    0.0000    0.0000
  band No.  band energies     occupation
    177       2.8466      2.00000
    178       2.8798      2.00000
    179       3.6049      2.00000
    180       3.6288      2.00000
    181       5.5405      0.00000
    182       5.6267      0.00000
    183       5.6620      0.00000

 k-point     2 :       0.3333    0.0000    0.0000
  band No.  band energies     occupation
    178       3.2115      2.00000
    179       3.3105      2.00000
    180       3.3746      2.00000
    181       5.3713      0.00000
    182       5.4961      0.00000
    183       5.5772      0.00000
    184       5.7377      0.00000
```

In the small cell the valence band's top is at 3.629 eV and the conduction band's bottom at 5.371 eV, from the cell's mean electrostatic potential. That is a gap of 1.74 eV, against 1.77 eV with the fuller PAW datasets and cutoff of the crystal's own relaxation.

A semilocal gap is too narrow, and it's mostly the edges that are wrong, while a localised level stays nearly put against the mean potential. So the edges were also calculated in HSE06, at the same geometry, and both functionals were given the same 1×1×1 mesh.

r²SCAN+rVV10 gave these levels at the two edges.

```
 k-point     1 :       0.0000    0.0000    0.0000
  band No.  band energies     occupation
    177       2.8450      2.00000
    178       2.8781      2.00000
    179       3.6101      2.00000
    180       3.6249      2.00000
    181       5.5359      0.00000
    182       5.6268      0.00000
    183       5.6629      0.00000
    184       5.7374      0.00000
```

HSE06 gave these levels at the two edges.

```
 k-point     1 :       0.0000    0.0000    0.0000
  band No.  band energies     occupation
    177       2.3767      2.00000
    178       2.4186      2.00000
    179       3.2035      2.00000
    180       3.2225      2.00000
    181       5.8495      0.00000
    182       5.9558      0.00000
    183       5.9879      0.00000
    184       6.0465      0.00000
```

| Edge on that mesh | r²SCAN+rVV10 (eV) | HSE06 (eV) | Shift (eV) |
|---|---|---|---|
| Valence top | 3.625 | 3.223 | −0.402 |
| Conduction bottom | 5.536 | 5.849 | +0.314 |

With those shifts E_v = 3.629 + (−0.402) = 3.226 eV, and the gap is 5.371 + (0.314) − (3.226) = 2.46 eV. All Fermi levels and transition levels below are measured from this E_v. The defects' own energies stay those of r²SCAN+rVV10. Spin–orbit coupling is left out.

A charged defect is screened by both the electrons and the relaxed ions, so its correction needs the static permittivity.

The tensor is the one that DFT gave for this polymorph's dielectric response, and its principal values are 6.0, 8.1 and 8.1.

| Static permittivity | x | y | z |
|---|---|---|---|
| x | 8.14 | 0.00 | −0.01 |
| y | 0.00 | 8.12 | 0.01 |
| z | −0.01 | 0.01 | 5.97 |

### The chemical potentials

The potentials must add up to the crystal's energy, and mustn't be so high that another phase would grow instead. From the competing phases that the structure search had relaxed in its learned potential, those that bound this region were picked, with the pure elements, and calculated with the supercells' settings. Each takes the form that that potential puts lowest at 0 K, or a nearly equal one, so molecular elements are solids or lone molecules with no thermal energy. A phase whose cell had already been relaxed in DFT, for the crystal's stability, keeps that cell, and only its atoms move.

VASP's last line for each phase is this, with the cell that it's for.

```
Cl4             1 F= -.23795499E+02 E0= -.23795499E+02  d E =-.137388E-20
Cl12Au4         1 F= -.27759537E+03 E0= -.27759537E+03  d E =-.201968E-25
Au1             1 F= -.50386404E+02 E0= -.50385856E+02  d E =-.109578E-02
I24Au8          1 F= -.98908156E+03 E0= -.98908156E+03  d E =-.778823E-11
I4              1 F= -.97364301E+02 E0= -.97364301E+02  d E =-.122608E-12
```

A phase's energy is its E0 over its atoms, and its formation energy is that less the pure elements' in the same proportions. For the crystal that is −35.5989 − (0.5000 × (−50.3859) + 0.4000 × (−24.3411) + 0.1000 × (−5.9489)) = −0.075 eV per atom.

| Phase | Space group | Energy (eV/atom) | Formation energy (eV/atom) | In the learned potential | Source |
|---|---|---|---|---|---|
| Cl | Cmce | −5.9489 | 0.000 | 0.000 | DFT |
| AuCl₃ | P2_1/c | −17.3497 | −0.292 | −0.195 | DFT |
| Au | Fm-3m | −50.3859 | 0.000 | 0.000 | DFT |
| AuI₃ | P2_1/c | −30.9088 | −0.057 | −0.006 | DFT |
| I | Cmce | −24.3411 | 0.000 | 0.000 | DFT |
| Au₅I₄Cl | P1 | −35.5989 | −0.075 |  | DFT |

With these settings the crystal lies 6 meV per atom below a mixture of AuCl₃, Au and AuI₃, so it has a region of its own.

Writing Δμ for a potential less the pure element's, the crystal requires 0.5000 Δμ(Au) + 0.4000 Δμ(I) + 0.1000 Δμ(Cl) = −0.075 eV. The region's corners are these, in eV.

| Δμ(Au) | Δμ(I) | Δμ(Cl) | Phases that it touches |
|---|---|---|---|
| −0.02 | −0.07 | −0.38 | AuCl₃, AuI₃ |
| 0.00 | −0.08 | −0.45 | Au, AuI₃ |

Two conditions are followed in full, each the mean of the corners at one extreme. Cl-rich, where the crystal touches AuCl₃ and AuI₃, has Δμ = −0.02 eV for Au, −0.07 eV for I and −0.38 eV for Cl. Cl-poor, where the crystal touches Au and AuI₃, has Δμ = 0.00 eV for Au, −0.08 eV for I and −0.45 eV for Cl.

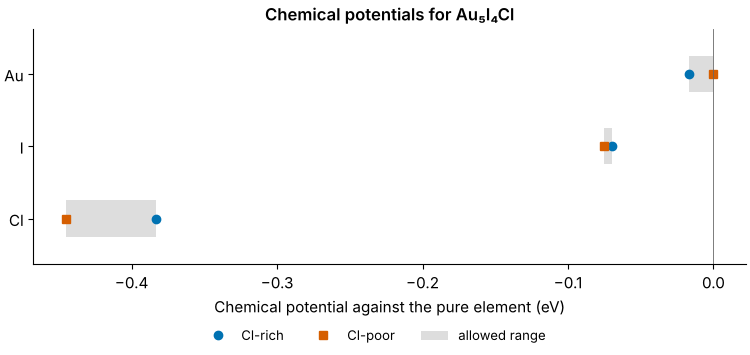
The range over which each element's chemical potential can vary, and its values under the two conditions that are used. The ranges aren't independent, since the potentials must add up to the crystal's own energy.

### Choosing each defect's site

The small cell has 40 distinct sites, and the widest corners of the atoms' Voronoi cells give 8 distinct voids. Its vectors are (9.499, 0.014, 0.010), (0.020, 9.500, −0.028) and (3.821, 1.857, 13.765) Å.

| Site | Fractional coordinates | In the small cell | Nearest atom (Å) |
|---|---|---|---|
| Au1 | 0.056 0.400 0.246 | 1 |  |
| Au2 | 0.955 0.097 0.253 | 1 |  |
| Au3 | 0.952 0.103 0.753 | 1 |  |
| Au4 | 0.651 0.202 0.754 | 1 |  |
| Au5 | 0.651 0.200 0.249 | 1 |  |
| Au6 | 0.553 0.901 0.246 | 1 |  |
| Au7 | 0.550 0.903 0.755 | 1 |  |
| Au8 | 0.253 0.005 0.754 | 1 |  |
| Au9 | 0.245 0.002 0.252 | 1 |  |
| Au10 | 0.150 0.703 0.246 | 1 |  |
| Au11 | 0.147 0.697 0.754 | 1 |  |
| Au12 | 0.849 0.802 0.758 | 1 |  |
| Au13 | 0.858 0.798 0.246 | 1 |  |
| Au14 | 0.757 0.498 0.247 | 1 |  |
| Au15 | 0.746 0.497 0.755 | 1 |  |
| Au16 | 0.447 0.599 0.756 | 1 |  |
| Au17 | 0.453 0.602 0.246 | 1 |  |
| Au18 | 0.351 0.303 0.246 | 1 |  |
| Au19 | 0.349 0.299 0.754 | 1 |  |
| Au20 | 0.048 0.396 0.750 | 1 |  |
| I1 | 0.846 0.926 0.911 | 1 |  |
| I2 | 0.061 0.278 0.593 | 1 |  |
| I3 | 0.268 0.385 0.088 | 1 |  |
| I4 | 0.648 0.822 0.400 | 1 |  |
| I5 | 0.430 0.725 0.910 | 1 |  |
| I6 | 0.667 0.081 0.599 | 1 |  |
| I7 | 0.870 0.171 0.097 | 1 |  |
| I8 | 0.238 0.630 0.401 | 1 |  |
| I9 | 0.035 0.512 0.907 | 1 |  |
| I10 | 0.260 0.882 0.601 | 1 |  |
| I11 | 0.452 0.985 0.095 | 1 |  |
| I12 | 0.842 0.412 0.404 | 1 |  |
| I13 | 0.859 0.679 0.603 | 1 |  |
| I14 | 0.433 0.218 0.403 | 1 |  |
| I15 | 0.459 0.478 0.600 | 1 |  |
| I16 | 0.669 0.580 0.092 | 1 |  |
| Cl1 | 0.045 0.023 0.391 | 1 |  |
| Cl2 | 0.640 0.323 0.891 | 1 |  |
| Cl3 | 0.059 0.774 0.108 | 1 |  |
| Cl4 | 0.250 0.125 0.891 | 1 |  |
| void 1 | 0.989 0.972 0.590 | 1 | 2.75 |
| void 2 | 0.155 0.049 0.087 | 1 | 2.72 |
| void 3 | 0.532 0.792 0.595 | 1 | 2.71 |
| void 4 | 0.558 0.251 0.086 | 1 | 2.7 |
| void 5 | 0.926 0.681 0.408 | 1 | 2.7 |
| void 6 | 0.551 0.554 0.406 | 1 | 2.69 |
| void 7 | 0.112 0.830 0.913 | 1 | 2.69 |
| void 8 | 0.350 0.947 0.407 | 1 | 2.68 |

Every vacancy, interstitial and antisite was first relaxed, shaken and neutral, in the potential PET-MAD, with the far atoms held, and the lowest site of each kind went on to DFT. Cations and anions were put on one another's sites only where their electronegativities are close. Such a potential knows no charge states, so a charged defect may prefer another site. The table gives the energy that it returned for each, in eV, with a star where the relaxation hadn't ended. The perfect supercell's was −227.689.

| Defect | Sites | Chosen |
|---|---|---|
| Au vacancy | Au1 −223.718; Au2 −223.845; Au3 −223.700; Au4 −223.806; Au5 −223.760; Au6 −223.780; Au7 −223.733; Au8 −223.815; Au9 −223.821; Au10 −223.834; Au11 −223.760; Au12 −223.750; Au13 −223.842; Au14 −223.708; Au15 −223.819; Au16 −223.756; Au17 −223.745; Au18 −223.697; Au19 −223.825; Au20 −223.733 | Au2 |
| Au interstitial | void 1 −230.127; void 2 −229.948; void 3 −229.993; void 4 −230.143; void 5 −229.896; void 6 −229.976; void 7 −230.194; void 8 −230.030 | void 7 |
| Au-on-I antisite | I1 −227.950; I2 −227.859; I3 −227.898; I4 −227.828; I5 −227.986*; I6 −227.859; I7 −227.970; I8 −227.847*; I9 −227.924; I10 −227.842; I11 −227.942; I12 −227.901; I13 −227.813; I14 −227.960; I15 −227.850; I16 −227.972 | I5 |
| I vacancy | I1 −224.119; I2 −224.219; I3 −224.162; I4 −224.234; I5 −224.141; I6 −224.300; I7 −224.240; I8 −224.191; I9 −224.148; I10 −224.302; I11 −224.247; I12 −224.119; I13 −224.322; I14 −224.165; I15 −224.282; I16 −224.190 | I13 |
| I interstitial | void 1 −226.667; void 2 −227.278*; void 3 −227.012*; void 4 −227.257*; void 5 −227.610; void 6 −227.264*; void 7 −227.609*; void 8 −227.465* | void 5 |
| I-on-Au antisite | Au1 −224.595; Au2 −224.622; Au3 −224.623; Au4 −224.671; Au5 −224.624; Au6 −224.624; Au7 −224.632; Au8 −224.687; Au9 −224.658; Au10 −224.643; Au11 −224.630; Au12 −224.634; Au13 −224.644; Au14 −224.640; Au15 −224.683; Au16 −224.637; Au17 −224.645; Au18 −224.623; Au19 −224.659; Au20 −224.581 | Au8 |
| I-on-Cl antisite | Cl1 −226.844; Cl2 −226.881; Cl3 −226.851; Cl4 −226.869 | Cl2 |
| Cl vacancy | Cl1 −223.346; Cl2 −223.352; Cl3 −223.384; Cl4 −223.375 | Cl3 |
| Cl interstitial | void 1 −228.658; void 2 −228.699; void 3 −228.677; void 4 −228.786; void 5 −228.728; void 6 −228.818; void 7 −228.884; void 8 −228.804 | void 7 |
| Cl-on-I antisite | I1 −228.457; I2 −228.511; I3 −228.478; I4 −228.440; I5 −228.474; I6 −228.467; I7 −228.439; I8 −228.438; I9 −228.478; I10 −228.457; I11 −228.423; I12 −228.486; I13 −228.467; I14 −228.492; I15 −228.466; I16 −228.488 | I2 |

Together these 120 relaxations took 3 min of wall time on 60 CPU cores.

### How a charged supercell is read

A charged supercell has a neutralising background, and its charge meets its own images. The correction is that of Kumagai and Oba: the energy of a point charge's lattice in the permittivity above is taken away, and so is q times the constant by which the potential at the far atoms differs from that point charge's. The scatter about that constant, to which strain, shifted layers and any carrier held far from the defect also add, goes into the error bar. One thing is added to their method. A host atom whose potential misses the far atoms' median by over 1.5 V, and five times their median miss, has usually changed its charge or its bonds. So it and its nearest neighbours aren't counted among the far atoms.

Each defect's orbitals are measured from the perfect supercell's highest filled level, 3.425 eV, after aligning the two cells' mean potentials. Those well inside its gap, which ends at 2.03 eV on this scale, are listed, with the last filled and first empty ones. That highest level isn't E_v, since the supercell's one k-point misses the true band edges. In the same functional those lie at 0.20 and 1.95 eV on this scale. Atoms are numbered as in each supercell.

An orbital spans 1/Σw² atoms, where w are its shares in the atoms' spheres. The perfect supercell's highest filled and lowest empty orbitals span 55.9 and 67. A carrier counts as gone to a band if its orbital spans over 40% as many atoms as that band's, and lies no more than 0.35 eV into the gap from it. If the orbital closely resembles the band's own, twice that depth is allowed. An orbital that spans at most 12 atoms, and is centred within 3.2 Å of the defect, always counts as the defect's own. So does one that is mostly on a single ion, or whose band's edge is itself a level of single ions.

### The defects, one by one

Each energy's error bar adds these in quadrature, in this order: its change with the second sampling of k, the charge times the scatter of the far atoms' potentials, and the energy that the optimiser still expected to gain, or that of the last three steps where a large force was left. The sum goes up to the next 0.01 eV, unless it's within 0.003 eV of the one below, and is never under 0.01 eV. In VASP's lines F is the free energy and E0 the energy without smearing, which is the one used, and the count of steps starts again whenever the program did. Each defect's first charges were guessed from its ions' nominal charges or valence electrons, and go up to three steps towards neutral or just past it. The cheaper defects at least got a further charge where the last had a half-filled level or lost a carrier to a band, and some a second start where two charges had relaxed to different structures. A transition level's error bar is found in the same way, from the difference of its two states' changes with k and from their other parts, over the change of charge.

The nominal charges, +1 for Au, −1 for I and −1 for Cl, balance the formula and choose the charges and dopants that are tried. They needn't be the ions' real ones.

#### The Au vacancy, on site Au2

##### Charge 0

VASP printed this energy after each step of the relaxation, in eV, and then these last iterations.

```
   1 F= -.27970092E+04 E0= -.27970069E+04  d E =-.462197E-02  mag=     0.7893
   1 F= -.27971203E+04 E0= -.27971182E+04  d E =-.279712E+04  mag=     0.8399
   2 F= -.27971413E+04 E0= -.27971393E+04  d E =-.279714E+04  mag=     0.8524
   3 F= -.27971454E+04 E0= -.27971435E+04  d E =-.279715E+04  mag=     0.8650
   4 F= -.27971459E+04 E0= -.27971441E+04  d E =-.279715E+04  mag=     0.8755
   5 F= -.27971482E+04 E0= -.27971463E+04  d E =-.279715E+04  mag=     0.8743
   6 F= -.27971477E+04 E0= -.27971459E+04  d E =-.279715E+04  mag=     0.8751
   7 F= -.27971485E+04 E0= -.27971467E+04  d E =-.279715E+04  mag=     0.8746
   8 F= -.27971483E+04 E0= -.27971465E+04  d E =-.279715E+04  mag=     0.8749
   9 F= -.27971488E+04 E0= -.27971470E+04  d E =-.279715E+04  mag=     0.8756
  10 F= -.27971487E+04 E0= -.27971469E+04  d E =-.279715E+04  mag=     0.8760
  11 F= -.27971492E+04 E0= -.27971474E+04  d E =-.279715E+04  mag=     0.8770
   1 F= -.27971492E+04 E0= -.27971474E+04  d E =-.357462E-02  mag=     0.8730

       N       E                     dE             d eps       ncg     rms          rms(c)
DAV:   1    -0.279723289975E+04   -0.27972E+04   -0.42976E+00  1536   0.323E+00    0.318E+00
DAV:   2    -0.279716401059E+04    0.68889E-01   -0.35127E-01  1512   0.122E+00    0.110E+00
DAV:   3    -0.279715102115E+04    0.12989E-01   -0.73518E-02  1536   0.611E-01    0.598E-01
DAV:   4    -0.279714955665E+04    0.14645E-02   -0.26068E-02  1904   0.300E-01    0.354E-01
DAV:   5    -0.279714925254E+04    0.30411E-03   -0.55365E-03  1736   0.154E-01    0.171E-01
DAV:   6    -0.279714923318E+04    0.19364E-04   -0.92567E-04  1248   0.626E-02
   1 F= -.27971492E+04 E0= -.27971474E+04  d E =-.357462E-02  mag=     0.8730

  free  energy   TOTEN  =     -2797.14923318 eV
  energy  without entropy=    -2797.14565855  energy(sigma->0) =    -2797.14744587
```

It started from PET-MAD's structure, with the bonds round one or two ions bent to hold the extra charge, slightly shaken. In 13 steps F fell by 0.14 eV, E0 ended at −2797.1474 eV, and the largest force ended at 0.040 eV/Å. The cell's moment is 0.88 μB.

Its atoms are Cl 1 to 8, I 9 to 40 and Au 41 to 79. These are the relaxed atoms nearest to the defect, and any others that moved far or hold much spin, with the moments that VASP found in their spheres.

| Atom | From the defect (Å) | Offset x, y, z (Å) | Moved (Å) | Moment (μB) |
|---|---|---|---|---|
| I15 | 2.24 | −1.21 0.32 −1.86 | 0.36 | 0.02 |
| Cl5 | 2.38 | 1.37 −0.40 1.91 | 0.04 | 0.01 |
| Au68 | 2.72 | 2.59 −0.81 0.01 | 0.18 | 0.05 |
| Au72 | 2.99 | −0.94 −2.83 −0.16 | 0.07 | 0.00 |
| Au44 | 3.03 | −2.88 0.94 0.01 | 0.07 | 0.05 |
| Au60 | 3.04 | 0.95 2.89 −0.14 | 0.04 | 0.01 |
| I28 | 3.80 | −2.29 −2.30 1.98 | 0.09 | 0.01 |
| I20 | 3.82 | −0.46 3.20 2.04 | 0.07 | 0.01 |
| Cl3 | 3.94 | 0.46 −3.35 −2.02 | 0.05 | 0.01 |
| Au49 | 4.10 | 1.83 −3.67 −0.08 | 0.09 | 0.03 |
| I27 | 4.10 | 2.38 2.44 −2.28 | 0.03 | 0.01 |
| Au53 | 4.16 | −1.90 3.70 −0.10 | 0.09 | 0.04 |
| Au77 | 4.19 | 3.71 1.94 −0.07 | 0.03 | 0.04 |
| Au65 | 4.23 | −3.80 −1.85 −0.12 | 0.07 | 0.04 |

VASP's levels round the last filled one were these, in eV.

```
 spin component 1
 k-point     1 :       0.2300    0.2700   -0.2080
  band No.  band energies     occupation
    350       2.9836      1.00000
    351       3.0272      1.00000
    352       3.1157      1.00000
    353       3.1929      1.00000
    354       3.2195      1.00000
    355       3.2749      0.93796
    356       5.3357      0.00000
    357       5.4021      0.00000
    358       5.4562      0.00000
    359       5.4762      0.00000
    360       5.5389      0.00000
    361       5.6033      0.00000
 spin component 2
 k-point     1 :       0.2300    0.2700   -0.2080
  band No.  band energies     occupation
    349       2.9677      1.00000
    350       3.0055      1.00000
    351       3.0435      1.00000
    352       3.1248      1.00000
    353       3.2110      1.00000
    354       3.2553      0.99827
    355       3.3182      0.06377
    356       5.3453      0.00000
    357       5.4094      0.00000
    358       5.4651      0.00000
    359       5.4866      0.00000
    360       5.5484      0.00000
```

The mean potential at the atoms differs from the perfect cell's so that +0.114 eV is added to each, and the perfect cell's highest filled level, 3.425 eV, is taken away. The shares are from VASP's projections on the atoms.

| Spin | Band | Level (eV) | Filling | Atoms spanned | Largest shares |
|---|---|---|---|---|---|
| up | 355 | −0.04 | 0.94 | 65.6 | Au71 3%, Au66 3% |
| up | 356 | 2.02 | 0.00 | 57.1 | Au76 4%, Au64 3%, Au43 3% |
| down | 354 | −0.06 | 1.00 | 54.6 | Au65 4%, Au44 4%, I15 4% |
| down | 355 | 0.01 | 0.06 | 36 | Au44 6%, Au68 6%, Au65 6% |

The orbital that holds the hole, or part of it, spans 36 atoms and lies near the valence band's edge, so the hole has gone to the band. From this start the defect doesn't localise that carrier, so this isn't counted as a charge state of its own. The carrier is taken as free, which leaves out any weaker binding.

##### Charge −1

VASP printed this energy after each step of the relaxation, in eV, and then these last iterations.

```
   1 F= -.27936587E+04 E0= -.27936587E+04  d E =-.158622E-13
   1 F= -.27937668E+04 E0= -.27937668E+04  d E =-.279377E+04
   2 F= -.27937904E+04 E0= -.27937904E+04  d E =-.279379E+04
   3 F= -.27938023E+04 E0= -.27938023E+04  d E =-.279380E+04
   4 F= -.27938092E+04 E0= -.27938092E+04  d E =-.279381E+04
   5 F= -.27938113E+04 E0= -.27938113E+04  d E =-.279381E+04
   6 F= -.27938128E+04 E0= -.27938128E+04  d E =-.279381E+04
   7 F= -.27938114E+04 E0= -.27938114E+04  d E =-.279381E+04
   8 F= -.27938135E+04 E0= -.27938135E+04  d E =-.279381E+04
   9 F= -.27938043E+04 E0= -.27938043E+04  d E =-.279380E+04
  10 F= -.27938139E+04 E0= -.27938139E+04  d E =-.279381E+04
  11 F= -.27938114E+04 E0= -.27938114E+04  d E =-.279381E+04
  12 F= -.27938144E+04 E0= -.27938144E+04  d E =-.279381E+04
   1 F= -.27938141E+04 E0= -.27938141E+04  d E =-.366998E-25

       N       E                     dE             d eps       ncg     rms          rms(c)
...
DAV:   2    -0.279384233533E+04    0.16232E+00   -0.78803E-01   744   0.157E+00    0.165E+00
DAV:   3    -0.279381341620E+04    0.28919E-01   -0.16976E-01   768   0.812E-01    0.920E-01
DAV:   4    -0.279381398009E+04   -0.56388E-03   -0.77417E-02  1008   0.426E-01    0.462E-01
DAV:   5    -0.279381427571E+04   -0.29562E-03   -0.81915E-03   776   0.156E-01    0.428E-01
DAV:   6    -0.279381416356E+04    0.11215E-03   -0.20828E-03   824   0.661E-02    0.230E-01
DAV:   7    -0.279381411288E+04    0.50680E-04   -0.23119E-04   424   0.323E-02
   1 F= -.27938141E+04 E0= -.27938141E+04  d E =-.366998E-25

  free  energy   TOTEN  =     -2793.81411288 eV
  energy  without entropy=    -2793.81411288  energy(sigma->0) =    -2793.81411288
```

At this charge every ion could keep its nominal one. It started from the perfect crystal's positions, slightly shaken. In 14 steps F fell by 0.16 eV, E0 ended at −2793.8141 eV, and the largest force ended at 0.024 eV/Å. Its electrons are even in number, and this run had no unpaired spins.

Its atoms are Cl 1 to 8, I 9 to 40 and Au 41 to 79. These are the relaxed atoms nearest to the defect, and any others that moved far.

| Atom | From the defect (Å) | Offset x, y, z (Å) | Moved (Å) |
|---|---|---|---|
| I15 | 2.22 | −1.18 0.33 −1.85 | 0.38 |
| Cl5 | 2.41 | 1.35 −0.43 1.95 | 0.06 |
| Au68 | 2.69 | 2.56 −0.84 0.04 | 0.20 |
| Au72 | 2.99 | −0.92 −2.83 −0.18 | 0.09 |
| Au60 | 3.03 | 0.95 2.88 −0.15 | 0.04 |
| Au44 | 3.04 | −2.89 0.96 −0.02 | 0.05 |
| I28 | 3.79 | −2.26 −2.31 1.97 | 0.11 |
| I20 | 3.82 | −0.46 3.21 2.03 | 0.07 |
| Cl3 | 3.98 | 0.47 −3.39 −2.04 | 0.09 |
| I27 | 4.13 | 2.39 2.46 −2.29 | 0.05 |
| Au49 | 4.14 | 1.82 −3.72 −0.08 | 0.03 |
| Au77 | 4.18 | 3.71 1.93 −0.07 | 0.04 |
| Au53 | 4.19 | −1.89 3.74 −0.11 | 0.06 |
| Au65 | 4.21 | −3.78 −1.85 −0.14 | 0.08 |

VASP's levels round the last filled one were these, in eV.

```
 k-point     1 :       0.2300    0.2700   -0.2080
  band No.  band energies     occupation
    350       3.0480      2.00000
    351       3.0757      2.00000
    352       3.1108      2.00000
    353       3.2076      2.00000
    354       3.2775      2.00000
    355       3.3711      2.00000
    356       5.3234      0.00000
    357       5.3718      0.00000
    358       5.4479      0.00000
    359       5.4749      0.00000
    360       5.5421      0.00000
    361       5.5744      0.00000
```

The mean potential at the atoms differs from the perfect cell's so that +0.087 eV is added to each, and the perfect cell's highest filled level, 3.425 eV, is taken away. The shares are from VASP's projections on the atoms.

| Band | Level (eV) | Filling | Atoms spanned | Largest shares |
|---|---|---|---|---|
| 355 | 0.03 | 1.00 | 20.4 | Au44 9%, Au65 9%, Au68 8% |
| 356 | 1.98 | 0.00 | 55.4 | Au63 4%, Au43 4%, Au58 3% |

VASP's potentials at the atoms were these, in eV.

```
       1 -95.7945       2 -95.8975       3 -95.6378       4 -95.9241       5 -94.1670
       6 -95.9527       7 -95.7824       8 -95.8688       9 -97.7197      10 -97.6426
      11 -97.5254      12 -97.7023      13 -97.7051      14 -97.6560      15 -96.3770
      16 -97.5860      17 -97.7390      18 -97.6870      19 -97.5126      20 -97.4709
      21 -97.7518      22 -97.4824      23 -97.7528      24 -97.5584      25 -97.6227
      26 -97.5670      27 -97.4229      28 -97.5189      29 -97.7266      30 -97.7221
      31 -97.6945      32 -97.6780      33 -97.6601      34 -97.7497      35 -97.6060
      36 -97.5951      37 -97.7249      38 -97.5548      39 -97.7481      40 -97.5863
      41 -74.5653      42 -74.6482      43 -74.6702      44 -74.1787      45 -74.4574
      46 -74.6894      47 -74.6617      48 -74.5386      49 -74.4297      50 -74.6466
      51 -74.6773      52 -74.5641      53 -74.4767      54 -74.6841      55 -74.6794
      56 -74.5218      57 -74.5313      58 -74.6918      59 -74.7228      60 -74.3388
      61 -74.5724      62 -74.7098      63 -74.6920      64 -74.5504      65 -74.4105
      66 -74.6673      67 -74.6325      68 -74.0685      69 -74.5456      70 -74.6497
      71 -74.6182      72 -74.2868      73 -74.5481      74 -74.6767      75 -74.6795
      76 -74.5189      77 -74.4414      78 -74.6840      79 -74.6850
```

The point-charge model gives +0.204 eV for the images. Beyond 6.71 Å the 40 far atoms' potentials differ from the model's by +0.120 V, with a scatter of 0.024 V. So E_corr = 0.204 − (−1)(0.120) = +0.323 eV.

E_defect − E_perfect = −2793.8141 − (−2847.9350) = 54.121 eV.

With the second sampling of k the same atoms gave this.

```
   1 F= -.27938519E+04 E0= -.27938519E+04  d E =-.171933E-26
```

There the difference is −2793.8520 − (−2847.9770) = 54.125 eV. The error bar is √(0.004² + 0.024² + 0.001²), which is rounded to 0.03 eV.

Against the pure elements, with E_F = 0, E_f = 54.121 + (0.323) + (−50.386) + (−1)(3.226) = 0.83 ± 0.03 eV. It becomes 0.83 + (−0.02) = 0.82 eV when Cl-rich and 0.83 + (0.00) = 0.83 eV when Cl-poor.

##### Its transition levels

Only charge −1 counts as a state of its own, so no level is found.

#### The Au interstitial, from void 7

##### Charge +1

VASP printed this energy after each step of the relaxation, in eV, and then these last iterations.

```
   1 F= -.29011747E+04 E0= -.29011747E+04  d E =-.870837E-20
   1 F= -.29012400E+04 E0= -.29012400E+04  d E =-.290124E+04
   2 F= -.29012648E+04 E0= -.29012648E+04  d E =-.290126E+04
   3 F= -.29012776E+04 E0= -.29012776E+04  d E =-.290128E+04
   4 F= -.29012807E+04 E0= -.29012807E+04  d E =-.290128E+04
   5 F= -.29012829E+04 E0= -.29012829E+04  d E =-.290128E+04
   6 F= -.29012819E+04 E0= -.29012819E+04  d E =-.290128E+04
   7 F= -.29012844E+04 E0= -.29012844E+04  d E =-.290128E+04
   8 F= -.29012836E+04 E0= -.29012836E+04  d E =-.290128E+04
   9 F= -.29012851E+04 E0= -.29012851E+04  d E =-.290129E+04
   1 F= -.29012852E+04 E0= -.29012852E+04  d E =-.299121E-18

       N       E                     dE             d eps       ncg     rms          rms(c)
DAV:   1    -0.290131585454E+04   -0.29013E+04   -0.20737E+00   784   0.220E+00    0.202E+00
DAV:   2    -0.290129028206E+04    0.25572E-01   -0.13014E-01   772   0.639E-01    0.648E-01
DAV:   3    -0.290128507512E+04    0.52069E-02   -0.26187E-02   800   0.338E-01    0.373E-01
DAV:   4    -0.290128504198E+04    0.33143E-04   -0.13379E-02   960   0.191E-01    0.156E-01
DAV:   5    -0.290128518081E+04   -0.13883E-03   -0.18115E-03   728   0.634E-02    0.180E-01
DAV:   6    -0.290128515348E+04    0.27331E-04   -0.25029E-04   440   0.256E-02
   1 F= -.29012852E+04 E0= -.29012852E+04  d E =-.299121E-18

  free  energy   TOTEN  =     -2901.28515348 eV
  energy  without entropy=    -2901.28515348  energy(sigma->0) =    -2901.28515348
```

At this charge every ion could keep its nominal one. It started from PET-MAD's structure, slightly shaken. In 11 steps F fell by 0.11 eV, E0 ended at −2901.2852 eV, and the largest force ended at 0.015 eV/Å. Its electrons are even in number, and this run had no unpaired spins.

Its atoms are Cl 1 to 8, I 9 to 40 and Au 41 to 81. These are the relaxed atoms nearest to the defect, and any others that moved far.

| Atom | From the defect (Å) | Offset x, y, z (Å) | Moved (Å) |
|---|---|---|---|
| Au81 (the defect's) | 0.00 | 0.00 0.00 0.00 |  |
| I25 | 2.71 | −2.53 0.95 0.08 | 0.24 |
| I13 | 2.71 | 2.59 −0.80 0.08 | 0.22 |
| Au68 | 2.84 | 0.59 1.71 −2.19 | 0.25 |
| Au51 | 2.84 | −0.57 −1.70 −2.20 | 0.31 |
| Cl3 | 2.92 | 0.02 −0.07 2.92 | 0.14 |
| I17 | 3.33 | −1.06 −3.16 −0.01 | 0.27 |
| Cl8 | 3.33 | 1.13 3.12 −0.27 | 0.26 |
| Au72 | 3.93 | −3.31 −0.39 −2.08 | 0.05 |
| Au56 | 3.93 | 2.39 −2.34 −2.07 | 0.04 |
| Au43 | 3.97 | −2.33 2.42 −2.11 | 0.01 |
| Au47 | 3.98 | 3.34 0.49 −2.11 | 0.06 |
| I18 | 4.10 | 0.01 0.04 −4.10 | 0.11 |
| I15 | 4.89 | −1.77 3.73 2.62 | 0.04 |

VASP's levels round the last filled one were these, in eV.

```
 k-point     1 :       0.2300    0.2700   -0.2080
  band No.  band energies     occupation
    360       3.2312      2.00000
    361       3.2872      2.00000
    362       3.3073      2.00000
    363       3.4171      2.00000
    364       3.5182      2.00000
    365       3.5517      2.00000
    366       5.3201      0.00000
    367       5.4985      0.00000
    368       5.5638      0.00000
    369       5.5928      0.00000
    370       5.6434      0.00000
    371       5.6851      0.00000
```

The mean potential at the atoms differs from the perfect cell's so that −0.081 eV is added to each, and the perfect cell's highest filled level, 3.425 eV, is taken away. The shares are from VASP's projections on the atoms.

| Band | Level (eV) | Filling | Atoms spanned | Largest shares |
|---|---|---|---|---|
| 365 | 0.05 | 1.00 | 44.9 | Au46 3%, Au65 3%, Au58 3% |
| 366 | 1.81 | 0.00 | 10.2 | Au81 27%, I25 10%, I13 10% |

VASP's potentials at the atoms were these, in eV.

```
       1 -95.4601       2 -95.7306       3 -95.7536       4 -95.5947       5 -95.4602
       6 -95.5909       7 -95.4302       8 -95.6383       9 -97.4084      10 -97.2994
      11 -97.2364      12 -97.3682      13 -98.3872      14 -97.4271      15 -97.3642
      16 -97.3793      17 -97.5121      18 -97.5587      19 -97.3320      20 -97.2818
      21 -97.4622      22 -97.3066      23 -97.5615      24 -97.2985      25 -98.3926
      26 -97.4092      27 -97.1944      28 -97.4034      29 -97.4061      30 -97.4741
      31 -97.3540      32 -97.3549      33 -97.3852      34 -97.3927      35 -97.3305
      36 -97.3218      37 -97.5403      38 -97.2787      39 -97.3877      40 -97.2895
      41 -74.2795      42 -74.2550      43 -74.5890      44 -74.4755      45 -74.2503
      46 -74.2222      47 -74.5550      48 -74.3442      49 -74.2337      50 -74.3034
      51 -74.5975      52 -74.4485      53 -74.2406      54 -74.2666      55 -74.4767
      56 -74.5734      57 -74.2645      58 -74.2671      59 -74.4126      60 -74.5219
      61 -74.2508      62 -74.2383      63 -74.3837      64 -74.3713      65 -74.2285
      66 -74.2483      67 -74.4609      68 -74.5780      69 -74.2507      70 -74.2286
      71 -74.3460      72 -74.5414      73 -74.3188      74 -74.2852      75 -74.3763
      76 -74.3652      77 -74.2423      78 -74.2375      79 -74.4620      80 -74.4342
      81 -74.4770
```

The point-charge model gives +0.204 eV for the images. Beyond 6.71 Å the 35 far atoms' potentials differ from the model's by −0.089 V, with a scatter of 0.046 V. So E_corr = 0.204 − (+1)(−0.089) = +0.293 eV.

E_defect − E_perfect = −2901.2852 − (−2847.9350) = −53.350 eV.

With the second sampling of k the same atoms gave this.

```
   1 F= -.29013262E+04 E0= -.29013262E+04  d E =-.178518E-24
```

There the difference is −2901.3262 − (−2847.9770) = −53.349 eV. The error bar is √(0.001² + 0.046² + 0.000²), which is rounded to 0.05 eV.

Against the pure elements, with E_F = 0, E_f = −53.350 + (0.293) − (−50.386) + (+1)(3.226) = 0.56 ± 0.05 eV. It becomes 0.56 − (−0.02) = 0.57 eV when Cl-rich and 0.56 − (0.00) = 0.56 eV when Cl-poor.

##### Charge 0

VASP printed this energy after each step of the relaxation, in eV, and then these last iterations.

```
   1 F= -.28958256E+04 E0= -.28958256E+04  d E =-.959869E-20  mag=     1.0000
   1 F= -.28961667E+04 E0= -.28961667E+04  d E =-.289617E+04  mag=     1.0000
   2 F= -.28962457E+04 E0= -.28962457E+04  d E =-.289625E+04  mag=     1.0000
   3 F= -.28962730E+04 E0= -.28962730E+04  d E =-.289627E+04  mag=     1.0000
   4 F= -.28962882E+04 E0= -.28962882E+04  d E =-.289629E+04  mag=     1.0000
   5 F= -.28962872E+04 E0= -.28962872E+04  d E =-.289629E+04  mag=     1.0000
   6 F= -.28962985E+04 E0= -.28962985E+04  d E =-.289630E+04  mag=     1.0000
   7 F= -.28963002E+04 E0= -.28963002E+04  d E =-.289630E+04  mag=     1.0000
   8 F= -.28963013E+04 E0= -.28963013E+04  d E =-.289630E+04  mag=     1.0000
   1 F= -.28963015E+04 E0= -.28963015E+04  d E =-.107246E-12  mag=     1.0000

       N       E                     dE             d eps       ncg     rms          rms(c)
...
DAV:   4    -0.289630292911E+04    0.15901E-01   -0.31661E-01  2128   0.928E-01    0.630E-01
DAV:   5    -0.289630435994E+04   -0.14308E-02   -0.47779E-02  1600   0.361E-01    0.858E-01
DAV:   6    -0.289630272901E+04    0.16309E-02   -0.67670E-03  1648   0.134E-01    0.532E-01
DAV:   7    -0.289630176529E+04    0.96372E-03   -0.18498E-03  1656   0.872E-02    0.232E-01
DAV:   8    -0.289630148923E+04    0.27606E-03   -0.88832E-04  1272   0.648E-02    0.529E-02
DAV:   9    -0.289630148183E+04    0.73957E-05   -0.33447E-04   880   0.349E-02
   1 F= -.28963015E+04 E0= -.28963015E+04  d E =-.107246E-12  mag=     1.0000

  free  energy   TOTEN  =     -2896.30148183 eV
  energy  without entropy=    -2896.30148183  energy(sigma->0) =    -2896.30148183
```

It has 1 electron more than the nominal charges would give. It started from PET-MAD's structure, with the bonds round one or two ions bent to hold the extra charge, slightly shaken. In 10 steps F fell by 0.48 eV, E0 ended at −2896.3015 eV, and the largest force ended at 0.027 eV/Å. The cell's moment is 1.00 μB.

Its atoms are Cl 1 to 8, I 9 to 40 and Au 41 to 81. These are the relaxed atoms nearest to the defect, and any others that moved far or hold much spin, with the moments that VASP found in their spheres.

| Atom | From the defect (Å) | Offset x, y, z (Å) | Moved (Å) | Moment (μB) |
|---|---|---|---|---|
| Au81 (the defect's) | 0.00 | 0.00 0.00 0.00 |  | 0.21 |
| Cl3 | 2.62 | 0.05 −0.03 2.62 | 0.04 | 0.01 |
| Au68 | 2.72 | 0.58 1.64 −2.10 | 0.19 | 0.06 |
| Au51 | 2.73 | −0.53 −1.60 −2.15 | 0.20 | 0.04 |
| I25 | 3.16 | −2.97 1.08 −0.06 | 0.24 | 0.05 |
| I13 | 3.19 | 3.04 −0.98 −0.08 | 0.25 | 0.04 |
| I17 | 3.34 | −1.05 −3.17 −0.07 | 0.29 | 0.03 |
| Cl8 | 3.42 | 1.18 3.19 −0.31 | 0.33 | 0.03 |
| Au72 | 4.01 | −3.34 −0.43 −2.17 | 0.05 | 0.00 |
| Au56 | 4.04 | 2.40 −2.39 −2.19 | 0.06 | 0.00 |
| Au43 | 4.04 | −2.34 2.44 −2.21 | 0.03 | 0.00 |
| Au47 | 4.07 | 3.39 0.53 −2.18 | 0.03 | 0.00 |
| I18 | 4.14 | 0.03 0.06 −4.14 | 0.19 | 0.03 |
| I15 | 4.79 | −1.76 3.69 2.49 | 0.04 | 0.00 |

VASP's levels round the last filled one were these, in eV.

```
 spin component 1
 k-point     1 :       0.2300    0.2700   -0.2080
  band No.  band energies     occupation
    361       3.2565      1.00000
    362       3.3493      1.00000
    363       3.4143      1.00000
    364       3.4322      1.00000
    365       3.4996      1.00000
    366       4.6915      1.00000
    367       5.4833      0.00000
    368       5.5493      0.00000
    369       5.6031      0.00000
    370       5.6435      0.00000
    371       5.6860      0.00000
    372       5.7854      0.00000
 spin component 2
 k-point     1 :       0.2300    0.2700   -0.2080
  band No.  band energies     occupation
    360       3.2333      1.00000
    361       3.3223      1.00000
    362       3.3593      1.00000
    363       3.4212      1.00000
    364       3.4419      1.00000
    365       3.5085      1.00000
    366       4.9446      0.00000
    367       5.5083      0.00000
    368       5.5794      0.00000
    369       5.6200      0.00000
    370       5.6596      0.00000
    371       5.6905      0.00000
```

The mean potential at the atoms differs from the perfect cell's so that −0.086 eV is added to each, and the perfect cell's highest filled level, 3.425 eV, is taken away. The shares are from VASP's projections on the atoms.

| Spin | Band | Level (eV) | Filling | Atoms spanned | Largest shares |
|---|---|---|---|---|---|
| up | 366 | 1.18 | 1.00 | 7.9 | Au81 31%, Au68 10%, Au51 7% |
| up | 367 | 1.97 | 0.00 | 42.1 | Au68 8%, Au73 6%, I18 4% |
| down | 365 | 0.00 | 1.00 | 67.3 | Au52 3%, Au48 3%, Au47 3% |
| down | 366 | 1.43 | 0.00 | 8.2 | Au81 31%, Au68 9%, Au51 7% |

E_defect − E_perfect = −2896.3015 − (−2847.9350) = −48.366 eV.

With the second sampling of k the same atoms gave this.

```
   1 F= -.28963436E+04 E0= -.28963436E+04  d E =-.218735E-12  mag=     1.0000
```

There the difference is −2896.3436 − (−2847.9770) = −48.367 eV. The error bar is √(0.000² + 0.001²), which is rounded to 0.01 eV.

Against the pure elements, with E_F = 0, E_f = −48.366 − (−50.386) = 2.02 ± 0.01 eV. It becomes 2.02 − (−0.02) = 2.04 eV when Cl-rich and 2.02 − (0.00) = 2.02 eV when Cl-poor.

##### Charge −1

VASP printed this energy after each step of the relaxation, in eV, and then these last iterations.

```
   1 F= -.28904478E+04 E0= -.28904475E+04  d E =-.516083E-03
   1 F= -.28909252E+04 E0= -.28909252E+04  d E =-.289093E+04
   2 F= -.28912293E+04 E0= -.28912293E+04  d E =-.289123E+04
   3 F= -.28913998E+04 E0= -.28913998E+04  d E =-.289140E+04
   4 F= -.28914617E+04 E0= -.28914617E+04  d E =-.289146E+04
   5 F= -.28914818E+04 E0= -.28914818E+04  d E =-.289148E+04
   6 F= -.28914901E+04 E0= -.28914901E+04  d E =-.289149E+04
   7 F= -.28914930E+04 E0= -.28914930E+04  d E =-.289149E+04
   8 F= -.28914957E+04 E0= -.28914957E+04  d E =-.289150E+04
   9 F= -.28914986E+04 E0= -.28914986E+04  d E =-.289150E+04
  10 F= -.28914993E+04 E0= -.28914993E+04  d E =-.289150E+04
  11 F= -.28915009E+04 E0= -.28915009E+04  d E =-.289150E+04
  12 F= -.28915004E+04 E0= -.28915004E+04  d E =-.289150E+04
  13 F= -.28915033E+04 E0= -.28915033E+04  d E =-.289150E+04
  14 F= -.28914967E+04 E0= -.28914967E+04  d E =-.289150E+04
  15 F= -.28915060E+04 E0= -.28915060E+04  d E =-.289151E+04
  16 F= -.28915064E+04 E0= -.28915064E+04  d E =-.289151E+04
  17 F= -.28915105E+04 E0= -.28915105E+04  d E =-.289151E+04
  18 F= -.28915168E+04 E0= -.28915168E+04  d E =-.289152E+04
  19 F= -.28915224E+04 E0= -.28915224E+04  d E =-.289152E+04
  20 F= -.28915294E+04 E0= -.28915294E+04  d E =-.289153E+04
  21 F= -.28915347E+04 E0= -.28915347E+04  d E =-.289153E+04
  22 F= -.28915394E+04 E0= -.28915394E+04  d E =-.289154E+04
  23 F= -.28915377E+04 E0= -.28915377E+04  d E =-.289154E+04
  24 F= -.28915507E+04 E0= -.28915507E+04  d E =-.289155E+04
  25 F= -.28915495E+04 E0= -.28915495E+04  d E =-.289155E+04
  26 F= -.28915660E+04 E0= -.28915660E+04  d E =-.289157E+04
  27 F= -.28915619E+04 E0= -.28915619E+04  d E =-.289156E+04
  28 F= -.28915773E+04 E0= -.28915773E+04  d E =-.289158E+04
  29 F= -.28915704E+04 E0= -.28915704E+04  d E =-.289157E+04
  30 F= -.28915812E+04 E0= -.28915812E+04  d E =-.289158E+04
  31 F= -.28915700E+04 E0= -.28915700E+04  d E =-.289157E+04
  32 F= -.28915835E+04 E0= -.28915835E+04  d E =-.289158E+04
  33 F= -.28915791E+04 E0= -.28915791E+04  d E =-.289158E+04
  34 F= -.28915848E+04 E0= -.28915848E+04  d E =-.289158E+04
  35 F= -.28915774E+04 E0= -.28915774E+04  d E =-.289158E+04
  36 F= -.28915856E+04 E0= -.28915856E+04  d E =-.289159E+04
  37 F= -.28915705E+04 E0= -.28915705E+04  d E =-.289157E+04
   1 F= -.28915705E+04 E0= -.28915705E+04  d E =-.317333E-16
   1 F= -.28915855E+04 E0= -.28915855E+04  d E =-.383623E-26

       N       E                     dE             d eps       ncg     rms          rms(c)
...
DAV:   5    -0.289161167170E+04   -0.48972E-01   -0.89356E-01   800   0.195E+00    0.383E+00
DAV:   6    -0.289160002381E+04    0.11648E-01   -0.86886E-02   944   0.469E-01    0.292E+00
DAV:   7    -0.289158502414E+04    0.15000E-01   -0.62555E-02  1040   0.487E-01    0.100E+00
DAV:   8    -0.289158551673E+04   -0.49259E-03   -0.22403E-02   800   0.219E-01    0.318E-01
DAV:   9    -0.289158547686E+04    0.39863E-04   -0.17728E-03   856   0.768E-02    0.224E-01
DAV:  10    -0.289158550788E+04   -0.31021E-04   -0.12675E-03   768   0.660E-02
   1 F= -.28915855E+04 E0= -.28915855E+04  d E =-.383623E-26

  free  energy   TOTEN  =     -2891.58550788 eV
  energy  without entropy=    -2891.58550788  energy(sigma->0) =    -2891.58550788
```

It has 2 electrons more than the nominal charges would give. It started from PET-MAD's structure, slightly shaken. In 40 steps F fell by 1.14 eV, E0 ended at −2891.5855 eV, and the largest force ended at 0.019 eV/Å. Its electrons are even in number, and this run had no unpaired spins.

Its atoms are Cl 1 to 8, I 9 to 40 and Au 41 to 81. These are the relaxed atoms nearest to the defect, and any others that moved far.

| Atom | From the defect (Å) | Offset x, y, z (Å) | Moved (Å) |
|---|---|---|---|
| Au81 (the defect's) | 0.00 | 0.00 0.00 0.00 |  |
| Cl3 | 2.33 | 0.26 0.34 2.29 | 0.61 |
| Au51 | 2.68 | −0.45 −1.51 −2.17 | 0.26 |
| Au68 | 2.75 | 0.66 1.75 −2.01 | 0.14 |
| I17 | 3.10 | −0.94 −2.95 0.00 | 0.21 |
| I25 | 3.23 | −2.99 1.23 0.02 | 0.34 |
| I13 | 3.30 | 3.20 −0.84 0.10 | 0.33 |
| Cl8 | 3.47 | 1.23 3.24 −0.20 | 0.24 |
| Au72 | 3.90 | −3.27 −0.30 −2.10 | 0.12 |
| Au56 | 3.93 | 2.52 −2.30 −1.95 | 0.13 |
| Au43 | 4.03 | −2.28 2.56 −2.12 | 0.06 |
| I18 | 4.06 | 0.15 0.22 −4.05 | 0.13 |
| Au47 | 4.09 | 3.50 0.68 −2.01 | 0.07 |
| I40 | 4.72 | −3.54 −1.61 2.68 | 0.22 |
| Au50 | 5.26 | 1.67 −0.24 4.99 | 0.32 |
| Au73 | 5.34 | −0.79 0.42 5.27 | 0.74 |
| Au41 | 5.59 | 0.63 −2.85 4.76 | 0.35 |
| I16 | 7.17 | −0.45 −2.65 −6.64 | 0.52 |

VASP's levels round the last filled one were these, in eV.

```
 k-point     1 :       0.2300    0.2700   -0.2080
  band No.  band energies     occupation
    361       3.2889      2.00000
    362       3.3293      2.00000
    363       3.3708      2.00000
    364       3.5174      2.00000
    365       3.5673      2.00000
    366       4.3652      2.00000
    367       5.1950      0.00000
    368       5.4503      0.00000
    369       5.5053      0.00000
    370       5.5865      0.00000
    371       5.6531      0.00000
    372       5.6795      0.00000
```

The mean potential at the atoms differs from the perfect cell's so that −0.103 eV is added to each, and the perfect cell's highest filled level, 3.425 eV, is taken away. The shares are from VASP's projections on the atoms.

| Band | Level (eV) | Filling | Atoms spanned | Largest shares |
|---|---|---|---|---|
| 366 | 0.84 | 1.00 | 13.4 | Au50 19%, Au73 13%, I16 8% |
| 367 | 1.67 | 0.00 | 11.9 | Au81 18%, Au51 12%, Au68 12% |
| 368 | 1.92 | 0.00 | 55.9 | Au48 4%, Au51 4%, Au68 3% |

VASP's potentials at the atoms were these, in eV.

```
       1 -95.5143       2 -95.7080       3 -93.9298       4 -95.7248       5 -95.2057
       6 -95.7513       7 -95.5983       8 -95.7292       9 -97.4918      10 -97.4352
      11 -97.1732      12 -97.4267      13 -97.6065      14 -97.5134      15 -97.3136
      16 -96.7951      17 -97.7797      18 -97.7267      19 -97.2758      20 -97.3802
      21 -97.5749      22 -97.3337      23 -97.6335      24 -97.3580      25 -97.6367
      26 -97.4910      27 -97.3546      28 -97.0704      29 -97.4910      30 -97.5793
      31 -97.4462      32 -97.4717      33 -97.5155      34 -97.5297      35 -97.3399
      36 -97.1604      37 -97.5625      38 -97.3790      39 -97.5379      40 -97.3303
      41 -74.1042      42 -74.0429      43 -74.5621      44 -74.4895      45 -74.2108
      46 -74.2749      47 -74.4972      48 -74.5023      49 -74.3363      50 -73.3840
      51 -74.9043      52 -74.4940      53 -74.3581      54 -74.3514      55 -74.4988
      56 -74.5110      57 -74.2644      58 -74.2445      59 -74.5287      60 -74.6641
      61 -74.3070      62 -74.2794      63 -74.5740      64 -74.5369      65 -74.3233
      66 -74.1771      67 -74.5100      68 -74.7204      69 -74.1341      70 -74.3466
      71 -74.5070      72 -74.5226      73 -73.2984      74 -74.2090      75 -74.5252
      76 -74.5571      77 -74.2908      78 -74.3462      79 -74.5920      80 -74.5678
      81 -73.6342
```

The point-charge model gives +0.204 eV for the images. Beyond 6.71 Å the 36 far atoms' potentials differ from the model's by −0.199 V, with a scatter of 0.181 V. So E_corr = 0.204 − (−1)(−0.199) = +0.005 eV.

E_defect − E_perfect = −2891.5855 − (−2847.9350) = −43.651 eV.

With the second sampling of k the same atoms gave this.

```
   1 F= -.28916244E+04 E0= -.28916244E+04  d E =-.229897E-11
```

There the difference is −2891.6244 − (−2847.9770) = −43.647 eV. The error bar is √(0.003² + 0.181² + 0.001²), which is rounded to 0.18 eV.

Against the pure elements, with E_F = 0, E_f = −43.651 + (0.005) − (−50.386) + (−1)(3.226) = 3.51 ± 0.18 eV. It becomes 3.51 − (−0.02) = 3.53 eV when Cl-rich and 3.51 − (0.00) = 3.51 eV when Cl-poor.

##### Its transition levels

Its lowest states cross where E_F = (2.02 − (0.56))/1 = 1.46 eV, from +1 to 0 and E_F = (3.51 − (2.02))/1 = 1.49 eV, from 0 to −1.

#### The Au-on-I antisite, on site I5

##### Charge 0

VASP printed this energy after each step of the relaxation, in eV, and then these last iterations.

```
   1 F= -.28721159E+04 E0= -.28721159E+04  d E =-.367790E-19
   1 F= -.28721843E+04 E0= -.28721843E+04  d E =-.287218E+04
   2 F= -.28722058E+04 E0= -.28722058E+04  d E =-.287221E+04
   3 F= -.28722155E+04 E0= -.28722155E+04  d E =-.287222E+04
   4 F= -.28722182E+04 E0= -.28722182E+04  d E =-.287222E+04
   5 F= -.28722213E+04 E0= -.28722213E+04  d E =-.287222E+04
   6 F= -.28722198E+04 E0= -.28722198E+04  d E =-.287222E+04
   7 F= -.28722240E+04 E0= -.28722240E+04  d E =-.287222E+04
   1 F= -.28722246E+04 E0= -.28722246E+04  d E =-.605553E-16

       N       E                     dE             d eps       ncg     rms          rms(c)
...
DAV:   3    -0.287222998218E+04    0.61480E-01   -0.32637E-01   792   0.136E+00    0.146E+00
DAV:   4    -0.287222377820E+04    0.62040E-02   -0.16703E-01   976   0.792E-01    0.553E-01
DAV:   5    -0.287222547143E+04   -0.16932E-02   -0.30029E-02   800   0.339E-01    0.615E-01
DAV:   6    -0.287222498594E+04    0.48549E-03   -0.29559E-03   840   0.956E-02    0.427E-01
DAV:   7    -0.287222467701E+04    0.30893E-03   -0.12816E-03   768   0.580E-02    0.146E-01
DAV:   8    -0.287222464695E+04    0.30052E-04   -0.30369E-04   448   0.333E-02
   1 F= -.28722246E+04 E0= -.28722246E+04  d E =-.605553E-16

  free  energy   TOTEN  =     -2872.22464695 eV
  energy  without entropy=    -2872.22464695  energy(sigma->0) =    -2872.22464695
```

It started from PET-MAD's structure, slightly shaken. In 9 steps F fell by 0.11 eV, E0 ended at −2872.2247 eV, and the largest force ended at 0.018 eV/Å. Its electrons are even in number, and this run had no unpaired spins.

Its atoms are Cl 1 to 8, I 9 to 39 and Au 40 to 80. These are the relaxed atoms nearest to the defect, and any others that moved far.

| Atom | From the defect (Å) | Offset x, y, z (Å) | Moved (Å) |
|---|---|---|---|
| Au48 (the defect's) | 0.00 | 0.00 0.00 0.00 | 0.85 |
| Au46 | 2.63 | 0.49 1.58 −2.05 | 0.79 |
| Au56 | 2.65 | −0.39 −0.94 −2.44 | 0.23 |
| I11 | 2.82 | −0.75 −2.08 1.75 | 0.25 |
| I23 | 3.57 | 2.98 −0.36 1.93 | 0.09 |
| Cl3 | 3.76 | −2.68 1.50 2.17 | 0.06 |
| Cl2 | 3.92 | 2.01 −3.30 −0.69 | 0.16 |
| Au55 | 3.94 | 2.42 −1.82 −2.53 | 0.12 |
| I18 | 4.00 | 0.96 3.37 1.92 | 0.18 |
| I16 | 4.00 | −3.74 −1.35 −0.49 | 0.05 |
| Au51 | 4.05 | −3.13 0.12 −2.57 | 0.12 |
| Au52 | 4.27 | 3.37 0.96 −2.45 | 0.25 |
| Au57 | 4.39 | 1.58 0.17 4.10 | 0.05 |
| Au68 | 4.42 | −2.18 2.90 −2.53 | 0.21 |
| I29 | 5.34 | 1.05 3.23 −4.12 | 0.73 |
| Au64 | 5.73 | 1.60 4.99 −2.33 | 0.35 |

VASP's levels round the last filled one were these, in eV.

```
 k-point     1 :       0.2300    0.2700   -0.2080
  band No.  band energies     occupation
    357       3.0786      2.00000
    358       3.1581      2.00000
    359       3.2211      2.00000
    360       3.2348      2.00000
    361       3.3197      2.00000
    362       3.4019      2.00000
    363       5.2113      0.00000
    364       5.3236      0.00000
    365       5.4490      0.00000
    366       5.4787      0.00000
    367       5.5411      0.00000
    368       5.5674      0.00000
```

The mean potential at the atoms differs from the perfect cell's so that +0.049 eV is added to each, and the perfect cell's highest filled level, 3.425 eV, is taken away. The shares are from VASP's projections on the atoms.

| Band | Level (eV) | Filling | Atoms spanned | Largest shares |
|---|---|---|---|---|
| 362 | 0.03 | 1.00 | 38.8 | Au52 6%, Au46 5%, Au71 5% |
| 363 | 1.84 | 0.00 | 23.8 | Au40 10%, Au46 8%, I11 7% |

E_defect − E_perfect = −2872.2247 − (−2847.9350) = −24.290 eV.

With the second sampling of k the same atoms gave this.

```
   1 F= -.28722691E+04 E0= -.28722691E+04  d E =-.756682E-17
```

There the difference is −2872.2691 − (−2847.9770) = −24.292 eV. The error bar is √(0.002² + 0.001²), which is rounded to 0.01 eV.

Against the pure elements, with E_F = 0, E_f = −24.290 − (−50.386) + (−24.341) = 1.76 ± 0.01 eV. It becomes 1.76 − (−0.02) + (−0.07) = 1.70 eV when Cl-rich and 1.76 − (0.00) + (−0.08) = 1.68 eV when Cl-poor.

##### Charge −1, from the atoms of charge −2

VASP printed this energy after each step of the relaxation, in eV, and then these last iterations.

```
   1 F= -.28670285E+04 E0= -.28670285E+04  d E =-.207953E-04  mag=     0.9990
   1 F= -.28670800E+04 E0= -.28670800E+04  d E =-.286708E+04  mag=     0.9998
   2 F= -.28671204E+04 E0= -.28671204E+04  d E =-.286712E+04  mag=     1.0001
   3 F= -.28671486E+04 E0= -.28671486E+04  d E =-.286715E+04  mag=     1.0000
   4 F= -.28672075E+04 E0= -.28672075E+04  d E =-.286721E+04  mag=     1.0002
   5 F= -.28671747E+04 E0= -.28671747E+04  d E =-.286717E+04  mag=     1.0000
   6 F= -.28672817E+04 E0= -.28672817E+04  d E =-.286728E+04  mag=     1.0002
   7 F= -.28673604E+04 E0= -.28673604E+04  d E =-.286736E+04  mag=     0.9998
   8 F= -.28674075E+04 E0= -.28674075E+04  d E =-.286741E+04  mag=     1.0000
   9 F= -.28674442E+04 E0= -.28674442E+04  d E =-.286744E+04  mag=     1.0000
  10 F= -.28674558E+04 E0= -.28674558E+04  d E =-.286746E+04  mag=     1.0001
  11 F= -.28674637E+04 E0= -.28674637E+04  d E =-.286746E+04  mag=     1.0000
  12 F= -.28674667E+04 E0= -.28674667E+04  d E =-.286747E+04  mag=     1.0000
  13 F= -.28674692E+04 E0= -.28674692E+04  d E =-.286747E+04  mag=     1.0001
  14 F= -.28674717E+04 E0= -.28674717E+04  d E =-.286747E+04  mag=     1.0000
  15 F= -.28674730E+04 E0= -.28674730E+04  d E =-.286747E+04  mag=     1.0000
  16 F= -.28674724E+04 E0= -.28674724E+04  d E =-.286747E+04  mag=     1.0001
  17 F= -.28674740E+04 E0= -.28674740E+04  d E =-.286747E+04  mag=     1.0000
  18 F= -.28674722E+04 E0= -.28674722E+04  d E =-.286747E+04  mag=     1.0000
  19 F= -.28674749E+04 E0= -.28674749E+04  d E =-.286747E+04  mag=     1.0000
   1 F= -.28674753E+04 E0= -.28674753E+04  d E =-.341993E-11  mag=     1.0000

       N       E                     dE             d eps       ncg     rms          rms(c)
DAV:   1    -0.286757919476E+04   -0.28676E+04   -0.81698E+00  1552   0.430E+00    0.364E+00
DAV:   2    -0.286748935677E+04    0.89838E-01   -0.45432E-01  1520   0.111E+00    0.120E+00
DAV:   3    -0.286747512159E+04    0.14235E-01   -0.84107E-02  1552   0.521E-01    0.677E-01
DAV:   4    -0.286747486395E+04    0.25765E-03   -0.41040E-02  1976   0.356E-01    0.287E-01
DAV:   5    -0.286747538886E+04   -0.52491E-03   -0.67318E-03  1584   0.127E-01    0.332E-01
DAV:   6    -0.286747526493E+04    0.12393E-03   -0.63543E-04  1088   0.399E-02
   1 F= -.28674753E+04 E0= -.28674753E+04  d E =-.341993E-11  mag=     1.0000

  free  energy   TOTEN  =     -2867.47526493 eV
  energy  without entropy=    -2867.47526493  energy(sigma->0) =    -2867.47526493
```

It started from an earlier relaxed structure of charge −2, whose atoms had ended in other places. In 21 steps F fell by 0.45 eV, E0 ended at −2867.4753 eV, and the largest force ended at 0.018 eV/Å. The cell's moment is 1.00 μB.

Its atoms are Cl 1 to 8, I 9 to 39 and Au 40 to 80. These are the relaxed atoms nearest to the defect, and any others that moved far or hold much spin, with the moments that VASP found in their spheres.

| Atom | From the defect (Å) | Offset x, y, z (Å) | Moved (Å) | Moment (μB) |
|---|---|---|---|---|
| Au48 (the defect's) | 0.00 | 0.00 0.00 0.00 | 0.29 | 0.02 |
| Au46 | 2.60 | 0.50 1.54 −2.04 | 0.23 | 0.01 |
| Au56 | 2.63 | −0.39 −1.02 −2.39 | 0.27 | 0.01 |
| I11 | 2.65 | −0.75 −1.88 1.71 | 1.00 | 0.12 |
| I18 | 3.83 | 0.86 2.99 2.23 | 0.28 | 0.00 |
| Au55 | 3.84 | 2.36 −2.08 −2.20 | 0.09 | 0.00 |
| Au51 | 3.97 | −3.24 −0.27 −2.28 | 0.08 | 0.00 |
| Au68 | 3.99 | −2.26 2.47 −2.17 | 0.19 | 0.01 |
| Au52 | 3.99 | 3.31 0.74 −2.12 | 0.10 | 0.01 |
| I23 | 4.03 | 2.83 −0.68 2.78 | 0.36 | 0.02 |
| Cl2 | 4.06 | 1.94 −3.55 −0.35 | 0.05 | 0.00 |
| Cl3 | 4.16 | −2.96 1.29 2.62 | 0.25 | 0.00 |
| Au57 | 4.22 | 0.40 −1.12 4.05 | 1.49 | 0.14 |
| I16 | 4.29 | −3.89 −1.80 −0.26 | 0.21 | 0.01 |
| Au50 | 4.83 | −1.45 1.07 4.48 | 0.38 | 0.00 |
| Au40 | 5.81 | −1.99 −1.56 5.24 | 0.96 | 0.07 |
| Au62 | 6.02 | −2.35 −3.91 3.93 | 1.61 | 0.04 |
| Au58 | 6.41 | −0.13 −3.55 5.33 | 1.10 | 0.04 |
| I15 | 6.44 | 0.20 0.49 6.42 | 0.37 | 0.04 |
| I34 | 6.81 | 0.65 −6.20 2.73 | 0.38 | 0.01 |
| Au49 | 7.90 | −0.87 −6.16 4.86 | 0.50 | 0.06 |
| Cl1 | 8.03 | 3.72 1.72 −6.90 | 0.56 | 0.02 |
| I35 | 8.18 | −4.04 −1.72 6.90 | 0.38 | 0.04 |

VASP's levels round the last filled one were these, in eV.

```
 spin component 1
 k-point     1 :       0.2300    0.2700   -0.2080
  band No.  band energies     occupation
    358       3.1394      1.00000
    359       3.1688      1.00000
    360       3.2276      1.00000
    361       3.3031      1.00000
    362       3.3811      1.00000
    363       3.7553      1.00000
    364       5.1232      0.00000
    365       5.2967      0.00000
    366       5.4349      0.00000
    367       5.4566      0.00000
    368       5.5156      0.00000
    369       5.5554      0.00000
 spin component 2
 k-point     1 :       0.2300    0.2700   -0.2080
  band No.  band energies     occupation
    357       3.0941      1.00000
    358       3.1513      1.00000
    359       3.1817      1.00000
    360       3.2494      1.00000
    361       3.3114      1.00000
    362       3.4022      1.00000
    363       3.9641      0.00000
    364       5.1704      0.00000
    365       5.3218      0.00000
    366       5.4453      0.00000
    367       5.4662      0.00000
    368       5.5260      0.00000
```

The mean potential at the atoms differs from the perfect cell's so that +0.043 eV is added to each, and the perfect cell's highest filled level, 3.425 eV, is taken away. The shares are from VASP's projections on the atoms.

| Spin | Band | Level (eV) | Filling | Atoms spanned | Largest shares |
|---|---|---|---|---|---|
| up | 363 | 0.37 | 1.00 | 15.7 | Au57 15%, I11 11%, Au40 8% |
| up | 364 | 1.74 | 0.00 | 25.1 | Au40 9%, Au57 8%, I15 7% |
| up | 365 | 1.91 | 0.00 | 28.3 | Au56 12%, Au48 8%, I22 5% |
| down | 362 | 0.02 | 1.00 | 23.9 | Au46 11%, Au52 9%, Au68 8% |
| down | 363 | 0.58 | 0.00 | 13.3 | Au57 17%, I11 12%, Au40 9% |
| down | 364 | 1.79 | 0.00 | 30.2 | Au40 7%, Au56 6%, Au57 6% |

VASP's potentials at the atoms were these, in eV.

```
       1 -94.5002       2 -95.7473       3 -95.7656       4 -95.7825       5 -95.7683
       6 -95.8391       7 -95.7814       8 -95.7953       9 -97.5785      10 -97.4376
      11 -97.1666      12 -97.5782      13 -97.5902      14 -97.6497      15 -97.5188
      16 -97.6265      17 -97.5024      18 -97.6723      19 -97.5593      20 -97.4966
      21 -97.4148      22 -97.5103      23 -97.2635      24 -97.5872      25 -97.4967
      26 -97.6025      27 -97.6884      28 -97.6316      29 -97.2437      30 -97.4844
      31 -97.6572      32 -97.5924      33 -97.6134      34 -97.7320      35 -97.4475
      36 -97.6433      37 -97.5629      38 -97.7095      39 -97.6459      40 -74.4654
      41 -74.6401      42 -74.5644      43 -74.5476      44 -74.4700      45 -74.3488
      46 -74.1578      47 -74.5006      48 -74.0167      49 -74.7425      50 -74.7908
      51 -74.5377      52 -74.4991      53 -74.3844      54 -74.4418      55 -74.5110
      56 -74.1979      57 -74.7437      58 -74.2155      59 -74.5060      60 -74.5564
      61 -74.6825      62 -73.9858      63 -74.5201      64 -74.5356      65 -74.4506
      66 -74.5423      67 -74.5511      68 -74.4778      69 -74.6793      70 -74.7017
      71 -74.4859      72 -74.5149      73 -74.6662      74 -74.5730      75 -74.5164
      76 -74.5456      77 -74.6477      78 -74.7064      79 -74.5385      80 -74.5537
```

The point-charge model gives +0.204 eV for the images. Beyond 6.71 Å the 37 far atoms' potentials differ from the model's by −0.006 V, with a scatter of 0.224 V. So E_corr = 0.204 − (−1)(−0.006) = +0.198 eV.

E_defect − E_perfect = −2867.4753 − (−2847.9350) = −19.540 eV.

With the second sampling of k the same atoms gave this.

```
   1 F= -.28675072E+04 E0= -.28675072E+04  d E =-.591675E-12  mag=     1.0000
```

There the difference is −2867.5072 − (−2847.9770) = −19.530 eV. The error bar is √(0.010² + 0.224² + 0.001²), which is rounded to 0.23 eV.

Against the pure elements, with E_F = 0, E_f = −19.540 + (0.198) − (−50.386) + (−24.341) + (−1)(3.226) = 3.48 ± 0.23 eV. It becomes 3.48 − (−0.02) + (−0.07) = 3.42 eV when Cl-rich and 3.48 − (0.00) + (−0.08) = 3.40 eV when Cl-poor.

##### Charge −1, another start, from the atoms of charge 0

VASP printed this energy after each step of the relaxation, in eV, and then these last iterations.

```
   1 F= -.28669919E+04 E0= -.28669919E+04  d E =-.701686E-04  mag=     0.9990
   1 F= -.28671077E+04 E0= -.28671077E+04  d E =-.286711E+04  mag=     1.0000
   2 F= -.28671736E+04 E0= -.28671736E+04  d E =-.286717E+04  mag=     1.0000
   3 F= -.28672125E+04 E0= -.28672125E+04  d E =-.286721E+04  mag=     1.0000
   4 F= -.28672413E+04 E0= -.28672413E+04  d E =-.286724E+04  mag=     1.0000
   5 F= -.28672530E+04 E0= -.28672530E+04  d E =-.286725E+04  mag=     1.0000
   6 F= -.28672623E+04 E0= -.28672623E+04  d E =-.286726E+04  mag=     1.0000
   7 F= -.28672666E+04 E0= -.28672666E+04  d E =-.286727E+04  mag=     1.0000
   8 F= -.28672701E+04 E0= -.28672701E+04  d E =-.286727E+04  mag=     1.0000
   9 F= -.28672737E+04 E0= -.28672737E+04  d E =-.286727E+04  mag=     1.0000
  10 F= -.28672752E+04 E0= -.28672752E+04  d E =-.286728E+04  mag=     1.0000
  11 F= -.28672756E+04 E0= -.28672756E+04  d E =-.286728E+04  mag=     1.0000
  12 F= -.28672770E+04 E0= -.28672770E+04  d E =-.286728E+04  mag=     1.0000
  13 F= -.28672715E+04 E0= -.28672715E+04  d E =-.286727E+04  mag=     1.0000
  14 F= -.28672784E+04 E0= -.28672784E+04  d E =-.286728E+04  mag=     1.0000
  15 F= -.28672757E+04 E0= -.28672757E+04  d E =-.286728E+04  mag=     1.0000
  16 F= -.28672797E+04 E0= -.28672797E+04  d E =-.286728E+04  mag=     1.0000
   1 F= -.28672791E+04 E0= -.28672791E+04  d E =-.249136E-18  mag=     1.0000

       N       E                     dE             d eps       ncg     rms          rms(c)
...
DAV:   4    -0.286727901175E+04    0.59686E-01   -0.10837E+00  2080   0.172E+00    0.123E+00
DAV:   5    -0.286728888913E+04   -0.98774E-02   -0.18594E-01  1568   0.670E-01    0.171E+00
DAV:   6    -0.286728390132E+04    0.49878E-02   -0.20105E-02  1608   0.225E-01    0.112E+00
DAV:   7    -0.286728010554E+04    0.37958E-02   -0.76042E-03  1776   0.185E-01    0.474E-01
DAV:   8    -0.286727911755E+04    0.98798E-03   -0.49283E-03  1656   0.155E-01    0.128E-01
DAV:   9    -0.286727910456E+04    0.12992E-04   -0.14662E-03  1576   0.684E-02
   1 F= -.28672791E+04 E0= -.28672791E+04  d E =-.249136E-18  mag=     1.0000

  free  energy   TOTEN  =     -2867.27910456 eV
  energy  without entropy=    -2867.27910456  energy(sigma->0) =    -2867.27910456
```

It started from an earlier relaxed structure of charge 0, whose atoms had ended in other places. In 18 steps F fell by 0.29 eV, E0 ended at −2867.2791 eV, and the largest force ended at 0.051 eV/Å. The cell's moment is 1.00 μB.

Its atoms are Cl 1 to 8, I 9 to 39 and Au 40 to 80. These are the relaxed atoms nearest to the defect, and any others that moved far or hold much spin, with the moments that VASP found in their spheres.

| Atom | From the defect (Å) | Offset x, y, z (Å) | Moved (Å) | Moment (μB) |
|---|---|---|---|---|
| Au48 (the defect's) | 0.00 | 0.00 0.00 0.00 | 0.73 | 0.02 |
| Au56 | 2.62 | −0.51 −0.86 −2.42 | 0.10 | 0.01 |
| Au46 | 2.63 | 0.37 1.67 −2.00 | 0.56 | 0.03 |
| I11 | 2.70 | −0.75 −1.88 1.78 | 0.60 | 0.09 |
| I23 | 3.69 | 2.93 −0.27 2.23 | 0.12 | 0.00 |
| Au55 | 3.72 | 2.28 −1.78 −2.33 | 0.03 | 0.00 |
| Cl2 | 3.85 | 1.93 −3.29 −0.51 | 0.19 | 0.00 |
| I18 | 4.04 | 0.80 3.33 2.16 | 0.23 | 0.00 |
| Au52 | 4.05 | 3.21 1.04 −2.24 | 0.15 | 0.00 |
| Cl3 | 4.05 | −2.88 1.43 2.47 | 0.09 | 0.00 |
| Au51 | 4.07 | −3.30 0.11 −2.37 | 0.10 | 0.00 |
| I16 | 4.12 | −3.88 −1.35 −0.28 | 0.01 | 0.00 |
| Au68 | 4.35 | −2.32 2.87 −2.31 | 0.22 | 0.00 |
| Au59 | 4.57 | −1.45 −3.62 −2.40 | 0.06 | 0.00 |
| I29 | 5.38 | 0.88 3.36 −4.11 | 0.45 | 0.01 |
| Au40 | 5.53 | −2.32 −1.86 4.67 | 0.30 | 0.16 |
| I35 | 8.02 | −4.03 −1.39 6.79 | 0.31 | 0.08 |

VASP's levels round the last filled one were these, in eV.

```
 spin component 1
 k-point     1 :       0.2300    0.2700   -0.2080
  band No.  band energies     occupation
    358       3.1338      1.00000
    359       3.2144      1.00000
    360       3.2698      1.00000
    361       3.3155      1.00000
    362       3.3786      1.00000
    363       4.5326      1.00000
    364       5.2986      0.00000
    365       5.4091      0.00000
    366       5.4580      0.00000
    367       5.4929      0.00000
    368       5.5523      0.00000
    369       5.6204      0.00000
 spin component 2
 k-point     1 :       0.2300    0.2700   -0.2080
  band No.  band energies     occupation
    357       3.0611      1.00000
    358       3.1446      1.00000
    359       3.2393      1.00000
    360       3.2910      1.00000
    361       3.3325      1.00000
    362       3.3882      1.00000
    363       4.7960      0.00000
    364       5.3175      0.00000
    365       5.4228      0.00000
    366       5.4728      0.00000
    367       5.5002      0.00000
    368       5.5679      0.00000
```

The mean potential at the atoms differs from the perfect cell's so that +0.034 eV is added to each, and the perfect cell's highest filled level, 3.425 eV, is taken away. The shares are from VASP's projections on the atoms.

| Spin | Band | Level (eV) | Filling | Atoms spanned | Largest shares |
|---|---|---|---|---|---|
| up | 363 | 1.14 | 1.00 | 10.3 | Au40 22%, Au58 13%, I11 11% |
| up | 364 | 1.91 | 0.00 | 31.5 | Au56 11%, Au48 7%, I22 5% |
| down | 362 | 0.00 | 1.00 | 30.4 | Au46 9%, Au52 9%, Au68 6% |
| down | 363 | 1.40 | 0.00 | 10.6 | Au40 22%, Au58 12%, I11 11% |
| down | 364 | 1.93 | 0.00 | 33.3 | Au56 11%, Au48 7%, I22 5% |

VASP's potentials at the atoms were these, in eV.

```
       1 -95.5176       2 -95.7638       3 -95.6903       4 -95.7604       5 -95.7641
       6 -95.8314       7 -95.7929       8 -95.7972       9 -97.6301      10 -97.4606
      11 -96.9923      12 -97.6558      13 -97.5759      14 -97.7057      15 -97.5881
      16 -97.5558      17 -97.5173      18 -97.6125      19 -97.6153      20 -97.5115
      21 -97.3813      22 -97.4345      23 -97.5694      24 -97.5623      25 -97.5127
      26 -97.5769      27 -97.6994      28 -97.6083      29 -97.3488      30 -97.5886
      31 -97.6782      32 -97.6448      33 -97.6258      34 -97.6112      35 -97.1299
      36 -97.6155      37 -97.5609      38 -97.6563      39 -97.5801      40 -73.7561
      41 -74.5255      42 -74.5693      43 -74.5424      44 -74.4700      45 -74.5258
      46 -74.0311      47 -74.5103      48 -73.8974      49 -74.4866      50 -74.4885
      51 -74.5411      52 -74.4727      53 -74.5574      54 -74.5641      55 -74.5267
      56 -74.1998      57 -74.5032      58 -74.3200      59 -74.4987      60 -74.5578
      61 -74.5790      62 -74.4519      63 -74.5154      64 -74.4802      65 -74.5392
      66 -74.4898      67 -74.5615      68 -74.4551      69 -74.5210      70 -74.5592
      71 -74.5264      72 -74.5486      73 -74.5134      74 -74.4590      75 -74.5413
      76 -74.5620      77 -74.5329      78 -74.5760      79 -74.5165      80 -74.5777
```

The point-charge model gives +0.204 eV for the images. Beyond 6.71 Å the 38 far atoms' potentials differ from the model's by −0.001 V, with a scatter of 0.101 V. So E_corr = 0.204 − (−1)(−0.001) = +0.203 eV.

E_defect − E_perfect = −2867.2791 − (−2847.9350) = −19.344 eV.

With the second sampling of k the same atoms gave this.

```
   1 F= -.28673202E+04 E0= -.28673202E+04  d E =-.130415E-15  mag=     1.0001
```

There the difference is −2867.3202 − (−2847.9770) = −19.343 eV. The error bar is √(0.001² + 0.101² + 0.002²), which is rounded to 0.10 eV.

Against the pure elements, with E_F = 0, E_f = −19.344 + (0.203) − (−50.386) + (−24.341) + (−1)(3.226) = 3.68 ± 0.10 eV. It becomes 3.68 − (−0.02) + (−0.07) = 3.62 eV when Cl-rich and 3.68 − (0.00) + (−0.08) = 3.60 eV when Cl-poor. The first start shown for this charge has a formation energy lower by 0.201 eV, and that one counts.

Another start ended at nearly the same energy.

```
1 F= -.28672755E+04 E0= -.28672755E+04  d E =-.364787E-20  mag=     1.0000
```

##### Charge −2, from the atoms of charge −3

VASP printed this energy after each step of the relaxation, in eV, and then these last iterations.

```
   1 F= -.28623868E+04 E0= -.28623868E+04  d E =-.209100E-26
   1 F= -.28624781E+04 E0= -.28624781E+04  d E =-.286248E+04
   2 F= -.28625242E+04 E0= -.28625242E+04  d E =-.286252E+04
   3 F= -.28625680E+04 E0= -.28625680E+04  d E =-.286257E+04
   4 F= -.28625931E+04 E0= -.28625931E+04  d E =-.286259E+04
   5 F= -.28626155E+04 E0= -.28626155E+04  d E =-.286262E+04
   6 F= -.28626409E+04 E0= -.28626409E+04  d E =-.286264E+04
   7 F= -.28626558E+04 E0= -.28626558E+04  d E =-.286266E+04
   8 F= -.28626612E+04 E0= -.28626612E+04  d E =-.286266E+04
   9 F= -.28626677E+04 E0= -.28626677E+04  d E =-.286267E+04
  10 F= -.28626734E+04 E0= -.28626734E+04  d E =-.286267E+04
  11 F= -.28626778E+04 E0= -.28626778E+04  d E =-.286268E+04
  12 F= -.28626845E+04 E0= -.28626845E+04  d E =-.286268E+04
  13 F= -.28626702E+04 E0= -.28626702E+04  d E =-.286267E+04
  14 F= -.28626952E+04 E0= -.28626952E+04  d E =-.286270E+04
  15 F= -.28626938E+04 E0= -.28626938E+04  d E =-.286269E+04
  16 F= -.28627124E+04 E0= -.28627124E+04  d E =-.286271E+04
  17 F= -.28627174E+04 E0= -.28627174E+04  d E =-.286272E+04
  18 F= -.28627369E+04 E0= -.28627369E+04  d E =-.286274E+04
  19 F= -.28627385E+04 E0= -.28627385E+04  d E =-.286274E+04
  20 F= -.28627731E+04 E0= -.28627731E+04  d E =-.286277E+04
  21 F= -.28627507E+04 E0= -.28627507E+04  d E =-.286275E+04
  22 F= -.28627935E+04 E0= -.28627935E+04  d E =-.286279E+04
  23 F= -.28628114E+04 E0= -.28628114E+04  d E =-.286281E+04
  24 F= -.28628287E+04 E0= -.28628287E+04  d E =-.286283E+04
  25 F= -.28628493E+04 E0= -.28628493E+04  d E =-.286285E+04
  26 F= -.28628574E+04 E0= -.28628574E+04  d E =-.286286E+04
  27 F= -.28628688E+04 E0= -.28628688E+04  d E =-.286287E+04
  28 F= -.28628755E+04 E0= -.28628755E+04  d E =-.286288E+04
  29 F= -.28628788E+04 E0= -.28628788E+04  d E =-.286288E+04
  30 F= -.28628846E+04 E0= -.28628846E+04  d E =-.286288E+04
  31 F= -.28628877E+04 E0= -.28628877E+04  d E =-.286289E+04
  32 F= -.28628904E+04 E0= -.28628904E+04  d E =-.286289E+04
  33 F= -.28628729E+04 E0= -.28628729E+04  d E =-.286287E+04
  34 F= -.28628951E+04 E0= -.28628951E+04  d E =-.286290E+04
  35 F= -.28628985E+04 E0= -.28628985E+04  d E =-.286290E+04
  36 F= -.28629057E+04 E0= -.28629057E+04  d E =-.286291E+04
  37 F= -.28629527E+04 E0= -.28629527E+04  d E =-.286295E+04
  38 F= -.28627583E+04 E0= -.28627583E+04  d E =-.286276E+04
  39 F= -.28629797E+04 E0= -.28629797E+04  d E =-.286298E+04
  40 F= -.28630412E+04 E0= -.28630412E+04  d E =-.286304E+04
  41 F= -.28631068E+04 E0= -.28631068E+04  d E =-.286311E+04
  42 F= -.28631340E+04 E0= -.28631340E+04  d E =-.286313E+04
  43 F= -.28632215E+04 E0= -.28632215E+04  d E =-.286322E+04
  44 F= -.28633260E+04 E0= -.28633260E+04  d E =-.286333E+04
  45 F= -.28633730E+04 E0= -.28633730E+04  d E =-.286337E+04
  46 F= -.28633967E+04 E0= -.28633967E+04  d E =-.286340E+04
  47 F= -.28634140E+04 E0= -.28634140E+04  d E =-.286341E+04
  48 F= -.28634339E+04 E0= -.28634339E+04  d E =-.286343E+04
  49 F= -.28634426E+04 E0= -.28634426E+04  d E =-.286344E+04
  50 F= -.28634493E+04 E0= -.28634493E+04  d E =-.286345E+04
  51 F= -.28634521E+04 E0= -.28634521E+04  d E =-.286345E+04
  52 F= -.28634544E+04 E0= -.28634544E+04  d E =-.286345E+04
  53 F= -.28633727E+04 E0= -.28633727E+04  d E =-.286337E+04
  54 F= -.28634553E+04 E0= -.28634553E+04  d E =-.286346E+04
   1 F= -.28634572E+04 E0= -.28634572E+04  d E =-.344213E-17

       N       E                     dE             d eps       ncg     rms          rms(c)
DAV:   1    -0.286356397967E+04   -0.28636E+04   -0.59576E+00   760   0.375E+00    0.385E+00
DAV:   2    -0.286347536137E+04    0.88618E-01   -0.40625E-01   760   0.119E+00    0.110E+00
DAV:   3    -0.286345728240E+04    0.18079E-01   -0.96191E-02   768   0.603E-01    0.641E-01
DAV:   4    -0.286345702908E+04    0.25333E-03   -0.39743E-02   992   0.314E-01    0.302E-01
DAV:   5    -0.286345725289E+04   -0.22382E-03   -0.40823E-03   792   0.112E-01    0.298E-01
DAV:   6    -0.286345717980E+04    0.73096E-04   -0.75136E-04   592   0.428E-02
   1 F= -.28634572E+04 E0= -.28634572E+04  d E =-.344213E-17

  free  energy   TOTEN  =     -2863.45717980 eV
  energy  without entropy=    -2863.45717980  energy(sigma->0) =    -2863.45717980
```

It started from an earlier relaxed structure of charge −3, whose atoms had ended in other places. In 56 steps F fell by 1.07 eV, E0 ended at −2863.4572 eV, and the largest force ended at 0.048 eV/Å. Its electrons are even in number, and this run had no unpaired spins.

Its atoms are Cl 1 to 8, I 9 to 39 and Au 40 to 80. These are the relaxed atoms nearest to the defect, and any others that moved far.

| Atom | From the defect (Å) | Offset x, y, z (Å) | Moved (Å) |
|---|---|---|---|
| Au48 (the defect's) | 0.00 | 0.00 0.00 0.00 | 0.29 |
| Au46 | 2.61 | 0.50 1.49 −2.08 | 0.21 |
| I11 | 2.62 | −0.62 −1.54 2.03 | 1.21 |
| Au56 | 2.62 | −0.40 −1.07 −2.36 | 0.33 |
| Au55 | 3.78 | 2.34 −2.09 −2.10 | 0.09 |
| I18 | 3.81 | 0.77 2.88 2.37 | 0.34 |
| Au68 | 3.84 | −2.27 2.34 −2.03 | 0.32 |
| Au51 | 3.93 | −3.27 −0.38 −2.15 | 0.13 |
| Au52 | 3.96 | 3.29 0.74 −2.08 | 0.10 |
| Cl2 | 4.01 | 1.90 −3.52 −0.22 | 0.05 |
| Cl8 | 4.14 | −1.87 3.70 −0.07 | 0.39 |
| I23 | 4.21 | 3.10 −0.70 2.76 | 0.25 |
| I16 | 4.28 | −3.84 −1.89 −0.09 | 0.19 |
| Cl3 | 4.37 | −3.13 1.14 2.83 | 0.35 |
| Au57 | 4.40 | 0.85 −0.51 4.29 | 0.79 |
| Au50 | 5.05 | −1.70 0.68 4.71 | 0.31 |
| Au79 | 5.72 | −1.54 5.18 −1.88 | 0.39 |
| Au62 | 5.94 | −2.36 −3.94 3.77 | 1.74 |
| Au58 | 6.05 | −0.24 −3.17 5.14 | 0.88 |
| Au40 | 6.42 | −2.57 −2.00 5.53 | 0.92 |
| I34 | 6.69 | 0.69 −6.07 2.73 | 0.41 |
| I21 | 7.66 | 1.99 −3.36 6.59 | 0.39 |
| Au49 | 7.81 | −0.73 −6.01 4.94 | 0.30 |
| I38 | 7.92 | −1.14 6.84 −3.81 | 0.49 |

VASP's levels round the last filled one were these, in eV.

```
 k-point     1 :       0.2300    0.2700   -0.2080
  band No.  band energies     occupation
    358       3.1215      2.00000
    359       3.1938      2.00000
    360       3.2538      2.00000
    361       3.3447      2.00000
    362       3.3884      2.00000
    363       3.6079      2.00000
    364       5.2500      0.00000
    365       5.3545      0.00000
    366       5.4474      0.00000
    367       5.4946      0.00000
    368       5.5284      0.00000
    369       5.5501      0.00000
```

The mean potential at the atoms differs from the perfect cell's so that +0.021 eV is added to each, and the perfect cell's highest filled level, 3.425 eV, is taken away. The shares are from VASP's projections on the atoms.

| Band | Level (eV) | Filling | Atoms spanned | Largest shares |
|---|---|---|---|---|
| 363 | 0.20 | 1.00 | 19.5 | Au49 13%, Au58 10%, I11 7% |
| 364 | 1.85 | 0.00 | 23.1 | Au56 13%, Au48 8%, Au46 6% |

VASP's potentials at the atoms were these, in eV.

```
       1 -94.2284       2 -95.8214       3 -95.6909       4 -95.8340       5 -95.7503
       6 -95.9563       7 -95.7252       8 -95.8955       9 -97.6639      10 -97.4732
      11 -96.6186      12 -97.6395      13 -97.6715      14 -97.6303      15 -97.3659
      16 -97.6210      17 -97.5651      18 -97.6396      19 -97.5420      20 -97.5799
      21 -97.3532      22 -97.5308      23 -97.2792      24 -97.6646      25 -97.5957
      26 -97.5597      27 -97.6342      28 -97.6980      29 -97.2800      30 -97.4203
      31 -97.5749      32 -97.7574      33 -97.6569      34 -97.5846      35 -97.2131
      36 -97.7673      37 -97.5791      38 -97.8997      39 -97.5829      40 -73.9300
      41 -74.6174      42 -74.6750      43 -74.6468      44 -74.4586      45 -74.3850
      46 -74.1708      47 -74.6133      48 -73.9025      49 -74.2974      50 -74.4934
      51 -74.6189      52 -74.5759      53 -74.3272      54 -74.4653      55 -74.5902
      56 -74.2173      57 -74.0380      58 -73.9458      59 -74.5633      60 -74.6350
      61 -74.6313      62 -73.7904      63 -74.5948      64 -74.5928      65 -74.4200
      66 -74.5192      67 -74.6741      68 -74.5469      69 -74.5619      70 -74.5318
      71 -74.5754      72 -74.6356      73 -74.6075      74 -74.5184      75 -74.6454
      76 -74.6654      77 -74.6121      78 -74.6291      79 -74.6527      80 -74.6333
```

Cl1, 8.0 Å away, lies 1.5 V from the far atoms' median. So the alignment leaves out Cl1 and Au49.

The point-charge model gives +0.815 eV for the images. Beyond 6.71 Å the 36 remaining far atoms' potentials differ from the model's by −0.068 V, with a scatter of 0.143 V. So E_corr = 0.815 − (−2)(−0.068) = +0.679 eV.

E_defect − E_perfect = −2863.4572 − (−2847.9350) = −15.522 eV.

With the second sampling of k the same atoms gave this.

```
   1 F= -.28634942E+04 E0= -.28634942E+04  d E =-.435342E-20
```

There the difference is −2863.4942 − (−2847.9770) = −15.517 eV. The error bar is √(0.005² + 0.286² + 0.001²), which is rounded to 0.29 eV.

Against the pure elements, with E_F = 0, E_f = −15.522 + (0.679) − (−50.386) + (−24.341) + (−2)(3.226) = 4.75 ± 0.29 eV. It becomes 4.75 − (−0.02) + (−0.07) = 4.70 eV when Cl-rich and 4.75 − (0.00) + (−0.08) = 4.67 eV when Cl-poor.

Another start ended at nearly the same energy.

```
1 F= -.28634582E+04 E0= -.28634582E+04  d E =-.198743E-12
```

Another start, from the atoms of charge −1, ended at nearly the same energy.

```
1 F= -.28634430E+04 E0= -.28634430E+04  d E =-.598248E-15
```

##### Charge −3, from the atoms of charge −4

VASP printed this energy after each step of the relaxation, in eV, and then these last iterations.

```
   1 F= -.28581610E+04 E0= -.28581610E+04  d E =-.158161E-05  mag=     1.0000
   1 F= -.28582407E+04 E0= -.28582407E+04  d E =-.285824E+04  mag=     0.9999
   2 F= -.28582910E+04 E0= -.28582910E+04  d E =-.285829E+04  mag=     1.0000
   3 F= -.28583155E+04 E0= -.28583155E+04  d E =-.285832E+04  mag=     1.0001
   4 F= -.28583319E+04 E0= -.28583319E+04  d E =-.285833E+04  mag=     1.0000
   5 F= -.28583480E+04 E0= -.28583480E+04  d E =-.285835E+04  mag=     1.0000
   6 F= -.28583493E+04 E0= -.28583493E+04  d E =-.285835E+04  mag=     1.0001
   7 F= -.28583675E+04 E0= -.28583675E+04  d E =-.285837E+04  mag=     1.0000
   8 F= -.28583747E+04 E0= -.28583747E+04  d E =-.285837E+04  mag=     1.0000
   9 F= -.28583828E+04 E0= -.28583828E+04  d E =-.285838E+04  mag=     1.0001
  10 F= -.28583752E+04 E0= -.28583752E+04  d E =-.285838E+04  mag=     1.0001
  11 F= -.28583929E+04 E0= -.28583929E+04  d E =-.285839E+04  mag=     1.0001
  12 F= -.28583964E+04 E0= -.28583964E+04  d E =-.285840E+04  mag=     1.0000
  13 F= -.28583998E+04 E0= -.28583998E+04  d E =-.285840E+04  mag=     1.0000
  14 F= -.28583976E+04 E0= -.28583976E+04  d E =-.285840E+04  mag=     1.0001
  15 F= -.28584064E+04 E0= -.28584064E+04  d E =-.285841E+04  mag=     1.0000
  16 F= -.28584063E+04 E0= -.28584063E+04  d E =-.285841E+04  mag=     1.0000
  17 F= -.28584093E+04 E0= -.28584093E+04  d E =-.285841E+04  mag=     1.0000
  18 F= -.28584140E+04 E0= -.28584140E+04  d E =-.285841E+04  mag=     1.0001
  19 F= -.28584386E+04 E0= -.28584386E+04  d E =-.285844E+04  mag=     0.9999
  20 F= -.28584609E+04 E0= -.28584609E+04  d E =-.285846E+04  mag=     1.0000
  21 F= -.28584816E+04 E0= -.28584816E+04  d E =-.285848E+04  mag=     1.0000
  22 F= -.28585287E+04 E0= -.28585287E+04  d E =-.285853E+04  mag=     1.0000
  23 F= -.28585003E+04 E0= -.28585003E+04  d E =-.285850E+04  mag=     1.0000
  24 F= -.28585582E+04 E0= -.28585582E+04  d E =-.285856E+04  mag=     1.0000
  25 F= -.28585910E+04 E0= -.28585910E+04  d E =-.285859E+04  mag=     1.0000
  26 F= -.28586003E+04 E0= -.28586003E+04  d E =-.285860E+04  mag=     1.0000
  27 F= -.28586254E+04 E0= -.28586254E+04  d E =-.285863E+04  mag=     1.0000
  28 F= -.28586436E+04 E0= -.28586436E+04  d E =-.285864E+04  mag=     1.0000
  29 F= -.28586368E+04 E0= -.28586368E+04  d E =-.285864E+04  mag=     1.0000
  30 F= -.28586666E+04 E0= -.28586666E+04  d E =-.285867E+04  mag=     1.0000
  31 F= -.28586724E+04 E0= -.28586724E+04  d E =-.285867E+04  mag=     1.0000
  32 F= -.28586868E+04 E0= -.28586868E+04  d E =-.285869E+04  mag=     1.0000
  33 F= -.28586713E+04 E0= -.28586713E+04  d E =-.285867E+04  mag=     1.0000
  34 F= -.28587090E+04 E0= -.28587090E+04  d E =-.285871E+04  mag=     1.0000
  35 F= -.28587188E+04 E0= -.28587188E+04  d E =-.285872E+04  mag=     1.0000
  36 F= -.28587123E+04 E0= -.28587123E+04  d E =-.285871E+04  mag=     1.0000
  37 F= -.28587381E+04 E0= -.28587381E+04  d E =-.285874E+04  mag=     1.0000
  38 F= -.28587475E+04 E0= -.28587475E+04  d E =-.285875E+04  mag=     1.0000
  39 F= -.28587653E+04 E0= -.28587653E+04  d E =-.285877E+04  mag=     1.0000
  40 F= -.28587681E+04 E0= -.28587681E+04  d E =-.285877E+04  mag=     1.0000
  41 F= -.28587844E+04 E0= -.28587844E+04  d E =-.285878E+04  mag=     1.0000
  42 F= -.28587929E+04 E0= -.28587929E+04  d E =-.285879E+04  mag=     1.0000
  43 F= -.28587968E+04 E0= -.28587968E+04  d E =-.285880E+04  mag=     1.0000
  44 F= -.28588008E+04 E0= -.28588008E+04  d E =-.285880E+04  mag=     1.0000
  45 F= -.28588048E+04 E0= -.28588048E+04  d E =-.285880E+04  mag=     1.0000
  46 F= -.28588075E+04 E0= -.28588075E+04  d E =-.285881E+04  mag=     1.0000
  47 F= -.28588039E+04 E0= -.28588039E+04  d E =-.285880E+04  mag=     1.0000
  48 F= -.28588097E+04 E0= -.28588097E+04  d E =-.285881E+04  mag=     1.0000
  49 F= -.28588085E+04 E0= -.28588085E+04  d E =-.285881E+04  mag=     1.0000
  50 F= -.28588138E+04 E0= -.28588138E+04  d E =-.285881E+04  mag=     1.0000
   1 F= -.28588142E+04 E0= -.28588142E+04  d E =-.118420E-11  mag=     1.0000

       N       E                     dE             d eps       ncg     rms          rms(c)
...
DAV:   4    -0.285881423637E+04    0.88643E-02   -0.22238E-01  2040   0.832E-01    0.698E-01
DAV:   5    -0.285881587229E+04   -0.16359E-02   -0.35569E-02  1600   0.351E-01    0.764E-01
DAV:   6    -0.285881517159E+04    0.70070E-03   -0.40576E-03  1704   0.113E-01    0.500E-01
DAV:   7    -0.285881452022E+04    0.65137E-03   -0.11398E-03  1480   0.801E-02    0.230E-01
DAV:   8    -0.285881427501E+04    0.24521E-03   -0.10566E-03  1328   0.861E-02    0.508E-02
DAV:   9    -0.285881424503E+04    0.29985E-04   -0.42509E-04   864   0.468E-02
   1 F= -.28588142E+04 E0= -.28588142E+04  d E =-.118420E-11  mag=     1.0000

  free  energy   TOTEN  =     -2858.81424503 eV
  energy  without entropy=    -2858.81424503  energy(sigma->0) =    -2858.81424503
```

It started from an earlier relaxed structure of charge −4, whose atoms had ended in other places. In 52 steps F fell by 0.65 eV, E0 ended at −2858.8142 eV, and the largest force ended at 0.029 eV/Å. The cell's moment is 1.00 μB.

Its atoms are Cl 1 to 8, I 9 to 39 and Au 40 to 80. These are the relaxed atoms nearest to the defect, and any others that moved far or hold much spin, with the moments that VASP found in their spheres.

| Atom | From the defect (Å) | Offset x, y, z (Å) | Moved (Å) | Moment (μB) |
|---|---|---|---|---|
| Au48 (the defect's) | 0.00 | 0.00 0.00 0.00 | 0.82 | 0.01 |
| I11 | 2.66 | −0.44 −1.31 2.27 | 1.76 | 0.00 |
| Au46 | 2.69 | 1.06 1.29 −2.10 | 0.31 | 0.01 |
| Au56 | 2.72 | 0.79 −1.45 −2.16 | 0.46 | 0.01 |
| Au52 | 2.78 | 2.72 −0.17 −0.55 | 2.12 | 0.05 |
| Au51 | 3.04 | −2.29 −0.70 −1.87 | 0.25 | 0.00 |
| Au68 | 3.27 | −1.59 2.20 −1.82 | 0.26 | 0.00 |
| Cl8 | 3.78 | −0.99 3.65 0.00 | 0.16 | 0.00 |
| Cl3 | 3.83 | −2.27 1.71 2.56 | 1.05 | 0.00 |
| I16 | 3.91 | −3.07 −2.42 −0.06 | 0.34 | 0.00 |
| I23 | 4.25 | 3.62 −1.16 1.89 | 0.76 | 0.11 |
| I18 | 4.28 | 1.87 2.71 2.73 | 0.16 | 0.00 |
| Au50 | 4.41 | −0.34 0.38 4.38 | 0.43 | 0.00 |
| I17 | 4.55 | −1.97 0.80 −4.02 | 0.13 | 0.00 |
| I9 | 5.08 | 4.76 1.78 −0.21 | 0.34 | 0.03 |
| Au45 | 5.22 | 3.15 0.80 4.08 | 1.56 | 0.05 |
| I20 | 5.64 | 4.01 −1.08 −3.81 | 0.43 | 0.01 |
| Au57 | 5.84 | 1.89 −1.30 5.37 | 1.00 | 0.04 |
| Au62 | 5.95 | −1.27 −4.12 4.10 | 1.89 | 0.00 |
| Au40 | 6.21 | −0.70 −2.09 5.80 | 1.39 | 0.00 |
| Au44 | 6.24 | 3.66 −2.89 4.16 | 1.77 | 0.15 |
| Au63 | 6.51 | 5.18 3.16 −2.36 | 0.32 | 0.01 |
| Au58 | 6.68 | 1.12 −3.99 5.24 | 0.73 | 0.00 |
| I30 | 6.74 | −3.44 −5.04 2.88 | 0.42 | 0.00 |

VASP's levels round the last filled one were these, in eV.

```
 spin component 1
 k-point     1 :       0.2300    0.2700   -0.2080
  band No.  band energies     occupation
    359       3.1576      1.00000
    360       3.2150      1.00000
    361       3.2872      1.00000
    362       3.3424      1.00000
    363       3.5607      1.00000
    364       3.9169      1.00000
    365       4.9342      0.00000
    366       5.2215      0.00000
    367       5.2583      0.00000
    368       5.3828      0.00000
    369       5.4097      0.00000
    370       5.5418      0.00000
 spin component 2
 k-point     1 :       0.2300    0.2700   -0.2080
  band No.  band energies     occupation
    358       3.1055      1.00000
    359       3.1715      1.00000
    360       3.2375      1.00000
    361       3.3229      1.00000
    362       3.3630      1.00000
    363       3.6027      1.00000
    364       4.1463      0.00000
    365       4.9549      0.00000
    366       5.2340      0.00000
    367       5.2814      0.00000
    368       5.3925      0.00000
    369       5.4184      0.00000
```

The mean potential at the atoms differs from the perfect cell's so that +0.004 eV is added to each, and the perfect cell's highest filled level, 3.425 eV, is taken away. The shares are from VASP's projections on the atoms.

| Spin | Band | Level (eV) | Filling | Atoms spanned | Largest shares |
|---|---|---|---|---|---|
| up | 363 | 0.14 | 1.00 | 23.4 | Au49 11%, Au70 6%, Au57 6% |
| up | 364 | 0.50 | 1.00 | 13.4 | Au44 16%, I23 12%, I21 10% |
| up | 365 | 1.51 | 0.00 | 19.3 | Au68 12%, Au48 8%, Au56 8% |
| up | 366 | 1.80 | 0.00 | 40.8 | Au51 7%, Au56 5%, Au46 4% |
| up | 367 | 1.84 | 0.00 | 35.4 | Au49 6%, I15 5%, Au58 5% |
| down | 363 | 0.18 | 1.00 | 23 | Au49 10%, Au45 7%, I23 6% |
| down | 364 | 0.72 | 0.00 | 12.6 | Au44 19%, I23 12%, I21 10% |
| down | 365 | 1.53 | 0.00 | 20.3 | Au68 12%, Au48 8%, Au56 8% |
| down | 366 | 1.81 | 0.00 | 37.9 | Au51 8%, Au46 5%, Au56 4% |
| down | 367 | 1.86 | 0.00 | 34.5 | I15 6%, Au49 6%, Au58 6% |

VASP's potentials at the atoms were these, in eV.

```
       1 -94.3272       2 -95.8822       3 -94.7834       4 -95.9016       5 -95.7661
       6 -95.9468       7 -95.7482       8 -95.9955       9 -97.2423      10 -97.4804
      11 -97.0439      12 -96.9774      13 -97.7527      14 -97.2866      15 -97.4004
      16 -97.8327      17 -97.8195      18 -97.5394      19 -97.2613      20 -96.7235
      21 -96.8308      22 -97.6080      23 -96.9120      24 -97.7873      25 -97.6209
      26 -97.6153      27 -97.6023      28 -97.7836      29 -97.4354      30 -97.4755
      31 -97.6642      32 -97.7079      33 -97.6558      34 -97.7258      35 -97.3047
      36 -97.9289      37 -97.6411      38 -97.8470      39 -97.6729      40 -74.1614
      41 -74.3313      42 -74.8391      43 -74.7796      44 -74.4681      45 -73.9806
      46 -74.4523      47 -74.6326      48 -74.2837      49 -74.5087      50 -74.3546
      51 -74.7422      52 -74.2464      53 -74.3739      54 -74.2156      55 -74.6628
      56 -74.3577      57 -74.3242      58 -74.1597      59 -74.6653      60 -74.6925
      61 -74.4929      62 -73.7873      63 -74.4843      64 -74.6744      65 -74.2214
      66 -74.3470      67 -74.7488      68 -74.9218      69 -74.4621      70 -74.5384
      71 -74.4429      72 -74.7295      73 -74.5047      74 -74.4639      75 -74.7573
      76 -74.7166      77 -74.6122      78 -74.6190      79 -74.7548      80 -74.7336
```

The point-charge model gives +1.833 eV for the images. Beyond 6.71 Å the 39 far atoms' potentials differ from the model's by −0.213 V, with a scatter of 0.350 V. So E_corr = 1.833 − (−3)(−0.213) = +1.194 eV.

E_defect − E_perfect = −2858.8142 − (−2847.9350) = −10.879 eV.

With the second sampling of k the same atoms gave this.

```
   1 F= -.28588577E+04 E0= -.28588577E+04  d E =-.805970E-14  mag=     1.0000
```

There the difference is −2858.8577 − (−2847.9770) = −10.881 eV. The error bar is √(0.001² + 1.050² + 0.001²), which is rounded to 1.05 eV.

Against the pure elements, with E_F = 0, E_f = −10.879 + (1.194) − (−50.386) + (−24.341) + (−3)(3.226) = 6.68 ± 1.05 eV. It becomes 6.68 − (−0.02) + (−0.07) = 6.63 eV when Cl-rich and 6.68 − (0.00) + (−0.08) = 6.61 eV when Cl-poor.

Another start, from the atoms of charge −2, ended at nearly the same energy.

```
1 F= -.28588235E+04 E0= -.28588235E+04  d E =-.837918E-11  mag=     1.0000
```

##### Charge −3, another start

VASP printed this energy after each step of the relaxation, in eV, and then these last iterations.

```
   1 F= -.28558374E+04 E0= -.28558346E+04  d E =-.550026E-02  mag=     1.1891
   1 F= -.28562716E+04 E0= -.28562714E+04  d E =-.285627E+04  mag=     0.9978
   2 F= -.28566030E+04 E0= -.28566030E+04  d E =-.285660E+04  mag=     0.9995
   3 F= -.28568641E+04 E0= -.28568641E+04  d E =-.285686E+04  mag=     1.0001
   4 F= -.28569010E+04 E0= -.28569010E+04  d E =-.285690E+04  mag=     1.0002
   5 F= -.28570684E+04 E0= -.28570684E+04  d E =-.285707E+04  mag=     1.0002
   6 F= -.28571799E+04 E0= -.28571799E+04  d E =-.285718E+04  mag=     1.0000
   7 F= -.28572762E+04 E0= -.28572762E+04  d E =-.285728E+04  mag=     1.0001
   8 F= -.28572872E+04 E0= -.28572872E+04  d E =-.285729E+04  mag=     1.0000
   9 F= -.28574065E+04 E0= -.28574065E+04  d E =-.285741E+04  mag=     1.0000
  10 F= -.28574473E+04 E0= -.28574473E+04  d E =-.285745E+04  mag=     1.0000
  11 F= -.28574826E+04 E0= -.28574826E+04  d E =-.285748E+04  mag=     1.0000
  12 F= -.28575308E+04 E0= -.28575308E+04  d E =-.285753E+04  mag=     1.0001
  13 F= -.28575560E+04 E0= -.28575560E+04  d E =-.285756E+04  mag=     0.9999
  14 F= -.28576004E+04 E0= -.28576004E+04  d E =-.285760E+04  mag=     1.0001
  15 F= -.28576351E+04 E0= -.28576351E+04  d E =-.285764E+04  mag=     1.0002
  16 F= -.28576681E+04 E0= -.28576681E+04  d E =-.285767E+04  mag=     1.0000
  17 F= -.28576874E+04 E0= -.28576874E+04  d E =-.285769E+04  mag=     0.9999
  18 F= -.28577112E+04 E0= -.28577112E+04  d E =-.285771E+04  mag=     1.0000
  19 F= -.28577349E+04 E0= -.28577349E+04  d E =-.285773E+04  mag=     1.0000
  20 F= -.28577617E+04 E0= -.28577617E+04  d E =-.285776E+04  mag=     1.0000
  21 F= -.28577789E+04 E0= -.28577789E+04  d E =-.285778E+04  mag=     1.0000
  22 F= -.28577735E+04 E0= -.28577735E+04  d E =-.285777E+04  mag=     1.0000
  23 F= -.28577927E+04 E0= -.28577927E+04  d E =-.285779E+04  mag=     1.0000
  24 F= -.28577936E+04 E0= -.28577936E+04  d E =-.285779E+04  mag=     1.0000
  25 F= -.28577977E+04 E0= -.28577977E+04  d E =-.285780E+04  mag=     1.0000
  26 F= -.28577983E+04 E0= -.28577983E+04  d E =-.285780E+04  mag=     1.0000
   1 F= -.28577989E+04 E0= -.28577989E+04  d E =-.219809E-08  mag=     1.0000

       N       E                     dE             d eps       ncg     rms          rms(c)
...
DAV:   2    -0.285782700438E+04    0.16716E+00   -0.82635E-01  1504   0.156E+00    0.170E+00
DAV:   3    -0.285779716471E+04    0.29840E-01   -0.17154E-01  1552   0.734E-01    0.901E-01
DAV:   4    -0.285779861791E+04   -0.14532E-02   -0.79620E-02  2088   0.422E-01    0.456E-01
DAV:   5    -0.285779905390E+04   -0.43599E-03   -0.76522E-03  1584   0.152E-01    0.439E-01
DAV:   6    -0.285779893465E+04    0.11925E-03   -0.17413E-03  1584   0.603E-02    0.236E-01
DAV:   7    -0.285779889258E+04    0.42071E-04   -0.32815E-04   872   0.400E-02
   1 F= -.28577989E+04 E0= -.28577989E+04  d E =-.219809E-08  mag=     1.0000

  free  energy   TOTEN  =     -2857.79889258 eV
  energy  without entropy=    -2857.79889258  energy(sigma->0) =    -2857.79889258
```

It started from the perfect crystal's positions, slightly shaken. In 28 steps F fell by 1.96 eV, E0 ended at −2857.7989 eV, and the largest force ended at 0.031 eV/Å. The cell's moment is 1.00 μB.

Its atoms are Cl 1 to 8, I 9 to 39 and Au 40 to 80. These are the relaxed atoms nearest to the defect, and any others that moved far or hold much spin, with the moments that VASP found in their spheres.

| Atom | From the defect (Å) | Offset x, y, z (Å) | Moved (Å) | Moment (μB) |
|---|---|---|---|---|
| Au48 (the defect's) | 0.00 | 0.00 0.00 0.00 | 0.93 | 0.06 |
| I11 | 2.63 | −1.06 −1.50 1.88 | 0.98 | 0.00 |
| Au46 | 2.66 | 0.12 1.78 −1.98 | 0.42 | 0.03 |
| Au56 | 2.66 | −1.08 −0.63 −2.35 | 0.28 | 0.06 |
| Au52 | 2.78 | 2.49 0.75 −0.97 | 1.24 | 0.10 |
| Au55 | 3.18 | 1.75 −1.64 −2.09 | 0.11 | 0.05 |
| I23 | 3.57 | 2.58 −0.16 2.46 | 0.27 | 0.00 |
| Cl2 | 3.64 | 1.47 −3.31 −0.29 | 0.25 | 0.01 |
| I18 | 4.10 | 0.41 3.35 2.34 | 0.30 | 0.00 |
| Au68 | 4.25 | −2.59 2.62 −2.12 | 0.55 | 0.04 |
| Au51 | 4.44 | −3.85 0.10 −2.21 | 0.10 | 0.02 |
| Au59 | 4.50 | −1.87 −3.40 −2.28 | 0.28 | 0.00 |
| Au57 | 4.60 | 0.92 0.04 4.51 | 0.20 | 0.00 |
| Cl3 | 4.61 | −3.46 1.47 2.68 | 0.13 | 0.00 |
| Cl8 | 4.71 | −2.33 4.09 −0.16 | 0.42 | 0.01 |
| I9 | 4.80 | 3.80 2.93 −0.02 | 0.53 | 0.06 |
| Cl4 | 5.24 | −2.19 −4.75 −0.33 | 0.34 | 0.00 |
| Au58 | 5.31 | −0.50 −2.59 4.61 | 0.43 | 0.01 |
| Au71 | 5.60 | 5.20 0.11 −2.07 | 0.43 | 0.00 |
| Au69 | 5.95 | −0.99 3.78 4.48 | 0.31 | 0.00 |
| Au40 | 6.19 | −2.92 −1.79 5.15 | 0.53 | 0.01 |
| Au44 | 6.20 | 2.49 −3.46 4.50 | 0.39 | 0.00 |
| Au79 | 6.23 | −2.08 5.52 −2.02 | 0.41 | 0.00 |
| Cl1 | 8.05 | 3.28 2.31 −6.98 | 0.34 | 0.00 |

VASP's levels round the last filled one were these, in eV.

```
 spin component 1
 k-point     1 :       0.2300    0.2700   -0.2080
  band No.  band energies     occupation
    359       3.2036      1.00000
    360       3.2852      1.00000
    361       3.3352      1.00000
    362       3.4631      1.00000
    363       4.2328      1.00000
    364       4.6314      1.00000
    365       5.3000      0.00000
    366       5.3662      0.00000
    367       5.4102      0.00000
    368       5.4493      0.00000
    369       5.5347      0.00000
    370       5.5689      0.00000
 spin component 2
 k-point     1 :       0.2300    0.2700   -0.2080
  band No.  band energies     occupation
    358       3.1383      1.00000
    359       3.2113      1.00000
    360       3.2972      1.00000
    361       3.3481      1.00000
    362       3.5107      1.00000
    363       4.2598      1.00000
    364       4.7886      0.00000
    365       5.3348      0.00000
    366       5.3791      0.00000
    367       5.4250      0.00000
    368       5.4618      0.00000
    369       5.5453      0.00000
```

The mean potential at the atoms differs from the perfect cell's so that +0.005 eV is added to each, and the perfect cell's highest filled level, 3.425 eV, is taken away. The shares are from VASP's projections on the atoms.

| Spin | Band | Level (eV) | Filling | Atoms spanned | Largest shares |
|---|---|---|---|---|---|
| up | 363 | 0.81 | 1.00 | 12.6 | Au58 18%, Au40 14%, I11 8% |
| up | 364 | 1.21 | 1.00 | 17.7 | Au52 14%, Au48 9%, Au56 8% |
| up | 365 | 1.88 | 0.00 | 30.6 | Au68 9%, Au56 7%, Cl8 6% |
| down | 363 | 0.84 | 1.00 | 12.1 | Au58 18%, Au40 14%, I11 9% |
| down | 364 | 1.37 | 0.00 | 17.5 | Au52 14%, Au48 9%, Au56 8% |
| down | 365 | 1.91 | 0.00 | 37.3 | Au68 9%, Cl8 6%, Au56 5% |

VASP's potentials at the atoms were these, in eV.

```
       1 -95.3035       2 -95.5370       3 -95.7345       4 -95.7306       5 -95.8861
       6 -95.9673       7 -95.8788       8 -95.7519       9 -97.3346      10 -97.4423
      11 -96.3153      12 -97.7159      13 -97.6462      14 -97.7997      15 -97.5640
      16 -97.5194      17 -97.4262      18 -97.6679      19 -97.6095      20 -96.4349
      21 -97.0705      22 -97.3057      23 -97.5416      24 -97.6592      25 -97.5448
      26 -97.7192      27 -97.7731      28 -97.7804      29 -97.2995      30 -97.5565
      31 -97.7419      32 -97.7065      33 -97.7155      34 -97.6256      35 -97.0358
      36 -97.8086      37 -97.6714      38 -97.8607      39 -97.6534      40 -73.5452
      41 -74.6314      42 -74.6234      43 -74.5470      44 -74.4434      45 -74.5341
      46 -74.0333      47 -74.4767      48 -73.9366      49 -74.4495      50 -74.4144
      51 -74.6305      52 -73.8473      53 -74.5651      54 -74.5357      55 -74.3264
      56 -74.0000      57 -74.3922      58 -73.6489      59 -74.5130      60 -74.6106
      61 -74.6829      62 -74.2713      63 -74.4962      64 -74.5541      65 -74.6036
      66 -74.5927      67 -74.6313      68 -74.3809      69 -74.5902      70 -74.6509
      71 -74.4809      72 -74.6549      73 -74.6052      74 -74.5422      75 -74.6145
      76 -74.5879      77 -74.6631      78 -74.6931      79 -74.5996      80 -74.5763
```

The point-charge model gives +1.833 eV for the images. Beyond 6.71 Å the 38 far atoms' potentials differ from the model's by −0.111 V, with a scatter of 0.199 V. So E_corr = 1.833 − (−3)(−0.111) = +1.499 eV.

E_defect − E_perfect = −2857.7989 − (−2847.9350) = −9.864 eV.

With the second sampling of k the same atoms gave this.

```
   1 F= -.28578349E+04 E0= -.28578349E+04  d E =-.107752E-13  mag=     1.0000
```

There the difference is −2857.8349 − (−2847.9770) = −9.858 eV. The error bar is √(0.006² + 0.598² + 0.004²), which is rounded to 0.60 eV.

Against the pure elements, with E_F = 0, E_f = −9.864 + (1.499) − (−50.386) + (−24.341) + (−3)(3.226) = 8.00 ± 0.60 eV. It becomes 8.00 − (−0.02) + (−0.07) = 7.95 eV when Cl-rich and 8.00 − (0.00) + (−0.08) = 7.93 eV when Cl-poor. The first start shown for this charge has a formation energy lower by 1.321 eV, and that one counts.

##### Charge −4

VASP printed this energy after each step of the relaxation, in eV, and then these last iterations.

```
   1 F= -.28504271E+04 E0= -.28504200E+04  d E =-.143791E-01
   1 F= -.28510147E+04 E0= -.28510140E+04  d E =-.285101E+04
   2 F= -.28514211E+04 E0= -.28514211E+04  d E =-.285142E+04
   3 F= -.28517709E+04 E0= -.28517709E+04  d E =-.285177E+04
   4 F= -.28519892E+04 E0= -.28519892E+04  d E =-.285199E+04
   5 F= -.28521965E+04 E0= -.28521965E+04  d E =-.285220E+04
   6 F= -.28523651E+04 E0= -.28523651E+04  d E =-.285237E+04
   7 F= -.28524962E+04 E0= -.28524962E+04  d E =-.285250E+04
   8 F= -.28525992E+04 E0= -.28525992E+04  d E =-.285260E+04
   9 F= -.28526689E+04 E0= -.28526689E+04  d E =-.285267E+04
  10 F= -.28527226E+04 E0= -.28527226E+04  d E =-.285272E+04
  11 F= -.28527685E+04 E0= -.28527685E+04  d E =-.285277E+04
  12 F= -.28528143E+04 E0= -.28528143E+04  d E =-.285281E+04
  13 F= -.28528688E+04 E0= -.28528688E+04  d E =-.285287E+04
  14 F= -.28529130E+04 E0= -.28529130E+04  d E =-.285291E+04
  15 F= -.28529699E+04 E0= -.28529699E+04  d E =-.285297E+04
  16 F= -.28530259E+04 E0= -.28530259E+04  d E =-.285303E+04
  17 F= -.28530642E+04 E0= -.28530642E+04  d E =-.285306E+04
  18 F= -.28530887E+04 E0= -.28530887E+04  d E =-.285309E+04
  19 F= -.28530951E+04 E0= -.28530951E+04  d E =-.285310E+04
  20 F= -.28531290E+04 E0= -.28531290E+04  d E =-.285313E+04
  21 F= -.28531430E+04 E0= -.28531430E+04  d E =-.285314E+04
  22 F= -.28531599E+04 E0= -.28531599E+04  d E =-.285316E+04
  23 F= -.28531604E+04 E0= -.28531604E+04  d E =-.285316E+04
  24 F= -.28531930E+04 E0= -.28531930E+04  d E =-.285319E+04
  25 F= -.28532076E+04 E0= -.28532076E+04  d E =-.285321E+04
  26 F= -.28532322E+04 E0= -.28532322E+04  d E =-.285323E+04
  27 F= -.28532499E+04 E0= -.28532499E+04  d E =-.285325E+04
  28 F= -.28532789E+04 E0= -.28532789E+04  d E =-.285328E+04
  29 F= -.28532974E+04 E0= -.28532974E+04  d E =-.285330E+04
  30 F= -.28533202E+04 E0= -.28533202E+04  d E =-.285332E+04
  31 F= -.28533376E+04 E0= -.28533376E+04  d E =-.285334E+04
  32 F= -.28533592E+04 E0= -.28533592E+04  d E =-.285336E+04
  33 F= -.28533900E+04 E0= -.28533900E+04  d E =-.285339E+04
  34 F= -.28534392E+04 E0= -.28534392E+04  d E =-.285344E+04
  35 F= -.28534816E+04 E0= -.28534816E+04  d E =-.285348E+04
  36 F= -.28535032E+04 E0= -.28535032E+04  d E =-.285350E+04
  37 F= -.28535536E+04 E0= -.28535536E+04  d E =-.285355E+04
  38 F= -.28536252E+04 E0= -.28536252E+04  d E =-.285363E+04
  39 F= -.28537024E+04 E0= -.28537024E+04  d E =-.285370E+04
  40 F= -.28537651E+04 E0= -.28537651E+04  d E =-.285377E+04
  41 F= -.28537931E+04 E0= -.28537931E+04  d E =-.285379E+04
  42 F= -.28538661E+04 E0= -.28538661E+04  d E =-.285387E+04
  43 F= -.28539195E+04 E0= -.28539195E+04  d E =-.285392E+04
  44 F= -.28539764E+04 E0= -.28539764E+04  d E =-.285398E+04
  45 F= -.28540053E+04 E0= -.28540053E+04  d E =-.285401E+04
  46 F= -.28540315E+04 E0= -.28540315E+04  d E =-.285403E+04
  47 F= -.28540715E+04 E0= -.28540715E+04  d E =-.285407E+04
  48 F= -.28541200E+04 E0= -.28541200E+04  d E =-.285412E+04
  49 F= -.28541752E+04 E0= -.28541752E+04  d E =-.285418E+04
  50 F= -.28542259E+04 E0= -.28542259E+04  d E =-.285423E+04
  51 F= -.28542622E+04 E0= -.28542622E+04  d E =-.285426E+04
  52 F= -.28542847E+04 E0= -.28542847E+04  d E =-.285428E+04
  53 F= -.28543042E+04 E0= -.28543042E+04  d E =-.285430E+04
  54 F= -.28543146E+04 E0= -.28543146E+04  d E =-.285431E+04
  55 F= -.28543189E+04 E0= -.28543189E+04  d E =-.285432E+04
  56 F= -.28543313E+04 E0= -.28543313E+04  d E =-.285433E+04
  57 F= -.28543370E+04 E0= -.28543370E+04  d E =-.285434E+04
  58 F= -.28543436E+04 E0= -.28543436E+04  d E =-.285434E+04
  59 F= -.28543489E+04 E0= -.28543489E+04  d E =-.285435E+04
   1 F= -.28543489E+04 E0= -.28543489E+04  d E =-.351152E-24

       N       E                     dE             d eps       ncg     rms          rms(c)
DAV:   1    -0.285434889484E+04   -0.28543E+04   -0.12944E-04   424   0.371E-02    0.224E-02
DAV:   2    -0.285434889184E+04    0.30001E-05   -0.59018E-05   400   0.193E-02    0.141E-02
DAV:   3    -0.285434888955E+04    0.22932E-05   -0.95261E-06   400   0.779E-03    0.147E-02
DAV:   4    -0.285434888764E+04    0.19094E-05   -0.50892E-06   400   0.647E-03
   1 F= -.28543489E+04 E0= -.28543489E+04  d E =-.351152E-24

  free  energy   TOTEN  =     -2854.34888764 eV
  energy  without entropy=    -2854.34888764  energy(sigma->0) =    -2854.34888764
```

It started from the perfect crystal's positions, slightly shaken. In 61 steps F fell by 3.92 eV, E0 ended at −2854.3489 eV, and the largest force ended at 0.060 eV/Å. Its electrons are even in number, and this run had no unpaired spins.

Its atoms are Cl 1 to 8, I 9 to 39 and Au 40 to 80. These are the relaxed atoms nearest to the defect, and any others that moved far.

| Atom | From the defect (Å) | Offset x, y, z (Å) | Moved (Å) |
|---|---|---|---|
| Au48 (the defect's) | 0.00 | 0.00 0.00 0.00 | 0.57 |
| Au56 | 2.63 | −0.59 −0.92 −2.39 | 0.31 |
| Au46 | 2.64 | 0.39 1.58 −2.07 | 0.36 |
| I11 | 2.65 | −0.74 −1.31 2.18 | 1.16 |
| I23 | 3.20 | 2.90 −0.23 1.32 | 1.27 |
| Au52 | 3.23 | 2.92 0.38 −1.34 | 0.97 |
| Au55 | 3.64 | 2.15 −2.16 −1.99 | 0.26 |
| Au51 | 3.98 | −3.36 −0.02 −2.13 | 0.15 |
| Cl2 | 4.04 | 1.66 −3.68 −0.16 | 0.36 |
| Au68 | 4.09 | −2.33 2.61 −2.12 | 0.33 |
| I18 | 4.21 | 0.84 3.18 2.63 | 0.22 |
| I16 | 4.25 | −3.97 −1.53 −0.05 | 0.06 |
| Cl8 | 4.35 | −1.87 3.92 −0.15 | 0.40 |
| Cl3 | 4.51 | −3.33 1.51 2.65 | 0.38 |
| Au59 | 4.54 | −1.51 −3.61 −2.31 | 0.30 |
| Au45 | 4.69 | 2.26 1.32 3.90 | 1.68 |
| I9 | 4.84 | 3.87 2.87 −0.42 | 0.64 |
| I20 | 4.94 | 2.86 −0.60 −3.98 | 0.31 |
| Au50 | 4.95 | −1.86 1.00 4.48 | 0.31 |
| Cl4 | 5.24 | −1.89 −4.88 −0.31 | 0.36 |
| I22 | 5.28 | −1.07 −2.39 −4.59 | 0.36 |
| Au57 | 5.35 | 1.26 −0.89 5.13 | 0.99 |
| Au44 | 5.39 | 3.20 −2.11 3.79 | 1.95 |
| Au60 | 5.68 | −4.43 −2.62 −2.41 | 0.38 |

VASP's levels round the last filled one were these, in eV.

```
 k-point     1 :       0.2300    0.2700   -0.2080
  band No.  band energies     occupation
    359       3.2485      2.00000
    360       3.3471      2.00000
    361       3.3995      2.00000
    362       3.4438      2.00000
    363       3.6327      2.00000
    364       3.8594      2.00000
    365       5.2279      0.00000
    366       5.2733      0.00000
    367       5.3647      0.00000
    368       5.4171      0.00000
    369       5.4505      0.00000
    370       5.5113      0.00000
```

The mean potential at the atoms differs from the perfect cell's so that −0.002 eV is added to each, and the perfect cell's highest filled level, 3.425 eV, is taken away. The shares are from VASP's projections on the atoms.

| Band | Level (eV) | Filling | Atoms spanned | Largest shares |
|---|---|---|---|---|
| 363 | 0.21 | 1.00 | 18.1 | I23 12%, I11 11%, Au48 10% |
| 364 | 0.43 | 1.00 | 18.1 | I23 12%, Au52 12%, Au44 9% |
| 365 | 1.80 | 0.00 | 42.8 | Au55 5%, Au72 5%, Cl2 4% |
| 366 | 1.85 | 0.00 | 32.9 | Au68 9%, Cl8 7%, Au56 4% |

VASP's potentials at the atoms were these, in eV.

```
       1 -94.2632       2 -95.7751       3 -95.7782       4 -95.8507       5 -95.8651
       6 -96.0531       7 -95.7439       8 -95.9381       9 -97.2358      10 -97.4234
      11 -96.1681      12 -96.9245      13 -97.7510      14 -97.6031      15 -97.3557
      16 -97.6208      17 -97.6912      18 -97.4840      19 -97.3359      20 -97.2522
      21 -96.4629      22 -97.4334      23 -96.4082      24 -97.7894      25 -97.6769
      26 -97.7290      27 -97.7329      28 -97.8270      29 -97.4651      30 -97.4823
      31 -97.6844      32 -97.7969      33 -97.7954      34 -97.6565      35 -97.3083
      36 -97.9036      37 -97.6925      38 -98.0000      39 -97.7614      40 -73.9272
      41 -74.5639      42 -74.8513      43 -74.8026      44 -73.6919      45 -73.6925
      46 -74.0670      47 -74.6297      48 -73.7886      49 -74.4374      50 -74.4392
      51 -74.7763      52 -74.2397      53 -74.3928      54 -74.1931      55 -74.5993
      56 -74.2051      57 -73.9731      58 -74.0227      59 -74.6454      60 -74.7114
      61 -74.6140      62 -73.7972      63 -74.5734      64 -74.6362      65 -74.3836
      66 -74.4832      67 -74.8296      68 -74.7398      69 -74.4798      70 -74.6000
      71 -74.5629      72 -74.8547      73 -74.6767      74 -74.6717      75 -74.8457
      76 -74.7907      77 -74.7550      78 -74.7003      79 -74.7366      80 -74.7545
```

Cl1, 7.9 Å away, lies 1.6 V from the far atoms' median. So the alignment leaves out Cl1 and Au49.

The point-charge model gives +3.258 eV for the images. Beyond 6.71 Å the 34 remaining far atoms' potentials differ from the model's by −0.178 V, with a scatter of 0.327 V. So E_corr = 3.258 − (−4)(−0.178) = +2.547 eV.

E_defect − E_perfect = −2854.3489 − (−2847.9350) = −6.414 eV.

With the second sampling of k the same atoms gave this.

```
   1 F= -.28543841E+04 E0= -.28543841E+04  d E =-.357407E-14
```

There the difference is −2854.3841 − (−2847.9770) = −6.407 eV. The error bar is √(0.007² + 1.307² + 0.020²), which is rounded to 1.31 eV.

Against the pure elements, with E_F = 0, E_f = −6.414 + (2.547) − (−50.386) + (−24.341) + (−4)(3.226) = 9.27 ± 1.31 eV. It becomes 9.27 − (−0.02) + (−0.07) = 9.22 eV when Cl-rich and 9.27 − (0.00) + (−0.08) = 9.20 eV when Cl-poor.

##### Its transition levels

Its lowest states cross where E_F = (4.75 − (1.76))/2 = 1.50 eV, from 0 to −2 and E_F = (6.68 − (4.75))/1 = 1.93 eV, from −2 to −3.

#### The I vacancy, on site I13

##### Charge +1

VASP printed this energy after each step of the relaxation, in eV, and then these last iterations.

```
   1 F= -.28245068E+04 E0= -.28245068E+04  d E =-.460464E-16
   1 F= -.28249048E+04 E0= -.28249048E+04  d E =-.282490E+04
   2 F= -.28247872E+04 E0= -.28247872E+04  d E =-.282479E+04
   3 F= -.28250367E+04 E0= -.28250367E+04  d E =-.282504E+04
   4 F= -.28250813E+04 E0= -.28250813E+04  d E =-.282508E+04
   5 F= -.28250933E+04 E0= -.28250933E+04  d E =-.282509E+04
   6 F= -.28250999E+04 E0= -.28250999E+04  d E =-.282510E+04
   7 F= -.28251048E+04 E0= -.28251048E+04  d E =-.282510E+04
   8 F= -.28251093E+04 E0= -.28251093E+04  d E =-.282511E+04
   9 F= -.28251137E+04 E0= -.28251137E+04  d E =-.282511E+04
  10 F= -.28251164E+04 E0= -.28251164E+04  d E =-.282512E+04
  11 F= -.28251172E+04 E0= -.28251172E+04  d E =-.282512E+04
  12 F= -.28251199E+04 E0= -.28251199E+04  d E =-.282512E+04
  13 F= -.28251113E+04 E0= -.28251113E+04  d E =-.282511E+04
  14 F= -.28251210E+04 E0= -.28251210E+04  d E =-.282512E+04
  15 F= -.28251175E+04 E0= -.28251175E+04  d E =-.282512E+04
  16 F= -.28251226E+04 E0= -.28251226E+04  d E =-.282512E+04
  17 F= -.28251219E+04 E0= -.28251219E+04  d E =-.282512E+04
  18 F= -.28251239E+04 E0= -.28251239E+04  d E =-.282512E+04
  19 F= -.28251230E+04 E0= -.28251230E+04  d E =-.282512E+04
   1 F= -.28251253E+04 E0= -.28251253E+04  d E =-.232979E-14

       N       E                     dE             d eps       ncg     rms          rms(c)
...
DAV:   2    -0.282514987964E+04    0.16669E+00   -0.84273E-01   752   0.169E+00    0.170E+00
DAV:   3    -0.282512447308E+04    0.25407E-01   -0.15238E-01   824   0.815E-01    0.948E-01
DAV:   4    -0.282512539440E+04   -0.92132E-03   -0.86416E-02  1008   0.450E-01    0.422E-01
DAV:   5    -0.282512556258E+04   -0.16818E-03   -0.94572E-03   768   0.178E-01    0.458E-01
DAV:   6    -0.282512538021E+04    0.18237E-03   -0.22859E-03   832   0.674E-02    0.276E-01
DAV:   7    -0.282512531760E+04    0.62613E-04   -0.36946E-04   432   0.424E-02
   1 F= -.28251253E+04 E0= -.28251253E+04  d E =-.232979E-14

  free  energy   TOTEN  =     -2825.12531760 eV
  energy  without entropy=    -2825.12531760  energy(sigma->0) =    -2825.12531760
```

At this charge every ion could keep its nominal one. It started from the perfect crystal's positions, slightly shaken. In 21 steps F fell by 0.62 eV, E0 ended at −2825.1253 eV, and the largest force ended at 0.049 eV/Å. Its electrons are even in number, and this run had no unpaired spins.

Its atoms are Cl 1 to 8, I 9 to 39 and Au 40 to 79. These are the relaxed atoms nearest to the defect, and any others that moved far.

| Atom | From the defect (Å) | Offset x, y, z (Å) | Moved (Å) |
|---|---|---|---|
| Au51 | 2.69 | 0.42 1.39 2.26 | 0.16 |
| Au54 | 2.81 | −0.37 −1.14 2.55 | 0.56 |
| Au70 | 3.70 | 3.04 0.42 2.08 | 0.28 |
| Au55 | 3.76 | −3.05 −0.46 2.15 | 0.29 |
| Au79 | 3.80 | 2.15 −2.34 2.08 | 0.22 |
| Au46 | 3.83 | −2.21 2.33 2.09 | 0.16 |
| I22 | 3.97 | −3.49 −1.89 0.01 | 0.33 |
| I33 | 3.97 | 3.49 1.90 −0.02 | 0.32 |
| I12 | 4.00 | −2.69 0.98 −2.79 | 0.08 |
| I29 | 4.03 | −1.65 3.67 −0.09 | 0.22 |
| I31 | 4.03 | 2.76 −0.84 −2.81 | 0.07 |
| I20 | 4.10 | −0.90 −2.92 −2.74 | 0.03 |
| I25 | 4.12 | 1.73 −3.73 −0.09 | 0.17 |
| Cl1 | 4.25 | 1.01 2.89 −2.95 | 0.06 |

VASP's levels round the last filled one were these, in eV.

```
 k-point     1 :       0.2300    0.2700   -0.2080
  band No.  band energies     occupation
    351       2.9406      2.00000
    352       2.9725      2.00000
    353       3.0338      2.00000
    354       3.1248      2.00000
    355       3.2657      2.00000
    356       3.2883      2.00000
    357       3.5426      0.00000
    358       5.2524      0.00000
    359       5.3042      0.00000
    360       5.4285      0.00000
    361       5.4660      0.00000
    362       5.4818      0.00000
```

The mean potential at the atoms differs from the perfect cell's so that +0.168 eV is added to each, and the perfect cell's highest filled level, 3.425 eV, is taken away. The shares are from VASP's projections on the atoms.

| Band | Level (eV) | Filling | Atoms spanned | Largest shares |
|---|---|---|---|---|
| 356 | 0.03 | 1.00 | 41.8 | Au73 4%, Au57 4%, Au45 4% |
| 357 | 0.29 | 0.00 | 15.4 | Au54 14%, Au51 14%, Au55 8% |

VASP's potentials at the atoms were these, in eV.

```
       1 -95.6914       2 -95.6665       3 -95.7378       4 -95.8253       5 -95.7117
       6 -95.9364       7 -95.7016       8 -96.0059       9 -97.5248      10 -97.5559
      11 -97.4833      12 -97.6284      13 -97.9913      14 -97.5698      15 -97.5970
      16 -97.6403      17 -97.6863      18 -97.8744      19 -97.6289      20 -97.5242
      21 -97.5387      22 -97.9310      23 -97.5557      24 -97.6616      25 -97.7928
      26 -97.4928      27 -97.6302      28 -97.6411      29 -97.9095      30 -97.6347
      31 -97.5970      32 -98.0319      33 -97.9210      34 -97.5257      35 -97.5520
      36 -97.6902      37 -97.5719      38 -97.8389      39 -97.5268      40 -74.5144
      41 -74.4933      42 -74.7066      43 -74.4944      44 -74.4806      45 -74.4901
      46 -75.1836      47 -74.5914      48 -74.4819      49 -74.5265      50 -74.7867
      51 -74.6405      52 -74.5083      53 -74.5336      54 -74.4881      55 -75.2213
      56 -74.5189      57 -74.5099      58 -74.6145      59 -74.6404      60 -74.5479
      61 -74.4934      62 -74.6355      63 -74.7023      64 -74.5097      65 -74.4704
      66 -74.5882      67 -74.8611      68 -74.5163      69 -74.4993      70 -75.1557
      71 -74.6118      72 -74.5146      73 -74.5092      74 -74.6196      75 -74.7546
      76 -74.5028      77 -74.5408      78 -74.8083      79 -75.1574
```

The point-charge model gives +0.204 eV for the images. Beyond 6.71 Å the 39 far atoms' potentials differ from the model's by +0.171 V, with a scatter of 0.060 V. So E_corr = 0.204 − (+1)(0.171) = +0.033 eV.

E_defect − E_perfect = −2825.1253 − (−2847.9350) = 22.810 eV.

With the second sampling of k the same atoms gave this.

```
   1 F= -.28251649E+04 E0= -.28251649E+04  d E =-.445079E-12
```

There the difference is −2825.1649 − (−2847.9770) = 22.812 eV. The error bar is √(0.002² + 0.060² + 0.006²), which is rounded to 0.06 eV.

Against the pure elements, with E_F = 0, E_f = 22.810 + (0.033) + (−24.341) + (+1)(3.226) = 1.73 ± 0.06 eV. It becomes 1.73 + (−0.07) = 1.66 eV when Cl-rich and 1.73 + (−0.08) = 1.65 eV when Cl-poor.

##### Charge 0

VASP printed this energy after each step of the relaxation, in eV, and then these last iterations.

```
   1 F= -.28215189E+04 E0= -.28215189E+04  d E =-.308881E-11  mag=     0.9977
   1 F= -.28215628E+04 E0= -.28215628E+04  d E =-.282156E+04  mag=     0.9999
   2 F= -.28215833E+04 E0= -.28215833E+04  d E =-.282158E+04  mag=     1.0000
   3 F= -.28215945E+04 E0= -.28215945E+04  d E =-.282159E+04  mag=     1.0000
   4 F= -.28215992E+04 E0= -.28215992E+04  d E =-.282160E+04  mag=     1.0000
   5 F= -.28216045E+04 E0= -.28216045E+04  d E =-.282160E+04  mag=     1.0000
   6 F= -.28216077E+04 E0= -.28216077E+04  d E =-.282161E+04  mag=     1.0001
   7 F= -.28216092E+04 E0= -.28216092E+04  d E =-.282161E+04  mag=     1.0000
   8 F= -.28216061E+04 E0= -.28216061E+04  d E =-.282161E+04  mag=     1.0000
   9 F= -.28216104E+04 E0= -.28216104E+04  d E =-.282161E+04  mag=     1.0000
   1 F= -.28216096E+04 E0= -.28216096E+04  d E =-.744788E-11  mag=     1.0000

       N       E                     dE             d eps       ncg     rms          rms(c)
...
DAV:   4    -0.282160984715E+04    0.10841E-01   -0.35187E-01  1968   0.113E+00    0.913E-01
DAV:   5    -0.282161198291E+04   -0.21358E-02   -0.68749E-02  1568   0.568E-01    0.967E-01
DAV:   6    -0.282161079703E+04    0.11859E-02   -0.86079E-03  1728   0.161E-01    0.652E-01
DAV:   7    -0.282160985112E+04    0.94591E-03   -0.25770E-03  1656   0.984E-02    0.303E-01
DAV:   8    -0.282160965784E+04    0.19328E-03   -0.11250E-03  1472   0.685E-02    0.650E-02
DAV:   9    -0.282160964427E+04    0.13571E-04   -0.37396E-04   904   0.379E-02
   1 F= -.28216096E+04 E0= -.28216096E+04  d E =-.744788E-11  mag=     1.0000

  free  energy   TOTEN  =     -2821.60964427 eV
  energy  without entropy=    -2821.60964427  energy(sigma->0) =    -2821.60964427
```

It has 1 electron more than the nominal charges would give. It started from PET-MAD's structure, slightly shaken. In 11 steps F fell by 0.09 eV, E0 ended at −2821.6096 eV, and the largest force ended at 0.032 eV/Å. The cell's moment is 1.00 μB.

Its atoms are Cl 1 to 8, I 9 to 39 and Au 40 to 79. These are the relaxed atoms nearest to the defect, and any others that moved far or hold much spin, with the moments that VASP found in their spheres.

| Atom | From the defect (Å) | Offset x, y, z (Å) | Moved (Å) | Moment (μB) |
|---|---|---|---|---|
| Au51 | 2.65 | 0.31 0.99 2.44 | 0.60 | 0.09 |
| Au54 | 2.83 | −0.50 −1.48 2.36 | 0.26 | 0.12 |
| Au70 | 3.77 | 3.10 0.41 2.12 | 0.23 | 0.04 |
| Au55 | 3.81 | −3.10 −0.48 2.16 | 0.23 | 0.07 |
| Au79 | 3.82 | 2.18 −2.34 2.10 | 0.20 | 0.06 |
| Au46 | 3.86 | −2.23 2.30 2.15 | 0.16 | 0.04 |
| I29 | 4.00 | −1.65 3.64 −0.03 | 0.24 | 0.01 |
| I31 | 4.01 | 2.77 −0.82 −2.79 | 0.06 | 0.00 |
| I12 | 4.02 | −2.71 0.98 −2.80 | 0.06 | 0.00 |
| I33 | 4.02 | 3.54 1.90 0.01 | 0.27 | 0.01 |
| I22 | 4.04 | −3.59 −1.86 −0.03 | 0.23 | 0.02 |
| I20 | 4.10 | −0.92 −2.89 −2.76 | 0.03 | 0.00 |
| I25 | 4.12 | 1.78 −3.72 −0.10 | 0.15 | 0.02 |
| Cl1 | 4.25 | 0.96 2.92 −2.94 | 0.04 | 0.00 |
| Cl2 | 5.38 | −1.08 −3.24 4.15 | 0.44 | 0.02 |

VASP's levels round the last filled one were these, in eV.

```
 spin component 1
 k-point     1 :       0.2300    0.2700   -0.2080
  band No.  band energies     occupation
    352       2.9670      1.00000
    353       3.0413      1.00000
    354       3.1575      1.00000
    355       3.1798      1.00000
    356       3.2278      1.00000
    357       3.5283      1.00000
    358       5.2932      0.00000
    359       5.3414      0.00000
    360       5.3988      0.00000
    361       5.4362      0.00000
    362       5.4728      0.00000
    363       5.5437      0.00000
 spin component 2
 k-point     1 :       0.2300    0.2700   -0.2080
  band No.  band energies     occupation
    351       2.9182      1.00000
    352       2.9746      1.00000
    353       3.0860      1.00000
    354       3.1660      1.00000
    355       3.1816      1.00000
    356       3.2386      1.00000
    357       3.7520      0.00000
    358       5.3115      0.00000
    359       5.3594      0.00000
    360       5.4040      0.00000
    361       5.4528      0.00000
    362       5.4783      0.00000
```

The mean potential at the atoms differs from the perfect cell's so that +0.146 eV is added to each, and the perfect cell's highest filled level, 3.425 eV, is taken away. The shares are from VASP's projections on the atoms.

| Spin | Band | Level (eV) | Filling | Atoms spanned | Largest shares |
|---|---|---|---|---|---|
| up | 357 | 0.25 | 1.00 | 14.5 | Au54 15%, Au51 12%, Au55 9% |
| up | 358 | 2.01 | 0.00 | 47.7 | Au54 6%, Au51 5%, Cl2 4% |
| down | 356 | −0.04 | 1.00 | 68.9 | Au47 3% |
| down | 357 | 0.47 | 0.00 | 12.5 | Au54 18%, Au51 13%, Au55 10% |

E_defect − E_perfect = −2821.6096 − (−2847.9350) = 26.325 eV.

With the second sampling of k the same atoms gave this.

```
   1 F= -.28216528E+04 E0= -.28216528E+04  d E =-.524691E-23  mag=     1.0000
```

There the difference is −2821.6528 − (−2847.9770) = 26.324 eV. The error bar is √(0.001² + 0.002²), which is rounded to 0.01 eV.

Against the pure elements, with E_F = 0, E_f = 26.325 + (−24.341) = 1.98 ± 0.01 eV. It becomes 1.98 + (−0.07) = 1.91 eV when Cl-rich and 1.98 + (−0.08) = 1.91 eV when Cl-poor.

##### Charge −1

VASP printed this energy after each step of the relaxation, in eV, and then these last iterations.

```
   1 F= -.28167852E+04 E0= -.28167852E+04  d E =-.161747E-15
   1 F= -.28176137E+04 E0= -.28176137E+04  d E =-.281761E+04
   2 F= -.28176843E+04 E0= -.28176843E+04  d E =-.281768E+04
   3 F= -.28177042E+04 E0= -.28177042E+04  d E =-.281770E+04
   4 F= -.28177419E+04 E0= -.28177419E+04  d E =-.281774E+04
   5 F= -.28177494E+04 E0= -.28177494E+04  d E =-.281775E+04
   6 F= -.28177556E+04 E0= -.28177556E+04  d E =-.281776E+04
   7 F= -.28177665E+04 E0= -.28177665E+04  d E =-.281777E+04
   8 F= -.28177782E+04 E0= -.28177782E+04  d E =-.281778E+04
   9 F= -.28177805E+04 E0= -.28177805E+04  d E =-.281778E+04
  10 F= -.28178017E+04 E0= -.28178017E+04  d E =-.281780E+04
  11 F= -.28178106E+04 E0= -.28178106E+04  d E =-.281781E+04
  12 F= -.28178183E+04 E0= -.28178183E+04  d E =-.281782E+04
  13 F= -.28178175E+04 E0= -.28178175E+04  d E =-.281782E+04
  14 F= -.28178236E+04 E0= -.28178236E+04  d E =-.281782E+04
  15 F= -.28178242E+04 E0= -.28178242E+04  d E =-.281782E+04
  16 F= -.28178273E+04 E0= -.28178273E+04  d E =-.281783E+04
   1 F= -.28178267E+04 E0= -.28178267E+04  d E =-.501884E-18

       N       E                     dE             d eps       ncg     rms          rms(c)
...
DAV:   4    -0.281782996361E+04    0.52876E-03   -0.79604E-01   968   0.141E+00    0.161E+00
DAV:   5    -0.281783067201E+04   -0.70840E-03   -0.10148E-01   792   0.569E-01    0.144E+00
DAV:   6    -0.281782850254E+04    0.21695E-02   -0.14406E-02   888   0.197E-01    0.867E-01
DAV:   7    -0.281782660410E+04    0.18984E-02   -0.57304E-03   968   0.158E-01    0.374E-01
DAV:   8    -0.281782671872E+04   -0.11462E-03   -0.31286E-03   784   0.765E-02    0.948E-02
DAV:   9    -0.281782673129E+04   -0.12569E-04   -0.24624E-04   440   0.261E-02
   1 F= -.28178267E+04 E0= -.28178267E+04  d E =-.501884E-18

  free  energy   TOTEN  =     -2817.82673129 eV
  energy  without entropy=    -2817.82673129  energy(sigma->0) =    -2817.82673129
```

It has 2 electrons more than the nominal charges would give. It started from the perfect crystal's positions, slightly shaken. In 18 steps F fell by 1.04 eV, E0 ended at −2817.8267 eV, and the largest force ended at 0.032 eV/Å. Its electrons are even in number, and this run had no unpaired spins.

Its atoms are Cl 1 to 8, I 9 to 39 and Au 40 to 79. These are the relaxed atoms nearest to the defect, and any others that moved far.

| Atom | From the defect (Å) | Offset x, y, z (Å) | Moved (Å) |
|---|---|---|---|
| Au51 | 2.63 | 0.26 0.84 2.47 | 0.76 |
| Au54 | 2.86 | −0.52 −1.58 2.33 | 0.28 |
| Au55 | 3.80 | −3.08 −0.47 2.17 | 0.24 |
| Au79 | 3.80 | 2.18 −2.30 2.10 | 0.23 |
| Au70 | 3.82 | 3.14 0.43 2.14 | 0.21 |
| Au46 | 3.89 | −2.25 2.31 2.16 | 0.15 |
| I29 | 3.99 | −1.65 3.64 −0.02 | 0.25 |
| I31 | 4.01 | 2.77 −0.84 −2.77 | 0.07 |
| I12 | 4.01 | −2.70 0.98 −2.80 | 0.06 |
| I33 | 4.04 | 3.56 1.91 0.02 | 0.27 |
| I22 | 4.11 | −3.68 −1.83 −0.03 | 0.14 |
| I20 | 4.12 | −0.96 −2.88 −2.79 | 0.07 |
| I25 | 4.14 | 1.82 −3.72 −0.11 | 0.12 |
| Cl1 | 4.26 | 0.94 2.92 −2.95 | 0.05 |
| Cl2 | 5.54 | −1.14 −3.38 4.24 | 0.63 |

VASP's levels round the last filled one were these, in eV.

```
 k-point     1 :       0.2300    0.2700   -0.2080
  band No.  band energies     occupation
    352       3.0133      2.00000
    353       3.0783      2.00000
    354       3.0941      2.00000
    355       3.2058      2.00000
    356       3.3000      2.00000
    357       3.8079      2.00000
    358       5.2750      0.00000
    359       5.3185      0.00000
    360       5.3649      0.00000
    361       5.4168      0.00000
    362       5.4492      0.00000
    363       5.4940      0.00000
```

The mean potential at the atoms differs from the perfect cell's so that +0.128 eV is added to each, and the perfect cell's highest filled level, 3.425 eV, is taken away. The shares are from VASP's projections on the atoms.

| Band | Level (eV) | Filling | Atoms spanned | Largest shares |
|---|---|---|---|---|
| 357 | 0.51 | 1.00 | 11.9 | Au54 18%, Au55 12%, Au51 11% |
| 358 | 1.98 | 0.00 | 50.2 | Au64 6%, Au76 5%, Au52 3% |

VASP's potentials at the atoms were these, in eV.

```
       1 -95.9002       2 -94.9631       3 -95.9724       4 -95.7853       5 -95.9258
       6 -95.8766       7 -95.8944       8 -95.7792       9 -97.3342      10 -97.5141
      11 -97.6566      12 -97.7928      13 -97.3783      14 -97.5902      15 -97.7934
      16 -97.8430      17 -97.5888      18 -97.6634      19 -97.7877      20 -97.7023
      21 -97.7329      22 -97.5401      23 -97.6625      24 -97.5915      25 -97.4589
      26 -97.7010      27 -97.8410      28 -97.6220      29 -97.6328      30 -97.7649
      31 -97.8146      32 -97.4074      33 -97.6643      34 -97.7494      35 -97.7536
      36 -97.7239      37 -97.7432      38 -97.7042      39 -97.7502      40 -74.7285
      41 -74.7256      42 -74.5287      43 -74.5392      44 -74.6944      45 -74.7032
      46 -74.4401      47 -74.4862      48 -74.7028      49 -74.7427      50 -74.5007
      51 -73.6164      52 -74.7275      53 -74.6966      54 -73.4474      55 -74.3547
      56 -74.6929      57 -74.7077      58 -74.5040      59 -74.6364      60 -74.7325
      61 -74.7135      62 -74.4629      63 -74.5301      64 -74.7178      65 -74.7061
      66 -74.5842      67 -74.5108      68 -74.7111      69 -74.7186      70 -74.4309
      71 -74.5457      72 -74.7474      73 -74.7614      74 -74.5803      75 -74.5652
      76 -74.7325      77 -74.7416      78 -74.5469      79 -74.4185
```

The point-charge model gives +0.204 eV for the images. Beyond 6.71 Å the 38 far atoms' potentials differ from the model's by +0.147 V, with a scatter of 0.063 V. So E_corr = 0.204 − (−1)(0.147) = +0.350 eV.

E_defect − E_perfect = −2817.8267 − (−2847.9350) = 30.108 eV.

With the second sampling of k the same atoms gave this.

```
   1 F= -.28178711E+04 E0= -.28178711E+04  d E =-.487185E-17
```

There the difference is −2817.8711 − (−2847.9770) = 30.106 eV. The error bar is √(0.002² + 0.063² + 0.002²), which is rounded to 0.07 eV.

Against the pure elements, with E_F = 0, E_f = 30.108 + (0.350) + (−24.341) + (−1)(3.226) = 2.89 ± 0.07 eV. It becomes 2.89 + (−0.07) = 2.82 eV when Cl-rich and 2.89 + (−0.08) = 2.82 eV when Cl-poor.

##### Its transition levels

Its lowest states cross where E_F = (1.98 − (1.73))/1 = 0.26 eV, from +1 to 0 and E_F = (2.89 − (1.98))/1 = 0.91 eV, from 0 to −1.

#### The I interstitial, from void 5

##### Charge +1

VASP printed this energy after each step of the relaxation, in eV, and then these last iterations.

```
   1 F= -.28742485E+04 E0= -.28742485E+04  d E =-.211969E-08  mag=    -0.0011
   1 F= -.28744955E+04 E0= -.28744955E+04  d E =-.287450E+04  mag=    -0.0001
   2 F= -.28745847E+04 E0= -.28745847E+04  d E =-.287458E+04  mag=     0.0001
   3 F= -.28746200E+04 E0= -.28746200E+04  d E =-.287462E+04  mag=     0.0000
   4 F= -.28746362E+04 E0= -.28746362E+04  d E =-.287464E+04  mag=    -0.0000
   5 F= -.28746429E+04 E0= -.28746429E+04  d E =-.287464E+04  mag=    -0.0000
   6 F= -.28746471E+04 E0= -.28746471E+04  d E =-.287465E+04  mag=     0.0000
   7 F= -.28746508E+04 E0= -.28746508E+04  d E =-.287465E+04  mag=    -0.0000
   8 F= -.28746518E+04 E0= -.28746518E+04  d E =-.287465E+04  mag=    -0.0000
   1 F= -.28746534E+04 E0= -.28746534E+04  d E =-.319880E-16  mag=    -0.0000
   1 F= -.28746374E+04 E0= -.28746374E+04  d E =-.104273E-17  mag=    -0.0000
   1 F= -.28746543E+04 E0= -.28746543E+04  d E =-.639976E-16  mag=     0.0000
   1 F= -.28746500E+04 E0= -.28746500E+04  d E =-.136731E-17  mag=     0.0000

       N       E                     dE             d eps       ncg     rms          rms(c)
...
DAV:   6    -0.287466877805E+04    0.80370E-02   -0.93517E-02  1664   0.587E-01    0.227E+00
DAV:   7    -0.287465158526E+04    0.17193E-01   -0.37681E-02  2000   0.454E-01    0.104E+00
DAV:   8    -0.287465015643E+04    0.14288E-02   -0.33703E-02  1616   0.285E-01    0.479E-01
DAV:   9    -0.287464979947E+04    0.35696E-03   -0.46693E-03  1744   0.137E-01    0.242E-01
DAV:  10    -0.287464994197E+04   -0.14250E-03   -0.20195E-03  1584   0.710E-02    0.141E-01
DAV:  11    -0.287464996619E+04   -0.24216E-04   -0.33935E-04   864   0.476E-02
   1 F= -.28746500E+04 E0= -.28746500E+04  d E =-.136731E-17  mag=     0.0000

  free  energy   TOTEN  =     -2874.64996619 eV
  energy  without entropy=    -2874.64996619  energy(sigma->0) =    -2874.64996619
```

It has 2 holes more than the nominal charges would give. It started from PET-MAD's structure, with the bonds round one or two ions bent to hold the extra charge, slightly shaken. In 13 steps F fell by 0.40 eV, E0 ended at −2874.6500 eV, and the largest force ended at 0.035 eV/Å. The cell's moment is 0.00 μB.

Its atoms are Cl 1 to 8, I 9 to 41 and Au 42 to 81. These are the relaxed atoms nearest to the defect, and any others that moved far or hold much spin, with the moments that VASP found in their spheres.

| Atom | From the defect (Å) | Offset x, y, z (Å) | Moved (Å) | Moment (μB) |
|---|---|---|---|---|
| I41 (the defect's) | 0.00 | 0.00 0.00 0.00 |  | 0.00 |
| Au71 | 2.64 | 0.77 −1.45 −2.07 | 1.51 | 0.00 |
| Au54 | 2.79 | −2.41 0.62 −1.25 | 0.18 | 0.00 |
| I32 | 2.96 | 2.34 −1.03 1.49 | 0.75 | 0.00 |
| Au50 | 3.24 | 1.27 2.83 −0.94 | 0.36 | 0.00 |
| Cl7 | 3.53 | −1.32 0.20 −3.27 | 0.44 | 0.00 |
| Cl1 | 3.53 | −0.15 3.40 0.95 | 0.47 | 0.00 |
| Au78 | 3.78 | 3.40 −1.41 −0.88 | 0.25 | 0.00 |
| I20 | 3.85 | −1.99 −3.11 1.09 | 0.26 | 0.00 |
| I21 | 3.89 | −1.00 −0.01 3.76 | 0.10 | 0.00 |
| Au62 | 3.89 | −0.58 −3.70 −1.07 | 0.45 | 0.00 |
| Au63 | 4.01 | −1.50 3.58 −1.03 | 0.21 | 0.00 |
| I12 | 4.01 | −3.76 1.04 0.95 | 0.08 | 0.00 |
| Au55 | 4.22 | −3.30 −2.40 −1.07 | 0.10 | 0.00 |

These pairs are much closer than any of their kind in the perfect crystal: I–I at 2.96 Å.

VASP's levels round the last filled one were these, in eV. The second spin's were the same.

```
 spin component 1
 k-point     1 :       0.2300    0.2700   -0.2080
  band No.  band energies     occupation
    358       3.2802      1.00000
    359       3.3428      1.00000
    360       3.4305      1.00000
    361       3.4839      1.00000
    362       3.5174      1.00000
    363       3.6258      1.00000
    364       3.9094      0.00000
    365       5.3083      0.00000
    366       5.5014      0.00000
    367       5.6141      0.00000
    368       5.6864      0.00000
    369       5.7442      0.00000
```

The mean potential at the atoms differs from the perfect cell's so that −0.132 eV is added to each, and the perfect cell's highest filled level, 3.425 eV, is taken away. The shares are from VASP's projections on the atoms.

| Band | Level (eV) | Filling | Atoms spanned | Largest shares |
|---|---|---|---|---|
| 363 | 0.07 | 1.00 | 45.5 | Au73 4%, Au53 4%, Au52 3% |
| 364 | 0.35 | 0.00 | 7 | I41 24%, I32 23%, Au54 16% |
| 365 | 1.75 | 0.00 | 10.1 | Au71 22%, Au78 15%, I27 9% |

VASP's potentials at the atoms were these, in eV.

```
       1 -95.3727       2 -95.4600       3 -95.4974       4 -95.4253       5 -95.5104
       6 -95.5536       7 -94.7404       8 -95.5326       9 -97.2480      10 -97.1590
      11 -97.2158      12 -97.6676      13 -97.2550      14 -97.2411      15 -97.4780
      16 -97.3966      17 -97.2426      18 -97.2945      19 -97.4957      20 -97.3337
      21 -97.3381      22 -97.2669      23 -97.2538      24 -97.3425      25 -97.2257
      26 -97.2119      27 -98.1142      28 -97.4664      29 -97.3572      30 -97.2960
      31 -97.4091      32 -97.8499      33 -97.3087      34 -97.3438      35 -97.3744
      36 -97.2990      37 -97.2869      38 -97.4908      39 -97.6720      40 -97.4087
      41 -98.1561      42 -74.3255      43 -74.4840      44 -74.2340      45 -74.1984
      46 -74.2769      47 -74.5678      48 -74.2299      49 -74.1844      50 -74.1500
      51 -74.3252      52 -74.1856      53 -74.2134      54 -75.1068      55 -74.3178
      56 -74.2182      57 -74.2120      58 -74.3495      59 -74.3246      60 -74.2001
      61 -74.2418      62 -74.4615      63 -74.3414      64 -74.2399      65 -74.3013
      66 -74.4373      67 -74.3095      68 -74.2456      69 -74.2101      70 -74.4659
      71 -74.4994      72 -74.2350      73 -74.2050      74 -74.3868      75 -74.4568
      76 -74.2695      77 -74.3513      78 -74.6219      79 -74.5907      80 -74.3720
      81 -74.3078
```

The point-charge model gives +0.204 eV for the images. Beyond 6.71 Å the 39 far atoms' potentials differ from the model's by −0.112 V, with a scatter of 0.061 V. So E_corr = 0.204 − (+1)(−0.112) = +0.316 eV.

E_defect − E_perfect = −2874.6500 − (−2847.9350) = −26.715 eV.

With the second sampling of k the same atoms gave this.

```
   1 F= -.28746899E+04 E0= -.28746899E+04  d E =-.110319E-13  mag=    -0.0000
```

There the difference is −2874.6899 − (−2847.9770) = −26.713 eV. The error bar is √(0.002² + 0.061² + 0.007²), which is rounded to 0.06 eV.

Against the pure elements, with E_F = 0, E_f = −26.715 + (0.316) − (−24.341) + (+1)(3.226) = 1.17 ± 0.06 eV. It becomes 1.17 − (−0.07) = 1.24 eV when Cl-rich and 1.17 − (−0.08) = 1.24 eV when Cl-poor.

##### Charge 0

VASP printed this energy after each step of the relaxation, in eV, and then these last iterations.

```
   1 F= -.28705421E+04 E0= -.28705421E+04  d E =-.154079E-14  mag=     1.0000
   1 F= -.28707394E+04 E0= -.28707394E+04  d E =-.287074E+04  mag=     1.0000
   2 F= -.28707979E+04 E0= -.28707979E+04  d E =-.287080E+04  mag=     1.0000
   3 F= -.28708255E+04 E0= -.28708255E+04  d E =-.287083E+04  mag=     1.0000
   4 F= -.28708373E+04 E0= -.28708373E+04  d E =-.287084E+04  mag=     1.0000
   5 F= -.28708457E+04 E0= -.28708457E+04  d E =-.287085E+04  mag=     1.0000
   6 F= -.28708514E+04 E0= -.28708514E+04  d E =-.287085E+04  mag=     1.0000
   7 F= -.28708544E+04 E0= -.28708544E+04  d E =-.287085E+04  mag=     1.0000
   8 F= -.28708567E+04 E0= -.28708567E+04  d E =-.287086E+04  mag=     1.0000
   9 F= -.28708577E+04 E0= -.28708577E+04  d E =-.287086E+04  mag=     1.0000
   1 F= -.28708580E+04 E0= -.28708580E+04  d E =-.522762E-17  mag=     1.0000

       N       E                     dE             d eps       ncg     rms          rms(c)
...
DAV:   4    -0.287085715776E+04    0.19227E-01   -0.23315E-01  2024   0.952E-01    0.554E-01
DAV:   5    -0.287086004580E+04   -0.28880E-02   -0.50023E-02  1584   0.352E-01    0.823E-01
DAV:   6    -0.287085907578E+04    0.97003E-03   -0.42713E-03  1632   0.106E-01    0.543E-01
DAV:   7    -0.287085834344E+04    0.73234E-03   -0.14999E-03  1592   0.594E-02    0.249E-01
DAV:   8    -0.287085806237E+04    0.28107E-03   -0.11439E-03  1376   0.755E-02    0.611E-02
DAV:   9    -0.287085803332E+04    0.29043E-04   -0.39397E-04   880   0.378E-02
   1 F= -.28708580E+04 E0= -.28708580E+04  d E =-.522762E-17  mag=     1.0000

  free  energy   TOTEN  =     -2870.85803332 eV
  energy  without entropy=    -2870.85803332  energy(sigma->0) =    -2870.85803332
```

It has 1 hole more than the nominal charges would give. It started from PET-MAD's structure, slightly shaken. In 11 steps F fell by 0.32 eV, E0 ended at −2870.8580 eV, and the largest force ended at 0.021 eV/Å. The cell's moment is 1.00 μB.

Its atoms are Cl 1 to 8, I 9 to 41 and Au 42 to 81. These are the relaxed atoms nearest to the defect, and any others that moved far or hold much spin, with the moments that VASP found in their spheres.

| Atom | From the defect (Å) | Offset x, y, z (Å) | Moved (Å) | Moment (μB) |
|---|---|---|---|---|
| I41 (the defect's) | 0.00 | 0.00 0.00 0.00 |  | 0.22 |
| Au71 | 2.61 | 0.70 −1.53 −1.99 | 1.49 | 0.01 |
| Au54 | 2.82 | −2.50 0.53 −1.20 | 0.29 | 0.13 |
| Au50 | 3.10 | 1.24 2.72 −0.83 | 0.38 | 0.00 |
| I32 | 3.23 | 2.54 −1.23 1.56 | 0.88 | 0.20 |
| Cl1 | 3.51 | −0.22 3.34 1.04 | 0.56 | 0.00 |
| Cl7 | 3.56 | −1.43 0.09 −3.26 | 0.62 | 0.04 |
| Au78 | 3.82 | 3.40 −1.51 −0.87 | 0.16 | 0.01 |
| Au63 | 3.91 | −1.53 3.46 −0.96 | 0.25 | 0.00 |
| I20 | 3.91 | −1.95 −3.18 1.19 | 0.21 | 0.00 |
| I21 | 3.95 | −0.94 −0.15 3.83 | 0.16 | 0.00 |
| Au62 | 3.95 | −0.51 −3.81 −0.93 | 0.44 | 0.00 |
| I12 | 4.08 | −3.83 0.91 1.05 | 0.12 | 0.05 |
| Au55 | 4.22 | −3.27 −2.49 −0.98 | 0.08 | 0.00 |
| I39 | 6.73 | 4.84 −2.06 4.20 | 0.34 | 0.02 |

These pairs are much closer than any of their kind in the perfect crystal: I–I at 3.23 Å.

VASP's levels round the last filled one were these, in eV.

```
 spin component 1
 k-point     1 :       0.2300    0.2700   -0.2080
  band No.  band energies     occupation
    359       3.3236      1.00000
    360       3.4358      1.00000
    361       3.4689      1.00000
    362       3.5569      1.00000
    363       3.6095      1.00000
    364       3.7305      1.00000
    365       5.4576      0.00000
    366       5.5141      0.00000
    367       5.6097      0.00000
    368       5.6636      0.00000
    369       5.7390      0.00000
    370       5.8038      0.00000
 spin component 2
 k-point     1 :       0.2300    0.2700   -0.2080
  band No.  band energies     occupation
    358       3.2877      1.00000
    359       3.3336      1.00000
    360       3.4436      1.00000
    361       3.4934      1.00000
    362       3.5674      1.00000
    363       3.6348      1.00000
    364       4.1682      0.00000
    365       5.4661      0.00000
    366       5.5316      0.00000
    367       5.6145      0.00000
    368       5.6664      0.00000
    369       5.7441      0.00000
```

The mean potential at the atoms differs from the perfect cell's so that −0.145 eV is added to each, and the perfect cell's highest filled level, 3.425 eV, is taken away. The shares are from VASP's projections on the atoms.

| Spin | Band | Level (eV) | Filling | Atoms spanned | Largest shares |
|---|---|---|---|---|---|
| up | 364 | 0.16 | 1.00 | 10.2 | I41 19%, I32 17%, Au54 15% |
| up | 365 | 1.89 | 0.00 | 17.8 | Au62 14%, Au71 9%, I27 9% |
| down | 363 | 0.07 | 1.00 | 16 | Au50 16%, Au59 12%, I41 8% |
| down | 364 | 0.60 | 0.00 | 6.2 | I41 25%, I32 23%, Au54 18% |
| down | 365 | 1.90 | 0.00 | 15.7 | Au62 17%, I27 10%, Au43 8% |

E_defect − E_perfect = −2870.8580 − (−2847.9350) = −22.923 eV.

With the second sampling of k the same atoms gave this.

```
   1 F= -.28708896E+04 E0= -.28708896E+04  d E =-.659801E-19  mag=     1.0000
```

There the difference is −2870.8896 − (−2847.9770) = −22.913 eV. The error bar is √(0.010² + 0.001²), which is rounded to 0.01 eV.

Against the pure elements, with E_F = 0, E_f = −22.923 − (−24.341) = 1.42 ± 0.01 eV. It becomes 1.42 − (−0.07) = 1.49 eV when Cl-rich and 1.42 − (−0.08) = 1.49 eV when Cl-poor.

##### Charge 0, another start, from the atoms of charge −1

VASP printed this energy after each step of the relaxation, in eV, and then these last iterations.

```
   1 F= -.28706139E+04 E0= -.28706127E+04  d E =-.245495E-02  mag=     0.9582
   1 F= -.28706386E+04 E0= -.28706383E+04  d E =-.287064E+04  mag=     0.9820
   2 F= -.28706545E+04 E0= -.28706545E+04  d E =-.287065E+04  mag=     0.9995
   3 F= -.28706729E+04 E0= -.28706729E+04  d E =-.287067E+04  mag=     0.9975
   4 F= -.28707020E+04 E0= -.28707020E+04  d E =-.287070E+04  mag=     0.9959
   5 F= -.28707226E+04 E0= -.28707226E+04  d E =-.287072E+04  mag=     1.0012
   6 F= -.28707480E+04 E0= -.28707480E+04  d E =-.287075E+04  mag=     0.9979
   7 F= -.28707593E+04 E0= -.28707593E+04  d E =-.287076E+04  mag=     0.9999
   8 F= -.28707700E+04 E0= -.28707700E+04  d E =-.287077E+04  mag=     1.0002
   9 F= -.28707757E+04 E0= -.28707757E+04  d E =-.287078E+04  mag=     1.0007
  10 F= -.28707793E+04 E0= -.28707793E+04  d E =-.287078E+04  mag=     0.9991
  11 F= -.28707818E+04 E0= -.28707818E+04  d E =-.287078E+04  mag=     0.9994
  12 F= -.28707829E+04 E0= -.28707829E+04  d E =-.287078E+04  mag=     1.0003
   1 F= -.28707841E+04 E0= -.28707841E+04  d E =-.105206E-11  mag=     1.0000
   1 F= -.28707369E+04 E0= -.28707369E+04  d E =-.554890E-22  mag=     1.0000
   1 F= -.28707840E+04 E0= -.28707840E+04  d E =-.190814E-12  mag=     0.9999

       N       E                     dE             d eps       ncg     rms          rms(c)
...
DAV:   6    -0.287082155890E+04    0.88464E-01   -0.24576E-01  1992   0.782E-01    0.346E+00
DAV:   7    -0.287078795854E+04    0.33600E-01   -0.17722E-01  1648   0.631E-01    0.111E+00
DAV:   8    -0.287078476308E+04    0.31955E-02   -0.37966E-02  2016   0.305E-01    0.870E-01
DAV:   9    -0.287078413743E+04    0.62565E-03   -0.12518E-02  1656   0.176E-01    0.408E-01
DAV:  10    -0.287078405864E+04    0.78792E-04   -0.33347E-03  1984   0.128E-01    0.185E-01
DAV:  11    -0.287078401840E+04    0.40235E-04   -0.94667E-04  1264   0.748E-02
   1 F= -.28707840E+04 E0= -.28707840E+04  d E =-.190814E-12  mag=     0.9999

  free  energy   TOTEN  =     -2870.78401840 eV
  energy  without entropy=    -2870.78401840  energy(sigma->0) =    -2870.78401840
```

It has 1 hole more than the nominal charges would give. It started from an earlier relaxed structure of charge −1, whose atoms had ended in other places. In 16 steps F fell by 0.17 eV, E0 ended at −2870.7840 eV, and the largest force ended at 0.030 eV/Å. The cell's moment is 1.00 μB.

Its atoms are Cl 1 to 8, I 9 to 41 and Au 42 to 81. These are the relaxed atoms nearest to the defect, and any others that moved far or hold much spin, with the moments that VASP found in their spheres.

| Atom | From the defect (Å) | Offset x, y, z (Å) | Moved (Å) | Moment (μB) |
|---|---|---|---|---|
| I41 (the defect's) | 0.00 | 0.00 0.00 0.00 |  | 0.32 |
| Au54 | 2.60 | −1.04 −0.68 2.28 | 0.22 | 0.01 |
| Cl7 | 2.92 | 0.87 −2.78 0.22 | 1.51 | 0.19 |
| Au63 | 3.18 | −0.30 2.23 2.25 | 0.35 | 0.03 |
| I31 | 3.43 | −1.88 2.86 0.18 | 0.61 | 0.11 |
| Cl4 | 3.45 | 1.33 1.70 −2.70 | 0.16 | 0.00 |
| Au71 | 3.60 | 1.73 −2.15 2.32 | 0.35 | 0.00 |
| Au50 | 3.63 | 2.55 1.12 2.34 | 0.11 | 0.00 |
| I9 | 3.70 | −2.67 −0.27 −2.54 | 0.29 | 0.00 |
| I35 | 4.11 | 4.05 0.62 0.29 | 0.11 | 0.00 |
| I29 | 4.46 | 3.10 −2.14 −2.39 | 0.08 | 0.00 |
| Au47 | 4.59 | −3.89 0.05 2.43 | 0.19 | 0.00 |
| Cl1 | 4.60 | 1.12 1.64 4.15 | 0.22 | 0.00 |
| Au49 | 4.61 | 0.78 0.26 −4.54 | 0.12 | 0.00 |
| Au62 | 5.61 | 1.00 −5.04 2.27 | 0.41 | 0.01 |
| I27 | 6.18 | 2.52 −5.64 0.13 | 0.60 | 0.04 |

These pairs are much closer than any of their kind in the perfect crystal: Cl–I at 2.92 Å.

VASP's levels round the last filled one were these, in eV.

```
 spin component 1
 k-point     1 :       0.2300    0.2700   -0.2080
  band No.  band energies     occupation
    359       3.3224      1.00000
    360       3.3507      1.00000
    361       3.4525      1.00000
    362       3.4712      1.00000
    363       3.5554      1.00000
    364       3.6429      1.00000
    365       5.5589      0.00000
    366       5.6399      0.00000
    367       5.6634      0.00000
    368       5.7242      0.00000
    369       5.7384      0.00000
    370       5.8142      0.00000
 spin component 2
 k-point     1 :       0.2300    0.2700   -0.2080
  band No.  band energies     occupation
    358       3.2630      1.00000
    359       3.3386      1.00000
    360       3.4339      1.00000
    361       3.4626      1.00000
    362       3.4989      1.00000
    363       3.5762      1.00000
    364       4.1647      0.00000
    365       5.5783      0.00000
    366       5.6437      0.00000
    367       5.6742      0.00000
    368       5.7322      0.00000
    369       5.7465      0.00000
```

The mean potential at the atoms differs from the perfect cell's so that −0.147 eV is added to each, and the perfect cell's highest filled level, 3.425 eV, is taken away. The shares are from VASP's projections on the atoms.

| Spin | Band | Level (eV) | Filling | Atoms spanned | Largest shares |
|---|---|---|---|---|---|
| up | 364 | 0.07 | 1.00 | 24.9 | I41 11%, Cl7 8%, I31 8% |
| up | 365 | 1.99 | 0.00 | 38.1 | Au54 6%, Au63 6%, I31 5% |
| down | 363 | 0.00 | 1.00 | 48.6 | Au69 4%, Au48 4%, Au44 3% |
| down | 364 | 0.59 | 0.00 | 4.6 | I41 38%, Cl7 22%, I31 13% |

E_defect − E_perfect = −2870.7840 − (−2847.9350) = −22.849 eV.

With the second sampling of k the same atoms gave this.

```
   1 F= -.28708258E+04 E0= -.28708258E+04  d E =-.116312E-15  mag=     1.0000
```

There the difference is −2870.8258 − (−2847.9770) = −22.849 eV. The error bar is √(0.000² + 0.001²), which is rounded to 0.01 eV.

Against the pure elements, with E_F = 0, E_f = −22.849 − (−24.341) = 1.49 ± 0.01 eV. It becomes 1.49 − (−0.07) = 1.56 eV when Cl-rich and 1.49 − (−0.08) = 1.57 eV when Cl-poor. The first start shown for this charge has a formation energy lower by 0.074 eV, and that one counts.

##### Charge −1, started in void 2, away from the host's anions

VASP printed this energy after each step of the relaxation, in eV, and then these last iterations.

```
   1 F= -.28628007E+04 E0= -.28628007E+04  d E =-.182484E-11
   1 F= -.28647840E+04 E0= -.28647840E+04  d E =-.286478E+04
   2 F= -.28658594E+04 E0= -.28658594E+04  d E =-.286586E+04
   3 F= -.28662226E+04 E0= -.28662226E+04  d E =-.286622E+04
   4 F= -.28663228E+04 E0= -.28663228E+04  d E =-.286632E+04
   5 F= -.28663677E+04 E0= -.28663677E+04  d E =-.286637E+04
   6 F= -.28664066E+04 E0= -.28664066E+04  d E =-.286641E+04
   7 F= -.28664359E+04 E0= -.28664359E+04  d E =-.286644E+04
   8 F= -.28664667E+04 E0= -.28664667E+04  d E =-.286647E+04
   9 F= -.28665077E+04 E0= -.28665077E+04  d E =-.286651E+04
  10 F= -.28665431E+04 E0= -.28665431E+04  d E =-.286654E+04
  11 F= -.28666019E+04 E0= -.28666019E+04  d E =-.286660E+04
  12 F= -.28666834E+04 E0= -.28666834E+04  d E =-.286668E+04
  13 F= -.28666325E+04 E0= -.28666325E+04  d E =-.286663E+04
  14 F= -.28667265E+04 E0= -.28667265E+04  d E =-.286673E+04
  15 F= -.28668060E+04 E0= -.28668060E+04  d E =-.286681E+04
  16 F= -.28668065E+04 E0= -.28668065E+04  d E =-.286681E+04
  17 F= -.28668624E+04 E0= -.28668624E+04  d E =-.286686E+04
  18 F= -.28668838E+04 E0= -.28668838E+04  d E =-.286688E+04
  19 F= -.28668884E+04 E0= -.28668884E+04  d E =-.286689E+04
  20 F= -.28669098E+04 E0= -.28669098E+04  d E =-.286691E+04
  21 F= -.28669149E+04 E0= -.28669149E+04  d E =-.286691E+04
  22 F= -.28669205E+04 E0= -.28669205E+04  d E =-.286692E+04
  23 F= -.28669269E+04 E0= -.28669269E+04  d E =-.286693E+04
  24 F= -.28669302E+04 E0= -.28669302E+04  d E =-.286693E+04
  25 F= -.28669344E+04 E0= -.28669344E+04  d E =-.286693E+04
  26 F= -.28669374E+04 E0= -.28669374E+04  d E =-.286694E+04
  27 F= -.28669267E+04 E0= -.28669267E+04  d E =-.286693E+04
  28 F= -.28669411E+04 E0= -.28669411E+04  d E =-.286694E+04
  29 F= -.28669406E+04 E0= -.28669406E+04  d E =-.286694E+04
   1 F= -.28669432E+04 E0= -.28669432E+04  d E =-.703873E-24
   1 F= -.28668775E+04 E0= -.28668775E+04  d E =-.181152E-12
   1 F= -.28669429E+04 E0= -.28669429E+04  d E =-.279866E-26

       N       E                     dE             d eps       ncg     rms          rms(c)
...
DAV:   6    -0.286697202837E+04    0.15560E-01   -0.15190E-01   936   0.577E-01    0.384E+00
DAV:   7    -0.286694446485E+04    0.27564E-01   -0.91511E-02   880   0.792E-01    0.185E+00
DAV:   8    -0.286694368243E+04    0.78243E-03   -0.79786E-02   864   0.463E-01    0.675E-01
DAV:   9    -0.286694297972E+04    0.70270E-03   -0.69150E-03   792   0.150E-01    0.403E-01
DAV:  10    -0.286694283786E+04    0.14186E-03   -0.33406E-03   888   0.112E-01    0.174E-01
DAV:  11    -0.286694292151E+04   -0.83650E-04   -0.55946E-04   520   0.619E-02
   1 F= -.28669429E+04 E0= -.28669429E+04  d E =-.279866E-26

  free  energy   TOTEN  =     -2866.94292151 eV
  energy  without entropy=    -2866.94292151  energy(sigma->0) =    -2866.94292151
```

At this charge every ion could keep its nominal one. It started from the perfect crystal's positions, slightly shaken. In 33 steps F fell by 4.14 eV, E0 ended at −2866.9429 eV, and the largest force ended at 0.039 eV/Å. Its electrons are even in number, and this run had no unpaired spins.

Its atoms are Cl 1 to 8, I 9 to 41 and Au 42 to 81. These are the relaxed atoms nearest to the defect, and any others that moved far.

| Atom | From the defect (Å) | Offset x, y, z (Å) | Moved (Å) |
|---|---|---|---|
| I41 (the defect's) | 0.00 | 0.00 0.00 0.00 |  |
| Au54 | 2.62 | −1.37 −0.62 2.14 | 0.46 |
| Au63 | 3.27 | −0.77 2.20 2.29 | 0.44 |
| Cl4 | 3.32 | 0.92 1.72 −2.69 | 0.33 |
| Cl7 | 3.33 | −0.38 −3.24 0.66 | 1.81 |
| Au50 | 3.35 | 2.05 1.13 2.39 | 0.24 |
| Au71 | 3.47 | 1.04 −2.33 2.35 | 0.51 |
| I31 | 3.73 | −2.44 2.81 0.25 | 0.71 |
| I9 | 3.81 | −2.99 −0.42 −2.33 | 0.16 |
| I35 | 3.84 | 3.75 0.64 0.49 | 0.27 |
| I29 | 4.06 | 2.56 −2.29 −2.16 | 0.10 |
| Au49 | 4.46 | 0.35 0.20 −4.44 | 0.15 |
| Cl1 | 4.60 | 0.64 1.66 4.24 | 0.34 |
| I11 | 4.65 | 1.66 4.34 0.22 | 0.15 |
| I32 | 5.51 | 2.54 −2.02 4.46 | 0.31 |
| Au62 | 5.80 | 0.63 −5.20 2.50 | 0.52 |
| I27 | 6.01 | 2.19 −5.59 0.28 | 0.57 |

VASP's levels round the last filled one were these, in eV.

```
 k-point     1 :       0.2300    0.2700   -0.2080
  band No.  band energies     occupation
    359       3.4237      2.00000
    360       3.4778      2.00000
    361       3.5472      2.00000
    362       3.5773      2.00000
    363       3.6544      2.00000
    364       3.7479      2.00000
    365       5.5837      0.00000
    366       5.6160      0.00000
    367       5.6438      0.00000
    368       5.6860      0.00000
    369       5.7174      0.00000
    370       5.8118      0.00000
```

The mean potential at the atoms differs from the perfect cell's so that −0.153 eV is added to each, and the perfect cell's highest filled level, 3.425 eV, is taken away. The shares are from VASP's projections on the atoms.

| Band | Level (eV) | Filling | Atoms spanned | Largest shares |
|---|---|---|---|---|
| 364 | 0.17 | 1.00 | 13 | I41 20%, I31 10%, Au63 9% |
| 365 | 2.01 | 0.00 | 51.9 | Au65 5%, Au45 4%, Au74 4% |

VASP's potentials at the atoms were these, in eV.

```
       1 -95.2664       2 -95.6367       3 -95.4865       4 -95.7344       5 -95.4600
       6 -95.7158       7 -94.3434       8 -95.6298       9 -97.4333      10 -97.3877
      11 -97.2576      12 -97.3192      13 -97.4180      14 -97.4724      15 -97.3869
      16 -97.4124      17 -97.4545      18 -97.4824      19 -97.3176      20 -97.2121
      21 -97.4568      22 -97.2942      23 -97.4486      24 -97.0944      25 -97.4320
      26 -97.2992      27 -96.8491      28 -97.4213      29 -97.3969      30 -97.4580
      31 -97.0273      32 -97.4012      33 -97.3855      34 -97.5290      35 -97.2769
      36 -97.3423      37 -97.5289      38 -97.3351      39 -97.5227      40 -97.2772
      41 -96.1544      42 -74.3809      43 -74.3231      44 -74.4396      45 -74.4200
      46 -74.1581      47 -74.3125      48 -74.4324      49 -74.3716      50 -73.9533
      51 -74.3778      52 -74.4146      53 -74.3861      54 -74.0545      55 -73.9700
      56 -74.4275      57 -74.4309      58 -74.2995      59 -74.2340      60 -74.4498
      61 -74.4542      62 -73.9931      63 -74.0801      64 -74.4029      65 -74.4242
      66 -74.3928      67 -74.2491      68 -74.4064      69 -74.4167      70 -74.3020
      71 -74.0095      72 -74.3391      73 -74.4260      74 -74.3740      75 -74.3579
      76 -74.4313      77 -74.4025      78 -74.3095      79 -74.3856      80 -74.4226
      81 -74.4279
```

The point-charge model gives +0.204 eV for the images. Beyond 6.71 Å the 38 far atoms' potentials differ from the model's by −0.157 V, with a scatter of 0.059 V. So E_corr = 0.204 − (−1)(−0.157) = +0.047 eV.

E_defect − E_perfect = −2866.9429 − (−2847.9350) = −19.008 eV.

With the second sampling of k the same atoms gave this.

```
   1 F= -.28669797E+04 E0= -.28669797E+04  d E =-.210591E-16
```

There the difference is −2866.9797 − (−2847.9770) = −19.003 eV. The error bar is √(0.005² + 0.059² + 0.002²), which is rounded to 0.06 eV.

Against the pure elements, with E_F = 0, E_f = −19.008 + (0.047) − (−24.341) + (−1)(3.226) = 2.15 ± 0.06 eV. It becomes 2.15 − (−0.07) = 2.22 eV when Cl-rich and 2.15 − (−0.08) = 2.23 eV when Cl-poor.

##### Charge −1, another start, from the atoms of charge 0

VASP printed this energy after each step of the relaxation, in eV, and then these last iterations.

```
   1 F= -.28665374E+04 E0= -.28665374E+04  d E =-.105823E-16
   1 F= -.28667233E+04 E0= -.28667233E+04  d E =-.286672E+04
   2 F= -.28667719E+04 E0= -.28667719E+04  d E =-.286677E+04
   3 F= -.28667895E+04 E0= -.28667895E+04  d E =-.286679E+04
   4 F= -.28667990E+04 E0= -.28667990E+04  d E =-.286680E+04
   5 F= -.28668057E+04 E0= -.28668057E+04  d E =-.286681E+04
   6 F= -.28668114E+04 E0= -.28668114E+04  d E =-.286681E+04
   7 F= -.28668136E+04 E0= -.28668136E+04  d E =-.286681E+04
   8 F= -.28668160E+04 E0= -.28668160E+04  d E =-.286682E+04
   9 F= -.28668165E+04 E0= -.28668165E+04  d E =-.286682E+04
  10 F= -.28668180E+04 E0= -.28668180E+04  d E =-.286682E+04
   1 F= -.28668181E+04 E0= -.28668181E+04  d E =-.813110E-14

       N       E                     dE             d eps       ncg     rms          rms(c)
...
DAV:   2    -0.286685051596E+04    0.14483E+00   -0.69296E-01   768   0.164E+00    0.150E+00
DAV:   3    -0.286681821216E+04    0.32304E-01   -0.18395E-01   784   0.848E-01    0.106E+00
DAV:   4    -0.286681884583E+04   -0.63367E-03   -0.83806E-02   992   0.442E-01    0.457E-01
DAV:   5    -0.286681834813E+04    0.49770E-03   -0.10436E-02   816   0.210E-01    0.338E-01
DAV:   6    -0.286681818775E+04    0.16038E-03   -0.17803E-03   816   0.684E-02    0.216E-01
DAV:   7    -0.286681810362E+04    0.84129E-04   -0.24856E-04   424   0.296E-02
   1 F= -.28668181E+04 E0= -.28668181E+04  d E =-.813110E-14

  free  energy   TOTEN  =     -2866.81810362 eV
  energy  without entropy=    -2866.81810362  energy(sigma->0) =    -2866.81810362
```

At this charge every ion could keep its nominal one. It started from an earlier relaxed structure of charge 0, whose atoms had ended in other places. In 12 steps F fell by 0.28 eV, E0 ended at −2866.8181 eV, and the largest force ended at 0.025 eV/Å. Its electrons are even in number, and this run had no unpaired spins.

Its atoms are Cl 1 to 8, I 9 to 41 and Au 42 to 81. These are the relaxed atoms nearest to the defect, and any others that moved far.

| Atom | From the defect (Å) | Offset x, y, z (Å) | Moved (Å) |
|---|---|---|---|
| I41 (the defect's) | 0.00 | 0.00 0.00 0.00 |  |
| Au71 | 2.60 | 0.58 −1.63 −1.94 | 1.45 |
| Au50 | 2.86 | 1.14 2.52 −0.75 | 0.35 |
| Au54 | 2.94 | −2.69 0.32 −1.15 | 0.33 |
| Cl1 | 3.48 | −0.38 3.26 1.16 | 0.66 |
| I32 | 3.58 | 2.77 −1.49 1.71 | 1.24 |
| Cl7 | 3.64 | −1.67 −0.23 −3.23 | 0.71 |
| Au78 | 3.75 | 3.27 −1.64 −0.83 | 0.13 |
| Au63 | 3.76 | −1.65 3.27 −0.86 | 0.22 |
| I21 | 4.01 | −1.02 −0.30 3.86 | 0.19 |
| I20 | 4.02 | −2.04 −3.24 1.21 | 0.12 |
| Au62 | 4.07 | −0.59 −3.93 −0.87 | 0.38 |
| I12 | 4.22 | −4.01 0.69 1.13 | 0.16 |
| I35 | 4.33 | 2.58 1.94 −2.89 | 0.22 |
| I29 | 5.63 | 1.59 −0.72 −5.36 | 0.41 |
| I39 | 6.91 | 4.70 −2.25 4.54 | 0.58 |
| Au77 | 7.83 | 1.31 −2.38 −7.34 | 0.35 |
| Au80 | 8.57 | 4.11 −3.81 6.49 | 0.45 |
| Cl8 | 9.03 | −0.29 −7.14 −5.52 | 0.43 |

VASP's levels round the last filled one were these, in eV.

```
 k-point     1 :       0.2300    0.2700   -0.2080
  band No.  band energies     occupation
    359       3.3622      2.00000
    360       3.4201      2.00000
    361       3.5109      2.00000
    362       3.5972      2.00000
    363       3.8315      2.00000
    364       3.9625      2.00000
    365       5.4589      0.00000
    366       5.5369      0.00000
    367       5.6139      0.00000
    368       5.6467      0.00000
    369       5.7181      0.00000
    370       5.7739      0.00000
```

The mean potential at the atoms differs from the perfect cell's so that −0.155 eV is added to each, and the perfect cell's highest filled level, 3.425 eV, is taken away. The shares are from VASP's projections on the atoms.

| Band | Level (eV) | Filling | Atoms spanned | Largest shares |
|---|---|---|---|---|
| 363 | 0.25 | 1.00 | 9.1 | Au50 25%, I41 15%, Au59 12% |
| 364 | 0.38 | 1.00 | 8.2 | I41 22%, I32 19%, Au54 16% |
| 365 | 1.88 | 0.00 | 16.6 | Au62 17%, I27 9%, Au43 8% |

VASP's potentials at the atoms were these, in eV.

```
       1 -95.0661       2 -95.6324       3 -95.5307       4 -95.5713       5 -95.5214
       6 -95.6801       7 -94.0601       8 -95.6566       9 -97.3631      10 -97.3399
      11 -97.2604      12 -97.0475      13 -97.4277      14 -97.4281      15 -97.5318
      16 -97.4236      17 -97.4250      18 -97.4268      19 -97.3805      20 -97.3582
      21 -97.3687      22 -97.3512      23 -97.4682      24 -97.3020      25 -97.4087
      26 -97.2934      27 -98.0195      28 -97.4095      29 -97.4203      30 -97.3720
      31 -97.3365      32 -95.9813      33 -97.4531      34 -97.4363      35 -97.2342
      36 -97.2245      37 -97.4593      38 -97.3124      39 -97.5837      40 -97.2202
      41 -96.7221      42 -74.3183      43 -74.4978      44 -74.4130      45 -74.4246
      46 -74.2157      47 -74.2380      48 -74.4139      49 -74.3313      50 -73.9422
      51 -74.3926      52 -74.4352      53 -74.3413      54 -73.9246      55 -74.2090
      56 -74.3735      57 -74.4194      58 -74.3486      59 -74.3245      60 -74.4230
      61 -74.4432      62 -74.4020      63 -74.2447      64 -74.3941      65 -74.3293
      66 -74.3816      67 -74.2098      68 -74.4093      69 -74.3976      70 -74.4024
      71 -74.1722      72 -74.2992      73 -74.4277      74 -74.4311      75 -74.3479
      76 -74.3809      77 -74.3965      78 -74.1741      79 -74.4919      80 -74.4305
      81 -74.3692
```

The point-charge model gives +0.204 eV for the images. Beyond 6.71 Å the 39 far atoms' potentials differ from the model's by −0.146 V, with a scatter of 0.054 V. So E_corr = 0.204 − (−1)(−0.146) = +0.058 eV.

E_defect − E_perfect = −2866.8181 − (−2847.9350) = −18.883 eV.

With the second sampling of k the same atoms gave this.

```
   1 F= -.28668431E+04 E0= -.28668431E+04  d E =-.578702E-15
```

There the difference is −2866.8431 − (−2847.9770) = −18.866 eV. The error bar is √(0.017² + 0.054² + 0.001²), which is rounded to 0.06 eV.

Against the pure elements, with E_F = 0, E_f = −18.883 + (0.058) − (−24.341) + (−1)(3.226) = 2.29 ± 0.06 eV. It becomes 2.29 − (−0.07) = 2.36 eV when Cl-rich and 2.29 − (−0.08) = 2.36 eV when Cl-poor. The first start shown for this charge has a formation energy lower by 0.136 eV, and that one counts.

Another start ended at nearly the same energy.

```
1 F= -.28668165E+04 E0= -.28668165E+04  d E =-.222751E-13
```

##### Its transition levels

Its lowest states cross where E_F = (1.42 − (1.17))/1 = 0.25 eV, from +1 to 0 and E_F = (2.15 − (1.42))/1 = 0.74 eV, from 0 to −1.

#### The I-on-Au antisite, on site Au8

##### Charge +3

VASP printed this energy after each step of the relaxation, in eV, and then these last iterations.

```
   1 F= -.28306907E+04 E0= -.28306877E+04  d E =-.608617E-02  mag=     0.8837
   1 F= -.28313984E+04 E0= -.28313951E+04  d E =-.283140E+04  mag=     0.8345
   2 F= -.28315410E+04 E0= -.28315376E+04  d E =-.283154E+04  mag=     0.8272
   3 F= -.28315755E+04 E0= -.28315724E+04  d E =-.283158E+04  mag=     0.9693
   4 F= -.28315835E+04 E0= -.28315800E+04  d E =-.283158E+04  mag=     0.9473
   5 F= -.28315861E+04 E0= -.28315827E+04  d E =-.283159E+04  mag=     0.9647
   6 F= -.28315856E+04 E0= -.28315822E+04  d E =-.283159E+04  mag=     0.9694
   7 F= -.28315883E+04 E0= -.28315849E+04  d E =-.283159E+04  mag=     0.9586
   8 F= -.28315852E+04 E0= -.28315818E+04  d E =-.283159E+04  mag=     0.9624
   9 F= -.28315892E+04 E0= -.28315858E+04  d E =-.283159E+04  mag=     0.9638
   1 F= -.28315889E+04 E0= -.28315856E+04  d E =-.665488E-02  mag=     0.9632

       N       E                     dE             d eps       ncg     rms          rms(c)
...
DAV:   2    -0.283158844068E+04    0.11998E+00   -0.67790E-01  1488   0.137E+00    0.151E+00
DAV:   3    -0.283158501655E+04    0.34241E-02   -0.10322E-01  1600   0.547E-01    0.883E-01
DAV:   4    -0.283158893672E+04   -0.39202E-02   -0.47127E-02  1920   0.404E-01    0.623E-01
DAV:   5    -0.283158882691E+04    0.10981E-03   -0.14999E-02  1632   0.284E-01    0.336E-01
DAV:   6    -0.283158891809E+04   -0.91177E-04   -0.16970E-03  1568   0.917E-02    0.194E-01
DAV:   7    -0.283158891410E+04    0.39882E-05   -0.95549E-04  1056   0.679E-02
   1 F= -.28315889E+04 E0= -.28315856E+04  d E =-.665488E-02  mag=     0.9632

  free  energy   TOTEN  =     -2831.58891410 eV
  energy  without entropy=    -2831.58225922  energy(sigma->0) =    -2831.58558666
```

It started from the perfect crystal's positions, slightly shaken. In 11 steps F fell by 0.90 eV, E0 ended at −2831.5856 eV, and the largest force ended at 0.015 eV/Å. The cell's moment is 0.96 μB.

Its atoms are Cl 1 to 8, I 9 to 41 and Au 42 to 80. These are the relaxed atoms nearest to the defect, and any others that moved far or hold much spin, with the moments that VASP found in their spheres.

| Atom | From the defect (Å) | Offset x, y, z (Å) | Moved (Å) | Moment (μB) |
|---|---|---|---|---|
| I12 (the defect's) | 0.00 | 0.00 0.00 0.00 | 0.10 | 0.02 |
| Cl4 | 2.76 | 0.63 1.70 2.08 | 0.37 | 0.00 |
| I35 | 2.85 | −0.68 −1.70 −2.18 | 0.33 | 0.00 |
| Au67 | 3.10 | 2.92 −1.03 0.09 | 0.17 | 0.02 |
| Au63 | 3.15 | −3.01 0.95 0.07 | 0.09 | 0.01 |
| Au59 | 3.17 | 0.98 3.01 0.15 | 0.25 | 0.00 |
| Au71 | 3.36 | −1.15 −3.15 −0.05 | 0.29 | 0.00 |
| I15 | 3.98 | 3.39 0.44 −2.04 | 0.10 | 0.01 |
| I10 | 4.01 | −2.49 2.32 −2.11 | 0.04 | 0.00 |
| I30 | 4.05 | 2.33 −2.46 2.22 | 0.15 | 0.00 |
| I9 | 4.08 | −3.38 −0.50 2.22 | 0.08 | 0.00 |
| Au60 | 4.19 | −1.97 3.70 0.06 | 0.06 | 0.00 |
| Au45 | 4.22 | 3.77 1.90 0.07 | 0.05 | 0.00 |
| Au76 | 4.29 | 1.79 −3.89 0.11 | 0.06 | 0.00 |

These pairs are much closer than any of their kind in the perfect crystal: I–Cl at 2.76 Å and I–I at 2.85 Å.

VASP's levels round the last filled one were these, in eV.

```
 spin component 1
 k-point     1 :       0.2300    0.2700   -0.2080
  band No.  band energies     occupation
    352       3.0951      1.00000
    353       3.1335      1.00000
    354       3.1677      1.00000
    355       3.2929      1.00000
    356       3.3471      0.99996
    357       3.3735      0.98135
    358       3.4532      0.00019
    359       4.4533      0.00000
    360       5.5015      0.00000
    361       5.5488      0.00000
    362       5.6308      0.00000
    363       5.6688      0.00000
 spin component 2
 k-point     1 :       0.2300    0.2700   -0.2080
  band No.  band energies     occupation
    351       3.0833      1.00000
    352       3.1098      1.00000
    353       3.1638      1.00000
    354       3.1770      1.00000
    355       3.3021      1.00000
    356       3.3864      0.87865
    357       3.4182      0.13986
    358       3.4779      0.00000
    359       4.4651      0.00000
    360       5.5087      0.00000
    361       5.5575      0.00000
    362       5.6459      0.00000
```

The mean potential at the atoms differs from the perfect cell's so that +0.026 eV is added to each, and the perfect cell's highest filled level, 3.425 eV, is taken away. The shares are from VASP's projections on the atoms.

| Spin | Band | Level (eV) | Filling | Atoms spanned | Largest shares |
|---|---|---|---|---|---|
| up | 357 | −0.02 | 0.98 | 50.9 | Au57 4%, Au65 4%, Au58 4% |
| up | 358 | 0.05 | 0.00 | 42.7 | Au67 6%, Au72 5%, Au63 5% |
| up | 359 | 1.05 | 0.00 | 3.5 | I12 42%, I35 28%, Cl4 17% |
| down | 356 | −0.01 | 0.88 | 29.6 | Au47 6%, Au65 6%, Au57 5% |
| down | 357 | 0.02 | 0.14 | 53.6 | Au69 4%, Au78 3%, Au67 3% |
| down | 359 | 1.07 | 0.00 | 3.5 | I12 42%, I35 28%, Cl4 17% |

The orbital that holds the hole, or part of it, spans 53.6 atoms and lies near the valence band's edge, so the hole has gone to the band. From this start the defect doesn't localise that carrier, so this isn't counted as a charge state of its own. The carrier is taken as free, which leaves out any weaker binding.

##### Charge +2

VASP printed this energy after each step of the relaxation, in eV, and then these last iterations.

```
   1 F= -.28272664E+04 E0= -.28272633E+04  d E =-.615106E-02
   1 F= -.28279770E+04 E0= -.28279743E+04  d E =-.282798E+04
   2 F= -.28281214E+04 E0= -.28281195E+04  d E =-.282812E+04
   3 F= -.28281569E+04 E0= -.28281556E+04  d E =-.282816E+04
   4 F= -.28281644E+04 E0= -.28281634E+04  d E =-.282816E+04
   5 F= -.28281670E+04 E0= -.28281659E+04  d E =-.282817E+04
   6 F= -.28281643E+04 E0= -.28281632E+04  d E =-.282816E+04
   7 F= -.28281686E+04 E0= -.28281675E+04  d E =-.282817E+04
   8 F= -.28281672E+04 E0= -.28281662E+04  d E =-.282817E+04
   9 F= -.28281701E+04 E0= -.28281691E+04  d E =-.282817E+04
   1 F= -.28281701E+04 E0= -.28281691E+04  d E =-.196955E-02

       N       E                     dE             d eps       ncg     rms          rms(c)
...
DAV:   3    -0.282820941126E+04    0.11793E-02   -0.93795E-01   808   0.181E+00    0.235E+00
DAV:   4    -0.282816934476E+04    0.40067E-01   -0.23605E-01   792   0.119E+00    0.774E-01
DAV:   5    -0.282817242168E+04   -0.30769E-02   -0.95080E-02   888   0.536E-01    0.853E-01
DAV:   6    -0.282817013774E+04    0.22839E-02   -0.55524E-02   816   0.430E-01    0.392E-01
DAV:   7    -0.282817005045E+04    0.87282E-04   -0.59244E-03   784   0.146E-01    0.164E-01
DAV:   8    -0.282817012162E+04   -0.71172E-04   -0.76192E-04   560   0.454E-02
   1 F= -.28281701E+04 E0= -.28281691E+04  d E =-.196955E-02

  free  energy   TOTEN  =     -2828.17012162 eV
  energy  without entropy=    -2828.16815208  energy(sigma->0) =    -2828.16913685
```

It started from the perfect crystal's positions, slightly shaken. In 11 steps F fell by 0.90 eV, E0 ended at −2828.1691 eV, and the largest force ended at 0.015 eV/Å. Its electrons are even in number, and this run had no unpaired spins.

Its atoms are Cl 1 to 8, I 9 to 41 and Au 42 to 80. These are the relaxed atoms nearest to the defect, and any others that moved far.

| Atom | From the defect (Å) | Offset x, y, z (Å) | Moved (Å) |
|---|---|---|---|
| I12 (the defect's) | 0.00 | 0.00 0.00 0.00 | 0.10 |
| Cl4 | 2.77 | 0.64 1.68 2.10 | 0.37 |
| I35 | 2.85 | −0.68 −1.70 −2.19 | 0.32 |
| Au67 | 3.13 | 2.95 −1.05 0.09 | 0.19 |
| Au59 | 3.15 | 0.99 2.99 0.16 | 0.25 |
| Au63 | 3.19 | −3.04 0.96 0.09 | 0.14 |
| Au71 | 3.36 | −1.15 −3.16 −0.06 | 0.29 |
| I15 | 3.99 | 3.39 0.41 −2.06 | 0.10 |
| I10 | 4.00 | −2.49 2.30 −2.12 | 0.04 |
| I30 | 4.06 | 2.34 −2.47 2.21 | 0.16 |
| I9 | 4.09 | −3.39 −0.52 2.22 | 0.10 |
| Au60 | 4.18 | −1.96 3.69 0.05 | 0.06 |
| Au45 | 4.22 | 3.77 1.88 0.05 | 0.05 |
| Au76 | 4.29 | 1.79 −3.89 0.09 | 0.06 |

These pairs are much closer than any of their kind in the perfect crystal: I–Cl at 2.77 Å and I–I at 2.85 Å.

VASP's levels round the last filled one were these, in eV.

```
 k-point     1 :       0.2300    0.2700   -0.2080
  band No.  band energies     occupation
    352       3.1142      2.00000
    353       3.1648      2.00000
    354       3.1776      2.00000
    355       3.3015      2.00000
    356       3.3991      1.99905
    357       3.4143      1.97402
    358       3.4771      0.02692
    359       4.4685      0.00000
    360       5.4932      0.00000
    361       5.5447      0.00000
    362       5.6349      0.00000
    363       5.6684      0.00000
```

The mean potential at the atoms differs from the perfect cell's so that 0.000 eV is added to each, and the perfect cell's highest filled level, 3.425 eV, is taken away. The shares are from VASP's projections on the atoms.

| Band | Level (eV) | Filling | Atoms spanned | Largest shares |
|---|---|---|---|---|
| 357 | −0.01 | 0.99 | 46.7 | Au69 5%, Au78 4%, Au50 4% |
| 358 | 0.05 | 0.01 | 50.3 | Au67 5%, Au72 5%, I12 4% |
| 359 | 1.04 | 0.00 | 3.6 | I12 42%, I35 28%, Cl4 17% |

The orbital that holds the hole, or part of it, spans 50.3 atoms and lies near the valence band's edge, so the hole has gone to the band. From this start the defect doesn't localise that carrier, so this isn't counted as a charge state of its own. The carrier is taken as free, which leaves out any weaker binding.

##### Charge +1

VASP printed this energy after each step of the relaxation, in eV, and then these last iterations.

```
   1 F= -.28237988E+04 E0= -.28237980E+04  d E =-.157112E-02  mag=     0.9582
   1 F= -.28245114E+04 E0= -.28245105E+04  d E =-.282451E+04  mag=     0.9535
   2 F= -.28246544E+04 E0= -.28246534E+04  d E =-.282465E+04  mag=     0.9428
   3 F= -.28246895E+04 E0= -.28246885E+04  d E =-.282469E+04  mag=     0.9361
   4 F= -.28246968E+04 E0= -.28246958E+04  d E =-.282470E+04  mag=     0.9377
   5 F= -.28246996E+04 E0= -.28246986E+04  d E =-.282470E+04  mag=     0.9377
   6 F= -.28246982E+04 E0= -.28246972E+04  d E =-.282470E+04  mag=     0.9408
   7 F= -.28247018E+04 E0= -.28247008E+04  d E =-.282470E+04  mag=     0.9402
   8 F= -.28247015E+04 E0= -.28247005E+04  d E =-.282470E+04  mag=     0.9412
   1 F= -.28247028E+04 E0= -.28247018E+04  d E =-.192295E-02  mag=     0.9413
   1 F= -.28246926E+04 E0= -.28246917E+04  d E =-.184048E-02  mag=     0.9466
   1 F= -.28247014E+04 E0= -.28247005E+04  d E =-.186076E-02  mag=     0.9442
   1 F= -.28244020E+04 E0= -.28244010E+04  d E =-.200798E-02  mag=     0.9376
   1 F= -.28247028E+04 E0= -.28247018E+04  d E =-.189137E-02  mag=     0.9411

       N       E                     dE             d eps       ncg     rms          rms(c)
...
DAV:   9    -0.282469877316E+04    0.20434E-01   -0.25902E-01  2088   0.117E+00    0.112E+00
DAV:  10    -0.282470329368E+04   -0.45205E-02   -0.68955E-02  1560   0.459E-01    0.947E-01
DAV:  11    -0.282470308300E+04    0.21068E-03   -0.64700E-03  1880   0.159E-01    0.699E-01
DAV:  12    -0.282470284594E+04    0.23706E-03   -0.47253E-03  1648   0.180E-01    0.259E-01
DAV:  13    -0.282470278540E+04    0.60537E-04   -0.28204E-03  1800   0.114E-01    0.150E-01
DAV:  14    -0.282470277502E+04    0.10379E-04   -0.43109E-04   920   0.403E-02
   1 F= -.28247028E+04 E0= -.28247018E+04  d E =-.189137E-02  mag=     0.9411

  free  energy   TOTEN  =     -2824.70277502 eV
  energy  without entropy=    -2824.70088365  energy(sigma->0) =    -2824.70182934
```

It started from the perfect crystal's positions, slightly shaken. In 14 steps F fell by 0.90 eV, E0 ended at −2824.7018 eV, and the largest force ended at 0.016 eV/Å. The cell's moment is 0.94 μB.

Its atoms are Cl 1 to 8, I 9 to 41 and Au 42 to 80. These are the relaxed atoms nearest to the defect, and any others that moved far or hold much spin, with the moments that VASP found in their spheres.

| Atom | From the defect (Å) | Offset x, y, z (Å) | Moved (Å) | Moment (μB) |
|---|---|---|---|---|
| I12 (the defect's) | 0.00 | 0.00 0.00 0.00 | 0.08 | 0.06 |
| Cl4 | 2.76 | 0.64 1.68 2.10 | 0.37 | 0.00 |
| I35 | 2.85 | −0.66 −1.70 −2.20 | 0.30 | 0.00 |
| Au59 | 3.14 | 0.99 2.98 0.15 | 0.25 | 0.00 |
| Au67 | 3.15 | 2.97 −1.06 0.09 | 0.20 | 0.07 |
| Au63 | 3.19 | −3.04 0.96 0.07 | 0.16 | 0.05 |
| Au71 | 3.37 | −1.12 −3.17 −0.08 | 0.29 | 0.00 |
| I15 | 3.99 | 3.38 0.39 −2.08 | 0.08 | 0.02 |
| I10 | 4.00 | −2.49 2.29 −2.14 | 0.04 | 0.01 |
| I30 | 4.07 | 2.35 −2.49 2.20 | 0.15 | 0.01 |
| I9 | 4.09 | −3.40 −0.50 2.22 | 0.10 | 0.02 |
| Au60 | 4.17 | −1.96 3.69 0.03 | 0.04 | 0.01 |
| Au45 | 4.21 | 3.78 1.85 0.04 | 0.04 | 0.01 |
| Au76 | 4.30 | 1.81 −3.90 0.07 | 0.05 | 0.01 |

These pairs are much closer than any of their kind in the perfect crystal: I–Cl at 2.76 Å and I–I at 2.85 Å.

VASP's levels round the last filled one were these, in eV.

```
 spin component 1
 k-point     1 :       0.2300    0.2700   -0.2080
  band No.  band energies     occupation
    353       3.1621      1.00000
    354       3.1869      1.00000
    355       3.2957      1.00000
    356       3.4054      1.00000
    357       3.4208      1.00000
    358       3.4667      0.97117
    359       4.4652      0.00000
    360       5.4781      0.00000
    361       5.5315      0.00000
    362       5.6272      0.00000
    363       5.6577      0.00000
    364       5.6983      0.00000
 spin component 2
 k-point     1 :       0.2300    0.2700   -0.2080
  band No.  band energies     occupation
    352       3.1343      1.00000
    353       3.1830      1.00000
    354       3.1985      1.00000
    355       3.3182      1.00000
    356       3.4267      1.00000
    357       3.4458      0.99963
    358       3.5203      0.02921
    359       4.4929      0.00000
    360       5.4964      0.00000
    361       5.5433      0.00000
    362       5.6337      0.00000
    363       5.6679      0.00000
```

The mean potential at the atoms differs from the perfect cell's so that −0.026 eV is added to each, and the perfect cell's highest filled level, 3.425 eV, is taken away. The shares are from VASP's projections on the atoms.

| Spin | Band | Level (eV) | Filling | Atoms spanned | Largest shares |
|---|---|---|---|---|---|
| up | 358 | 0.02 | 0.97 | 62.8 | Au47 3%, Au74 3%, Au65 3% |
| up | 359 | 1.01 | 0.00 | 3.5 | I12 42%, I35 27%, Cl4 17% |
| down | 357 | −0.01 | 1.00 | 50.5 | Au57 3%, Au54 3%, Au78 3% |
| down | 358 | 0.07 | 0.03 | 30.9 | Au67 8%, Au72 7%, I12 6% |
| down | 359 | 1.04 | 0.00 | 3.5 | I12 42%, I35 27%, Cl4 17% |

The orbital that holds the hole, or part of it, spans 30.9 atoms and lies near the valence band's edge, so the hole has gone to the band. From this start the defect doesn't localise that carrier, so this isn't counted as a charge state of its own. The carrier is taken as free, which leaves out any weaker binding.

##### Charge 0

VASP printed this energy after each step of the relaxation, in eV, and then these last iterations.

```
   1 F= -.28211029E+04 E0= -.28211029E+04  d E =-.209221E-18
   1 F= -.28211364E+04 E0= -.28211364E+04  d E =-.282114E+04
   2 F= -.28211550E+04 E0= -.28211550E+04  d E =-.282115E+04
   3 F= -.28211592E+04 E0= -.28211592E+04  d E =-.282116E+04
   4 F= -.28211613E+04 E0= -.28211613E+04  d E =-.282116E+04
   5 F= -.28211557E+04 E0= -.28211557E+04  d E =-.282116E+04
   6 F= -.28211619E+04 E0= -.28211619E+04  d E =-.282116E+04
   7 F= -.28211404E+04 E0= -.28211404E+04  d E =-.282114E+04
   8 F= -.28211632E+04 E0= -.28211632E+04  d E =-.282116E+04
   1 F= -.28211637E+04 E0= -.28211637E+04  d E =-.561380E-16

       N       E                     dE             d eps       ncg     rms          rms(c)
DAV:   1    -0.282124259460E+04   -0.28212E+04   -0.43589E+00   768   0.324E+00    0.334E+00
DAV:   2    -0.282117889056E+04    0.63704E-01   -0.30790E-01   756   0.102E+00    0.112E+00
DAV:   3    -0.282116298004E+04    0.15911E-01   -0.80508E-02   800   0.547E-01    0.660E-01
DAV:   4    -0.282116374870E+04   -0.76866E-03   -0.37264E-02   984   0.269E-01    0.355E-01
DAV:   5    -0.282116379112E+04   -0.42418E-04   -0.34132E-03   800   0.993E-02    0.278E-01
DAV:   6    -0.282116372399E+04    0.67127E-04   -0.73691E-04   600   0.403E-02
   1 F= -.28211637E+04 E0= -.28211637E+04  d E =-.561380E-16

  free  energy   TOTEN  =     -2821.16372399 eV
  energy  without entropy=    -2821.16372399  energy(sigma->0) =    -2821.16372399
```

It started from PET-MAD's structure, slightly shaken. In 10 steps F fell by 0.06 eV, E0 ended at −2821.1637 eV, and the largest force ended at 0.017 eV/Å. Its electrons are even in number, and this run had no unpaired spins.

Its atoms are Cl 1 to 8, I 9 to 41 and Au 42 to 80. These are the relaxed atoms nearest to the defect, and any others that moved far.

| Atom | From the defect (Å) | Offset x, y, z (Å) | Moved (Å) |
|---|---|---|---|
| I12 (the defect's) | 0.00 | 0.00 0.00 0.00 | 0.11 |
| Cl4 | 2.76 | 0.66 1.64 2.12 | 0.41 |
| I35 | 2.85 | −0.66 −1.72 −2.17 | 0.26 |
| Au59 | 3.09 | 1.00 2.92 0.15 | 0.25 |
| Au67 | 3.22 | 3.02 −1.14 0.09 | 0.25 |
| Au63 | 3.24 | −3.10 0.92 0.06 | 0.22 |
| Au71 | 3.40 | −1.12 −3.21 −0.06 | 0.27 |
| I15 | 3.99 | 3.39 0.32 −2.08 | 0.09 |
| I10 | 3.99 | −2.50 2.24 −2.16 | 0.05 |
| I30 | 4.09 | 2.33 −2.53 2.21 | 0.12 |
| I9 | 4.10 | −3.40 −0.53 2.22 | 0.10 |
| Au60 | 4.12 | −1.97 3.62 0.02 | 0.03 |
| Au45 | 4.18 | 3.79 1.77 0.05 | 0.05 |
| Au76 | 4.33 | 1.81 −3.93 0.07 | 0.05 |

These pairs are much closer than any of their kind in the perfect crystal: I–Cl at 2.76 Å and I–I at 2.85 Å.

VASP's levels round the last filled one were these, in eV.

```
 k-point     1 :       0.2300    0.2700   -0.2080
  band No.  band energies     occupation
    353       3.1858      2.00000
    354       3.2286      2.00000
    355       3.3555      2.00000
    356       3.3752      2.00000
    357       3.4106      2.00000
    358       3.5729      2.00000
    359       4.5850      0.00000
    360       5.4994      0.00000
    361       5.5479      0.00000
    362       5.5913      0.00000
    363       5.6574      0.00000
    364       5.7017      0.00000
```

The mean potential at the atoms differs from the perfect cell's so that −0.050 eV is added to each, and the perfect cell's highest filled level, 3.425 eV, is taken away. The shares are from VASP's projections on the atoms.

| Band | Level (eV) | Filling | Atoms spanned | Largest shares |
|---|---|---|---|---|
| 358 | 0.10 | 1.00 | 20.8 | Au67 11%, Au72 9%, I12 8% |
| 359 | 1.11 | 0.00 | 3.5 | I12 43%, I35 27%, Cl4 17% |

E_defect − E_perfect = −2821.1637 − (−2847.9350) = 26.771 eV.

With the second sampling of k the same atoms gave this.

```
   1 F= -.28211939E+04 E0= -.28211939E+04  d E =-.355033E-12
```

There the difference is −2821.1939 − (−2847.9770) = 26.783 eV. The error bar is √(0.012² + 0.001²), which is rounded to 0.01 eV.

Against the pure elements, with E_F = 0, E_f = 26.771 + (−50.386) − (−24.341) = 0.73 ± 0.01 eV. It becomes 0.73 + (−0.02) − (−0.07) = 0.78 eV when Cl-rich and 0.73 + (0.00) − (−0.08) = 0.80 eV when Cl-poor.

##### Its transition levels

Only charge 0 counts as a state of its own, so no level is found.

#### The I-on-Cl antisite, on site Cl2

##### Charge +1

VASP printed this energy after each step of the relaxation, in eV, and then these last iterations.

```
   1 F= -.28689396E+04 E0= -.28689345E+04  d E =-.102907E-01  mag=     0.3305
   1 F= -.28695202E+04 E0= -.28695155E+04  d E =-.286952E+04  mag=    -0.4626
   2 F= -.28695436E+04 E0= -.28695389E+04  d E =-.286954E+04  mag=    -0.4708
   3 F= -.28695489E+04 E0= -.28695442E+04  d E =-.286955E+04  mag=    -0.4498
   4 F= -.28695451E+04 E0= -.28695402E+04  d E =-.286955E+04  mag=    -0.4163
   5 F= -.28695516E+04 E0= -.28695468E+04  d E =-.286955E+04  mag=    -0.4239
   6 F= -.28695519E+04 E0= -.28695471E+04  d E =-.286955E+04  mag=    -0.4261
   7 F= -.28695530E+04 E0= -.28695481E+04  d E =-.286955E+04  mag=    -0.4245
   1 F= -.28695530E+04 E0= -.28695481E+04  d E =-.969096E-02  mag=    -0.4186

       N       E                     dE             d eps       ncg     rms          rms(c)
...
DAV:   4    -0.286955317682E+04    0.12158E-01   -0.21094E-01  2040   0.678E-01    0.419E-01
DAV:   5    -0.286955480874E+04   -0.16319E-02   -0.33606E-02  1536   0.300E-01    0.677E-01
DAV:   6    -0.286955370681E+04    0.11019E-02   -0.46458E-03  1584   0.112E-01    0.421E-01
DAV:   7    -0.286955315435E+04    0.55246E-03   -0.10678E-03  1472   0.585E-02    0.206E-01
DAV:   8    -0.286955297665E+04    0.17770E-03   -0.44939E-04   880   0.363E-02    0.577E-02
DAV:   9    -0.286955296591E+04    0.10734E-04   -0.24037E-04   816   0.221E-02
   1 F= -.28695530E+04 E0= -.28695481E+04  d E =-.969096E-02  mag=    -0.4186

  free  energy   TOTEN  =     -2869.55296591 eV
  energy  without entropy=    -2869.54327495  energy(sigma->0) =    -2869.54812043
```

It started from the perfect crystal's positions, slightly shaken. In 9 steps F fell by 0.61 eV, E0 ended at −2869.5481 eV, and the largest force ended at 0.020 eV/Å. The cell's moment is −0.42 μB.

Its atoms are Cl 1 to 7, I 8 to 40 and Au 41 to 80. These are the relaxed atoms nearest to the defect, and any others that moved far or hold much spin, with the moments that VASP found in their spheres.

| Atom | From the defect (Å) | Offset x, y, z (Å) | Moved (Å) | Moment (μB) |
|---|---|---|---|---|
| I20 (the defect's) | 0.00 | 0.00 0.00 0.00 | 0.20 | −0.01 |
| Au44 | 2.61 | −0.42 −1.44 −2.14 | 0.07 | −0.01 |
| Au55 | 2.62 | 0.52 1.46 −2.12 | 0.06 | −0.01 |
| Au59 | 3.93 | −3.27 −0.51 −2.11 | 0.04 | −0.01 |
| I10 | 3.94 | −2.83 0.99 2.56 | 0.08 | 0.00 |
| Au56 | 3.94 | −2.33 2.40 −2.08 | 0.02 | −0.01 |
| Au43 | 3.98 | 2.46 −2.34 −2.07 | 0.02 | −0.01 |
| I24 | 4.01 | 1.07 2.86 2.59 | 0.05 | 0.00 |
| Au80 | 4.01 | 3.37 0.47 −2.12 | 0.03 | −0.01 |
| I35 | 4.02 | −1.02 −2.85 2.65 | 0.04 | 0.00 |
| I14 | 4.14 | 3.00 −1.04 2.65 | 0.02 | 0.00 |
| Cl3 | 4.20 | −3.73 −1.91 −0.23 | 0.06 | 0.00 |
| I25 | 4.32 | 2.10 −3.77 0.09 | 0.09 | −0.01 |
| I33 | 4.33 | 3.89 1.89 0.02 | 0.08 | −0.01 |

VASP's levels round the last filled one were these, in eV.

```
 spin component 1
 k-point     1 :       0.2300    0.2700   -0.2080
  band No.  band energies     occupation
    354       3.1172      1.00000
    355       3.1499      1.00000
    356       3.2291      1.00000
    357       3.3274      1.00000
    358       3.4072      1.00000
    359       3.4146      1.00000
    360       3.4978      0.29058
    361       5.5430      0.00000
    362       5.5962      0.00000
    363       5.6304      0.00000
    364       5.6646      0.00000
    365       5.6936      0.00000
 spin component 2
 k-point     1 :       0.2300    0.2700   -0.2080
  band No.  band energies     occupation
    355       3.1413      1.00000
    356       3.2191      1.00000
    357       3.3192      1.00000
    358       3.3993      1.00000
    359       3.4062      1.00000
    360       3.4822      0.70942
    361       5.5376      0.00000
    362       5.5894      0.00000
    363       5.6272      0.00000
    364       5.6588      0.00000
    365       5.6879      0.00000
    366       5.7623      0.00000
```

The mean potential at the atoms differs from the perfect cell's so that −0.047 eV is added to each, and the perfect cell's highest filled level, 3.425 eV, is taken away. The shares are from VASP's projections on the atoms.

| Spin | Band | Level (eV) | Filling | Atoms spanned | Largest shares |
|---|---|---|---|---|---|
| up | 359 | −0.06 | 1.00 | 45.4 | Au77 4%, Au45 4%, Au78 4% |
| up | 360 | 0.03 | 0.29 | 66.6 | Au72 3%, Au52 3%, Au68 3% |
| down | 360 | 0.01 | 0.71 | 70 | Au72 3% |
| down | 361 | 2.07 | 0.00 | 63.2 | Au64 4%, Au44 3%, Au56 3% |

The orbital that holds the hole, or part of it, spans 70 atoms and lies near the valence band's edge, so the hole has gone to the band. From this start the defect doesn't localise that carrier, so this isn't counted as a charge state of its own. The carrier is taken as free, which leaves out any weaker binding.

##### Charge 0

VASP printed this energy after each step of the relaxation, in eV, and then these last iterations.

```
   1 F= -.28660217E+04 E0= -.28660217E+04  d E =-.648304E-11
   1 F= -.28660339E+04 E0= -.28660339E+04  d E =-.286603E+04
   2 F= -.28660387E+04 E0= -.28660387E+04  d E =-.286604E+04
   3 F= -.28660362E+04 E0= -.28660362E+04  d E =-.286604E+04
   4 F= -.28660407E+04 E0= -.28660407E+04  d E =-.286604E+04
   5 F= -.28660402E+04 E0= -.28660402E+04  d E =-.286604E+04
   6 F= -.28660421E+04 E0= -.28660421E+04  d E =-.286604E+04
   1 F= -.28660421E+04 E0= -.28660421E+04  d E =-.717168E-16

       N       E                     dE             d eps       ncg     rms          rms(c)
DAV:   1    -0.286611323576E+04   -0.28661E+04   -0.72898E+00   756   0.413E+00    0.316E+00
DAV:   2    -0.286604781612E+04    0.65420E-01   -0.35804E-01   756   0.110E+00    0.110E+00
DAV:   3    -0.286604076515E+04    0.70510E-02   -0.67800E-02   832   0.527E-01    0.647E-01
DAV:   4    -0.286604175934E+04   -0.99419E-03   -0.26148E-02   992   0.260E-01    0.280E-01
DAV:   5    -0.286604213279E+04   -0.37345E-03   -0.34581E-03   776   0.106E-01    0.265E-01
DAV:   6    -0.286604210571E+04    0.27081E-04   -0.53203E-04   488   0.387E-02
   1 F= -.28660421E+04 E0= -.28660421E+04  d E =-.717168E-16

  free  energy   TOTEN  =     -2866.04210571 eV
  energy  without entropy=    -2866.04210571  energy(sigma->0) =    -2866.04210571
```

At this charge every ion could keep its nominal one. It started from PET-MAD's structure, slightly shaken. In 8 steps F fell by 0.02 eV, E0 ended at −2866.0421 eV, and the largest force ended at 0.022 eV/Å. Its electrons are even in number, and this run had no unpaired spins.

Its atoms are Cl 1 to 7, I 8 to 40 and Au 41 to 80. These are the relaxed atoms nearest to the defect, and any others that moved far.

| Atom | From the defect (Å) | Offset x, y, z (Å) | Moved (Å) |
|---|---|---|---|
| I20 (the defect's) | 0.00 | 0.00 0.00 0.00 | 0.21 |
| Au44 | 2.62 | −0.42 −1.44 −2.15 | 0.07 |
| Au55 | 2.63 | 0.52 1.46 −2.12 | 0.07 |
| I10 | 3.93 | −2.83 1.00 2.55 | 0.08 |
| Au56 | 3.94 | −2.32 2.40 −2.08 | 0.02 |
| Au59 | 3.94 | −3.28 −0.51 −2.12 | 0.04 |
| Au43 | 3.98 | 2.45 −2.34 −2.09 | 0.02 |
| I24 | 4.01 | 1.08 2.87 2.58 | 0.05 |
| I35 | 4.01 | −1.02 −2.85 2.63 | 0.04 |
| Au80 | 4.01 | 3.37 0.46 −2.14 | 0.02 |
| I14 | 4.13 | 3.00 −1.04 2.65 | 0.02 |
| Cl3 | 4.20 | −3.74 −1.90 −0.23 | 0.05 |
| I33 | 4.31 | 3.89 1.86 0.02 | 0.07 |
| I25 | 4.32 | 2.09 −3.77 0.08 | 0.08 |

VASP's levels round the last filled one were these, in eV.

```
 k-point     1 :       0.2300    0.2700   -0.2080
  band No.  band energies     occupation
    355       3.1636      2.00000
    356       3.2455      2.00000
    357       3.3680      2.00000
    358       3.3914      2.00000
    359       3.4047      2.00000
    360       3.5175      2.00000
    361       5.5349      0.00000
    362       5.5937      0.00000
    363       5.6054      0.00000
    364       5.6614      0.00000
    365       5.6900      0.00000
    366       5.7603      0.00000
```

The mean potential at the atoms differs from the perfect cell's so that −0.073 eV is added to each, and the perfect cell's highest filled level, 3.425 eV, is taken away. The shares are from VASP's projections on the atoms.

| Band | Level (eV) | Filling | Atoms spanned | Largest shares |
|---|---|---|---|---|
| 360 | 0.02 | 1.00 | 50.2 | Au72 3%, Au52 3%, Au67 3% |
| 361 | 2.04 | 0.00 | 65.1 | Au64 3%, Au65 3%, Au77 3% |

E_defect − E_perfect = −2866.0421 − (−2847.9350) = −18.107 eV.

With the second sampling of k the same atoms gave this.

```
   1 F= -.28660838E+04 E0= -.28660838E+04  d E =-.309160E-13
```

There the difference is −2866.0838 − (−2847.9770) = −18.107 eV. The error bar is √(0.000² + 0.001²), which is rounded to 0.01 eV.

Against the pure elements, with E_F = 0, E_f = −18.107 − (−24.341) + (−5.949) = 0.29 ± 0.01 eV. It becomes 0.29 − (−0.07) + (−0.38) = −0.03 eV when Cl-rich and 0.29 − (−0.08) + (−0.45) = −0.08 eV when Cl-poor.

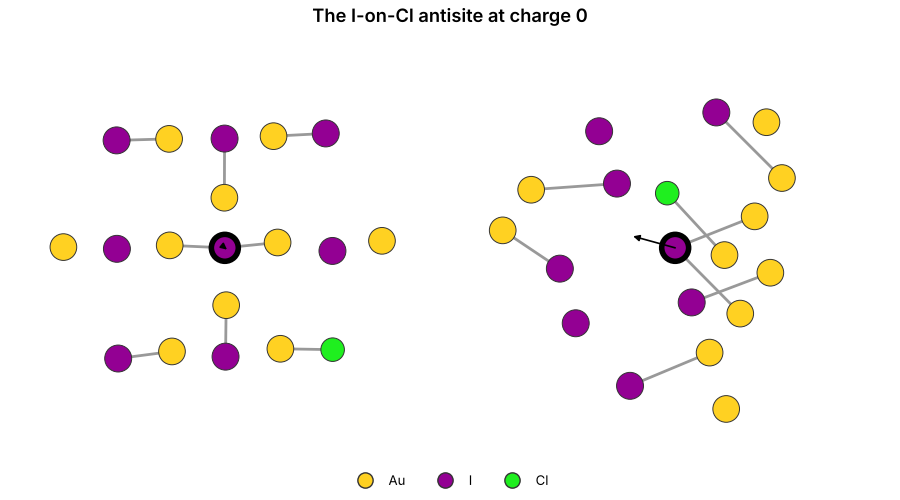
The relaxed atoms within 5.0 Å of the I-on-Cl antisite at charge 0, in two views. The defect's own atom has a thick black ring. An arrow starts at an atom's new place and shows the move that brought it there, 6 times enlarged, where that is over 0.1 Å.

##### Its transition levels

Only charge 0 counts as a state of its own, so no level is found.

#### The Cl vacancy, on site Cl3

##### Charge +1

VASP printed this energy after each step of the relaxation, in eV, and then these last iterations.

```
   1 F= -.28428278E+04 E0= -.28428278E+04  d E =-.659727E-06
   1 F= -.28430522E+04 E0= -.28430522E+04  d E =-.284305E+04
   2 F= -.28431132E+04 E0= -.28431131E+04  d E =-.284311E+04
   3 F= -.28431389E+04 E0= -.28431389E+04  d E =-.284314E+04
   4 F= -.28431435E+04 E0= -.28431435E+04  d E =-.284314E+04
   5 F= -.28431350E+04 E0= -.28431350E+04  d E =-.284313E+04
   6 F= -.28431476E+04 E0= -.28431476E+04  d E =-.284315E+04
   7 F= -.28431489E+04 E0= -.28431489E+04  d E =-.284315E+04
   1 F= -.28431504E+04 E0= -.28431504E+04  d E =-.638830E-07
   1 F= -.28430649E+04 E0= -.28430649E+04  d E =-.208489E-10
   1 F= -.28431516E+04 E0= -.28431516E+04  d E =-.177205E-07

       N       E                     dE             d eps       ncg     rms          rms(c)
...
DAV:   9    -0.284314149370E+04   -0.37135E-02   -0.12795E-02   784   0.219E-01    0.586E-01
DAV:  10    -0.284314598436E+04   -0.44907E-02   -0.87673E-03   960   0.139E-01    0.265E-01
DAV:  11    -0.284315031634E+04   -0.43320E-02   -0.42201E-03   760   0.111E-01    0.932E-02
DAV:  12    -0.284315114295E+04   -0.82661E-03   -0.74752E-04   592   0.408E-02    0.617E-02
DAV:  13    -0.284315149843E+04   -0.35548E-03   -0.22522E-04   440   0.250E-02    0.393E-02
DAV:  14    -0.284315162936E+04   -0.13093E-03   -0.20057E-04   408   0.269E-02
   1 F= -.28431516E+04 E0= -.28431516E+04  d E =-.177205E-07

  free  energy   TOTEN  =     -2843.15162936 eV
  energy  without entropy=    -2843.15162934  energy(sigma->0) =    -2843.15162935
```

At this charge every ion could keep its nominal one. It started from the perfect crystal's positions, slightly shaken. In 11 steps F fell by 0.32 eV, E0 ended at −2843.1516 eV, and the largest force ended at 0.043 eV/Å. Its electrons are even in number, and this run had no unpaired spins.

Its atoms are Cl 1 to 7, I 8 to 39 and Au 40 to 79. These are the relaxed atoms nearest to the defect, and any others that moved far.

| Atom | From the defect (Å) | Offset x, y, z (Å) | Moved (Å) |
|---|---|---|---|
| Au49 | 2.41 | 1.33 −0.41 1.97 | 0.09 |
| Au72 | 2.44 | −1.25 0.39 2.07 | 0.24 |
| Au40 | 3.64 | 0.51 −3.10 1.84 | 0.21 |
| Au73 | 3.70 | −2.27 −2.23 1.89 | 0.16 |
| Au41 | 3.72 | −0.45 3.11 2.00 | 0.23 |
| Au68 | 3.75 | 2.28 2.26 1.95 | 0.18 |
| I12 | 4.02 | 2.79 −0.81 −2.78 | 0.07 |
| I24 | 4.04 | −2.78 1.07 −2.74 | 0.02 |
| I14 | 4.05 | −1.86 3.60 −0.11 | 0.17 |
| I16 | 4.09 | −0.99 −2.84 −2.78 | 0.04 |
| I10 | 4.11 | 1.93 −3.62 −0.29 | 0.12 |
| I18 | 4.13 | 3.67 1.88 −0.19 | 0.11 |
| I39 | 4.16 | −3.75 −1.80 −0.22 | 0.08 |
| Cl7 | 4.33 | 1.00 2.95 −3.01 | 0.02 |

VASP's levels round the last filled one were these, in eV.

```
 k-point     1 :       0.2300    0.2700   -0.2080
  band No.  band energies     occupation
    351       3.0284      2.00000
    352       3.0927      2.00000
    353       3.1307      2.00000
    354       3.1604      2.00000
    355       3.3011      2.00000
    356       3.4274      2.00000
    357       3.5774      0.00000
    358       5.1978      0.00000
    359       5.3810      0.00000
    360       5.4526      0.00000
    361       5.5245      0.00000
    362       5.6022      0.00000
```

The mean potential at the atoms differs from the perfect cell's so that +0.093 eV is added to each, and the perfect cell's highest filled level, 3.425 eV, is taken away. The shares are from VASP's projections on the atoms.

| Band | Level (eV) | Filling | Atoms spanned | Largest shares |
|---|---|---|---|---|
| 356 | 0.10 | 1.00 | 40.2 | Au67 4%, Au42 4%, Au66 4% |
| 357 | 0.25 | 0.00 | 15.6 | Au49 14%, Au72 13%, Au41 7% |
| 358 | 1.87 | 0.00 | 13.7 | Au49 17%, Au72 15%, I15 8% |

VASP's potentials at the atoms were these, in eV.

```
       1 -95.8112       2 -95.6864       3 -95.6546       4 -95.9795       5 -95.6847
       6 -95.7897       7 -95.6608       8 -97.4755       9 -97.3893      10 -97.7268
      11 -97.7177      12 -97.5077      13 -97.4563      14 -97.8608      15 -97.4550
      16 -97.4994      17 -97.5088      18 -97.8739      19 -97.6205      20 -97.5120
      21 -97.5566      22 -97.5050      23 -97.5825      24 -97.4827      25 -97.3856
      26 -97.6318      27 -97.4764      28 -97.4796      29 -97.4627      30 -97.7963
      31 -97.6631      32 -97.4666      33 -97.4926      34 -97.5958      35 -97.8484
      36 -97.4999      37 -97.7112      38 -97.4923      39 -97.8108      40 -75.1179
      41 -75.0846      42 -74.4366      43 -74.4019      44 -74.5400      45 -74.6447
      46 -74.4345      47 -74.3841      48 -74.5233      49 -74.5314      50 -74.4000
      51 -74.4131      52 -74.6087      53 -74.5547      54 -74.4152      55 -74.4190
      56 -74.5859      57 -74.5807      58 -74.4162      59 -74.4681      60 -74.7064
      61 -74.7283      62 -74.4404      63 -74.4454      64 -74.7861      65 -74.4967
      66 -74.4155      67 -74.3971      68 -75.0576      69 -74.5808      70 -74.4059
      71 -74.4199      72 -74.4928      73 -75.1268      74 -74.4286      75 -74.4359
      76 -74.6259      77 -74.7498      78 -74.4387      79 -74.4561
```

The point-charge model gives +0.204 eV for the images. Beyond 6.71 Å the 39 far atoms' potentials differ from the model's by +0.092 V, with a scatter of 0.070 V. So E_corr = 0.204 − (+1)(0.092) = +0.111 eV.

E_defect − E_perfect = −2843.1516 − (−2847.9350) = 4.783 eV.

With the second sampling of k the same atoms gave this.

```
   1 F= -.28431843E+04 E0= -.28431843E+04  d E =-.332593E-09
```

There the difference is −2843.1843 − (−2847.9770) = 4.793 eV. The error bar is √(0.009² + 0.070² + 0.001²), which is rounded to 0.07 eV.

Against the pure elements, with E_F = 0, E_f = 4.783 + (0.111) + (−5.949) + (+1)(3.226) = 2.17 ± 0.07 eV. It becomes 2.17 + (−0.38) = 1.79 eV when Cl-rich and 2.17 + (−0.45) = 1.73 eV when Cl-poor.

##### Charge 0

VASP printed this energy after each step of the relaxation, in eV, and then these last iterations.

```
   1 F= -.28395067E+04 E0= -.28395067E+04  d E =-.346609E-20  mag=     0.9996
   1 F= -.28395397E+04 E0= -.28395397E+04  d E =-.283954E+04  mag=     1.0000
   2 F= -.28395525E+04 E0= -.28395525E+04  d E =-.283955E+04  mag=     1.0000
   3 F= -.28395573E+04 E0= -.28395573E+04  d E =-.283956E+04  mag=     1.0000
   4 F= -.28395588E+04 E0= -.28395588E+04  d E =-.283956E+04  mag=     1.0000
   5 F= -.28395600E+04 E0= -.28395600E+04  d E =-.283956E+04  mag=     1.0000
   6 F= -.28395579E+04 E0= -.28395579E+04  d E =-.283956E+04  mag=     1.0000
   7 F= -.28395611E+04 E0= -.28395611E+04  d E =-.283956E+04  mag=     1.0000
   8 F= -.28395598E+04 E0= -.28395598E+04  d E =-.283956E+04  mag=     1.0000
   9 F= -.28395642E+04 E0= -.28395642E+04  d E =-.283956E+04  mag=     1.0000
  10 F= -.28395655E+04 E0= -.28395655E+04  d E =-.283957E+04  mag=     1.0000
  11 F= -.28395692E+04 E0= -.28395692E+04  d E =-.283957E+04  mag=     1.0000
  12 F= -.28395780E+04 E0= -.28395780E+04  d E =-.283958E+04  mag=     1.0000
  13 F= -.28395838E+04 E0= -.28395838E+04  d E =-.283958E+04  mag=     1.0000
  14 F= -.28395871E+04 E0= -.28395871E+04  d E =-.283959E+04  mag=     1.0000
  15 F= -.28395903E+04 E0= -.28395903E+04  d E =-.283959E+04  mag=     1.0000
  16 F= -.28395914E+04 E0= -.28395914E+04  d E =-.283959E+04  mag=     1.0000
  17 F= -.28395928E+04 E0= -.28395928E+04  d E =-.283959E+04  mag=     1.0000
   1 F= -.28395933E+04 E0= -.28395933E+04  d E =-.887286E-13  mag=     1.0000

       N       E                     dE             d eps       ncg     rms          rms(c)
...
DAV:   3    -0.283959667029E+04    0.30453E-01   -0.13482E-01  1552   0.746E-01    0.898E-01
DAV:   4    -0.283959296630E+04    0.37040E-02   -0.79471E-02  2040   0.496E-01    0.346E-01
DAV:   5    -0.283959379975E+04   -0.83345E-03   -0.13775E-02  1584   0.186E-01    0.452E-01
DAV:   6    -0.283959350182E+04    0.29793E-03   -0.16056E-03  1552   0.630E-02    0.286E-01
DAV:   7    -0.283959331800E+04    0.18382E-03   -0.34784E-04   880   0.374E-02    0.128E-01
DAV:   8    -0.283959325619E+04    0.61807E-04   -0.41571E-04   960   0.388E-02
   1 F= -.28395933E+04 E0= -.28395933E+04  d E =-.887286E-13  mag=     1.0000

  free  energy   TOTEN  =     -2839.59325619 eV
  energy  without entropy=    -2839.59325619  energy(sigma->0) =    -2839.59325619
```

It has 1 electron more than the nominal charges would give. It started from PET-MAD's structure, slightly shaken. In 19 steps F fell by 0.09 eV, E0 ended at −2839.5933 eV, and the largest force ended at 0.034 eV/Å. The cell's moment is 1.00 μB.

Its atoms are Cl 1 to 7, I 8 to 39 and Au 40 to 79. These are the relaxed atoms nearest to the defect, and any others that moved far or hold much spin, with the moments that VASP found in their spheres.

| Atom | From the defect (Å) | Offset x, y, z (Å) | Moved (Å) | Moment (μB) |
|---|---|---|---|---|
| Au49 | 2.40 | 1.52 −0.41 1.82 | 0.16 | 0.13 |
| Au72 | 2.43 | −0.96 0.32 2.21 | 0.56 | 0.09 |
| Au40 | 3.64 | 0.53 −3.08 1.88 | 0.24 | 0.05 |
| Au73 | 3.72 | −2.25 −2.24 1.95 | 0.18 | 0.04 |
| Au41 | 3.74 | −0.38 3.13 2.02 | 0.21 | 0.04 |
| Au68 | 3.83 | 2.35 2.31 1.96 | 0.13 | 0.05 |
| I12 | 3.97 | 2.78 −0.81 −2.71 | 0.04 | 0.00 |
| I14 | 4.05 | −1.84 3.61 −0.07 | 0.17 | 0.01 |
| I24 | 4.05 | −2.79 1.06 −2.74 | 0.03 | 0.00 |
| I16 | 4.08 | −1.00 −2.84 −2.75 | 0.04 | 0.00 |
| I39 | 4.12 | −3.72 −1.76 −0.15 | 0.15 | 0.01 |
| I10 | 4.13 | 1.92 −3.65 −0.27 | 0.09 | 0.02 |
| I18 | 4.22 | 3.74 1.94 −0.20 | 0.07 | 0.02 |
| Cl7 | 4.35 | 1.00 2.97 −3.02 | 0.05 | 0.00 |

VASP's levels round the last filled one were these, in eV.

```
 spin component 1
 k-point     1 :       0.2300    0.2700   -0.2080
  band No.  band energies     occupation
    352       3.0666      1.00000
    353       3.1235      1.00000
    354       3.1937      1.00000
    355       3.2184      1.00000
    356       3.3399      1.00000
    357       3.6249      1.00000
    358       5.3012      0.00000
    359       5.4110      0.00000
    360       5.4630      0.00000
    361       5.4943      0.00000
    362       5.6020      0.00000
    363       5.6161      0.00000
 spin component 2
 k-point     1 :       0.2300    0.2700   -0.2080
  band No.  band energies     occupation
    351       3.0165      1.00000
    352       3.0720      1.00000
    353       3.1629      1.00000
    354       3.2019      1.00000
    355       3.2395      1.00000
    356       3.3451      1.00000
    357       3.8729      0.00000
    358       5.3357      0.00000
    359       5.4321      0.00000
    360       5.4701      0.00000
    361       5.5017      0.00000
    362       5.6146      0.00000
```

The mean potential at the atoms differs from the perfect cell's so that +0.073 eV is added to each, and the perfect cell's highest filled level, 3.425 eV, is taken away. The shares are from VASP's projections on the atoms.

| Spin | Band | Level (eV) | Filling | Atoms spanned | Largest shares |
|---|---|---|---|---|---|
| up | 357 | 0.27 | 1.00 | 14.6 | Au49 16%, Au72 12%, Au40 8% |
| up | 358 | 1.95 | 0.00 | 29.8 | Au49 10%, Au72 7%, I15 7% |
| down | 356 | −0.01 | 1.00 | 48 | Au67 4%, Au71 4%, Au47 3% |
| down | 357 | 0.52 | 0.00 | 12.3 | Au49 19%, Au72 13%, Au40 7% |

E_defect − E_perfect = −2839.5933 − (−2847.9350) = 8.342 eV.

With the second sampling of k the same atoms gave this.

```
   1 F= -.28396311E+04 E0= -.28396311E+04  d E =-.325394E-18  mag=     1.0000
```

There the difference is −2839.6311 − (−2847.9770) = 8.346 eV. The error bar is √(0.004² + 0.001²), which is rounded to 0.01 eV.

Against the pure elements, with E_F = 0, E_f = 8.342 + (−5.949) = 2.39 ± 0.01 eV. It becomes 2.39 + (−0.38) = 2.01 eV when Cl-rich and 2.39 + (−0.45) = 1.95 eV when Cl-poor.

##### Charge −1

VASP printed this energy after each step of the relaxation, in eV, and then these last iterations.

```
   1 F= -.28350003E+04 E0= -.28350003E+04  d E =-.386635E-21
   1 F= -.28355549E+04 E0= -.28355549E+04  d E =-.283555E+04
   2 F= -.28356023E+04 E0= -.28356023E+04  d E =-.283560E+04
   3 F= -.28356487E+04 E0= -.28356487E+04  d E =-.283565E+04
   4 F= -.28356566E+04 E0= -.28356566E+04  d E =-.283566E+04
   5 F= -.28356594E+04 E0= -.28356594E+04  d E =-.283566E+04
   6 F= -.28356596E+04 E0= -.28356596E+04  d E =-.283566E+04
   7 F= -.28356622E+04 E0= -.28356622E+04  d E =-.283566E+04
   8 F= -.28356624E+04 E0= -.28356624E+04  d E =-.283566E+04
   9 F= -.28356643E+04 E0= -.28356643E+04  d E =-.283566E+04
  10 F= -.28356645E+04 E0= -.28356645E+04  d E =-.283566E+04
  11 F= -.28356640E+04 E0= -.28356640E+04  d E =-.283566E+04
  12 F= -.28356658E+04 E0= -.28356658E+04  d E =-.283567E+04
  13 F= -.28356643E+04 E0= -.28356643E+04  d E =-.283566E+04
  14 F= -.28356666E+04 E0= -.28356666E+04  d E =-.283567E+04
   1 F= -.28356668E+04 E0= -.28356668E+04  d E =-.104235E-24

       N       E                     dE             d eps       ncg     rms          rms(c)
DAV:   1    -0.283580079163E+04   -0.28358E+04   -0.10950E+01   768   0.497E+00    0.367E+00
DAV:   2    -0.283567501169E+04    0.12578E+00   -0.63170E-01   756   0.149E+00    0.139E+00
DAV:   3    -0.283566516924E+04    0.98425E-02   -0.11379E-01   808   0.681E-01    0.848E-01
DAV:   4    -0.283566632947E+04   -0.11602E-02   -0.41529E-02   984   0.349E-01    0.337E-01
DAV:   5    -0.283566680314E+04   -0.47366E-03   -0.66166E-03   792   0.158E-01    0.317E-01
DAV:   6    -0.283566679081E+04    0.12326E-04   -0.82000E-04   624   0.457E-02
   1 F= -.28356668E+04 E0= -.28356668E+04  d E =-.104235E-24

  free  energy   TOTEN  =     -2835.66679081 eV
  energy  without entropy=    -2835.66679081  energy(sigma->0) =    -2835.66679081
```

It has 2 electrons more than the nominal charges would give. It started from the perfect crystal's positions, slightly shaken. In 16 steps F fell by 0.67 eV, E0 ended at −2835.6668 eV, and the largest force ended at 0.041 eV/Å. Its electrons are even in number, and this run had no unpaired spins.

Its atoms are Cl 1 to 7, I 8 to 39 and Au 40 to 79. These are the relaxed atoms nearest to the defect, and any others that moved far.

| Atom | From the defect (Å) | Offset x, y, z (Å) | Moved (Å) |
|---|---|---|---|
| Au49 | 2.18 | 1.28 −0.34 1.74 | 0.21 |
| Au72 | 2.26 | −1.18 0.40 1.88 | 0.22 |
| Au40 | 3.62 | 0.52 −3.07 1.84 | 0.24 |
| Au73 | 3.71 | −2.26 −2.24 1.91 | 0.15 |
| Au41 | 3.75 | −0.44 3.18 1.94 | 0.16 |
| Au68 | 3.79 | 2.28 2.33 1.93 | 0.12 |
| I12 | 3.92 | 2.75 −0.81 −2.68 | 0.05 |
| I24 | 4.01 | −2.76 1.05 −2.72 | 0.03 |
| I16 | 4.10 | −0.99 −2.87 −2.75 | 0.01 |
| I14 | 4.19 | −1.83 3.76 −0.19 | 0.03 |
| I39 | 4.22 | −3.76 −1.90 −0.22 | 0.02 |
| I18 | 4.23 | 3.71 2.02 −0.23 | 0.08 |
| I10 | 4.24 | 1.91 −3.77 −0.29 | 0.05 |
| Cl7 | 4.34 | 0.99 2.96 −3.02 | 0.04 |

VASP's levels round the last filled one were these, in eV.

```
 k-point     1 :       0.2300    0.2700   -0.2080
  band No.  band energies     occupation
    352       3.1210      2.00000
    353       3.1634      2.00000
    354       3.2099      2.00000
    355       3.2509      2.00000
    356       3.3622      2.00000
    357       3.9189      2.00000
    358       5.2980      0.00000
    359       5.3804      0.00000
    360       5.4362      0.00000
    361       5.4962      0.00000
    362       5.5548      0.00000
    363       5.5712      0.00000
```

The mean potential at the atoms differs from the perfect cell's so that +0.055 eV is added to each, and the perfect cell's highest filled level, 3.425 eV, is taken away. The shares are from VASP's projections on the atoms.

| Band | Level (eV) | Filling | Atoms spanned | Largest shares |
|---|---|---|---|---|
| 357 | 0.55 | 1.00 | 13.1 | Au49 16%, Au72 14%, Au40 8% |
| 358 | 1.93 | 0.00 | 50.3 | Au49 5%, Au72 5%, I15 4% |

VASP's potentials at the atoms were these, in eV.

```
       1 -95.7260       2 -95.9180       3 -95.8773       4 -95.4120       5 -95.9168
       6 -95.7797       7 -95.8687       8 -97.6862       9 -97.5748      10 -97.4051
      11 -97.6553      12 -97.6830      13 -97.6678      14 -97.5508      15 -96.8445
      16 -97.6854      17 -97.7009      18 -97.4943      19 -97.5651      20 -97.7324
      21 -97.5318      22 -97.6958      23 -97.5651      24 -97.6764      25 -97.6063
      26 -97.4941      27 -97.0070      28 -97.6807      29 -97.6875      30 -97.6026
      31 -97.6411      32 -97.6927      33 -97.6893      34 -97.6012      35 -97.3088
      36 -97.6644      37 -97.5371      38 -97.7021      39 -97.4971      40 -74.3346
      41 -74.3344      42 -74.6701      43 -74.6499      44 -74.4327      45 -74.4288
      46 -74.6504      47 -74.6253      48 -74.4572      49 -73.4126      50 -74.6104
      51 -74.6558      52 -74.5057      53 -74.4866      54 -74.6700      55 -74.6435
      56 -74.4261      57 -74.4397      58 -74.6539      59 -74.6758      60 -74.4996
      61 -74.4390      62 -74.6657      63 -74.6633      64 -74.4559      65 -74.3775
      66 -74.6523      67 -74.6159      68 -74.3467      69 -74.5070      70 -74.6416
      71 -74.6237      72 -73.4846      73 -74.4033      74 -74.6419      75 -74.6511
      76 -74.4639      77 -74.4958      78 -74.6663      79 -74.6958
```

The point-charge model gives +0.204 eV for the images. Beyond 6.71 Å the 40 far atoms' potentials differ from the model's by +0.079 V, with a scatter of 0.058 V. So E_corr = 0.204 − (−1)(0.079) = +0.282 eV.

E_defect − E_perfect = −2835.6668 − (−2847.9350) = 12.268 eV.

With the second sampling of k the same atoms gave this.

```
   1 F= -.28357115E+04 E0= -.28357115E+04  d E =-.723023E-17
```

There the difference is −2835.7115 − (−2847.9770) = 12.265 eV. The error bar is √(0.003² + 0.058² + 0.001²), which is rounded to 0.06 eV.

Against the pure elements, with E_F = 0, E_f = 12.268 + (0.282) + (−5.949) + (−1)(3.226) = 3.38 ± 0.06 eV. It becomes 3.38 + (−0.38) = 2.99 eV when Cl-rich and 3.38 + (−0.45) = 2.93 eV when Cl-poor.

##### Its transition levels

Its lowest states cross where E_F = (2.39 − (2.17))/1 = 0.22 eV, from +1 to 0 and E_F = (3.38 − (2.39))/1 = 0.98 eV, from 0 to −1.

#### The Cl interstitial, from void 7

##### Charge +1

VASP printed this energy after each step of the relaxation, in eV, and then these last iterations.

```
   1 F= -.28562253E+04 E0= -.28562243E+04  d E =-.203665E-02  mag=     0.0328
   1 F= -.28564995E+04 E0= -.28564989E+04  d E =-.285650E+04  mag=    -0.0084
   2 F= -.28565747E+04 E0= -.28565740E+04  d E =-.285657E+04  mag=    -0.0083
   3 F= -.28566051E+04 E0= -.28566043E+04  d E =-.285661E+04  mag=    -0.0127
   4 F= -.28566126E+04 E0= -.28566119E+04  d E =-.285661E+04  mag=    -0.0164
   5 F= -.28566177E+04 E0= -.28566169E+04  d E =-.285662E+04  mag=    -0.0187
   6 F= -.28566201E+04 E0= -.28566192E+04  d E =-.285662E+04  mag=    -0.0224
   7 F= -.28566213E+04 E0= -.28566204E+04  d E =-.285662E+04  mag=    -0.0253
   1 F= -.28566228E+04 E0= -.28566218E+04  d E =-.197168E-02  mag=    -0.0277
   1 F= -.28566147E+04 E0= -.28566136E+04  d E =-.229345E-02  mag=    -0.0370
   1 F= -.28566237E+04 E0= -.28566226E+04  d E =-.218897E-02  mag=    -0.0330
   1 F= -.28565776E+04 E0= -.28565767E+04  d E =-.181012E-02  mag=    -0.0231
   1 F= -.28566223E+04 E0= -.28566213E+04  d E =-.201732E-02  mag=    -0.0315

       N       E                     dE             d eps       ncg     rms          rms(c)
...
DAV:   8    -0.285661900583E+04    0.36866E-01   -0.19432E-01  1568   0.917E-01    0.133E+00
DAV:   9    -0.285661687805E+04    0.21278E-02   -0.59675E-02  1680   0.516E-01    0.825E-01
DAV:  10    -0.285661883586E+04   -0.19578E-02   -0.14346E-02  1600   0.280E-01    0.541E-01
DAV:  11    -0.285662174596E+04   -0.29101E-02   -0.20560E-02  1840   0.292E-01    0.360E-01
DAV:  12    -0.285662217037E+04   -0.42441E-03   -0.43409E-03  1600   0.134E-01    0.219E-01
DAV:  13    -0.285662226296E+04   -0.92587E-04   -0.14804E-03  1504   0.687E-02
   1 F= -.28566223E+04 E0= -.28566213E+04  d E =-.201732E-02  mag=    -0.0315

  free  energy   TOTEN  =     -2856.62226296 eV
  energy  without entropy=    -2856.62024564  energy(sigma->0) =    -2856.62125430
```

It started from PET-MAD's structure, with the bonds round one or two ions bent to hold the extra charge, slightly shaken. In 13 steps F fell by 0.40 eV, E0 ended at −2856.6213 eV, and the largest force ended at 0.033 eV/Å. The cell's moment is −0.03 μB.

Its atoms are Cl 1 to 9, I 10 to 41 and Au 42 to 81. These are the relaxed atoms nearest to the defect, and any others that moved far or hold much spin, with the moments that VASP found in their spheres.

| Atom | From the defect (Å) | Offset x, y, z (Å) | Moved (Å) | Moment (μB) |
|---|---|---|---|---|
| Cl9 (the defect's) | 0.00 | 0.00 0.00 0.00 |  | −0.07 |
| Au69 | 2.49 | 0.57 1.63 −1.80 | 0.38 | −0.12 |
| Au52 | 2.68 | −0.63 −1.85 −1.83 | 0.28 | 0.04 |
| Cl3 | 3.14 | −0.02 −0.30 3.13 | 0.23 | 0.00 |
| Cl8 | 3.43 | 1.17 3.23 −0.07 | 0.57 | −0.03 |
| I26 | 3.45 | −3.31 0.94 0.13 | 0.51 | 0.00 |
| I14 | 3.45 | 3.22 −1.25 0.12 | 0.53 | 0.00 |
| I18 | 3.69 | −1.17 −3.50 0.18 | 0.43 | 0.02 |
| I19 | 3.74 | −0.02 −0.09 −3.74 | 0.33 | −0.03 |
| Au44 | 3.86 | −2.44 2.26 −1.95 | 0.05 | 0.00 |
| Au48 | 3.89 | 3.35 0.36 −1.93 | 0.07 | 0.00 |
| Au57 | 3.98 | 2.33 −2.58 −1.94 | 0.06 | 0.01 |
| Au73 | 3.99 | −3.43 −0.65 −1.94 | 0.07 | 0.01 |
| I16 | 4.77 | −1.84 3.46 2.72 | 0.08 | 0.00 |

VASP's levels round the last filled one were these, in eV.

```
 spin component 1
 k-point     1 :       0.2300    0.2700   -0.2080
  band No.  band energies     occupation
    358       3.1712      1.00000
    359       3.2035      1.00000
    360       3.2629      1.00000
    361       3.3713      1.00000
    362       3.3966      1.00000
    363       3.4313      0.98530
    364       3.5303      0.00000
    365       5.4968      0.00000
    366       5.5526      0.00000
    367       5.5866      0.00000
    368       5.6375      0.00000
    369       5.6837      0.00000
 spin component 2
 k-point     1 :       0.2300    0.2700   -0.2080
  band No.  band energies     occupation
    358       3.1594      1.00000
    359       3.2013      1.00000
    360       3.2494      1.00000
    361       3.3146      1.00000
    362       3.4047      0.99998
    363       3.4314      0.98502
    364       3.4887      0.02970
    365       5.4882      0.00000
    366       5.5572      0.00000
    367       5.5766      0.00000
    368       5.6391      0.00000
    369       5.6857      0.00000
```

The mean potential at the atoms differs from the perfect cell's so that −0.019 eV is added to each, and the perfect cell's highest filled level, 3.425 eV, is taken away. The shares are from VASP's projections on the atoms.

| Spin | Band | Level (eV) | Filling | Atoms spanned | Largest shares |
|---|---|---|---|---|---|
| up | 363 | −0.01 | 0.99 | 35.9 | Au67 5%, Au46 5%, Au78 5% |
| up | 364 | 0.09 | 0.00 | 17.2 | Au69 18%, Cl9 10%, Au80 6% |
| down | 363 | −0.01 | 0.98 | 40.6 | Au46 5%, Au67 5%, Au78 4% |
| down | 364 | 0.04 | 0.03 | 52 | Au52 5%, Au61 4%, I18 4% |

The orbital that holds the hole, or part of it, spans 52 atoms and lies near the valence band's edge, so the hole has gone to the band. From this start the defect doesn't localise that carrier, so this isn't counted as a charge state of its own. The carrier is taken as free, which leaves out any weaker binding.

##### Charge 0

VASP printed this energy after each step of the relaxation, in eV, and then these last iterations.

```
   1 F= -.28528961E+04 E0= -.28528960E+04  d E =-.126309E-03  mag=     1.0003
   1 F= -.28530431E+04 E0= -.28530430E+04  d E =-.285304E+04  mag=     0.9998
   2 F= -.28531026E+04 E0= -.28531026E+04  d E =-.285310E+04  mag=     0.9999
   3 F= -.28531271E+04 E0= -.28531271E+04  d E =-.285313E+04  mag=     1.0000
   4 F= -.28531335E+04 E0= -.28531335E+04  d E =-.285313E+04  mag=     1.0000
   5 F= -.28531406E+04 E0= -.28531406E+04  d E =-.285314E+04  mag=     1.0000
   6 F= -.28531456E+04 E0= -.28531456E+04  d E =-.285315E+04  mag=     1.0000
   7 F= -.28531490E+04 E0= -.28531490E+04  d E =-.285315E+04  mag=     1.0000
   8 F= -.28531502E+04 E0= -.28531502E+04  d E =-.285315E+04  mag=     1.0000
   9 F= -.28531519E+04 E0= -.28531519E+04  d E =-.285315E+04  mag=     1.0000
  10 F= -.28531530E+04 E0= -.28531530E+04  d E =-.285315E+04  mag=     1.0000
  11 F= -.28531541E+04 E0= -.28531541E+04  d E =-.285315E+04  mag=     1.0000
  12 F= -.28531537E+04 E0= -.28531537E+04  d E =-.285315E+04  mag=     1.0000
  13 F= -.28531553E+04 E0= -.28531553E+04  d E =-.285316E+04  mag=     1.0000
   1 F= -.28531544E+04 E0= -.28531544E+04  d E =-.441401E-07  mag=     1.0000

       N       E                     dE             d eps       ncg     rms          rms(c)
...
DAV:   3    -0.285315664169E+04    0.60307E-01   -0.33494E-01  1584   0.122E+00    0.139E+00
DAV:   4    -0.285315397563E+04    0.26661E-02   -0.13750E-01  1888   0.647E-01    0.719E-01
DAV:   5    -0.285315527419E+04   -0.12986E-02   -0.22555E-02  1640   0.271E-01    0.616E-01
DAV:   6    -0.285315474129E+04    0.53290E-03   -0.26136E-03  1696   0.985E-02    0.365E-01
DAV:   7    -0.285315441011E+04    0.33119E-03   -0.13276E-03  1528   0.707E-02    0.110E-01
DAV:   8    -0.285315435905E+04    0.51060E-04   -0.38754E-04   896   0.463E-02
   1 F= -.28531544E+04 E0= -.28531544E+04  d E =-.441401E-07  mag=     1.0000

  free  energy   TOTEN  =     -2853.15435905 eV
  energy  without entropy=    -2853.15435900  energy(sigma->0) =    -2853.15435903
```

It has 1 hole more than the nominal charges would give. It started from PET-MAD's structure, slightly shaken. In 15 steps F fell by 0.26 eV, E0 ended at −2853.1544 eV, and the largest force ended at 0.042 eV/Å. The cell's moment is 1.00 μB.

Its atoms are Cl 1 to 9, I 10 to 41 and Au 42 to 81. These are the relaxed atoms nearest to the defect, and any others that moved far or hold much spin, with the moments that VASP found in their spheres.

| Atom | From the defect (Å) | Offset x, y, z (Å) | Moved (Å) | Moment (μB) |
|---|---|---|---|---|
| Cl9 (the defect's) | 0.00 | 0.00 0.00 0.00 |  | 0.15 |
| Au69 | 2.44 | 0.55 1.49 −1.85 | 0.45 | 0.20 |
| Au52 | 2.90 | −0.65 −2.01 −1.98 | 0.21 | 0.01 |
| Cl3 | 3.09 | −0.05 −0.53 3.05 | 0.24 | 0.01 |
| Cl8 | 3.34 | 1.18 3.12 −0.14 | 0.67 | 0.07 |
| I26 | 3.44 | −3.36 0.73 0.04 | 0.52 | 0.00 |
| I14 | 3.46 | 3.14 −1.45 0.06 | 0.49 | 0.00 |
| I18 | 3.76 | −1.14 −3.58 0.09 | 0.29 | 0.01 |
| I19 | 3.82 | −0.03 −0.21 −3.81 | 0.36 | 0.06 |
| Au44 | 3.83 | −2.50 2.08 −2.02 | 0.08 | 0.01 |
| Au48 | 3.88 | 3.33 0.17 −1.98 | 0.09 | 0.01 |
| Au73 | 4.08 | −3.43 −0.85 −2.03 | 0.06 | 0.00 |
| Au57 | 4.12 | 2.27 −2.78 −2.01 | 0.04 | 0.00 |
| I16 | 4.59 | −1.88 3.24 2.65 | 0.09 | 0.00 |
| Au80 | 4.92 | 1.43 4.13 −2.25 | 0.32 | 0.06 |

VASP's levels round the last filled one were these, in eV.

```
 spin component 1
 k-point     1 :       0.2300    0.2700   -0.2080
  band No.  band energies     occupation
    359       3.2061      1.00000
    360       3.2159      1.00000
    361       3.3143      1.00000
    362       3.3905      1.00000
    363       3.4132      1.00000
    364       3.4760      1.00000
    365       5.4627      0.00000
    366       5.5441      0.00000
    367       5.5708      0.00000
    368       5.6194      0.00000
    369       5.6793      0.00000
    370       5.7281      0.00000
 spin component 2
 k-point     1 :       0.2300    0.2700   -0.2080
  band No.  band energies     occupation
    358       3.2019      1.00000
    359       3.2224      1.00000
    360       3.3106      1.00000
    361       3.3878      1.00000
    362       3.4094      1.00000
    363       3.4412      1.00000
    364       3.6172      0.00000
    365       5.4971      0.00000
    366       5.5701      0.00000
    367       5.5815      0.00000
    368       5.6255      0.00000
    369       5.6862      0.00000
```

The mean potential at the atoms differs from the perfect cell's so that −0.045 eV is added to each, and the perfect cell's highest filled level, 3.425 eV, is taken away. The shares are from VASP's projections on the atoms.

| Spin | Band | Level (eV) | Filling | Atoms spanned | Largest shares |
|---|---|---|---|---|---|
| up | 364 | 0.01 | 1.00 | 58.9 | Au53 3%, Au61 3%, Au64 3% |
| up | 365 | 1.99 | 0.00 | 28.8 | Au69 10%, Au77 8%, Cl8 6% |
| down | 363 | −0.03 | 1.00 | 56.6 | Cl9 5%, Au69 4%, Au52 3% |
| down | 364 | 0.15 | 0.00 | 9.8 | Au69 25%, Cl9 15%, Au80 7% |

E_defect − E_perfect = −2853.1544 − (−2847.9350) = −5.219 eV.

With the second sampling of k the same atoms gave this.

```
   1 F= -.28531885E+04 E0= -.28531885E+04  d E =-.491779E-10  mag=     1.0000
```

There the difference is −2853.1885 − (−2847.9770) = −5.211 eV. The error bar is √(0.008² + 0.002²), which is rounded to 0.01 eV.

Against the pure elements, with E_F = 0, E_f = −5.219 − (−5.949) = 0.73 ± 0.01 eV. It becomes 0.73 − (−0.38) = 1.11 eV when Cl-rich and 0.73 − (−0.45) = 1.17 eV when Cl-poor.

##### Charge −1

VASP printed this energy after each step of the relaxation, in eV, and then these last iterations.

```
   1 F= -.28492111E+04 E0= -.28492111E+04  d E =-.109852E-22
   1 F= -.28493908E+04 E0= -.28493908E+04  d E =-.284939E+04
   2 F= -.28494509E+04 E0= -.28494509E+04  d E =-.284945E+04
   3 F= -.28494718E+04 E0= -.28494718E+04  d E =-.284947E+04
   4 F= -.28494788E+04 E0= -.28494788E+04  d E =-.284948E+04
   5 F= -.28494842E+04 E0= -.28494842E+04  d E =-.284948E+04
   6 F= -.28494873E+04 E0= -.28494873E+04  d E =-.284949E+04
   7 F= -.28494888E+04 E0= -.28494888E+04  d E =-.284949E+04
   8 F= -.28494892E+04 E0= -.28494892E+04  d E =-.284949E+04
   1 F= -.28494890E+04 E0= -.28494890E+04  d E =-.167089E-23

       N       E                     dE             d eps       ncg     rms          rms(c)
...
DAV:   2    -0.284953724467E+04    0.20756E+00   -0.10537E+00   768   0.188E+00    0.198E+00
DAV:   3    -0.284948835881E+04    0.48886E-01   -0.24857E-01   792   0.100E+00    0.111E+00
DAV:   4    -0.284948890829E+04   -0.54948E-03   -0.12612E-01   976   0.565E-01    0.581E-01
DAV:   5    -0.284948944840E+04   -0.54011E-03   -0.13715E-02   792   0.213E-01    0.533E-01
DAV:   6    -0.284948911799E+04    0.33041E-03   -0.25292E-03   856   0.764E-02    0.324E-01
DAV:   7    -0.284948897589E+04    0.14210E-03   -0.55728E-04   512   0.468E-02
   1 F= -.28494890E+04 E0= -.28494890E+04  d E =-.167089E-23

  free  energy   TOTEN  =     -2849.48897589 eV
  energy  without entropy=    -2849.48897589  energy(sigma->0) =    -2849.48897589
```

At this charge every ion could keep its nominal one. It started from PET-MAD's structure, slightly shaken. In 10 steps F fell by 0.28 eV, E0 ended at −2849.4890 eV, and the largest force ended at 0.046 eV/Å. Its electrons are even in number, and this run had no unpaired spins.

Its atoms are Cl 1 to 9, I 10 to 41 and Au 42 to 81. These are the relaxed atoms nearest to the defect, and any others that moved far.

| Atom | From the defect (Å) | Offset x, y, z (Å) | Moved (Å) |
|---|---|---|---|
| Cl9 (the defect's) | 0.00 | 0.00 0.00 0.00 |  |
| Au69 | 2.60 | 0.58 1.63 −1.94 | 0.35 |
| Au52 | 2.65 | −0.59 −1.80 −1.85 | 0.27 |
| Cl3 | 3.08 | 0.01 −0.30 3.07 | 0.26 |
| I26 | 3.43 | −3.29 0.96 0.05 | 0.50 |
| I14 | 3.44 | 3.22 −1.23 0.05 | 0.51 |
| Cl8 | 3.49 | 1.20 3.27 −0.15 | 0.60 |
| I18 | 3.72 | −1.15 −3.54 0.12 | 0.47 |
| I19 | 3.86 | −0.01 −0.12 −3.86 | 0.29 |
| Au44 | 3.87 | −2.39 2.27 −2.02 | 0.04 |
| Au48 | 3.90 | 3.33 0.39 −2.00 | 0.05 |
| Au73 | 3.99 | −3.38 −0.64 −2.01 | 0.04 |
| Au57 | 4.01 | 2.33 −2.58 −2.00 | 0.05 |
| I16 | 4.71 | −1.81 3.46 2.64 | 0.10 |

VASP's levels round the last filled one were these, in eV.

```
 k-point     1 :       0.2300    0.2700   -0.2080
  band No.  band energies     occupation
    359       3.3206      2.00000
    360       3.3562      2.00000
    361       3.3749      2.00000
    362       3.4233      2.00000
    363       3.6299      2.00000
    364       3.7187      2.00000
    365       5.4741      0.00000
    366       5.5253      0.00000
    367       5.5904      0.00000
    368       5.6173      0.00000
    369       5.6621      0.00000
    370       5.7126      0.00000
```

The mean potential at the atoms differs from the perfect cell's so that −0.065 eV is added to each, and the perfect cell's highest filled level, 3.425 eV, is taken away. The shares are from VASP's projections on the atoms.

| Band | Level (eV) | Filling | Atoms spanned | Largest shares |
|---|---|---|---|---|
| 363 | 0.14 | 1.00 | 11.2 | Au52 18%, Cl9 17%, I18 10% |
| 364 | 0.23 | 1.00 | 7.8 | Au69 27%, Cl9 20%, I19 7% |
| 365 | 1.98 | 0.00 | 58.8 | Au50 4%, Au78 3%, Au67 3% |

VASP's potentials at the atoms were these, in eV.

```
       1 -95.7075       2 -95.5506       3 -95.6058       4 -95.6038       5 -95.6569
       6 -95.5873       7 -95.7012       8 -95.0908       9 -93.2992      10 -97.3755
      11 -97.2747      12 -97.4005      13 -97.6065      14 -97.3127      15 -97.4492
      16 -97.5233      17 -97.5272      18 -97.0361      19 -97.0493      20 -97.4903
      21 -97.5113      22 -97.4915      23 -97.5450      24 -97.4473      25 -97.5257
      26 -97.3021      27 -97.3485      28 -97.4333      29 -97.6076      30 -97.3601
      31 -97.4214      32 -97.6144      33 -97.6208      34 -97.4131      35 -97.4902
      36 -97.5782      37 -97.5564      38 -97.4360      39 -97.4988      40 -97.3914
      41 -97.4627      42 -74.4732      43 -74.4634      44 -74.3050      45 -74.3320
      46 -74.4796      47 -74.4568      48 -74.2844      49 -74.3988      50 -74.5011
      51 -74.4424      52 -73.9881      53 -74.3090      54 -74.5187      55 -74.5328
      56 -74.3088      57 -74.3065      58 -74.4722      59 -74.4988      60 -74.3889
      61 -74.3371      62 -74.5163      63 -74.5056      64 -74.3817      65 -74.3837
      66 -74.4931      67 -74.4648      68 -74.3639      69 -73.8050      70 -74.4420
      71 -74.5084      72 -74.4045      73 -74.3198      74 -74.4565      75 -74.4782
      76 -74.3978      77 -74.4117      78 -74.4897      79 -74.4934      80 -74.3819
      81 -74.4229
```

The point-charge model gives +0.204 eV for the images. Beyond 6.71 Å the 37 far atoms' potentials differ from the model's by −0.073 V, with a scatter of 0.051 V. So E_corr = 0.204 − (−1)(−0.073) = +0.131 eV.

E_defect − E_perfect = −2849.4890 − (−2847.9350) = −1.554 eV.

With the second sampling of k the same atoms gave this.

```
   1 F= -.28495213E+04 E0= -.28495213E+04  d E =-.389203E-12
```

There the difference is −2849.5213 − (−2847.9770) = −1.544 eV. The error bar is √(0.010² + 0.051² + 0.002²), which is rounded to 0.05 eV.

Against the pure elements, with E_F = 0, E_f = −1.554 + (0.131) − (−5.949) + (−1)(3.226) = 1.30 ± 0.05 eV. It becomes 1.30 − (−0.38) = 1.68 eV when Cl-rich and 1.30 − (−0.45) = 1.74 eV when Cl-poor.

##### Its transition levels

Its lowest states cross where E_F = (1.30 − (0.73))/1 = 0.57 eV, from 0 to −1.

#### The Cl-on-I antisite, on site I2

##### Charge 0

VASP printed this energy after each step of the relaxation, in eV, and then these last iterations.

```
   1 F= -.28298453E+04 E0= -.28298453E+04  d E =-.175998E-13
   1 F= -.28298714E+04 E0= -.28298714E+04  d E =-.282987E+04
   2 F= -.28298786E+04 E0= -.28298786E+04  d E =-.282988E+04
   3 F= -.28298818E+04 E0= -.28298818E+04  d E =-.282988E+04
   4 F= -.28298827E+04 E0= -.28298827E+04  d E =-.282988E+04
   5 F= -.28298844E+04 E0= -.28298844E+04  d E =-.282988E+04
   1 F= -.28298844E+04 E0= -.28298844E+04  d E =-.592486E-23

       N       E                     dE             d eps       ncg     rms          rms(c)
...
DAV:   2    -0.282991965829E+04    0.16988E+00   -0.85348E-01   756   0.175E+00    0.162E+00
DAV:   3    -0.282988475970E+04    0.34899E-01   -0.19149E-01   776   0.905E-01    0.101E+00
DAV:   4    -0.282988431590E+04    0.44380E-03   -0.88560E-02   992   0.493E-01    0.448E-01
DAV:   5    -0.282988469053E+04   -0.37463E-03   -0.11325E-02   792   0.192E-01    0.435E-01
DAV:   6    -0.282988446964E+04    0.22089E-03   -0.26743E-03   800   0.863E-02    0.223E-01
DAV:   7    -0.282988436960E+04    0.10005E-03   -0.30194E-04   424   0.444E-02
   1 F= -.28298844E+04 E0= -.28298844E+04  d E =-.592486E-23

  free  energy   TOTEN  =     -2829.88436960 eV
  energy  without entropy=    -2829.88436960  energy(sigma->0) =    -2829.88436960
```

At this charge every ion could keep its nominal one. It started from PET-MAD's structure, slightly shaken. In 7 steps F fell by 0.04 eV, E0 ended at −2829.8844 eV, and the largest force ended at 0.034 eV/Å. Its electrons are even in number, and this run had no unpaired spins.

Its atoms are Cl 1 to 9, I 10 to 40 and Au 41 to 80. These are the relaxed atoms nearest to the defect, and any others that moved far.

| Atom | From the defect (Å) | Offset x, y, z (Å) | Moved (Å) |
|---|---|---|---|
| Cl2 (the defect's) | 0.00 | 0.00 0.00 0.00 | 0.26 |
| Au60 | 2.39 | 0.46 1.38 1.90 | 0.02 |
| Au63 | 2.40 | −0.44 −1.36 1.93 | 0.04 |
| Au64 | 3.85 | −3.28 −0.43 1.97 | 0.03 |
| Au48 | 3.88 | 2.39 −2.31 1.99 | 0.02 |
| Au59 | 3.89 | 3.32 0.46 1.97 | 0.03 |
| Au75 | 3.89 | −2.38 2.35 1.99 | 0.02 |
| I22 | 4.01 | 2.71 −0.93 −2.81 | 0.09 |
| I36 | 4.03 | −2.74 0.88 −2.82 | 0.09 |
| I30 | 4.09 | −3.64 −1.86 −0.17 | 0.10 |
| I34 | 4.13 | 1.82 −3.71 −0.12 | 0.08 |
| I23 | 4.16 | 3.71 1.87 −0.17 | 0.08 |
| I37 | 4.20 | −1.84 3.77 −0.12 | 0.07 |
| I16 | 4.23 | 0.93 2.95 −2.89 | 0.03 |

VASP's levels round the last filled one were these, in eV.

```
 k-point     1 :       0.2300    0.2700   -0.2080
  band No.  band energies     occupation
    355       3.0143      2.00000
    356       3.0799      2.00000
    357       3.1959      2.00000
    358       3.2561      2.00000
    359       3.2606      2.00000
    360       3.3358      2.00000
    361       5.3948      0.00000
    362       5.4436      0.00000
    363       5.4835      0.00000
    364       5.5300      0.00000
    365       5.5397      0.00000
    366       5.6537      0.00000
```

The mean potential at the atoms differs from the perfect cell's so that +0.075 eV is added to each, and the perfect cell's highest filled level, 3.425 eV, is taken away. The shares are from VASP's projections on the atoms.

| Band | Level (eV) | Filling | Atoms spanned | Largest shares |
|---|---|---|---|---|
| 360 | −0.01 | 1.00 | 64.2 | Au52 3%, Au47 3%, Au68 3% |
| 361 | 2.04 | 0.00 | 62.3 | Au44 4%, Au64 4% |

E_defect − E_perfect = −2829.8844 − (−2847.9350) = 18.051 eV.

With the second sampling of k the same atoms gave this.

```
   1 F= -.28299262E+04 E0= -.28299262E+04  d E =-.325729E-15
```

There the difference is −2829.9262 − (−2847.9770) = 18.051 eV. The error bar is √(0.000² + 0.001²), which is rounded to 0.01 eV.

Against the pure elements, with E_F = 0, E_f = 18.051 + (−24.341) − (−5.949) = −0.34 ± 0.01 eV. It becomes −0.34 + (−0.07) − (−0.38) = −0.03 eV when Cl-rich and −0.34 + (−0.08) − (−0.45) = 0.03 eV when Cl-poor.

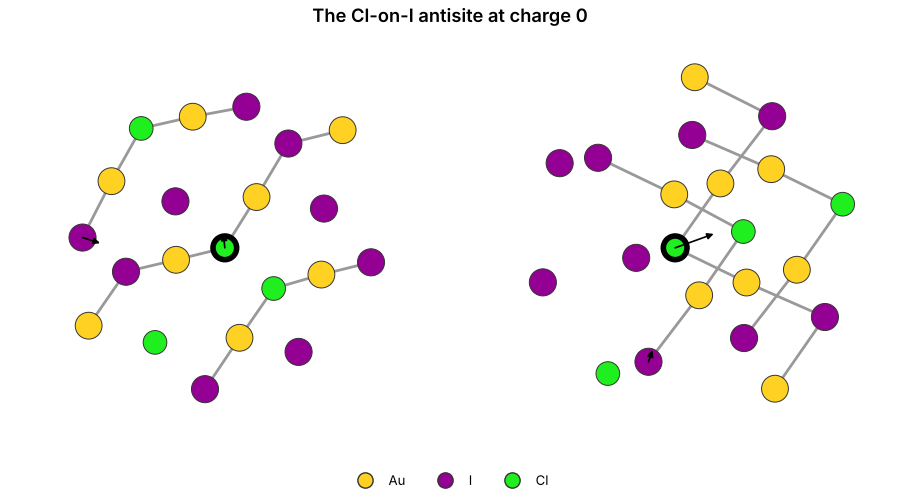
The relaxed atoms within 5.0 Å of the Cl-on-I antisite at charge 0, in two views. The defect's own atom has a thick black ring. An arrow starts at an atom's new place and shows the move that brought it there, 5 times enlarged, where that is over 0.1 Å.

##### Its transition levels

Only charge 0 counts as a state of its own, so no level is found.

### Self-trapping

A carrier can trap itself in the perfect crystal, if the ions' relaxation pays for its confinement. To test that, it's added to the perfect supercell and started on one ion of the kind that makes up its band's edge, which needn't be the best site.

#### An added hole

VASP printed this energy after each step of the relaxation, in eV, and then these last iterations.

```
   1 F= -.28510796E+04 E0= -.28510740E+04  d E =-.112485E-01  mag=     0.0629
   1 F= -.28512909E+04 E0= -.28512868E+04  d E =-.285129E+04  mag=     0.6426
   2 F= -.28513519E+04 E0= -.28513473E+04  d E =-.285135E+04  mag=     0.5204
   3 F= -.28513593E+04 E0= -.28513545E+04  d E =-.285136E+04  mag=     0.4271
   4 F= -.28513624E+04 E0= -.28513576E+04  d E =-.285136E+04  mag=     0.4191
   5 F= -.28513623E+04 E0= -.28513573E+04  d E =-.285136E+04  mag=     0.3824
   6 F= -.28513634E+04 E0= -.28513584E+04  d E =-.285136E+04  mag=     0.3689
   1 F= -.28513632E+04 E0= -.28513582E+04  d E =-.101614E-01  mag=     0.3545

       N       E                     dE             d eps       ncg     rms          rms(c)
DAV:   1    -0.285146810967E+04   -0.28515E+04   -0.73906E+00  1536   0.415E+00    0.332E+00
DAV:   2    -0.285137151956E+04    0.96590E-01   -0.47183E-01  1512   0.136E+00    0.110E+00
DAV:   3    -0.285136298858E+04    0.85310E-02   -0.83867E-02  1608   0.552E-01    0.669E-01
DAV:   4    -0.285136288872E+04    0.99859E-04   -0.26063E-02  1880   0.267E-01    0.261E-01
DAV:   5    -0.285136326638E+04   -0.37766E-03   -0.43376E-03  1632   0.127E-01    0.236E-01
DAV:   6    -0.285136323823E+04    0.28154E-04   -0.37644E-04   864   0.390E-02
   1 F= -.28513632E+04 E0= -.28513582E+04  d E =-.101614E-01  mag=     0.3545

  free  energy   TOTEN  =     -2851.36323823 eV
  energy  without entropy=    -2851.35307683  energy(sigma->0) =    -2851.35815753
```

It started from the perfect crystal's positions, with the bonds round one or two ions bent to hold the extra charge, slightly shaken. In 8 steps F fell by 0.28 eV, E0 ended at −2851.3582 eV, and the largest force ended at 0.040 eV/Å. The cell's moment is 0.35 μB.

Its atoms are Cl 1 to 8, I 9 to 40 and Au 41 to 80. None ended more than 0.03 Å from its place in the perfect crystal.

VASP's levels round the last filled one were these, in eV.

```
 spin component 1
 k-point     1 :       0.2300    0.2700   -0.2080
  band No.  band energies     occupation
    355       3.0671      1.00000
    356       3.1349      1.00000
    357       3.2391      1.00000
    358       3.3239      1.00000
    359       3.3277      1.00000
    360       3.4007      0.67644
    361       5.4594      0.00000
    362       5.5244      0.00000
    363       5.5639      0.00000
    364       5.5998      0.00000
    365       5.6115      0.00000
    366       5.7256      0.00000
 spin component 2
 k-point     1 :       0.2300    0.2700   -0.2080
  band No.  band energies     occupation
    354       3.0393      1.00000
    355       3.0749      1.00000
    356       3.1439      1.00000
    357       3.2460      1.00000
    358       3.3330      1.00000
    359       3.3340      1.00000
    360       3.4136      0.32356
    361       5.4641      0.00000
    362       5.5304      0.00000
    363       5.5670      0.00000
    364       5.6046      0.00000
    365       5.6162      0.00000
```

The mean potential at the atoms differs from the perfect cell's so that +0.028 eV is added to each, and the perfect cell's highest filled level, 3.425 eV, is taken away. The shares are from VASP's projections on the atoms.

| Spin | Band | Level (eV) | Filling | Atoms spanned | Largest shares |
|---|---|---|---|---|---|
| up | 360 | 0.00 | 0.68 | 70.8 | none above 3% |
| up | 361 | 2.06 | 0.00 | 65.9 | Au44 4%, Au64 4% |
| down | 359 | −0.06 | 1.00 | 66.6 | Au45 3%, Au66 3%, Au77 3% |
| down | 360 | 0.02 | 0.32 | 69.1 | Au48 3%, Au52 3%, Au68 3% |

The orbital that holds the hole, or part of it, spans 70.8 atoms and lies near the valence band's edge, so the hole has gone to the band. It didn't trap itself from this one start, though another start might find a trapped state.

#### An added electron

VASP printed this energy after each step of the relaxation, in eV, and then these last iterations.

```
   1 F= -.28422656E+04 E0= -.28422606E+04  d E =-.990490E-02  mag=     0.3910
   1 F= -.28424881E+04 E0= -.28424839E+04  d E =-.284249E+04  mag=     0.5634
   2 F= -.28425199E+04 E0= -.28425163E+04  d E =-.284252E+04  mag=     0.6419
   3 F= -.28425258E+04 E0= -.28425226E+04  d E =-.284253E+04  mag=     0.7097
   4 F= -.28425275E+04 E0= -.28425246E+04  d E =-.284253E+04  mag=     0.7543
   5 F= -.28425283E+04 E0= -.28425258E+04  d E =-.284253E+04  mag=     0.8000
   6 F= -.28425259E+04 E0= -.28425240E+04  d E =-.284253E+04  mag=     0.8661
   7 F= -.28425288E+04 E0= -.28425267E+04  d E =-.284253E+04  mag=     0.8348
   8 F= -.28425275E+04 E0= -.28425251E+04  d E =-.284253E+04  mag=     0.8058
   1 F= -.28425294E+04 E0= -.28425273E+04  d E =-.433473E-02  mag=     0.8336
   1 F= -.28425175E+04 E0= -.28425160E+04  d E =-.296846E-02  mag=     0.8987
   1 F= -.28425293E+04 E0= -.28425273E+04  d E =-.408744E-02  mag=     0.8418
   1 F= -.28425190E+04 E0= -.28425160E+04  d E =-.588851E-02  mag=     0.7394

       N       E                     dE             d eps       ncg     rms          rms(c)
...
DAV:   5    -0.284252552890E+04    0.13046E-02   -0.27706E-01  1688   0.118E+00    0.150E+00
DAV:   6    -0.284252356233E+04    0.19666E-02   -0.34547E-02  1760   0.317E-01    0.125E+00
DAV:   7    -0.284251982163E+04    0.37407E-02   -0.15907E-02  1664   0.208E-01    0.498E-01
DAV:   8    -0.284251910999E+04    0.71163E-03   -0.82145E-03  1648   0.160E-01    0.257E-01
DAV:   9    -0.284251885055E+04    0.25945E-03   -0.22139E-03  1816   0.927E-02    0.127E-01
DAV:  10    -0.284251897332E+04   -0.12277E-03   -0.10707E-03  1384   0.460E-02
   1 F= -.28425190E+04 E0= -.28425160E+04  d E =-.588851E-02  mag=     0.7394

  free  energy   TOTEN  =     -2842.51897332 eV
  energy  without entropy=    -2842.51308481  energy(sigma->0) =    -2842.51602907
```

It started from the perfect crystal's positions, with the bonds round one or two ions bent to hold the extra charge, slightly shaken. In 13 steps F fell by 0.25 eV, E0 ended at −2842.5160 eV, and the largest force ended at 0.073 eV/Å. The cell's moment is 0.75 μB.

Its atoms are Cl 1 to 8, I 9 to 40 and Au 41 to 80. None ended more than 0.05 Å from its place in the perfect crystal.

VASP's levels round the last filled one were these, in eV.

```
 spin component 1
 k-point     1 :       0.2300    0.2700   -0.2080
  band No.  band energies     occupation
    356       3.1580      1.00000
    357       3.2843      1.00000
    358       3.3161      1.00000
    359       3.3172      1.00000
    360       3.4201      1.00000
    361       5.3759      0.87296
    362       5.4881      0.00000
    363       5.4912      0.00000
    364       5.5512      0.00000
    365       5.5607      0.00000
    366       5.6742      0.00000
    367       5.7023      0.00000
 spin component 2
 k-point     1 :       0.2300    0.2700   -0.2080
  band No.  band energies     occupation
    355       3.0862      1.00000
    356       3.1649      1.00000
    357       3.2911      1.00000
    358       3.3203      1.00000
    359       3.3261      1.00000
    360       3.4298      1.00000
    361       5.4082      0.12704
    362       5.5041      0.00000
    363       5.5066      0.00000
    364       5.5683      0.00000
    365       5.5777      0.00000
    366       5.6874      0.00000
```

The mean potential at the atoms differs from the perfect cell's so that −0.015 eV is added to each, and the perfect cell's highest filled level, 3.425 eV, is taken away. The shares are from VASP's projections on the atoms.

| Spin | Band | Level (eV) | Filling | Atoms spanned | Largest shares |
|---|---|---|---|---|---|
| up | 361 | 1.94 | 0.87 | 60.2 | Au44 4%, Au64 4% |
| up | 362 | 2.05 | 0.00 | 52.7 | Au46 4%, Au70 4%, Au77 3% |
| down | 360 | −0.01 | 1.00 | 51.9 | Au52 3%, Au72 3%, Au48 3% |
| down | 361 | 1.97 | 0.13 | 62.1 | Au44 4%, Au64 4% |

The orbital that holds the electron, or part of it, spans 60.2 atoms and lies near the conduction band's edge, so the electron has gone to the band. It didn't trap itself from this one start, though another start might find a trapped state.

### All the formation energies

| Defect | Charge | Cl-rich (eV) | Cl-poor (eV) | Error bar (eV) |
|---|---|---|---|---|
| Au vacancy | −1 | 0.82 | 0.83 | 0.03 |
| Au interstitial | +1 | 0.57 | 0.56 | 0.05 |
| Au interstitial | 0 | 2.04 | 2.02 | 0.01 |
| Au interstitial | −1 | 3.53 | 3.51 | 0.18 |
| Au-on-I antisite | 0 | 1.70 | 1.68 | 0.01 |
| Au-on-I antisite | −1 | 3.42 | 3.40 | 0.23 |
| Au-on-I antisite | −2 | 4.70 | 4.67 | 0.29 |
| Au-on-I antisite | −3 | 6.63 | 6.61 | 1.05 |
| Au-on-I antisite | −4 | 9.22 | 9.20 | 1.31 |
| I vacancy | +1 | 1.66 | 1.65 | 0.06 |
| I vacancy | 0 | 1.91 | 1.91 | 0.01 |
| I vacancy | −1 | 2.82 | 2.82 | 0.07 |
| I interstitial | +1 | 1.24 | 1.24 | 0.06 |
| I interstitial | 0 | 1.49 | 1.49 | 0.01 |
| I interstitial | −1 | 2.22 | 2.23 | 0.06 |
| I-on-Au antisite | 0 | 0.78 | 0.80 | 0.01 |
| I-on-Cl antisite | 0 | −0.03 | −0.08 | 0.01 |
| Cl vacancy | +1 | 1.79 | 1.73 | 0.07 |
| Cl vacancy | 0 | 2.01 | 1.95 | 0.01 |
| Cl vacancy | −1 | 2.99 | 2.93 | 0.06 |
| Cl interstitial | 0 | 1.11 | 1.17 | 0.01 |
| Cl interstitial | −1 | 1.68 | 1.74 | 0.05 |
| Cl-on-I antisite | 0 | −0.03 | 0.03 | 0.01 |

These are for a Fermi level at the valence band's top, and each grows by its charge times the Fermi level.

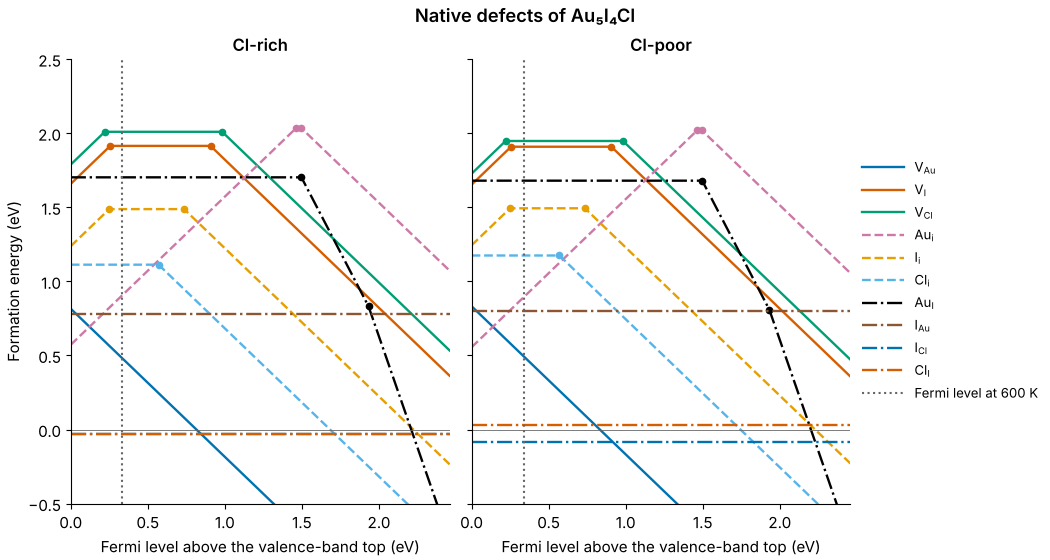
Each defect's formation energy against the Fermi level, in the lowest of the charge states that gave an energy, under Cl-rich and Cl-poor conditions. A line's slope is the charge, and a dot is a transition level. Vacancies (V) are solid, interstitials (i) dashed and antisites dash-dotted. The dotted line is the Fermi level at which the undoped crystal is neutral at 600 K. Lines above 2.5 eV or below −0.5 eV are cut off.

| Defect | Transition levels (eV above the valence band's top) |
|---|---|
| Au vacancy | −1 throughout, of the charges tried |
| Au interstitial | (+1/0) at 1.46 ± 0.05; (0/−1) at 1.49 ± 0.18 |
| Au-on-I antisite | (0/−2) at 1.50 ± 0.14; (−2/−3) at 1.93 ± 1.09 |
| I vacancy | (+1/0) at 0.26 ± 0.06; (0/−1) at 0.91 ± 0.06 |
| I interstitial | (+1/0) at 0.25 ± 0.06; (0/−1) at 0.74 ± 0.06 |
| I-on-Au antisite | 0 throughout, of the charges tried |
| I-on-Cl antisite | 0 throughout, of the charges tried |
| Cl vacancy | (+1/0) at 0.22 ± 0.07; (0/−1) at 0.98 ± 0.06 |
| Cl interstitial | (0/−1) at 0.57 ± 0.05 |
| Cl-on-I antisite | 0 throughout, of the charges tried |

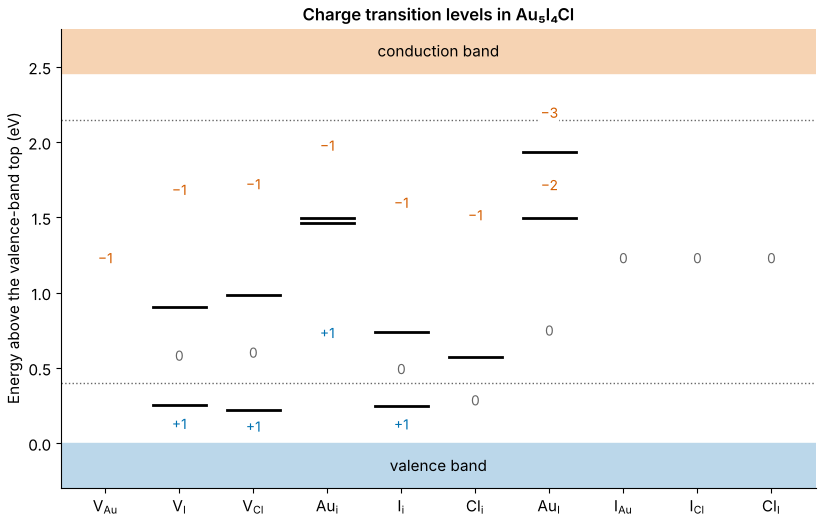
Each defect's transition levels in the gap, as black bars, with the charge that it takes for a Fermi level between them. Only some charges were tried, so a level can be missing, most of all for a dear defect. A defect without a bar keeps one of those charges across the gap, and a range too narrow for a label has none. No error bars are drawn, though for 1 of these levels they exceed 1 eV. The band edges are HSE06's, and the dotted lines are those of r²SCAN+rVV10.

### Disorder that keeps the composition

A set of defects that changes neither the composition nor the charge has an energy that depends on no chemical potential or band edge. Its members are far apart, and take the cheapest of their calculated charges that cancel, one for each kind. Where a charge gave no energy, that can force unlikely ones, and the sum is only an upper bound. In its error bar their changes with k add with their signs. A set whose energy is negative means that this ordering isn't the lowest, so the equilibrium below is only formal.

| Set | Defects | Their E_f against the pure elements (eV) | Sum (eV) | For each defect (eV) |
|---|---|---|---|---|
| I–Cl exchange | I-on-Cl antisite at 0, Cl-on-I antisite at 0 | (0.29) + (−0.34) | −0.06 ± 0.01 | −0.03 |
| Au Frenkel pair | Au vacancy at −1, Au interstitial at +1 | (0.83) + (0.56) | 1.39 ± 0.06 | 0.69 |
| Au–I exchange | Au-on-I antisite at 0, I-on-Au antisite at 0 | (1.76) + (0.73) | 2.48 ± 0.01 | 1.24 |
| Schottky set | 5 × Au vacancy at −1, Cl vacancy at +1, 4 × I vacancy at +1 | 5 × (0.83) + (2.17) + 4 × (1.73), with 10 atoms returned to the crystal at −0.075 each | 12.50 ± 0.29 | 1.25 |
| Cl Frenkel pair | Cl vacancy at 0, Cl interstitial at 0 | (2.39) + (0.73) | 3.12 ± 0.02 | 1.56 |
| I Frenkel pair | I vacancy at 0, I interstitial at 0 | (1.98) + (1.42) | 3.40 ± 0.01 | 1.70 |

### A larger supercell

The error bars leave out the supercell's size, so the leading defects were relaxed again in 160 atoms, a cell with edges of 16.77, 18.68 and 19.00 Å. Only the directions in which it grew are tested. Each started from the smaller cell's displacements, with the k-point (0.230, 0.312, 0.292).

VASP's last iterations for it, and its energy in eV, were these.

```
       N       E                     dE             d eps       ncg     rms          rms(c)
DAV:   1    -0.569590323760E+04   -0.56959E+04   -0.32540E+00  1545   0.198E+00    0.305E+00
DAV:   2    -0.569582926593E+04    0.73972E-01   -0.31574E-01  1500   0.727E-01    0.938E-01
DAV:   3    -0.569581203975E+04    0.17226E-01   -0.91397E-02  1620   0.370E-01    0.640E-01
DAV:   4    -0.569581222287E+04   -0.18312E-03   -0.38725E-02  1935   0.190E-01    0.306E-01
DAV:   5    -0.569581194423E+04    0.27864E-03   -0.35803E-03  1590   0.784E-02    0.248E-01
DAV:   6    -0.569581180253E+04    0.14170E-03   -0.84614E-04   915   0.323E-02
   1 F= -.56958118E+04 E0= -.56958118E+04  d E =-.184188E-26

  free  energy   TOTEN  =     -5695.81180253 eV
  energy  without entropy=    -5695.81180253  energy(sigma->0) =    -5695.81180253
```

It printed this electrostatic potential at each atom, as an electron's energy in eV. Its atoms are Cl 1 to 16, I 17 to 80 and Au 81 to 160.

```
       1 -95.6528       2 -95.7176       3 -95.6613       4 -95.6804       5 -95.6527
       6 -95.7177       7 -95.6614       8 -95.6803       9 -95.6527      10 -95.7177
      11 -95.6612      12 -95.6803      13 -95.6528      14 -95.7176      15 -95.6614
      16 -95.6804      17 -97.4882      18 -97.3994      19 -97.4155      20 -97.5739
      21 -97.4933      22 -97.4780      23 -97.5478      24 -97.5611      25 -97.5009
      26 -97.5179      27 -97.5161      28 -97.4810      29 -97.5296      30 -97.4874
      31 -97.5281      32 -97.4854      33 -97.4881      34 -97.3993      35 -97.4155
      36 -97.5737      37 -97.4933      38 -97.4787      39 -97.5480      40 -97.5612
      41 -97.5007      42 -97.5181      43 -97.5163      44 -97.4811      45 -97.5292
      46 -97.4874      47 -97.5282      48 -97.4855      49 -97.4880      50 -97.3992
      51 -97.4155      52 -97.5740      53 -97.4936      54 -97.4783      55 -97.5482
      56 -97.5612      57 -97.5008      58 -97.5183      59 -97.5162      60 -97.4812
      61 -97.5295      62 -97.4875      63 -97.5282      64 -97.4855      65 -97.4881
      66 -97.3998      67 -97.4155      68 -97.5739      69 -97.4930      70 -97.4782
      71 -97.5479      72 -97.5614      73 -97.5009      74 -97.5180      75 -97.5164
      76 -97.4809      77 -97.5291      78 -97.4877      79 -97.5282      80 -97.4856
      81 -74.4784      82 -74.4502      83 -74.4657      84 -74.4552      85 -74.4467
      86 -74.4337      87 -74.4523      88 -74.4243      89 -74.4426      90 -74.4621
      91 -74.4325      92 -74.4459      93 -74.4693      94 -74.4764      95 -74.4566
      96 -74.4611      97 -74.4595      98 -74.4646      99 -74.4609     100 -74.4821
     101 -74.4785     102 -74.4501     103 -74.4657     104 -74.4550     105 -74.4466
     106 -74.4337     107 -74.4522     108 -74.4242     109 -74.4427     110 -74.4620
     111 -74.4327     112 -74.4461     113 -74.4691     114 -74.4762     115 -74.4567
     116 -74.4611     117 -74.4593     118 -74.4645     119 -74.4609     120 -74.4824
     121 -74.4785     122 -74.4502     123 -74.4658     124 -74.4551     125 -74.4468
     126 -74.4336     127 -74.4522     128 -74.4241     129 -74.4427     130 -74.4621
     131 -74.4325     132 -74.4459     133 -74.4692     134 -74.4763     135 -74.4566
     136 -74.4611     137 -74.4594     138 -74.4647     139 -74.4607     140 -74.4821
     141 -74.4783     142 -74.4502     143 -74.4657     144 -74.4550     145 -74.4467
     146 -74.4338     147 -74.4522     148 -74.4242     149 -74.4426     150 -74.4619
     151 -74.4326     152 -74.4461     153 -74.4693     154 -74.4765     155 -74.4566
     156 -74.4609     157 -74.4594     158 -74.4645     159 -74.4608     160 -74.4822
```

#### The I-on-Cl antisite at 0

VASP's energies, step by step, were these.

```
   1 F= -.57138721E+04 E0= -.57138721E+04  d E =-.208675E-12
   1 F= -.57139029E+04 E0= -.57139029E+04  d E =-.571390E+04
   2 F= -.57139126E+04 E0= -.57139126E+04  d E =-.571391E+04
   3 F= -.57139140E+04 E0= -.57139140E+04  d E =-.571391E+04
   1 F= -.57139140E+04 E0= -.57139140E+04  d E =-.164122E-20
   1 F= -.57139133E+04 E0= -.57139133E+04  d E =-.550162E-20

  free  energy   TOTEN  =     -5713.91326481 eV
  energy  without entropy=    -5713.91326481  energy(sigma->0) =    -5713.91326481
```

The difference from the perfect cell is −5713.9133 − (−5695.8118) = −18.101 eV. So the formation energy changes by (−18.101) − (−18.107) = +0.01 eV.

#### The Cl-on-I antisite at 0

VASP's energies, step by step, were these.

```
   1 F= -.56776974E+04 E0= -.56776974E+04  d E =-.164071E-16
   1 F= -.56777416E+04 E0= -.56777416E+04  d E =-.567774E+04
   2 F= -.56777559E+04 E0= -.56777559E+04  d E =-.567776E+04
   1 F= -.56777573E+04 E0= -.56777573E+04  d E =-.446145E-13

  free  energy   TOTEN  =     -5677.75729138 eV
  energy  without entropy=    -5677.75729138  energy(sigma->0) =    -5677.75729138
```

The difference from the perfect cell is −5677.7573 − (−5695.8118) = 18.055 eV. So the formation energy changes by (18.055) − (18.051) = 0.00 eV.

The tables and diagrams keep the smaller cell's energies, so that all the defects are treated alike.

### Equilibrium

A charge state's concentration is its sites per cm³ times exp(−E_f/kT), held below the number of sites, which a defect's charges share, and the Fermi level is where all charges cancel. Different defects don't compete for a site. Only the chosen site and its equivalents are counted. The entropy of vibrations and of spins is left out, as are clusters of defects. Free carriers follow Boltzmann's statistics in one parabolic valley, whose mass comes from the curvatures along x, y and z at the band's very edge. Those are taken from the calculation that relaxed the crystal. In a band this undercounts the states, and so the carriers, if there are several valleys, other bands near the edge, or a heavy direction between the axes. For holes the inverse masses along x, y and z are 2.058, 2.509 and 0.430, so the mass is (1² × 0.49 × 0.40 × 2.33)^(1/3) = 0.77, where the first factor is the edge's degeneracy. For electrons the inverse masses along x, y and z are 1.092, 1.417 and 2.220, so the mass is (1² × 0.92 × 0.71 × 0.45)^(1/3) = 0.66, where the first factor is the edge's degeneracy. A band then offers 2(2πmkT/h²)^(3/2) states, which at 600 K is 4.8×10¹⁹ cm⁻³ for holes and 3.8×10¹⁹ cm⁻³ for electrons. The temperatures are chosen to show the trend, and aren't a recipe for growth. The crystal may not survive the higher ones.

#### Cl-rich

|  | 450 K | 600 K | 750 K | 900 K | E_f at 600 K (eV) |
|---|---|---|---|---|---|
| Fermi level (eV) | 0.34 | 0.33 | 0.33 | 0.32 |  |
| I-on-Cl antisite at 0 (cm⁻³) | 5.4×10²⁰ | 5.1×10²⁰ | 4.9×10²⁰ | 4.8×10²⁰ | −0.03 |
| Cl-on-I antisite at 0 (cm⁻³) | 5.4×10²⁰ | 5.1×10²⁰ | 4.9×10²⁰ | 4.7×10²⁰ | −0.03 |
| Au vacancy at −1 (cm⁻³) | 4.3×10¹⁵ | 7.4×10¹⁶ | 4.2×10¹⁷ | 1.4×10¹⁸ | 0.48 |
| I-on-Au antisite at 0 (cm⁻³) | 1.5×10¹² | 2.3×10¹⁴ | 4.7×10¹⁵ | 3.5×10¹⁶ | 0.78 |
| Au interstitial at +1 (cm⁻³) | 4.4×10¹⁰ | 2.0×10¹³ | 7.3×10¹⁴ | 7.9×10¹⁵ | 0.91 |
| Cl interstitial at 0 (cm⁻³) | 2.8×10⁸ | 3.6×10¹¹ | 2.7×10¹³ | 4.7×10¹⁴ | 1.11 |
| Cl interstitial at −1 (cm⁻³) | 8.3×10⁵ | 3.8×10⁹ | 6.3×10¹¹ | 1.9×10¹³ | 1.35 |
| I interstitial at 0 (cm⁻³) | 1.8×10⁴ | 2.6×10⁸ | 8.1×10¹⁰ | 3.8×10¹² | 1.49 |
| I interstitial at +1 (cm⁻³) | 1.5×10³ | 5.0×10⁷ | 2.5×10¹⁰ | 1.5×10¹² | 1.57 |
| Au-on-I antisite at 0 (cm⁻³) | 6.9×10¹ | 4.0×10⁶ | 2.9×10⁹ | 2.4×10¹¹ | 1.70 |
| I interstitial at −1 (cm⁻³) | under 1 | 1.1×10⁵ | 1.5×10⁸ | 1.8×10¹⁰ | 1.89 |
| I vacancy at 0 (cm⁻³) | under 1 | 6.7×10⁴ | 1.1×10⁸ | 1.5×10¹⁰ | 1.91 |
| I vacancy at +1 (cm⁻³) | under 1 | 1.5×10⁴ | 3.7×10⁷ | 6.6×10⁹ | 1.99 |
| Cl vacancy at 0 (cm⁻³) | under 1 | 1.1×10⁴ | 2.5×10⁷ | 4.5×10⁹ | 2.01 |
| Free holes (cm⁻³) | 4.3×10¹⁵ | 7.4×10¹⁶ | 4.2×10¹⁷ | 1.4×10¹⁸ |  |
| Free electrons (cm⁻³) | under 1 | 5.5×10¹ | 2.5×10⁵ | 7.6×10⁷ |  |
| Fermi level after cooling to 300 K (eV) | 0.21 | 0.14 | 0.10 | 0.06 |  |
| Free holes after cooling (cm⁻³) | 4.3×10¹⁵ | 7.4×10¹⁶ | 4.2×10¹⁷ | 1.4×10¹⁸ |  |
| Free electrons after cooling (cm⁻³) | under 1 | under 1 | under 1 | under 1 |  |

The neutrality was solved again 300 times, with each formation energy drawn independently from its error bar. The middle 68% of those put the Fermi level at 600 K at 0.32 to 0.35 eV and the I-on-Cl antisite at 0 at 4.7×10²⁰ to 5.4×10²⁰ cm⁻³, and after cooling gave 5.5×10¹⁶ to 9.9×10¹⁶ free holes and under 1 free electrons per cm³.

When Cl-rich, the I-on-Cl antisite at 0 fills 63% of the sites equivalent to its own at 600 K, which is beyond the dilute limit, so the figures only show that such disorder is easy.

#### Cl-poor

|  | 450 K | 600 K | 750 K | 900 K | E_f at 600 K (eV) |
|---|---|---|---|---|---|
| Fermi level (eV) | 0.35 | 0.34 | 0.34 | 0.33 |  |
| I-on-Cl antisite at 0 (cm⁻³) | 7.2×10²⁰ | 6.7×10²⁰ | 6.3×10²⁰ | 6.0×10²⁰ | −0.08 |
| Cl-on-I antisite at 0 (cm⁻³) | 2.6×10²⁰ | 3.0×10²⁰ | 3.2×10²⁰ | 3.3×10²⁰ | 0.03 |
| Au vacancy at −1 (cm⁻³) | 3.5×10¹⁵ | 6.3×10¹⁶ | 3.7×10¹⁷ | 1.2×10¹⁸ | 0.49 |
| I-on-Au antisite at 0 (cm⁻³) | 8.4×10¹¹ | 1.5×10¹⁴ | 3.3×10¹⁵ | 2.6×10¹⁶ | 0.80 |
| Au interstitial at +1 (cm⁻³) | 5.4×10¹⁰ | 2.3×10¹³ | 8.3×10¹⁴ | 8.8×10¹⁵ | 0.90 |
| Cl interstitial at 0 (cm⁻³) | 5.6×10⁷ | 1.1×10¹¹ | 1.0×10¹³ | 2.1×10¹⁴ | 1.17 |
| Cl interstitial at −1 (cm⁻³) | 2.1×10⁵ | 1.4×10⁹ | 2.7×10¹¹ | 9.7×10¹² | 1.40 |
| I interstitial at 0 (cm⁻³) | 1.5×10⁴ | 2.3×10⁸ | 7.4×10¹⁰ | 3.5×10¹² | 1.49 |
| I interstitial at +1 (cm⁻³) | 1.1×10³ | 3.8×10⁷ | 2.0×10¹⁰ | 1.2×10¹² | 1.59 |
| Au-on-I antisite at 0 (cm⁻³) | 1.2×10² | 6.3×10⁶ | 4.2×10⁹ | 3.2×10¹¹ | 1.68 |
| I interstitial at −1 (cm⁻³) | under 1 | 1.2×10⁵ | 1.5×10⁸ | 1.9×10¹⁰ | 1.89 |
| I vacancy at 0 (cm⁻³) | under 1 | 7.4×10⁴ | 1.2×10⁸ | 1.6×10¹⁰ | 1.91 |
| Cl vacancy at 0 (cm⁻³) | under 1 | 3.5×10⁴ | 6.6×10⁷ | 1.0×10¹⁰ | 1.95 |
| I vacancy at +1 (cm⁻³) | under 1 | 1.4×10⁴ | 3.5×10⁷ | 6.3×10⁹ | 2.00 |
| Free holes (cm⁻³) | 3.5×10¹⁵ | 6.3×10¹⁶ | 3.7×10¹⁷ | 1.2×10¹⁸ |  |
| Free electrons (cm⁻³) | under 1 | 6.5×10¹ | 2.9×10⁵ | 8.5×10⁷ |  |
| Fermi level after cooling to 300 K (eV) | 0.22 | 0.14 | 0.10 | 0.07 |  |
| Free holes after cooling (cm⁻³) | 3.5×10¹⁵ | 6.3×10¹⁶ | 3.7×10¹⁷ | 1.2×10¹⁸ |  |
| Free electrons after cooling (cm⁻³) | under 1 | under 1 | under 1 | under 1 |  |

The neutrality was solved again 300 times, with each formation energy drawn independently from its error bar. The middle 68% of those put the Fermi level at 600 K at 0.33 to 0.36 eV and the I-on-Cl antisite at 0 at 6.5×10²⁰ to 6.9×10²⁰ cm⁻³, and after cooling gave 4.7×10¹⁶ to 8.4×10¹⁶ free holes and under 1 free electrons per cm³.

When Cl-poor, the I-on-Cl antisite at 0 fills 84% of the sites equivalent to its own at 600 K, which is beyond the dilute limit, so the figures only show that such disorder is easy.

In cooling, each kind of defect keeps the number that it had when hot, and only its charge changes.

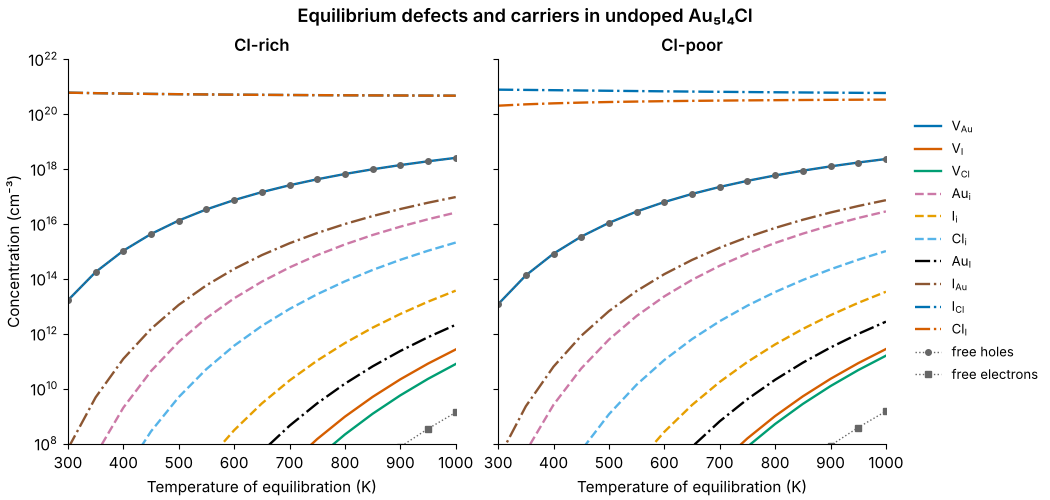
The concentrations of defects, summed over their charge states, and of carriers, if the crystal reaches equilibrium at each temperature. The formation energies and chemical potentials are those at 0 K. Two defects that compensate each other have nearly the same curve, so one can hide the other. What stays below the axis is left out.

#### With the masses of the whole bands

The calculation of the carriers' transport fitted the whole of its own r²SCAN bands, and gave density-of-states masses at 300 K of 0.97 for holes and 1.25 for electrons. Such masses change with the temperature, but held at those values they make 2(2πmkT/h²)^(3/2) at 600 K 6.8×10¹⁹ and 9.9×10¹⁹ cm⁻³. Solving the neutrality again with them shows how much the masses matter.

| Condition | Fermi level at 600 K (eV) | Free holes (cm⁻³) | Free electrons (cm⁻³) | Holes after cooling (cm⁻³) | Electrons after cooling (cm⁻³) |
|---|---|---|---|---|---|
| Cl-rich | 0.34 | 8.8×10¹⁶ | 1.7×10² | 8.8×10¹⁶ | under 1 |
| Cl-poor | 0.35 | 7.5×10¹⁶ | 2.0×10² | 7.5×10¹⁶ | under 1 |

Everything else here keeps the masses at the edges.

### Limits on doping

Doping moves the Fermi level towards a band, which makes the defects of opposite sign cheaper, and it stops where one of them costs nothing. Each limit is taken at the point of the chemical potentials' region that favours it most, which a linear programme finds, and which can lie between corners. For p-type doping that is Δμ = −0.02 eV for Au, −0.07 eV for I and −0.38 eV for Cl. For n-type doping that is Δμ = 0.00 eV for Au, −0.08 eV for I and −0.45 eV for Cl. No native donor forbids p-type doping under the best conditions: the first, the Au interstitial at +1, would cost nothing only with the Fermi level 0.57 eV inside the band. Even under the best conditions for n-type doping, the Au vacancy at −1 costs nothing once the Fermi level rises to 0.83 eV, which is 1.63 eV short of the conduction band. This says nothing of whether a suitable dopant exists.

### Limits

The supercell has 80 atoms. In 160 atoms the energy changed by +0.01 eV for the I-on-Cl antisite at 0 and 0.00 eV for the Cl-on-I antisite at 0. Each kind was calculated on one site, from one start for each charge, except for the few that were started again, where the lowest corrected formation energy counts. Clusters and impurities are left out, so the commonest defect is only that among defects of single atoms. The error bars cover the k-points, the charge correction and the unfinished relaxation, and leave out the cell's size, the functional and any lower minimum that no start found. The two functionals put the valence and conduction edges 0.40 and 0.31 eV apart. A level's distance from an edge depends on the functional by at least that much, and by more for any that gives a wider gap than HSE06. A level outside the semilocal gap is in the gap only by that shift, and may really be shallow. Charges beyond those listed weren't tried. Semilocal DFT tends to bind holes too weakly. Only one of the polymorph's orderings was used, and it stands for orderings with 35% of the weight at 300 K.

## Dopants and hydrogen in polymorph F1 of Au₅I₄Cl

### The set-up

A dopant is useful if it takes a site as an ion of another charge, and leaves its spare electron or hole in a band. For each of the crystal's ions, the ion of one charge more or less that is nearest to it in tabulated radius, from a list of common dopants, was tried where one was near enough. Hydrogen, which gets into most crystals, was put between the sites.

The supercell of 80 atoms, the settings of VASP's r²SCAN+rVV10, the formation energy and the crystal's chemical potentials are those of the native point defects. There the perfect cell's energy was −2847.9350 eV, and HSE06's band edges gave E_v = 3.226 eV and a gap of 2.46 eV.

### The dopants' chemical potentials

Each dopant is as rich as it can be without forming its pure element, or one of a few of its binaries with the crystal's elements. Its other compounds weren't calculated, and any that form first would raise its formation energy, so these values favour dissolving it. The transition levels don't depend on that. A substitute was tried ionised and neutral, and with one more carrier if the neutral one kept its first, since two carriers together can be cheaper than one.

VASP's last line for each pure dopant is this, with the cell that it's for.

```
Te3     1 F= -.75736764E+02 E0= -.75736744E+02  d E =-.405979E-04
Ba2     1 F= -.52396859E+02 E0= -.52392054E+02  d E =-.960953E-02
S32     1 F= -.25202777E+03 E0= -.25202777E+03  d E =-.457657E-12
H2      1 F= -.67942095E+01 E0= -.67942095E+01  d E =-.125739E-33
```

So for each atom they have −25.2456 eV for Te, −26.1960 eV for Ba, −7.8759 eV for S and −3.3971 eV for H.

For the binaries it printed these.

```
Ba3I6       1 F= -.24323978E+03 E0= -.24323978E+03  d E =-.216563E-20
Ba1Cl2      1 F= -.46567462E+02 E0= -.46567462E+02  d E =-.522380E-30
S2Au4       1 F= -.21761738E+03 E0= -.21761738E+03  d E =-.119569E-26
H8I8        1 F= -.22190326E+03 E0= -.22190326E+03  d E =-.967302E-16
H2Cl2       1 F= -.20805412E+02 E0= -.20805412E+02  d E =-.170802E-24
```

A binary D_m X_n with a formation energy ΔH from the pure elements allows at most Δμ(D) = (ΔH − n Δμ(X))/m.

| Binary | ΔH (eV for its formula) | Most Δμ of the dopant, Cl-rich (eV) | Most Δμ of the dopant, Cl-poor (eV) |
|---|---|---|---|
| BaI₂ | −6.20 | −6.06 | −6.05 |
| BaCl₂ | −8.47 | −7.71 | −7.58 |
| Au₂S | −0.16 | −0.13 | −0.16 |
| HI | 0.00 | 0.07 | 0.08 |
| HCl | −1.06 | −0.67 | −0.61 |

The lowest limit counts, and the pure element's is 0.

| Dopant | Δμ, Cl-rich (eV) | Δμ, Cl-poor (eV) |
|---|---|---|
| Ba | −7.71, by BaCl₂ | −7.58, by BaCl₂ |
| S | −0.13, by Au₂S | −0.16, by Au₂S |
| H | −0.67, by HCl | −0.61, by HCl |

### Choosing each dopant's site

Each was first relaxed on every distinct site, neutral, in the potential PET-MAD, which returned these energies in eV. A star marks a relaxation that hadn't ended. An element's distinct sites are numbered, and so are the voids between the atoms, the widest first.

| Dopant | Sites |
|---|---|
| Te-on-I substitute | I1 −228.787; I2 −228.753; I3 −228.743; I4 −228.869; I5 −228.795; I6 −228.809; I7 −228.869; I8 −228.862; I9 −228.828; I10 −228.822; I11 −228.840; I12 −228.795; I13 −228.847; I14 −228.795; I15 −228.847; I16 −228.772 |
| Ba-on-Au substitute | Au1 −229.813*; Au2 −230.304; Au3 −229.875*; Au4 −230.440; Au5 −229.971*; Au6 −229.762; Au7 −230.060*; Au8 −230.532; Au9 −230.306; Au10 −230.355; Au11 −229.607; Au12 −229.503; Au13 −230.311; Au14 −229.399; Au15 −230.438; Au16 −230.039*; Au17 −229.690*; Au18 −229.809*; Au19 −230.520; Au20 −229.921* |
| S-on-Cl substitute | Cl1 −228.951; Cl2 −229.035; Cl3 −228.975; Cl4 −229.011 |
| H interstitial | void 1 −230.553; void 2 −230.539; void 3 −230.558; void 4 −230.593; void 5 −230.528; void 6 −230.594; void 7 −230.553; void 8 −230.552 |

Together these 48 relaxations took 2 min of wall time on 60 CPU cores.

### The dopants, one by one

Each cell's orbitals, correction and error bar are found as for the native defects.

#### The Te-on-I substitute, on site I7

##### Charge +1

VASP printed this energy after each step of the relaxation, in eV, and then these last iterations.

```
   1 F= -.28515692E+04 E0= -.28515661E+04  d E =-.614050E-02
   1 F= -.28515803E+04 E0= -.28515781E+04  d E =-.285158E+04
   2 F= -.28515898E+04 E0= -.28515888E+04  d E =-.285159E+04
   3 F= -.28515944E+04 E0= -.28515936E+04  d E =-.285159E+04
   4 F= -.28515973E+04 E0= -.28515969E+04  d E =-.285160E+04
   5 F= -.28515986E+04 E0= -.28515983E+04  d E =-.285160E+04
   6 F= -.28516004E+04 E0= -.28516000E+04  d E =-.285160E+04
   1 F= -.28516011E+04 E0= -.28516007E+04  d E =-.848290E-03

       N       E                     dE             d eps       ncg     rms          rms(c)
...
DAV:   3    -0.285162378060E+04    0.65574E-01   -0.99471E-01   832   0.117E+00    0.144E+00
DAV:   4    -0.285160183657E+04    0.21944E-01   -0.31025E-01   872   0.592E-01    0.729E-01
DAV:   5    -0.285160130163E+04    0.53494E-03   -0.55210E-02   784   0.556E-01    0.458E-01
DAV:   6    -0.285160121090E+04    0.90739E-04   -0.93794E-03   792   0.207E-01    0.239E-01
DAV:   7    -0.285160115590E+04    0.54998E-04   -0.21577E-03   816   0.104E-01    0.153E-01
DAV:   8    -0.285160113761E+04    0.18283E-04   -0.36558E-04   432   0.457E-02
   1 F= -.28516011E+04 E0= -.28516007E+04  d E =-.848290E-03

  free  energy   TOTEN  =     -2851.60113761 eV
  energy  without entropy=    -2851.60028932  energy(sigma->0) =    -2851.60071347
```

It has 2 holes more than the nominal charges would give. It started from the neutral state's atoms. In 8 steps F fell by 0.03 eV, E0 ended at −2851.6007 eV, and the largest force ended at 0.020 eV/Å. Its electrons are even in number, and this run had no unpaired spins.

Its atoms are Cl 1 to 8, Te 9, I 10 to 40 and Au 41 to 80. These are the relaxed atoms nearest to the defect, and any others that moved far.

| Atom | From the defect (Å) | Offset x, y, z (Å) | Moved (Å) |
|---|---|---|---|
| Te9 (the defect's) | 0.00 | 0.00 0.00 0.00 | 0.07 |
| Au42 | 2.53 | 1.49 −0.53 1.98 | 0.18 |
| Au45 | 2.56 | −1.55 0.51 1.97 | 0.15 |
| I25 | 3.68 | −0.84 −2.64 −2.42 | 0.17 |
| I33 | 3.83 | 0.87 2.73 −2.53 | 0.13 |
| Au54 | 3.87 | −0.45 3.28 2.00 | 0.07 |
| Au61 | 3.88 | 2.38 2.35 1.96 | 0.09 |
| Au66 | 3.89 | −2.42 −2.32 1.97 | 0.09 |
| Au73 | 3.89 | 0.50 −3.32 1.97 | 0.08 |
| Cl8 | 4.17 | 2.92 −0.88 −2.85 | 0.05 |
| Cl2 | 4.21 | −2.95 0.99 −2.84 | 0.03 |
| I24 | 4.26 | −1.91 3.81 −0.10 | 0.05 |
| Cl3 | 4.28 | 1.91 −3.83 0.12 | 0.06 |
| I27 | 4.35 | 3.88 1.96 −0.16 | 0.09 |

VASP's levels round the last filled one were these, in eV.

```
 k-point     1 :       0.2300    0.2700   -0.2080
  band No.  band energies     occupation
    354       3.0749      2.00000
    355       3.1595      2.00000
    356       3.1900      2.00000
    357       3.2700      2.00000
    358       3.3712      2.00000
    359       3.4334      1.98958
    360       3.5058      0.01042
    361       5.4532      0.00000
    362       5.4801      0.00000
    363       5.5666      0.00000
    364       5.6053      0.00000
    365       5.6237      0.00000
```

The mean potential at the atoms differs from the perfect cell's so that +0.035 eV is added to each, and the perfect cell's highest filled level, 3.425 eV, is taken away. The shares are from VASP's projections on the atoms.

| Band | Level (eV) | Filling | Atoms spanned | Largest shares |
|---|---|---|---|---|
| 359 | 0.04 | 0.99 | 28.7 | Au45 8%, Te9 7%, Au66 7% |
| 360 | 0.12 | 0.01 | 19.7 | Te9 19%, Au42 4%, Au45 4% |

VASP's potentials at the atoms were these, in eV.

```
       1 -95.6111       2 -95.7551       3 -95.6987       4 -95.7485       5 -95.4336
       6 -95.7701       7 -95.6411       8 -95.7268       9 -95.5975      10 -97.5701
      11 -97.4424      12 -97.3659      13 -97.5833      14 -97.5424      15 -97.5271
      16 -97.5452      17 -97.5965      18 -97.5702      19 -97.4841      20 -97.4160
      21 -97.5679      22 -97.2696      23 -97.5497      24 -97.5508      25 -97.6576
      26 -97.5099      27 -97.3823      28 -97.5278      29 -97.6260      30 -97.5246
      31 -97.5447      32 -97.5175      33 -97.6375      34 -97.5992      35 -97.4740
      36 -97.4681      37 -97.5943      38 -97.4780      39 -97.5667      40 -97.4911
      41 -74.4600      42 -74.3912      43 -74.6993      44 -74.5188      45 -74.4153
      46 -74.4598      47 -74.5373      48 -74.5442      49 -74.3903      50 -74.4739
      51 -74.5850      52 -74.5626      53 -74.5152      54 -74.5549      55 -74.5176
      56 -74.5343      57 -74.4775      58 -74.4188      59 -74.4968      60 -74.5317
      61 -74.3996      62 -74.4675      63 -74.5315      64 -74.4993      65 -74.4863
      66 -74.4025      67 -74.6264      68 -74.5310      69 -74.4198      70 -74.4010
      71 -74.5707      72 -74.6307      73 -74.5421      74 -74.5336      75 -74.5188
      76 -74.5636      77 -74.4437      78 -74.4542      79 -74.5186      80 -74.6963
```

The point-charge model gives +0.204 eV for the images. Beyond 6.71 Å the 39 far atoms' potentials differ from the model's by +0.128 V, with a scatter of 0.052 V. So E_corr = 0.204 − (+1)(0.128) = +0.076 eV.

E_defect − E_perfect = −2851.6007 − (−2847.9350) = −3.666 eV.

With the second sampling of k the same atoms gave this.

```
   1 F= -.28516557E+04 E0= -.28516557E+04  d E =-.363240E-04
```

There the difference is −2851.6557 − (−2847.9770) = −3.679 eV. The error bar is √(0.013² + 0.052² + 0.001²), which is rounded to 0.06 eV.

Against the pure elements, with E_F = 0, E_f = −3.666 + (0.076) + (−24.341) − (−25.246) + (+1)(3.226) = 0.54 ± 0.06 eV. It becomes 0.54 + (−0.07) − (−0.06) = 0.54 eV when Cl-rich and 0.54 + (−0.08) − (−0.07) = 0.54 eV when Cl-poor.

##### Charge +1, another start, with two parallel spins

VASP printed this energy after each step of the relaxation, in eV, and then these last iterations.

```
   1 F= -.28516987E+04 E0= -.28516983E+04  d E =-.762720E-03  mag=     2.0000
   1 F= -.28517024E+04 E0= -.28517021E+04  d E =-.285170E+04  mag=     2.0000
   2 F= -.28517032E+04 E0= -.28517029E+04  d E =-.285170E+04  mag=     2.0000
   3 F= -.28516709E+04 E0= -.28516708E+04  d E =-.285167E+04  mag=     2.0000
   4 F= -.28517021E+04 E0= -.28517018E+04  d E =-.285170E+04  mag=     2.0000
   5 F= -.28517036E+04 E0= -.28517034E+04  d E =-.285170E+04  mag=     2.0000
   1 F= -.28517041E+04 E0= -.28517038E+04  d E =-.570108E-03  mag=     2.0000

       N       E                     dE             d eps       ncg     rms          rms(c)
...
DAV:   4    -0.285170422353E+04    0.13421E-01   -0.17405E-01  2024   0.741E-01    0.523E-01
DAV:   5    -0.285170577680E+04   -0.15533E-02   -0.36234E-02  1576   0.334E-01    0.662E-01
DAV:   6    -0.285170507410E+04    0.70270E-03   -0.30115E-03  1608   0.979E-02    0.483E-01
DAV:   7    -0.285170430417E+04    0.76993E-03   -0.19188E-03  1616   0.668E-02    0.212E-01
DAV:   8    -0.285170412215E+04    0.18202E-03   -0.10231E-03  1392   0.573E-02    0.679E-02
DAV:   9    -0.285170409786E+04    0.24290E-04   -0.17799E-04   816   0.295E-02
   1 F= -.28517041E+04 E0= -.28517038E+04  d E =-.570108E-03  mag=     2.0000

  free  energy   TOTEN  =     -2851.70409786 eV
  energy  without entropy=    -2851.70352776  energy(sigma->0) =    -2851.70381281
```

It started from the neutral state's atoms. In 7 steps F fell by 0.01 eV, E0 ended at −2851.7038 eV, and the largest force ended at 0.013 eV/Å. The cell's moment was held at 2.00 μB.

Its atoms are Cl 1 to 8, Te 9, I 10 to 40 and Au 41 to 80. These are the relaxed atoms nearest to the defect, and any others that moved far or hold much spin, with the moments that VASP found in their spheres.

| Atom | From the defect (Å) | Offset x, y, z (Å) | Moved (Å) | Moment (μB) |
|---|---|---|---|---|
| Te9 (the defect's) | 0.00 | 0.00 0.00 0.00 | 0.17 | 0.42 |
| Au42 | 2.53 | 1.49 −0.49 1.99 | 0.12 | 0.06 |
| Au45 | 2.56 | −1.61 0.51 1.92 | 0.10 | 0.06 |
| Au61 | 3.78 | 2.31 2.37 1.84 | 0.06 | 0.04 |
| Au73 | 3.79 | 0.46 −3.28 1.84 | 0.06 | 0.03 |
| Au54 | 3.83 | −0.54 3.30 1.87 | 0.06 | 0.03 |
| Au66 | 3.85 | −2.48 −2.31 1.84 | 0.05 | 0.04 |
| I25 | 3.87 | −0.92 −2.65 −2.66 | 0.10 | 0.01 |
| I33 | 4.02 | 0.82 2.80 −2.77 | 0.05 | 0.01 |
| Cl8 | 4.22 | 2.83 −0.85 −3.01 | 0.02 | 0.00 |
| Cl3 | 4.22 | 1.85 −3.79 −0.03 | 0.05 | 0.01 |
| I27 | 4.24 | 3.75 1.96 −0.32 | 0.03 | 0.03 |
| I24 | 4.31 | −1.96 3.83 −0.27 | 0.03 | 0.02 |
| Cl2 | 4.36 | −2.99 1.00 −3.02 | 0.02 | 0.00 |

VASP's levels round the last filled one were these, in eV.

```
 spin component 1
 k-point     1 :       0.2300    0.2700   -0.2080
  band No.  band energies     occupation
    355       3.0723      1.00000
    356       3.1437      1.00000
    357       3.2657      1.00000
    358       3.2903      1.00000
    359       3.3324      1.00000
    360       3.4144      1.00000
    361       5.4629      0.00000
    362       5.5285      0.00000
    363       5.5397      0.00000
    364       5.6023      0.00000
    365       5.6239      0.00000
    366       5.7240      0.00000
 spin component 2
 k-point     1 :       0.2300    0.2700   -0.2080
  band No.  band energies     occupation
    353       3.0658      1.00000
    354       3.0995      1.00000
    355       3.1658      1.00000
    356       3.2716      1.00000
    357       3.3278      1.00000
    358       3.3684      0.99273
    359       3.4375      0.00727
    360       3.8549      0.00000
    361       5.4791      0.00000
    362       5.5421      0.00000
    363       5.5585      0.00000
    364       5.6193      0.00000
```

The mean potential at the atoms differs from the perfect cell's so that +0.028 eV is added to each, and the perfect cell's highest filled level, 3.425 eV, is taken away. The shares are from VASP's projections on the atoms.

| Spin | Band | Level (eV) | Filling | Atoms spanned | Largest shares |
|---|---|---|---|---|---|
| up | 360 | 0.02 | 1.00 | 56.6 | Au72 3%, Au52 3%, Au67 3% |
| up | 361 | 2.07 | 0.00 | 64.1 | Au65 3%, Au77 3%, Au66 3% |
| down | 358 | −0.03 | 0.99 | 59.4 | Au45 4%, Au54 3%, Au66 3% |
| down | 359 | 0.04 | 0.01 | 61.9 | Au45 4%, Au42 3%, Au66 3% |
| down | 360 | 0.46 | 0.00 | 4.4 | Te9 46%, Au42 7%, Au45 6% |

The orbital that holds the hole, or part of it, spans 61.9 atoms and lies near the valence band's edge, so the hole has gone to the band. Another start for this charge left no carrier in a band, and that one counts as the defect's own state. Its cell's energy is 0.10 eV higher than this, so in this functional it is only metastable.

##### Charge 0

VASP printed this energy after each step of the relaxation, in eV, and then these last iterations.

```
   1 F= -.28479883E+04 E0= -.28479883E+04  d E =-.130160E-11  mag=     1.0001
   1 F= -.28481885E+04 E0= -.28481885E+04  d E =-.284819E+04  mag=     0.9997
   2 F= -.28482462E+04 E0= -.28482462E+04  d E =-.284825E+04  mag=     1.0001
   3 F= -.28482605E+04 E0= -.28482605E+04  d E =-.284826E+04  mag=     1.0001
   4 F= -.28482635E+04 E0= -.28482635E+04  d E =-.284826E+04  mag=     0.9998
   5 F= -.28482608E+04 E0= -.28482608E+04  d E =-.284826E+04  mag=     0.9999
   6 F= -.28482649E+04 E0= -.28482649E+04  d E =-.284826E+04  mag=     1.0001
   7 F= -.28482639E+04 E0= -.28482639E+04  d E =-.284826E+04  mag=     0.9999
   8 F= -.28482663E+04 E0= -.28482663E+04  d E =-.284827E+04  mag=     1.0001
   1 F= -.28482667E+04 E0= -.28482667E+04  d E =-.550018E-20  mag=     1.0000

       N       E                     dE             d eps       ncg     rms          rms(c)
DAV:   1    -0.284831346180E+04   -0.28483E+04   -0.27870E+00  1536   0.258E+00    0.235E+00
DAV:   2    -0.284827474497E+04    0.38717E-01   -0.18938E-01  1512   0.768E-01    0.733E-01
DAV:   3    -0.284826716962E+04    0.75754E-02   -0.37969E-02  1544   0.391E-01    0.435E-01
DAV:   4    -0.284826644135E+04    0.72827E-03   -0.18227E-02  1920   0.241E-01    0.175E-01
DAV:   5    -0.284826671188E+04   -0.27053E-03   -0.32014E-03  1552   0.856E-02    0.216E-01
DAV:   6    -0.284826665264E+04    0.59238E-04   -0.22325E-04   832   0.267E-02
   1 F= -.28482667E+04 E0= -.28482667E+04  d E =-.550018E-20  mag=     1.0000

  free  energy   TOTEN  =     -2848.26665264 eV
  energy  without entropy=    -2848.26665264  energy(sigma->0) =    -2848.26665264
```

It has 1 hole more than the nominal charges would give. It started from PET-MAD's structure, with the bonds round one or two ions bent to hold the extra charge, slightly shaken. In 10 steps F fell by 0.28 eV, E0 ended at −2848.2667 eV, and the largest force ended at 0.011 eV/Å. The cell's moment is 1.00 μB.

Its atoms are Cl 1 to 8, Te 9, I 10 to 40 and Au 41 to 80. These are the relaxed atoms nearest to the defect, and any others that moved far or hold much spin, with the moments that VASP found in their spheres.

| Atom | From the defect (Å) | Offset x, y, z (Å) | Moved (Å) | Moment (μB) |
|---|---|---|---|---|
| Te9 (the defect's) | 0.00 | 0.00 0.00 0.00 | 0.16 | 0.40 |
| Au42 | 2.53 | 1.50 −0.49 1.98 | 0.13 | 0.04 |
| Au45 | 2.56 | −1.62 0.53 1.90 | 0.10 | 0.04 |
| Au73 | 3.79 | 0.44 −3.27 1.85 | 0.05 | 0.02 |
| Au61 | 3.80 | 2.31 2.39 1.85 | 0.05 | 0.01 |
| Au66 | 3.84 | −2.47 −2.30 1.84 | 0.06 | 0.01 |
| Au54 | 3.85 | −0.52 3.32 1.87 | 0.04 | 0.01 |
| I25 | 3.86 | −0.93 −2.65 −2.65 | 0.09 | 0.01 |
| I33 | 4.01 | 0.82 2.80 −2.74 | 0.06 | 0.01 |
| Cl8 | 4.20 | 2.82 −0.84 −3.00 | 0.02 | 0.00 |
| Cl3 | 4.21 | 1.83 −3.79 −0.02 | 0.04 | 0.01 |
| I27 | 4.27 | 3.76 1.99 −0.31 | 0.04 | 0.01 |
| I24 | 4.33 | −1.95 3.85 −0.26 | 0.03 | 0.01 |
| Cl2 | 4.36 | −2.99 1.01 −3.01 | 0.02 | 0.00 |

VASP's levels round the last filled one were these, in eV.

```
 spin component 1
 k-point     1 :       0.2300    0.2700   -0.2080
  band No.  band energies     occupation
    355       3.1033      1.00000
    356       3.1662      1.00000
    357       3.2636      1.00000
    358       3.3488      1.00000
    359       3.3726      1.00000
    360       3.4370      1.00000
    361       5.4611      0.00000
    362       5.5191      0.00000
    363       5.5463      0.00000
    364       5.6018      0.00000
    365       5.6244      0.00000
    366       5.7207      0.00000
 spin component 2
 k-point     1 :       0.2300    0.2700   -0.2080
  band No.  band energies     occupation
    354       3.1037      1.00000
    355       3.1680      1.00000
    356       3.2561      1.00000
    357       3.3496      1.00000
    358       3.3687      1.00000
    359       3.4434      1.00000
    360       3.8999      0.00000
    361       5.4642      0.00000
    362       5.5204      0.00000
    363       5.5521      0.00000
    364       5.6061      0.00000
    365       5.6305      0.00000
```

The mean potential at the atoms differs from the perfect cell's so that +0.003 eV is added to each, and the perfect cell's highest filled level, 3.425 eV, is taken away. The shares are from VASP's projections on the atoms.

| Spin | Band | Level (eV) | Filling | Atoms spanned | Largest shares |
|---|---|---|---|---|---|
| up | 360 | 0.02 | 1.00 | 65.7 | Au45 3%, Au54 3%, Au66 3% |
| up | 361 | 2.04 | 0.00 | 64.7 | Au64 3%, Au44 3%, Au65 3% |
| down | 359 | 0.02 | 1.00 | 42.9 | Au45 6%, Au66 5%, Au42 5% |
| down | 360 | 0.48 | 0.00 | 4.3 | Te9 47%, Au42 8%, Au45 7% |

E_defect − E_perfect = −2848.2667 − (−2847.9350) = −0.332 eV.

With the second sampling of k the same atoms gave this.

```
   1 F= -.28483089E+04 E0= -.28483089E+04  d E =-.267334E-18  mag=     1.0001
```

There the difference is −2848.3088 − (−2847.9770) = −0.332 eV. The error bar is √(0.000² + 0.000²), which is rounded to 0.01 eV.

Against the pure elements, with E_F = 0, E_f = −0.332 + (−24.341) − (−25.246) = 0.57 ± 0.01 eV. It becomes 0.57 + (−0.07) − (−0.06) = 0.57 eV when Cl-rich and 0.57 + (−0.08) − (−0.07) = 0.57 eV when Cl-poor.

##### Charge −1

VASP printed this energy after each step of the relaxation, in eV, and then these last iterations.

```
   1 F= -.28441178E+04 E0= -.28441178E+04  d E =-.850848E-23
   1 F= -.28442593E+04 E0= -.28442593E+04  d E =-.284426E+04
   2 F= -.28442979E+04 E0= -.28442979E+04  d E =-.284430E+04
   3 F= -.28443162E+04 E0= -.28443162E+04  d E =-.284432E+04
   4 F= -.28443230E+04 E0= -.28443230E+04  d E =-.284432E+04
   5 F= -.28443261E+04 E0= -.28443261E+04  d E =-.284433E+04
   6 F= -.28443296E+04 E0= -.28443296E+04  d E =-.284433E+04
   7 F= -.28443314E+04 E0= -.28443314E+04  d E =-.284433E+04
   1 F= -.28443326E+04 E0= -.28443326E+04  d E =-.125708E-12
   1 F= -.28442769E+04 E0= -.28442769E+04  d E =-.308308E-15
   1 F= -.28443332E+04 E0= -.28443332E+04  d E =-.907936E-15

       N       E                     dE             d eps       ncg     rms          rms(c)
...
DAV:   8    -0.284433779889E+04    0.25479E-01   -0.19776E-01   872   0.741E-01    0.152E+00
DAV:   9    -0.284433533657E+04    0.24623E-02   -0.36740E-02   800   0.303E-01    0.108E+00
DAV:  10    -0.284433488672E+04    0.44985E-03   -0.57558E-03   920   0.100E-01    0.831E-01
DAV:  11    -0.284433358924E+04    0.12975E-02   -0.25030E-03   856   0.116E-01    0.601E-01
DAV:  12    -0.284433318765E+04    0.40159E-03   -0.33954E-03   960   0.103E-01    0.223E-01
DAV:  13    -0.284433316426E+04    0.23396E-04   -0.47966E-04   472   0.370E-02
   1 F= -.28443332E+04 E0= -.28443332E+04  d E =-.907936E-15

  free  energy   TOTEN  =     -2844.33316426 eV
  energy  without entropy=    -2844.33316426  energy(sigma->0) =    -2844.33316426
```

At this charge every ion could keep its nominal one. It started from the perfect crystal's positions, slightly shaken. In 11 steps F fell by 0.22 eV, E0 ended at −2844.3332 eV, and the largest force ended at 0.025 eV/Å. Its electrons are even in number, and this run had no unpaired spins.

Its atoms are Cl 1 to 8, Te 9, I 10 to 40 and Au 41 to 80. These are the relaxed atoms nearest to the defect, and any others that moved far.

| Atom | From the defect (Å) | Offset x, y, z (Å) | Moved (Å) |
|---|---|---|---|
| Te9 (the defect's) | 0.00 | 0.00 0.00 0.00 | 0.25 |
| Au42 | 2.55 | 1.56 −0.34 1.99 | 0.19 |
| Au45 | 2.57 | −1.61 0.71 1.87 | 0.10 |
| Au73 | 3.47 | 0.44 −2.99 1.69 | 0.21 |
| Au66 | 3.60 | −2.38 −2.09 1.71 | 0.17 |
| I25 | 3.80 | −0.93 −2.48 −2.72 | 0.09 |
| Au61 | 3.82 | 2.29 2.49 1.77 | 0.11 |
| Au54 | 3.91 | −0.53 3.43 1.80 | 0.09 |
| I33 | 4.11 | 0.81 2.92 −2.77 | 0.12 |
| Cl3 | 4.17 | 1.91 −3.71 −0.14 | 0.15 |
| Cl8 | 4.22 | 2.83 −0.67 −3.05 | 0.03 |
| I27 | 4.41 | 3.82 2.17 −0.36 | 0.08 |
| I35 | 4.45 | −4.10 −1.72 −0.27 | 0.13 |
| Cl2 | 4.46 | −3.00 1.16 −3.08 | 0.04 |

VASP's levels round the last filled one were these, in eV.

```
 k-point     1 :       0.2300    0.2700   -0.2080
  band No.  band energies     occupation
    355       3.1802      2.00000
    356       3.2095      2.00000
    357       3.2987      2.00000
    358       3.5194      2.00000
    359       3.5713      2.00000
    360       3.9702      2.00000
    361       5.4252      0.00000
    362       5.4742      0.00000
    363       5.5445      0.00000
    364       5.5706      0.00000
    365       5.6148      0.00000
    366       5.6681      0.00000
```

The mean potential at the atoms differs from the perfect cell's so that +0.002 eV is added to each, and the perfect cell's highest filled level, 3.425 eV, is taken away. The shares are from VASP's projections on the atoms.

| Band | Level (eV) | Filling | Atoms spanned | Largest shares |
|---|---|---|---|---|
| 359 | 0.15 | 1.00 | 20.6 | Au45 12%, Au66 9%, Au54 7% |
| 360 | 0.55 | 1.00 | 4.8 | Te9 44%, Au42 7%, Au73 7% |
| 361 | 2.00 | 0.00 | 55.8 | Au64 5%, Au44 4%, Au59 3% |

VASP's potentials at the atoms were these, in eV.

```
       1 -95.6387       2 -95.7946       3 -95.4404       4 -95.8064       5 -95.2725
       6 -95.8539       7 -95.6458       8 -95.7622       9 -94.4814      10 -97.6173
      11 -97.5197      12 -97.3758      13 -97.5916      14 -97.6023      15 -97.5550
      16 -97.5418      17 -97.6229      18 -97.6221      19 -97.4508      20 -97.3662
      21 -97.6424      22 -97.1820      23 -97.6392      24 -97.4165      25 -97.5223
      26 -97.4840      27 -97.3408      28 -97.2588      29 -97.6198      30 -97.6130
      31 -97.5732      32 -97.5311      33 -97.5384      34 -97.6196      35 -97.4002
      36 -97.4717      37 -97.6138      38 -97.5007      39 -97.6261      40 -97.4756
      41 -74.4591      42 -74.0427      43 -74.5587      44 -74.5635      45 -74.0470
      46 -74.4401      47 -74.5813      48 -74.5372      49 -74.3826      50 -74.4005
      51 -74.5488      52 -74.5600      53 -74.4533      54 -74.3363      55 -74.5743
      56 -74.5672      57 -74.4089      58 -74.3893      59 -74.5754      60 -74.6079
      61 -74.3144      62 -74.4537      63 -74.5889      64 -74.5832      65 -74.4499
      66 -74.1795      67 -74.5527      68 -74.5451      69 -74.3472      70 -74.3909
      71 -74.5170      72 -74.5082      73 -74.1462      74 -74.4199      75 -74.5669
      76 -74.5685      77 -74.3757      78 -74.4128      79 -74.5795      80 -74.5897
```

The point-charge model gives +0.204 eV for the images. Beyond 6.71 Å the 39 far atoms' potentials differ from the model's by +0.003 V, with a scatter of 0.049 V. So E_corr = 0.204 − (−1)(0.003) = +0.207 eV.

E_defect − E_perfect = −2844.3332 − (−2847.9350) = 3.602 eV.

With the second sampling of k the same atoms gave this.

```
   1 F= -.28443744E+04 E0= -.28443744E+04  d E =-.124318E-11
```

There the difference is −2844.3744 − (−2847.9770) = 3.603 eV. The error bar is √(0.001² + 0.049² + 0.001²), which is rounded to 0.05 eV.

Against the pure elements, with E_F = 0, E_f = 3.602 + (0.207) + (−24.341) − (−25.246) + (−1)(3.226) = 1.49 ± 0.05 eV. It becomes 1.49 + (−0.07) − (−0.06) = 1.48 eV when Cl-rich and 1.49 + (−0.08) − (−0.07) = 1.48 eV when Cl-poor.

##### Its transition levels

Its lowest states cross where E_F = (0.57 − (0.54))/1 = 0.03 eV, from +1 to 0 and E_F = (1.49 − (0.57))/1 = 0.91 eV, from 0 to −1.

#### The Ba-on-Au substitute, on site Au8

##### Charge +1

VASP printed this energy after each step of the relaxation, in eV, and then these last iterations.

```
   1 F= -.28280817E+04 E0= -.28280817E+04  d E =-.263860E-23
   1 F= -.28305530E+04 E0= -.28305530E+04  d E =-.283055E+04
   2 F= -.28317199E+04 E0= -.28317199E+04  d E =-.283172E+04
   3 F= -.28322845E+04 E0= -.28322845E+04  d E =-.283228E+04
   4 F= -.28323681E+04 E0= -.28323681E+04  d E =-.283237E+04
   5 F= -.28323896E+04 E0= -.28323896E+04  d E =-.283239E+04
   6 F= -.28323993E+04 E0= -.28323993E+04  d E =-.283240E+04
   7 F= -.28324041E+04 E0= -.28324041E+04  d E =-.283240E+04
   8 F= -.28324078E+04 E0= -.28324078E+04  d E =-.283241E+04
   9 F= -.28324093E+04 E0= -.28324093E+04  d E =-.283241E+04
  10 F= -.28324129E+04 E0= -.28324129E+04  d E =-.283241E+04
  11 F= -.28324159E+04 E0= -.28324159E+04  d E =-.283242E+04
  12 F= -.28324188E+04 E0= -.28324188E+04  d E =-.283242E+04
  13 F= -.28324238E+04 E0= -.28324238E+04  d E =-.283242E+04
  14 F= -.28324265E+04 E0= -.28324265E+04  d E =-.283243E+04
  15 F= -.28324296E+04 E0= -.28324296E+04  d E =-.283243E+04
  16 F= -.28324336E+04 E0= -.28324336E+04  d E =-.283243E+04
  17 F= -.28324311E+04 E0= -.28324311E+04  d E =-.283243E+04
  18 F= -.28324482E+04 E0= -.28324482E+04  d E =-.283245E+04
  19 F= -.28324646E+04 E0= -.28324646E+04  d E =-.283246E+04
  20 F= -.28324798E+04 E0= -.28324798E+04  d E =-.283248E+04
  21 F= -.28324847E+04 E0= -.28324847E+04  d E =-.283248E+04
  22 F= -.28324935E+04 E0= -.28324935E+04  d E =-.283249E+04
  23 F= -.28324998E+04 E0= -.28324998E+04  d E =-.283250E+04
  24 F= -.28325046E+04 E0= -.28325046E+04  d E =-.283250E+04
  25 F= -.28325077E+04 E0= -.28325077E+04  d E =-.283251E+04
  26 F= -.28325095E+04 E0= -.28325095E+04  d E =-.283251E+04
   1 F= -.28325110E+04 E0= -.28325110E+04  d E =-.162133E-20
   1 F= -.28324061E+04 E0= -.28324061E+04  d E =-.370026E-22
   1 F= -.28325106E+04 E0= -.28325106E+04  d E =-.511739E-21

       N       E                     dE             d eps       ncg     rms          rms(c)
...
DAV:   6    -0.283253710719E+04    0.38209E-01   -0.33007E-01   928   0.950E-01    0.357E+00
DAV:   7    -0.283250839879E+04    0.28708E-01   -0.12321E-01  1000   0.594E-01    0.154E+00
DAV:   8    -0.283251147581E+04   -0.30770E-02   -0.47655E-02   784   0.282E-01    0.707E-01
DAV:   9    -0.283251002368E+04    0.14521E-02   -0.12085E-02   776   0.170E-01    0.341E-01
DAV:  10    -0.283251071154E+04   -0.68786E-03   -0.41995E-03   920   0.103E-01    0.177E-01
DAV:  11    -0.283251064258E+04    0.68962E-04   -0.36662E-04   440   0.361E-02
   1 F= -.28325106E+04 E0= -.28325106E+04  d E =-.511739E-21

  free  energy   TOTEN  =     -2832.51064258 eV
  energy  without entropy=    -2832.51064258  energy(sigma->0) =    -2832.51064258
```

At this charge every ion could keep its nominal one. It started from the perfect crystal's positions, slightly shaken. In 30 steps F fell by 4.43 eV, E0 ended at −2832.5106 eV, and the largest force ended at 0.031 eV/Å. Its electrons are even in number, and this run had no unpaired spins.

Its atoms are Cl 1 to 8, I 9 to 40, Ba 41 and Au 42 to 80. These are the relaxed atoms nearest to the defect, and any others that moved far.

| Atom | From the defect (Å) | Offset x, y, z (Å) | Moved (Å) |
|---|---|---|---|
| Ba41 (the defect's) | 0.00 | 0.00 0.00 0.00 | 1.67 |
| Cl4 | 2.92 | 1.02 2.67 0.55 | 0.81 |
| Cl7 | 3.28 | −0.32 −0.95 3.12 | 0.20 |
| Au71 | 3.31 | −0.95 −2.64 −1.75 | 0.39 |
| I9 | 3.46 | −3.40 0.14 0.61 | 0.28 |
| I29 | 3.46 | 2.69 −2.08 0.61 | 0.41 |
| Au67 | 3.57 | 3.17 −0.61 −1.52 | 0.32 |
| I34 | 3.58 | −0.33 −0.81 −3.47 | 0.20 |
| Au63 | 3.65 | −2.91 1.53 −1.58 | 0.21 |
| Au59 | 4.11 | 1.18 3.61 −1.58 | 0.25 |
| I33 | 4.20 | −1.36 −3.93 0.53 | 0.14 |
| Au76 | 4.22 | 2.01 −3.35 −1.61 | 0.13 |
| Au52 | 4.23 | −3.70 −1.33 −1.58 | 0.08 |
| I35 | 4.73 | 3.40 1.07 3.10 | 0.08 |

VASP's levels round the last filled one were these, in eV.

```
 k-point     1 :       0.2300    0.2700   -0.2080
  band No.  band energies     occupation
    354       3.1411      2.00000
    355       3.2036      2.00000
    356       3.2641      2.00000
    357       3.3618      2.00000
    358       3.4352      2.00000
    359       3.4680      2.00000
    360       5.4036      0.00000
    361       5.4866      0.00000
    362       5.5402      0.00000
    363       5.5907      0.00000
    364       5.6542      0.00000
    365       5.7059      0.00000
```

The mean potential at the atoms differs from the perfect cell's so that −0.042 eV is added to each, and the perfect cell's highest filled level, 3.425 eV, is taken away. The shares are from VASP's projections on the atoms.

| Band | Level (eV) | Filling | Atoms spanned | Largest shares |
|---|---|---|---|---|
| 359 | 0.00 | 1.00 | 46.3 | Au57 4%, Au50 3%, Au58 3% |
| 360 | 1.94 | 0.00 | 28.4 | Au53 11%, Au70 8%, Cl7 6% |

VASP's potentials at the atoms were these, in eV.

```
       1 -95.5419       2 -95.6314       3 -95.4683       4 -95.1907       5 -95.5075
       6 -95.7148       7 -95.9355       8 -95.6193       9 -97.9594      10 -97.4934
      11 -97.2641      12 -97.5297      13 -97.3790      14 -97.6238      15 -97.3862
      16 -97.4508      17 -97.4369      18 -97.4401      19 -97.4374      20 -97.3639
      21 -97.5356      22 -97.3322      23 -97.4147      24 -97.3690      25 -97.4300
      26 -97.3719      27 -97.3502      28 -97.4123      29 -97.9520      30 -97.4894
      31 -97.5018      32 -97.4648      33 -97.5580      34 -96.7687      35 -97.4509
      36 -97.3448      37 -97.5652      38 -97.4180      39 -97.5587      40 -97.3956
      41 -41.4605      42 -74.3245      43 -74.3040      44 -74.4901      45 -74.4090
      46 -74.3201      47 -74.3360      48 -74.4734      49 -74.3668      50 -74.2723
      51 -74.4233      52 -74.5727      53 -74.4481      54 -74.3903      55 -74.4800
      56 -74.4460      57 -74.3045      58 -74.3269      59 -74.4088      60 -74.5000
      61 -74.3859      62 -74.3872      63 -74.7268      64 -74.5691      65 -74.3284
      66 -74.3028      67 -74.7084      68 -74.3924      69 -74.2966      70 -74.4349
      71 -74.7153      72 -74.5069      73 -74.3146      74 -74.3412      75 -74.4664
      76 -74.5810      77 -74.3647      78 -74.3452      79 -74.5237      80 -74.6050
```

The point-charge model gives +0.204 eV for the images. Beyond 6.71 Å the 41 far atoms' potentials differ from the model's by −0.018 V, with a scatter of 0.046 V. So E_corr = 0.204 − (+1)(−0.018) = +0.221 eV.

E_defect − E_perfect = −2832.5106 − (−2847.9350) = 15.424 eV.

With the second sampling of k the same atoms gave this.

```
   1 F= -.28325473E+04 E0= -.28325473E+04  d E =-.396983E-37
```

There the difference is −2832.5473 − (−2847.9770) = 15.430 eV. The error bar is √(0.005² + 0.046² + 0.001²), which is rounded to 0.05 eV.

Against the pure elements, with E_F = 0, E_f = 15.424 + (0.221) + (−50.386) − (−26.196) + (+1)(3.226) = −5.32 ± 0.05 eV. It becomes −5.32 + (−0.02) − (−7.71) = 2.37 eV when Cl-rich and −5.32 + (0.00) − (−7.58) = 2.27 eV when Cl-poor.

##### Charge 0

VASP printed this energy after each step of the relaxation, in eV, and then these last iterations.

```
   1 F= -.28268543E+04 E0= -.28268535E+04  d E =-.176782E-02  mag=     0.9877
   1 F= -.28271095E+04 E0= -.28271095E+04  d E =-.282711E+04  mag=     0.9981
   2 F= -.28272077E+04 E0= -.28272077E+04  d E =-.282721E+04  mag=     1.0000
   3 F= -.28273254E+04 E0= -.28273254E+04  d E =-.282733E+04  mag=     0.9998
   4 F= -.28273911E+04 E0= -.28273911E+04  d E =-.282739E+04  mag=     1.0002
   5 F= -.28274340E+04 E0= -.28274340E+04  d E =-.282743E+04  mag=     0.9999
   6 F= -.28274456E+04 E0= -.28274456E+04  d E =-.282745E+04  mag=     0.9999
   7 F= -.28274517E+04 E0= -.28274517E+04  d E =-.282745E+04  mag=     1.0000
   8 F= -.28274565E+04 E0= -.28274565E+04  d E =-.282746E+04  mag=     0.9999
   9 F= -.28274604E+04 E0= -.28274604E+04  d E =-.282746E+04  mag=     1.0000
  10 F= -.28274656E+04 E0= -.28274656E+04  d E =-.282747E+04  mag=     1.0000
  11 F= -.28274726E+04 E0= -.28274726E+04  d E =-.282747E+04  mag=     1.0000
  12 F= -.28274737E+04 E0= -.28274737E+04  d E =-.282747E+04  mag=     1.0000
  13 F= -.28274974E+04 E0= -.28274974E+04  d E =-.282750E+04  mag=     1.0000
  14 F= -.28275101E+04 E0= -.28275101E+04  d E =-.282751E+04  mag=     0.9999
  15 F= -.28275263E+04 E0= -.28275263E+04  d E =-.282753E+04  mag=     1.0000
  16 F= -.28274919E+04 E0= -.28274919E+04  d E =-.282749E+04  mag=     1.0000
  17 F= -.28275387E+04 E0= -.28275387E+04  d E =-.282754E+04  mag=     1.0000
  18 F= -.28275427E+04 E0= -.28275427E+04  d E =-.282754E+04  mag=     1.0000
  19 F= -.28275458E+04 E0= -.28275458E+04  d E =-.282755E+04  mag=     1.0000
  20 F= -.28275476E+04 E0= -.28275476E+04  d E =-.282755E+04  mag=     1.0000
  21 F= -.28275515E+04 E0= -.28275515E+04  d E =-.282755E+04  mag=     1.0000
  22 F= -.28275553E+04 E0= -.28275553E+04  d E =-.282756E+04  mag=     1.0000
  23 F= -.28275595E+04 E0= -.28275595E+04  d E =-.282756E+04  mag=     1.0000
  24 F= -.28275314E+04 E0= -.28275314E+04  d E =-.282753E+04  mag=     1.0000
  25 F= -.28275658E+04 E0= -.28275658E+04  d E =-.282757E+04  mag=     1.0000
  26 F= -.28275683E+04 E0= -.28275683E+04  d E =-.282757E+04  mag=     1.0000
  27 F= -.28275678E+04 E0= -.28275678E+04  d E =-.282757E+04  mag=     1.0000
  28 F= -.28275715E+04 E0= -.28275715E+04  d E =-.282757E+04  mag=     1.0000
  29 F= -.28275644E+04 E0= -.28275644E+04  d E =-.282756E+04  mag=     1.0000
  30 F= -.28275723E+04 E0= -.28275723E+04  d E =-.282757E+04  mag=     1.0000
  31 F= -.28275234E+04 E0= -.28275234E+04  d E =-.282752E+04  mag=     1.0000
  32 F= -.28275740E+04 E0= -.28275740E+04  d E =-.282757E+04  mag=     1.0000
   1 F= -.28275744E+04 E0= -.28275744E+04  d E =-.295939E-19  mag=     1.0000

       N       E                     dE             d eps       ncg     rms          rms(c)
DAV:   1    -0.282763199032E+04   -0.28276E+04   -0.28818E+00  1536   0.260E+00    0.273E+00
DAV:   2    -0.282758655107E+04    0.45439E-01   -0.20996E-01  1512   0.797E-01    0.795E-01
DAV:   3    -0.282757538941E+04    0.11162E-01   -0.47565E-02  1544   0.413E-01    0.476E-01
DAV:   4    -0.282757429991E+04    0.10895E-02   -0.24389E-02  1976   0.271E-01    0.203E-01
DAV:   5    -0.282757453821E+04   -0.23830E-03   -0.36766E-03  1568   0.934E-02    0.247E-01
DAV:   6    -0.282757444968E+04    0.88533E-04   -0.37942E-04   928   0.333E-02
   1 F= -.28275744E+04 E0= -.28275744E+04  d E =-.295939E-19  mag=     1.0000

  free  energy   TOTEN  =     -2827.57444968 eV
  energy  without entropy=    -2827.57444968  energy(sigma->0) =    -2827.57444968
```

It has 1 electron more than the nominal charges would give. It started from PET-MAD's structure, with the bonds round one or two ions bent to hold the extra charge, slightly shaken. In 34 steps F fell by 0.72 eV, E0 ended at −2827.5745 eV, and the largest force ended at 0.013 eV/Å. The cell's moment is 1.00 μB.

Its atoms are Cl 1 to 8, I 9 to 40, Ba 41 and Au 42 to 80. These are the relaxed atoms nearest to the defect, and any others that moved far or hold much spin, with the moments that VASP found in their spheres.

| Atom | From the defect (Å) | Offset x, y, z (Å) | Moved (Å) | Moment (μB) |
|---|---|---|---|---|
| Ba41 (the defect's) | 0.00 | 0.00 0.00 0.00 | 1.61 | 0.01 |
| Cl4 | 2.93 | 1.00 2.69 0.59 | 0.85 | 0.00 |
| Cl7 | 2.96 | −0.17 −1.08 2.76 | 0.70 | 0.07 |
| Au71 | 3.30 | −1.01 −2.63 −1.73 | 0.40 | 0.00 |
| I29 | 3.49 | 2.71 −2.11 0.61 | 0.50 | 0.00 |
| I9 | 3.49 | −3.43 0.12 0.62 | 0.23 | 0.00 |
| Au67 | 3.55 | 3.15 −0.63 −1.51 | 0.38 | 0.00 |
| I34 | 3.61 | −0.40 −0.84 −3.49 | 0.12 | 0.00 |
| Au63 | 3.68 | −2.97 1.51 −1.56 | 0.18 | 0.00 |
| Au59 | 4.09 | 1.14 3.61 −1.55 | 0.28 | 0.00 |
| I33 | 4.19 | −1.43 −3.90 0.56 | 0.13 | 0.00 |
| Au76 | 4.21 | 1.97 −3.37 −1.58 | 0.19 | 0.00 |
| Au52 | 4.29 | −3.75 −1.32 −1.59 | 0.16 | 0.00 |
| I35 | 4.72 | 3.34 1.09 3.15 | 0.12 | 0.00 |
| Au70 | 5.24 | 0.90 −1.30 4.99 | 0.31 | 0.16 |
| Au53 | 6.15 | −1.43 −0.55 5.96 | 0.78 | 0.14 |
| I12 | 8.25 | −3.49 0.18 7.47 | 0.30 | 0.07 |

VASP's levels round the last filled one were these, in eV.

```
 spin component 1
 k-point     1 :       0.2300    0.2700   -0.2080
  band No.  band energies     occupation
    355       3.1922      1.00000
    356       3.2181      1.00000
    357       3.2991      1.00000
    358       3.4410      1.00000
    359       3.4720      1.00000
    360       4.5983      1.00000
    361       5.4261      0.00000
    362       5.4606      0.00000
    363       5.5444      0.00000
    364       5.6114      0.00000
    365       5.6500      0.00000
    366       5.6786      0.00000
 spin component 2
 k-point     1 :       0.2300    0.2700   -0.2080
  band No.  band energies     occupation
    354       3.1948      1.00000
    355       3.2022      1.00000
    356       3.2392      1.00000
    357       3.3046      1.00000
    358       3.4691      1.00000
    359       3.5064      1.00000
    360       4.9168      0.00000
    361       5.4331      0.00000
    362       5.4653      0.00000
    363       5.5519      0.00000
    364       5.6148      0.00000
    365       5.6581      0.00000
```

The mean potential at the atoms differs from the perfect cell's so that −0.054 eV is added to each, and the perfect cell's highest filled level, 3.425 eV, is taken away. The shares are from VASP's projections on the atoms.

| Spin | Band | Level (eV) | Filling | Atoms spanned | Largest shares |
|---|---|---|---|---|---|
| up | 360 | 1.12 | 1.00 | 8.7 | Au70 22%, Au53 19%, I32 10% |
| up | 361 | 1.95 | 0.00 | 36.7 | Au52 7%, Au72 6%, Au64 4% |
| down | 359 | 0.03 | 1.00 | 24.2 | Au53 12%, Au62 7%, Au54 6% |
| down | 360 | 1.44 | 0.00 | 9 | Au70 22%, Au53 20%, I32 9% |

E_defect − E_perfect = −2827.5745 − (−2847.9350) = 20.361 eV.

With the second sampling of k the same atoms gave this.

```
   1 F= -.28276048E+04 E0= -.28276048E+04  d E =-.427496E-30  mag=     1.0000
```

There the difference is −2827.6048 − (−2847.9770) = 20.372 eV. The error bar is √(0.012² + 0.000²), which is rounded to 0.01 eV.

Against the pure elements, with E_F = 0, E_f = 20.361 + (−50.386) − (−26.196) = −3.83 ± 0.01 eV. It becomes −3.83 + (−0.02) − (−7.71) = 3.86 eV when Cl-rich and −3.83 + (0.00) − (−7.58) = 3.75 eV when Cl-poor.

##### Charge −1

VASP printed this energy after each step of the relaxation, in eV, and then these last iterations.

```
   1 F= -.28225725E+04 E0= -.28225725E+04  d E =-.157708E-14
   1 F= -.28227483E+04 E0= -.28227483E+04  d E =-.282275E+04
   2 F= -.28228065E+04 E0= -.28228065E+04  d E =-.282281E+04
   3 F= -.28228410E+04 E0= -.28228410E+04  d E =-.282284E+04
   4 F= -.28228677E+04 E0= -.28228677E+04  d E =-.282287E+04
   5 F= -.28228864E+04 E0= -.28228864E+04  d E =-.282289E+04
   6 F= -.28229105E+04 E0= -.28229105E+04  d E =-.282291E+04
   7 F= -.28229237E+04 E0= -.28229237E+04  d E =-.282292E+04
   8 F= -.28229441E+04 E0= -.28229441E+04  d E =-.282294E+04
   9 F= -.28229642E+04 E0= -.28229642E+04  d E =-.282296E+04
  10 F= -.28229766E+04 E0= -.28229766E+04  d E =-.282298E+04
  11 F= -.28229857E+04 E0= -.28229857E+04  d E =-.282299E+04
  12 F= -.28229912E+04 E0= -.28229912E+04  d E =-.282299E+04
  13 F= -.28230024E+04 E0= -.28230024E+04  d E =-.282300E+04
  14 F= -.28230085E+04 E0= -.28230085E+04  d E =-.282301E+04
  15 F= -.28230249E+04 E0= -.28230249E+04  d E =-.282302E+04
  16 F= -.28230467E+04 E0= -.28230467E+04  d E =-.282305E+04
  17 F= -.28230540E+04 E0= -.28230540E+04  d E =-.282305E+04
  18 F= -.28230671E+04 E0= -.28230671E+04  d E =-.282307E+04
  19 F= -.28230972E+04 E0= -.28230972E+04  d E =-.282310E+04
  20 F= -.28231134E+04 E0= -.28231134E+04  d E =-.282311E+04
  21 F= -.28231349E+04 E0= -.28231349E+04  d E =-.282313E+04
  22 F= -.28231429E+04 E0= -.28231429E+04  d E =-.282314E+04
  23 F= -.28231737E+04 E0= -.28231737E+04  d E =-.282317E+04
  24 F= -.28231965E+04 E0= -.28231965E+04  d E =-.282320E+04
  25 F= -.28232454E+04 E0= -.28232454E+04  d E =-.282325E+04
  26 F= -.28232685E+04 E0= -.28232685E+04  d E =-.282327E+04
  27 F= -.28232955E+04 E0= -.28232955E+04  d E =-.282330E+04
  28 F= -.28233215E+04 E0= -.28233215E+04  d E =-.282332E+04
  29 F= -.28233370E+04 E0= -.28233370E+04  d E =-.282334E+04
  30 F= -.28233486E+04 E0= -.28233486E+04  d E =-.282335E+04
  31 F= -.28233608E+04 E0= -.28233608E+04  d E =-.282336E+04
  32 F= -.28233686E+04 E0= -.28233686E+04  d E =-.282337E+04
  33 F= -.28233768E+04 E0= -.28233768E+04  d E =-.282338E+04
  34 F= -.28233874E+04 E0= -.28233874E+04  d E =-.282339E+04
  35 F= -.28233940E+04 E0= -.28233940E+04  d E =-.282339E+04
  36 F= -.28233918E+04 E0= -.28233918E+04  d E =-.282339E+04
  37 F= -.28233997E+04 E0= -.28233997E+04  d E =-.282340E+04
  38 F= -.28234019E+04 E0= -.28234019E+04  d E =-.282340E+04
  39 F= -.28234049E+04 E0= -.28234049E+04  d E =-.282340E+04
   1 F= -.28234055E+04 E0= -.28234055E+04  d E =-.601904E-33
   1 F= -.28233424E+04 E0= -.28233424E+04  d E =-.154757E-34
   1 F= -.28234056E+04 E0= -.28234056E+04  d E =-.844177E-32

       N       E                     dE             d eps       ncg     rms          rms(c)
...
DAV:   6    -0.282343476801E+04    0.20825E-01   -0.24345E-01   888   0.798E-01    0.364E+00
DAV:   7    -0.282340373261E+04    0.31035E-01   -0.13547E-01   848   0.891E-01    0.158E+00
DAV:   8    -0.282340608850E+04   -0.23559E-02   -0.54509E-02   800   0.351E-01    0.545E-01
DAV:   9    -0.282340553808E+04    0.55042E-03   -0.36098E-03   800   0.116E-01    0.324E-01
DAV:  10    -0.282340551933E+04    0.18749E-04   -0.30715E-03   896   0.995E-02    0.141E-01
DAV:  11    -0.282340558347E+04   -0.64139E-04   -0.47524E-04   480   0.418E-02
   1 F= -.28234056E+04 E0= -.28234056E+04  d E =-.844177E-32

  free  energy   TOTEN  =     -2823.40558347 eV
  energy  without entropy=    -2823.40558347  energy(sigma->0) =    -2823.40558347
```

It has 2 electrons more than the nominal charges would give. It started from the neutral state's atoms. In 43 steps F fell by 0.83 eV, E0 ended at −2823.4056 eV, and the largest force ended at 0.025 eV/Å. Its electrons are even in number, and this run had no unpaired spins.

Its atoms are Cl 1 to 8, I 9 to 40, Ba 41 and Au 42 to 80. These are the relaxed atoms nearest to the defect, and any others that moved far.

| Atom | From the defect (Å) | Offset x, y, z (Å) | Moved (Å) |
|---|---|---|---|
| Ba41 (the defect's) | 0.00 | 0.00 0.00 0.00 | 1.01 |
| Cl7 | 2.84 | −0.41 −0.70 2.72 | 1.34 |
| Cl4 | 2.93 | 1.21 2.46 1.04 | 1.07 |
| Au71 | 3.36 | −0.95 −2.94 −1.32 | 0.40 |
| I34 | 3.45 | −0.39 −1.24 −3.20 | 0.11 |
| Au67 | 3.47 | 3.20 −0.91 −0.98 | 0.28 |
| Au63 | 3.48 | −3.03 1.18 −1.24 | 0.38 |
| I9 | 3.59 | −3.46 −0.29 0.89 | 0.42 |
| I29 | 3.64 | 2.58 −2.29 1.17 | 0.20 |
| Au59 | 3.72 | 1.26 3.32 −1.12 | 0.43 |
| Au76 | 4.30 | 2.00 −3.69 −0.96 | 0.04 |
| Au52 | 4.33 | −3.74 −1.73 −1.31 | 0.38 |
| Au60 | 4.35 | −1.71 3.85 −1.06 | 0.12 |
| I33 | 4.50 | −1.38 −4.18 0.97 | 0.17 |
| Au61 | 5.25 | −0.05 −2.76 4.47 | 2.33 |
| I23 | 5.88 | 1.58 4.55 −3.38 | 0.31 |
| Cl2 | 5.90 | 4.55 3.68 0.73 | 0.36 |
| I27 | 6.27 | 1.28 −4.92 3.67 | 0.30 |
| I21 | 6.29 | −4.17 −3.21 −3.44 | 0.38 |
| Au53 | 6.34 | −1.28 −1.05 6.12 | 0.61 |
| Au56 | 6.51 | 2.12 6.02 −1.24 | 0.35 |
| Au55 | 6.59 | −4.62 −4.53 −1.24 | 0.31 |
| Au70 | 6.80 | 1.26 −1.65 6.48 | 0.74 |
| I32 | 6.96 | −0.80 −4.20 −5.49 | 0.70 |

VASP's levels round the last filled one were these, in eV.

```
 k-point     1 :       0.2300    0.2700   -0.2080
  band No.  band energies     occupation
    355       3.2200      2.00000
    356       3.2698      2.00000
    357       3.3271      2.00000
    358       3.4802      2.00000
    359       3.5054      2.00000
    360       3.9330      2.00000
    361       5.3507      0.00000
    362       5.3692      0.00000
    363       5.4660      0.00000
    364       5.5329      0.00000
    365       5.5828      0.00000
    366       5.6346      0.00000
```

The mean potential at the atoms differs from the perfect cell's so that −0.065 eV is added to each, and the perfect cell's highest filled level, 3.425 eV, is taken away. The shares are from VASP's projections on the atoms.

| Band | Level (eV) | Filling | Atoms spanned | Largest shares |
|---|---|---|---|---|
| 360 | 0.44 | 1.00 | 12.2 | Au61 18%, Au54 12%, Au53 11% |
| 361 | 1.86 | 0.00 | 31 | Au51 7%, Au72 6%, Au68 6% |
| 362 | 1.88 | 0.00 | 35.3 | Au64 9%, Au52 5%, I30 4% |

VASP's potentials at the atoms were these, in eV.

```
       1 -95.4177       2 -95.7687       3 -95.5846       4 -95.2371       5 -95.4202
       6 -95.9104       7 -93.6297       8 -95.8672       9 -97.9011      10 -97.7806
      11 -97.4088      12 -97.1258      13 -97.5728      14 -97.8137      15 -97.3325
      16 -97.5189      17 -97.6801      18 -97.6604      19 -97.3937      20 -96.2182
      21 -97.5892      22 -97.3576      23 -97.5617      24 -97.3358      25 -97.6492
      26 -97.5553      27 -97.0592      28 -97.4501      29 -97.8921      30 -97.6941
      31 -97.4282      32 -96.9560      33 -97.6665      34 -96.8524      35 -97.3593
      36 -97.4542      37 -97.7765      38 -97.3497      39 -97.8314      40 -97.3677
      41 -40.8663      42 -74.3648      43 -74.1254      44 -74.6968      45 -74.6104
      46 -74.2436      47 -74.2023      48 -74.7166      49 -74.2182      50 -74.3396
      51 -74.6916      52 -74.6785      53 -73.5679      54 -74.0168      55 -74.6447
      56 -74.6855      57 -74.2638      58 -74.3679      59 -74.7178      60 -74.7842
      61 -73.3866      62 -74.1614      63 -74.9764      64 -74.7856      65 -74.2313
      66 -74.2734      67 -74.8516      68 -74.6511      69 -74.3275      70 -73.5822
      71 -74.7728      72 -74.7429      73 -74.3806      74 -74.3994      75 -74.6869
      76 -74.7230      77 -74.2217      78 -74.1029      79 -74.7566      80 -74.7580
```

The point-charge model gives +0.204 eV for the images. Beyond 6.71 Å the 40 far atoms' potentials differ from the model's by −0.195 V, with a scatter of 0.327 V. So E_corr = 0.204 − (−1)(−0.195) = +0.008 eV.

E_defect − E_perfect = −2823.4056 − (−2847.9350) = 24.529 eV.

With the second sampling of k the same atoms gave this.

```
   1 F= -.28234364E+04 E0= -.28234364E+04  d E =-.782171E-19
```

There the difference is −2823.4364 − (−2847.9770) = 24.541 eV. The error bar is √(0.011² + 0.327² + 0.001²), which is rounded to 0.33 eV.

Against the pure elements, with E_F = 0, E_f = 24.529 + (0.008) + (−50.386) − (−26.196) + (−1)(3.226) = −2.88 ± 0.33 eV. It becomes −2.88 + (−0.02) − (−7.71) = 4.81 eV when Cl-rich and −2.88 + (0.00) − (−7.58) = 4.70 eV when Cl-poor.

##### Charge −1, another start, with two parallel spins

VASP printed this energy after each step of the relaxation, in eV, and then these last iterations.

```
   1 F= -.28221457E+04 E0= -.28221424E+04  d E =-.662302E-02  mag=     2.0000
   1 F= -.28221914E+04 E0= -.28221914E+04  d E =-.282219E+04  mag=     2.0000
   2 F= -.28222139E+04 E0= -.28222139E+04  d E =-.282221E+04  mag=     2.0000
   3 F= -.28222344E+04 E0= -.28222344E+04  d E =-.282223E+04  mag=     2.0000
   4 F= -.28222598E+04 E0= -.28222598E+04  d E =-.282226E+04  mag=     2.0000
   5 F= -.28222151E+04 E0= -.28222151E+04  d E =-.282222E+04  mag=     2.0000
   6 F= -.28223086E+04 E0= -.28223086E+04  d E =-.282231E+04  mag=     2.0000
   7 F= -.28223339E+04 E0= -.28223339E+04  d E =-.282233E+04  mag=     2.0000
   8 F= -.28223614E+04 E0= -.28223614E+04  d E =-.282236E+04  mag=     2.0000
   9 F= -.28223824E+04 E0= -.28223824E+04  d E =-.282238E+04  mag=     2.0000
  10 F= -.28223949E+04 E0= -.28223949E+04  d E =-.282239E+04  mag=     2.0000
  11 F= -.28224069E+04 E0= -.28224069E+04  d E =-.282241E+04  mag=     2.0000
  12 F= -.28224141E+04 E0= -.28224141E+04  d E =-.282241E+04  mag=     2.0000
  13 F= -.28224177E+04 E0= -.28224177E+04  d E =-.282242E+04  mag=     2.0000
  14 F= -.28224191E+04 E0= -.28224191E+04  d E =-.282242E+04  mag=     2.0000
  15 F= -.28224214E+04 E0= -.28224214E+04  d E =-.282242E+04  mag=     2.0000
  16 F= -.28224194E+04 E0= -.28224194E+04  d E =-.282242E+04  mag=     2.0000
  17 F= -.28224225E+04 E0= -.28224225E+04  d E =-.282242E+04  mag=     2.0000
  18 F= -.28224225E+04 E0= -.28224225E+04  d E =-.282242E+04  mag=     2.0000
   1 F= -.28224237E+04 E0= -.28224237E+04  d E =-.452133E-16  mag=     2.0000

       N       E                     dE             d eps       ncg     rms          rms(c)
...
DAV:   4    -0.282242371686E+04    0.77611E-02   -0.10846E-01  2088   0.605E-01    0.360E-01
DAV:   5    -0.282242484128E+04   -0.11244E-02   -0.21791E-02  1568   0.237E-01    0.521E-01
DAV:   6    -0.282242428035E+04    0.56093E-03   -0.21784E-03  1616   0.778E-02    0.333E-01
DAV:   7    -0.282242384977E+04    0.43058E-03   -0.73119E-04  1168   0.527E-02    0.162E-01
DAV:   8    -0.282242368059E+04    0.16919E-03   -0.69451E-04  1040   0.623E-02    0.382E-02
DAV:   9    -0.282242366527E+04    0.15320E-04   -0.28831E-04   824   0.365E-02
   1 F= -.28224237E+04 E0= -.28224237E+04  d E =-.452133E-16  mag=     2.0000

  free  energy   TOTEN  =     -2822.42366527 eV
  energy  without entropy=    -2822.42366527  energy(sigma->0) =    -2822.42366527
```

It has 2 electrons more than the nominal charges would give. It started from the neutral state's atoms. In 20 steps F fell by 0.28 eV, E0 ended at −2822.4237 eV, and the largest force ended at 0.012 eV/Å. The cell's moment was held at 2.00 μB.

Its atoms are Cl 1 to 8, I 9 to 40, Ba 41 and Au 42 to 80. These are the relaxed atoms nearest to the defect, and any others that moved far or hold much spin, with the moments that VASP found in their spheres.

| Atom | From the defect (Å) | Offset x, y, z (Å) | Moved (Å) | Moment (μB) |
|---|---|---|---|---|
| Ba41 (the defect's) | 0.00 | 0.00 0.00 0.00 | 1.67 | 0.01 |
| Cl4 | 2.96 | 1.45 2.52 0.54 | 0.79 | 0.00 |
| Cl7 | 2.99 | 0.19 −0.93 2.84 | 0.62 | 0.07 |
| Au71 | 3.27 | −0.81 −2.54 −1.90 | 0.50 | 0.02 |
| I9 | 3.40 | −3.21 0.61 0.94 | 0.64 | 0.11 |
| Au63 | 3.46 | −2.76 1.43 −1.53 | 0.31 | 0.06 |
| I29 | 3.55 | 2.91 −1.96 0.56 | 0.33 | 0.00 |
| I34 | 3.67 | 0.14 −0.80 −3.57 | 0.29 | 0.02 |
| Au67 | 3.80 | 3.43 −0.52 −1.55 | 0.29 | 0.00 |
| I33 | 3.93 | −1.12 −3.73 0.51 | 0.13 | 0.01 |
| Au52 | 4.02 | −3.31 −1.20 −1.94 | 0.52 | 0.19 |
| Au59 | 4.16 | 1.45 3.58 −1.54 | 0.23 | 0.00 |
| Au76 | 4.24 | 2.20 −3.25 −1.63 | 0.17 | 0.00 |
| Au60 | 4.60 | −1.55 4.08 −1.45 | 0.27 | 0.01 |
| I31 | 4.84 | −1.77 2.67 3.63 | 0.47 | 0.01 |
| Au45 | 5.35 | 4.32 2.74 −1.55 | 0.30 | 0.00 |
| Au70 | 5.36 | 1.25 −1.26 5.06 | 0.24 | 0.16 |
| I24 | 5.54 | −3.69 −2.53 3.27 | 0.35 | 0.01 |
| Au62 | 6.09 | −0.26 2.21 5.66 | 0.45 | 0.03 |
| Au55 | 6.12 | −4.33 −3.96 −1.74 | 0.39 | 0.01 |
| Au53 | 6.19 | −1.06 −0.52 6.07 | 0.91 | 0.14 |
| I21 | 6.40 | −4.02 −2.86 −4.08 | 0.51 | 0.10 |
| Cl2 | 6.42 | 4.82 4.24 0.24 | 0.43 | 0.00 |
| Au54 | 6.61 | −2.28 −3.05 5.41 | 0.32 | 0.02 |
| Cl1 | 6.79 | −2.54 0.12 −6.30 | 0.48 | 0.01 |

VASP's levels round the last filled one were these, in eV.

```
 spin component 1
 k-point     1 :       0.2300    0.2700   -0.2080
  band No.  band energies     occupation
    356       3.2512      1.00000
    357       3.2942      1.00000
    358       3.3567      1.00000
    359       3.4138      1.00000
    360       4.5357      1.00000
    361       4.6123      1.00000
    362       5.4222      0.00000
    363       5.4928      0.00000
    364       5.5795      0.00000
    365       5.6018      0.00000
    366       5.6692      0.00000
    367       5.7134      0.00000
 spin component 2
 k-point     1 :       0.2300    0.2700   -0.2080
  band No.  band energies     occupation
    354       3.1527      1.00000
    355       3.1771      1.00000
    356       3.3022      1.00000
    357       3.3177      1.00000
    358       3.3881      1.00000
    359       3.4572      1.00000
    360       4.8598      0.00000
    361       4.9359      0.00000
    362       5.4429      0.00000
    363       5.5072      0.00000
    364       5.5984      0.00000
    365       5.6248      0.00000
```

The mean potential at the atoms differs from the perfect cell's so that −0.066 eV is added to each, and the perfect cell's highest filled level, 3.425 eV, is taken away. The shares are from VASP's projections on the atoms.

| Spin | Band | Level (eV) | Filling | Atoms spanned | Largest shares |
|---|---|---|---|---|---|
| up | 360 | 1.04 | 1.00 | 9.4 | Au70 21%, Au53 19%, I32 9% |
| up | 361 | 1.12 | 1.00 | 9.4 | Au52 25%, I9 13%, Au63 11% |
| up | 362 | 1.93 | 0.00 | 32.6 | Au71 10%, I33 6%, Au44 4% |
| down | 359 | −0.03 | 1.00 | 25.5 | Au53 12%, Au62 8%, Au54 6% |
| down | 360 | 1.37 | 0.00 | 9.9 | Au70 21%, Au53 19%, I32 9% |
| down | 361 | 1.44 | 0.00 | 9.8 | Au52 25%, I9 12%, I21 11% |

VASP's potentials at the atoms were these, in eV.

```
       1 -95.4363       2 -95.6206       3 -95.6412       4 -95.1723       5 -95.5925
       6 -95.7283       7 -94.4028       8 -95.7748       9 -96.8148      10 -97.3906
      11 -97.3982      12 -97.2503      13 -97.4503      14 -97.7034      15 -97.4956
      16 -97.5543      17 -97.5598      18 -97.6231      19 -97.4587      20 -97.3728
      21 -97.0244      22 -97.4260      23 -97.4861      24 -97.3836      25 -97.6085
      26 -97.5056      27 -97.3851      28 -97.5341      29 -97.8763      30 -97.5080
      31 -97.5505      32 -97.2653      33 -97.5559      34 -96.7092      35 -97.4535
      36 -97.5120      37 -97.6720      38 -97.4589      39 -97.6157      40 -97.5234
      41 -41.0266      42 -74.3974      43 -74.4344      44 -74.5919      45 -74.4229
      46 -74.4173      47 -74.3104      48 -74.4477      49 -74.3459      50 -74.4156
      51 -74.5030      52 -73.6718      53 -73.5526      54 -74.3587      55 -74.4169
      56 -74.4859      57 -74.3674      58 -74.4566      59 -74.4324      60 -74.5089
      61 -74.4047      62 -74.3273      63 -74.6015      64 -74.5718      65 -74.3857
      66 -74.4252      67 -74.6436      68 -74.4558      69 -74.4669      70 -74.2060
      71 -74.6452      72 -74.5917      73 -74.5034      74 -74.4596      75 -74.5488
      76 -74.5790      77 -74.4097      78 -74.4405      79 -74.5979      80 -74.7189
```

The point-charge model gives +0.204 eV for the images. Beyond 6.71 Å the 39 far atoms' potentials differ from the model's by −0.094 V, with a scatter of 0.114 V. So E_corr = 0.204 − (−1)(−0.094) = +0.110 eV.

E_defect − E_perfect = −2822.4237 − (−2847.9350) = 25.511 eV.

With the second sampling of k the same atoms gave this.

```
   1 F= -.28224434E+04 E0= -.28224434E+04  d E =-.130187E-20  mag=     2.0001
```

There the difference is −2822.4434 − (−2847.9770) = 25.534 eV. The error bar is √(0.022² + 0.114² + 0.001²), which is rounded to 0.12 eV.

Against the pure elements, with E_F = 0, E_f = 25.511 + (0.110) + (−50.386) − (−26.196) + (−1)(3.226) = −1.79 ± 0.12 eV. It becomes −1.79 + (−0.02) − (−7.71) = 5.90 eV when Cl-rich and −1.79 + (0.00) − (−7.58) = 5.79 eV when Cl-poor. The first start shown for this charge has a formation energy lower by 1.084 eV, and that one counts.

##### Its transition levels

Its lowest states cross where E_F = (−2.88 − (−5.32))/2 = 1.22 eV, from +1 to −1.

#### The S-on-Cl substitute, on site Cl2

##### Charge +1, with two parallel spins

VASP printed this energy after each step of the relaxation, in eV, and then these last iterations.

```
   1 F= -.28521415E+04 E0= -.28521404E+04  d E =-.215071E-02  mag=     2.0000
   1 F= -.28521453E+04 E0= -.28521445E+04  d E =-.285215E+04  mag=     2.0000
   2 F= -.28521463E+04 E0= -.28521454E+04  d E =-.285215E+04  mag=     2.0000
   1 F= -.28521454E+04 E0= -.28521447E+04  d E =-.143074E-02  mag=     2.0000

       N       E                     dE             d eps       ncg     rms          rms(c)
...
DAV:   3    -0.285215423089E+04    0.67390E-01   -0.26606E-01  1608   0.907E-01    0.143E+00
DAV:   4    -0.285214679843E+04    0.74325E-02   -0.18852E-01  2040   0.653E-01    0.506E-01
DAV:   5    -0.285214718380E+04   -0.38538E-03   -0.28884E-02  1560   0.327E-01    0.612E-01
DAV:   6    -0.285214619647E+04    0.98734E-03   -0.35431E-03  1592   0.924E-02    0.404E-01
DAV:   7    -0.285214556412E+04    0.63235E-03   -0.19207E-03  1544   0.770E-02    0.131E-01
DAV:   8    -0.285214544254E+04    0.12157E-03   -0.33923E-04   856   0.335E-02
   1 F= -.28521454E+04 E0= -.28521447E+04  d E =-.143074E-02  mag=     2.0000

  free  energy   TOTEN  =     -2852.14544254 eV
  energy  without entropy=    -2852.14401180  energy(sigma->0) =    -2852.14472717
```

It started from the neutral state's atoms. In 4 steps F fell by 0.00 eV, E0 ended at −2852.1447 eV, and the largest force ended at 0.033 eV/Å. The cell's moment was held at 2.00 μB.

Its atoms are S 1, Cl 2 to 8, I 9 to 40 and Au 41 to 80. These are the relaxed atoms nearest to the defect, and any others that moved far or hold much spin, with the moments that VASP found in their spheres.

| Atom | From the defect (Å) | Offset x, y, z (Å) | Moved (Å) | Moment (μB) |
|---|---|---|---|---|
| S1 (the defect's) | 0.00 | 0.00 0.00 0.00 | 0.20 | 0.43 |
| Au44 | 2.27 | −0.44 −1.46 −1.69 | 0.03 | 0.09 |
| Au55 | 2.28 | 0.52 1.44 −1.69 | 0.07 | 0.09 |
| Au56 | 3.70 | −2.34 2.35 −1.64 | 0.03 | 0.03 |
| Au59 | 3.73 | −3.29 −0.56 −1.67 | 0.04 | 0.03 |
| Au43 | 3.78 | 2.45 −2.35 −1.66 | 0.04 | 0.03 |
| Au80 | 3.81 | 3.37 0.44 −1.72 | 0.04 | 0.03 |
| I11 | 4.09 | −2.75 0.90 2.89 | 0.02 | 0.01 |
| I24 | 4.20 | 1.06 2.78 2.96 | 0.00 | 0.01 |
| Cl4 | 4.22 | −3.74 −1.96 0.21 | 0.06 | 0.01 |
| I35 | 4.27 | −0.99 −2.87 3.00 | 0.02 | 0.01 |
| I33 | 4.30 | 3.86 1.84 0.45 | 0.05 | 0.02 |
| I13 | 4.33 | −1.93 3.85 0.47 | 0.05 | 0.02 |
| I25 | 4.35 | 2.07 −3.80 0.49 | 0.05 | 0.02 |

VASP's levels round the last filled one were these, in eV.

```
 spin component 1
 k-point     1 :       0.2300    0.2700   -0.2080
  band No.  band energies     occupation
    355       3.0689      1.00000
    356       3.1399      1.00000
    357       3.2286      1.00000
    358       3.3336      1.00000
    359       3.3456      1.00000
    360       3.4039      1.00000
    361       5.4681      0.00000
    362       5.5215      0.00000
    363       5.5754      0.00000
    364       5.6030      0.00000
    365       5.6504      0.00000
    366       5.7339      0.00000
 spin component 2
 k-point     1 :       0.2300    0.2700   -0.2080
  band No.  band energies     occupation
    353       3.0559      1.00000
    354       3.0920      1.00000
    355       3.1550      1.00000
    356       3.2654      1.00000
    357       3.3593      0.99793
    358       3.3703      0.98157
    359       3.4288      0.02050
    360       3.5891      0.00000
    361       5.4875      0.00000
    362       5.5403      0.00000
    363       5.5856      0.00000
    364       5.6186      0.00000
```

The mean potential at the atoms differs from the perfect cell's so that +0.026 eV is added to each, and the perfect cell's highest filled level, 3.425 eV, is taken away. The shares are from VASP's projections on the atoms.

| Spin | Band | Level (eV) | Filling | Atoms spanned | Largest shares |
|---|---|---|---|---|---|
| up | 360 | 0.01 | 1.00 | 72.4 | none above 3% |
| up | 361 | 2.07 | 0.00 | 56 | Au48 5%, Cl4 3%, Au71 3% |
| down | 358 | −0.03 | 0.98 | 61.5 | Au65 3%, Au78 3%, Au54 3% |
| down | 359 | 0.03 | 0.02 | 55.1 | S1 5%, Au44 4%, Au55 3% |
| down | 360 | 0.19 | 0.00 | 5.2 | S1 41%, Au44 10%, Au55 10% |

The orbital that holds the hole, or part of it, spans 55.1 atoms and lies near the valence band's edge, so the hole has gone to the band. From this start the defect doesn't localise that carrier, so this isn't counted as a charge state of its own. The carrier is taken as free, which leaves out any weaker binding.

##### Charge +1, another start

VASP printed this energy after each step of the relaxation, in eV, and then these last iterations.

```
   1 F= -.28520589E+04 E0= -.28520576E+04  d E =-.245473E-02
   1 F= -.28520740E+04 E0= -.28520733E+04  d E =-.285207E+04
   2 F= -.28520799E+04 E0= -.28520794E+04  d E =-.285208E+04
   3 F= -.28520820E+04 E0= -.28520815E+04  d E =-.285208E+04
   1 F= -.28520827E+04 E0= -.28520823E+04  d E =-.839145E-03

       N       E                     dE             d eps       ncg     rms          rms(c)
...
DAV:   4    -0.285208403632E+04   -0.32717E-02   -0.29795E-01   944   0.788E-01    0.124E+00
DAV:   5    -0.285208524064E+04   -0.12043E-02   -0.68143E-02   856   0.288E-01    0.899E-01
DAV:   6    -0.285208939731E+04   -0.41567E-02   -0.13954E-01  1064   0.304E-01    0.114E+00
DAV:   7    -0.285208195177E+04    0.74455E-02   -0.10215E-01  1016   0.206E-01    0.289E-01
DAV:   8    -0.285208273741E+04   -0.78564E-03   -0.38195E-03   768   0.122E-01    0.166E-01
DAV:   9    -0.285208268492E+04    0.52487E-04   -0.77992E-04   512   0.587E-02
   1 F= -.28520827E+04 E0= -.28520823E+04  d E =-.839145E-03

  free  energy   TOTEN  =     -2852.08268492 eV
  energy  without entropy=    -2852.08184578  energy(sigma->0) =    -2852.08226535
```

It started from the neutral state's atoms. In 5 steps F fell by 0.02 eV, E0 ended at −2852.0823 eV, and the largest force ended at 0.047 eV/Å. Its electrons are even in number, and this run had no unpaired spins.

Its atoms are S 1, Cl 2 to 8, I 9 to 40 and Au 41 to 80. These are the relaxed atoms nearest to the defect, and any others that moved far.

| Atom | From the defect (Å) | Offset x, y, z (Å) | Moved (Å) |
|---|---|---|---|
| S1 (the defect's) | 0.00 | 0.00 0.00 0.00 | 0.11 |
| Au44 | 2.29 | −0.35 −1.45 −1.73 | 0.06 |
| Au55 | 2.29 | 0.49 1.41 −1.73 | 0.07 |
| Au56 | 3.70 | −2.29 2.33 −1.73 | 0.04 |
| Au59 | 3.71 | −3.21 −0.58 −1.76 | 0.08 |
| Au43 | 3.80 | 2.45 −2.33 −1.74 | 0.07 |
| Au80 | 3.83 | 3.35 0.47 −1.79 | 0.08 |
| I11 | 4.00 | −2.71 0.90 2.80 | 0.04 |
| I24 | 4.13 | 1.10 2.76 2.87 | 0.03 |
| I35 | 4.18 | −0.97 −2.86 2.90 | 0.02 |
| Cl4 | 4.23 | −3.73 −1.99 0.12 | 0.10 |
| I15 | 4.30 | 2.98 −1.06 2.91 | 0.05 |
| I13 | 4.30 | −1.90 3.85 0.37 | 0.04 |
| I33 | 4.35 | 3.92 1.85 0.35 | 0.09 |

VASP's levels round the last filled one were these, in eV.

```
 k-point     1 :       0.2300    0.2700   -0.2080
  band No.  band energies     occupation
    354       3.0905      2.00000
    355       3.1294      2.00000
    356       3.2700      2.00000
    357       3.3310      2.00000
    358       3.3422      2.00000
    359       3.3840      1.98971
    360       3.4566      0.01029
    361       5.4767      0.00000
    362       5.5235      0.00000
    363       5.5706      0.00000
    364       5.6020      0.00000
    365       5.6484      0.00000
```

The mean potential at the atoms differs from the perfect cell's so that +0.042 eV is added to each, and the perfect cell's highest filled level, 3.425 eV, is taken away. The shares are from VASP's projections on the atoms.

| Band | Level (eV) | Filling | Atoms spanned | Largest shares |
|---|---|---|---|---|
| 359 | 0.00 | 0.99 | 17.2 | S1 19%, Au55 8%, Au44 8% |
| 360 | 0.07 | 0.01 | 37.2 | S1 9%, Au44 6%, Au55 6% |

The orbital that holds the hole, or part of it, spans 37.2 atoms and lies near the valence band's edge, so the hole has gone to the band. From this start the defect doesn't localise that carrier, so this isn't counted as a charge state of its own. The carrier is taken as free, which leaves out any weaker binding.

##### Charge 0

VASP printed this energy after each step of the relaxation, in eV, and then these last iterations.

```
   1 F= -.28484809E+04 E0= -.28484809E+04  d E =-.382089E-08  mag=     0.9995
   1 F= -.28486977E+04 E0= -.28486977E+04  d E =-.284870E+04  mag=     1.0002
   2 F= -.28487081E+04 E0= -.28487081E+04  d E =-.284871E+04  mag=     1.0000
   3 F= -.28487119E+04 E0= -.28487119E+04  d E =-.284871E+04  mag=     1.0004
   4 F= -.28487101E+04 E0= -.28487101E+04  d E =-.284871E+04  mag=     0.9998
   5 F= -.28487134E+04 E0= -.28487134E+04  d E =-.284871E+04  mag=     0.9999
   6 F= -.28487133E+04 E0= -.28487133E+04  d E =-.284871E+04  mag=     1.0000
   7 F= -.28487144E+04 E0= -.28487144E+04  d E =-.284871E+04  mag=     1.0000
   1 F= -.28487145E+04 E0= -.28487145E+04  d E =-.375386E-11  mag=     1.0000

       N       E                     dE             d eps       ncg     rms          rms(c)
DAV:   1    -0.284875054911E+04   -0.28488E+04   -0.26081E+00  1536   0.252E+00    0.213E+00
DAV:   2    -0.284871882827E+04    0.31721E-01   -0.15815E-01  1512   0.794E-01    0.686E-01
DAV:   3    -0.284871439581E+04    0.44325E-02   -0.36250E-02  1608   0.388E-01    0.416E-01
DAV:   4    -0.284871440734E+04   -0.11530E-04   -0.12027E-02  1920   0.193E-01    0.212E-01
DAV:   5    -0.284871450695E+04   -0.99610E-04   -0.21161E-03  1576   0.934E-02    0.150E-01
DAV:   6    -0.284871449462E+04    0.12328E-04   -0.24362E-04   856   0.275E-02
   1 F= -.28487145E+04 E0= -.28487145E+04  d E =-.375386E-11  mag=     1.0000

  free  energy   TOTEN  =     -2848.71449462 eV
  energy  without entropy=    -2848.71449462  energy(sigma->0) =    -2848.71449462
```

It has 1 hole more than the nominal charges would give. It started from PET-MAD's structure, with the bonds round one or two ions bent to hold the extra charge, slightly shaken. In 9 steps F fell by 0.23 eV, E0 ended at −2848.7145 eV, and the largest force ended at 0.012 eV/Å. The cell's moment is 1.00 μB.

Its atoms are S 1, Cl 2 to 8, I 9 to 40 and Au 41 to 80. These are the relaxed atoms nearest to the defect, and any others that moved far or hold much spin, with the moments that VASP found in their spheres.

| Atom | From the defect (Å) | Offset x, y, z (Å) | Moved (Å) | Moment (μB) |
|---|---|---|---|---|
| S1 (the defect's) | 0.00 | 0.00 0.00 0.00 | 0.19 | 0.38 |
| Au44 | 2.28 | −0.42 −1.49 −1.67 | 0.06 | 0.07 |
| Au55 | 2.28 | 0.52 1.45 −1.68 | 0.09 | 0.07 |
| Au56 | 3.68 | −2.33 2.33 −1.65 | 0.03 | 0.03 |
| Au59 | 3.72 | −3.28 −0.56 −1.68 | 0.04 | 0.01 |
| Au43 | 3.80 | 2.46 −2.36 −1.67 | 0.03 | 0.02 |
| Au80 | 3.81 | 3.38 0.43 −1.72 | 0.04 | 0.00 |
| I11 | 4.08 | −2.74 0.91 2.88 | 0.02 | 0.00 |
| I24 | 4.19 | 1.08 2.78 2.95 | 0.01 | 0.00 |
| Cl4 | 4.23 | −3.74 −1.96 0.21 | 0.07 | 0.00 |
| I35 | 4.26 | −0.98 −2.87 2.99 | 0.02 | 0.00 |
| I13 | 4.31 | −1.91 3.84 0.46 | 0.05 | 0.01 |
| I33 | 4.32 | 3.89 1.82 0.44 | 0.06 | 0.00 |
| I25 | 4.35 | 2.07 −3.79 0.49 | 0.03 | 0.01 |

VASP's levels round the last filled one were these, in eV.

```
 spin component 1
 k-point     1 :       0.2300    0.2700   -0.2080
  band No.  band energies     occupation
    355       3.0981      1.00000
    356       3.1627      1.00000
    357       3.2964      1.00000
    358       3.3233      1.00000
    359       3.3431      1.00000
    360       3.4494      1.00000
    361       5.4731      0.00000
    362       5.5307      0.00000
    363       5.5510      0.00000
    364       5.6013      0.00000
    365       5.6487      0.00000
    366       5.7286      0.00000
 spin component 2
 k-point     1 :       0.2300    0.2700   -0.2080
  band No.  band energies     occupation
    354       3.1034      1.00000
    355       3.1642      1.00000
    356       3.3116      1.00000
    357       3.3250      1.00000
    358       3.3483      1.00000
    359       3.4474      1.00000
    360       3.6397      0.00000
    361       5.4795      0.00000
    362       5.5348      0.00000
    363       5.5539      0.00000
    364       5.6044      0.00000
    365       5.6543      0.00000
```

The mean potential at the atoms differs from the perfect cell's so that +0.003 eV is added to each, and the perfect cell's highest filled level, 3.425 eV, is taken away. The shares are from VASP's projections on the atoms.

| Spin | Band | Level (eV) | Filling | Atoms spanned | Largest shares |
|---|---|---|---|---|---|
| up | 360 | 0.03 | 1.00 | 47.2 | Au44 4%, Au52 4%, Au55 4% |
| up | 361 | 2.05 | 0.00 | 64.3 | Au48 3%, Au64 3%, Au57 3% |
| down | 359 | 0.02 | 1.00 | 38.3 | Au44 5%, S1 5%, Au55 5% |
| down | 360 | 0.22 | 0.00 | 5 | S1 42%, Au44 11%, Au55 10% |

E_defect − E_perfect = −2848.7145 − (−2847.9350) = −0.779 eV.

With the second sampling of k the same atoms gave this.

```
   1 F= -.28487594E+04 E0= -.28487594E+04  d E =-.419240E-11  mag=     1.0000
```

There the difference is −2848.7594 − (−2847.9770) = −0.782 eV. The error bar is √(0.003² + 0.000²), which is rounded to 0.01 eV.

Against the pure elements, with E_F = 0, E_f = −0.779 + (−5.949) − (−7.876) = 1.15 ± 0.01 eV. It becomes 1.15 + (−0.38) − (−0.13) = 0.89 eV when Cl-rich and 1.15 + (−0.45) − (−0.16) = 0.86 eV when Cl-poor.

##### Charge −1

VASP printed this energy after each step of the relaxation, in eV, and then these last iterations.

```
   1 F= -.28448104E+04 E0= -.28448104E+04  d E =-.376054E-19
   1 F= -.28449665E+04 E0= -.28449665E+04  d E =-.284497E+04
   2 F= -.28449858E+04 E0= -.28449858E+04  d E =-.284499E+04
   3 F= -.28449937E+04 E0= -.28449937E+04  d E =-.284499E+04
   4 F= -.28449958E+04 E0= -.28449958E+04  d E =-.284500E+04
   5 F= -.28449969E+04 E0= -.28449969E+04  d E =-.284500E+04
   6 F= -.28449952E+04 E0= -.28449952E+04  d E =-.284500E+04
   7 F= -.28449978E+04 E0= -.28449978E+04  d E =-.284500E+04
   8 F= -.28449949E+04 E0= -.28449949E+04  d E =-.284499E+04
   9 F= -.28449985E+04 E0= -.28449985E+04  d E =-.284500E+04
   1 F= -.28449963E+04 E0= -.28449963E+04  d E =-.131061E-15

       N       E                     dE             d eps       ncg     rms          rms(c)
...
DAV:   3    -0.284498139150E+04    0.18551E+00   -0.96146E-01   808   0.211E+00    0.256E+00
DAV:   4    -0.284499597065E+04   -0.14579E-01   -0.53390E-01   992   0.110E+00    0.135E+00
DAV:   5    -0.284499772384E+04   -0.17532E-02   -0.54266E-02   784   0.388E-01    0.119E+00
DAV:   6    -0.284499674795E+04    0.97589E-03   -0.12150E-02   928   0.157E-01    0.635E-01
DAV:   7    -0.284499636567E+04    0.38228E-03   -0.29117E-03   808   0.104E-01    0.224E-01
DAV:   8    -0.284499633881E+04    0.26860E-04   -0.67500E-04   528   0.396E-02
   1 F= -.28449963E+04 E0= -.28449963E+04  d E =-.131061E-15

  free  energy   TOTEN  =     -2844.99633881 eV
  energy  without entropy=    -2844.99633881  energy(sigma->0) =    -2844.99633881
```

At this charge every ion could keep its nominal one. It started from the perfect crystal's positions, slightly shaken. In 11 steps F fell by 0.19 eV, E0 ended at −2844.9963 eV, and the largest force ended at 0.023 eV/Å. Its electrons are even in number, and this run had no unpaired spins.

Its atoms are S 1, Cl 2 to 8, I 9 to 40 and Au 41 to 80. These are the relaxed atoms nearest to the defect, and any others that moved far.

| Atom | From the defect (Å) | Offset x, y, z (Å) | Moved (Å) |
|---|---|---|---|
| S1 (the defect's) | 0.00 | 0.00 0.00 0.00 | 0.11 |
| Au44 | 2.29 | −0.40 −1.49 −1.69 | 0.11 |
| Au55 | 2.30 | 0.55 1.44 −1.70 | 0.11 |
| Au56 | 3.62 | −2.25 2.28 −1.68 | 0.11 |
| Au59 | 3.65 | −3.18 −0.58 −1.69 | 0.13 |
| Au43 | 3.77 | 2.42 −2.33 −1.71 | 0.11 |
| Au80 | 3.78 | 3.31 0.45 −1.77 | 0.12 |
| I11 | 3.98 | −2.70 0.89 2.78 | 0.04 |
| I24 | 4.12 | 1.10 2.78 2.85 | 0.01 |
| I35 | 4.15 | −0.93 −2.85 2.86 | 0.07 |
| Cl4 | 4.27 | −3.77 −2.01 0.16 | 0.15 |
| I15 | 4.30 | 2.99 −1.06 2.90 | 0.05 |
| I13 | 4.38 | −1.97 3.89 0.39 | 0.14 |
| I33 | 4.39 | 3.96 1.85 0.36 | 0.12 |

VASP's levels round the last filled one were these, in eV.

```
 k-point     1 :       0.2300    0.2700   -0.2080
  band No.  band energies     occupation
    355       3.2334      2.00000
    356       3.2382      2.00000
    357       3.3001      2.00000
    358       3.5117      2.00000
    359       3.6180      2.00000
    360       3.8219      2.00000
    361       5.4437      0.00000
    362       5.4657      0.00000
    363       5.5246      0.00000
    364       5.5787      0.00000
    365       5.6215      0.00000
    366       5.6924      0.00000
```

The mean potential at the atoms differs from the perfect cell's so that 0.000 eV is added to each, and the perfect cell's highest filled level, 3.425 eV, is taken away. The shares are from VASP's projections on the atoms.

| Band | Level (eV) | Filling | Atoms spanned | Largest shares |
|---|---|---|---|---|
| 359 | 0.19 | 1.00 | 20.9 | Au55 11%, Au44 11%, S1 6% |
| 360 | 0.40 | 1.00 | 3.9 | S1 47%, Au44 12%, Au55 12% |
| 361 | 2.02 | 0.00 | 52.6 | Au57 5%, Au45 4%, Au69 4% |

VASP's potentials at the atoms were these, in eV.

```
       1 -89.6889       2 -95.7565       3 -95.7963       4 -95.5303       5 -95.7509
       6 -95.7429       7 -95.7736       8 -95.6449       9 -97.4599      10 -97.4087
      11 -97.4788      12 -97.6817      13 -97.3694      14 -97.0767      15 -97.6082
      16 -97.6627      17 -97.4900      18 -97.4905      19 -97.6397      20 -97.5502
      21 -97.1215      22 -97.5603      23 -97.3314      24 -97.5471      25 -97.3950
      26 -97.2549      27 -97.5342      28 -97.6757      29 -97.4544      30 -97.4921
      31 -97.6635      32 -97.6685      33 -97.3966      34 -97.4802      35 -97.5904
      36 -97.5889      37 -97.5295      38 -97.6121      39 -97.5265      40 -97.6042
      41 -74.5653      42 -74.5481      43 -74.2676      44 -74.0590      45 -74.5430
      46 -74.5533      47 -74.3965      48 -74.3812      49 -74.5468      50 -74.5804
      51 -74.3404      52 -74.3550      53 -74.5824      54 -74.5668      55 -74.0661
      56 -74.2194      57 -74.5600      58 -74.5531      59 -74.2075      60 -74.4364
      61 -74.5828      62 -74.5720      63 -74.4534      64 -74.4528      65 -74.5641
      66 -74.5443      67 -74.3446      68 -74.3360      69 -74.5647      70 -74.5736
      71 -74.3959      72 -74.3778      73 -74.5885      74 -74.5942      75 -74.4522
      76 -74.4288      77 -74.5661      78 -74.5849      79 -74.4111      80 -74.3002
```

The point-charge model gives +0.204 eV for the images. Beyond 6.71 Å the 39 far atoms' potentials differ from the model's by +0.002 V, with a scatter of 0.051 V. So E_corr = 0.204 − (−1)(0.002) = +0.206 eV.

E_defect − E_perfect = −2844.9963 − (−2847.9350) = 2.939 eV.

With the second sampling of k the same atoms gave this.

```
   1 F= -.28450384E+04 E0= -.28450384E+04  d E =-.142574E-16
```

There the difference is −2845.0384 − (−2847.9770) = 2.939 eV. The error bar is √(0.000² + 0.051² + 0.003²), which is rounded to 0.05 eV.

Against the pure elements, with E_F = 0, E_f = 2.939 + (0.206) + (−5.949) − (−7.876) + (−1)(3.226) = 1.84 ± 0.05 eV. It becomes 1.84 + (−0.38) − (−0.13) = 1.59 eV when Cl-rich and 1.84 + (−0.45) − (−0.16) = 1.56 eV when Cl-poor.

##### Its transition levels

Its lowest states cross where E_F = (1.84 − (1.15))/1 = 0.70 eV, from 0 to −1.

#### The H interstitial, from void 6

##### Charge +1

VASP printed this energy after each step of the relaxation, in eV, and then these last iterations.

```
   1 F= -.28542148E+04 E0= -.28542148E+04  d E =-.101847E-11
   1 F= -.28542169E+04 E0= -.28542169E+04  d E =-.285422E+04
   2 F= -.28542586E+04 E0= -.28542586E+04  d E =-.285426E+04
   3 F= -.28542628E+04 E0= -.28542628E+04  d E =-.285426E+04
   4 F= -.28542644E+04 E0= -.28542644E+04  d E =-.285426E+04
   5 F= -.28542618E+04 E0= -.28542618E+04  d E =-.285426E+04
   6 F= -.28542646E+04 E0= -.28542646E+04  d E =-.285426E+04
   1 F= -.28542642E+04 E0= -.28542642E+04  d E =-.563560E-23

       N       E                     dE             d eps       ncg     rms          rms(c)
...
DAV:   2    -0.285431658764E+04    0.40259E+00   -0.20294E+00   748   0.272E+00    0.266E+00
DAV:   3    -0.285425703260E+04    0.59555E-01   -0.45721E-01   784   0.129E+00    0.168E+00
DAV:   4    -0.285426477875E+04   -0.77462E-02   -0.20590E-01   992   0.694E-01    0.838E-01
DAV:   5    -0.285426447193E+04    0.30682E-03   -0.25030E-02   784   0.342E-01    0.595E-01
DAV:   6    -0.285426427762E+04    0.19431E-03   -0.51569E-03   952   0.108E-01    0.355E-01
DAV:   7    -0.285426418730E+04    0.90322E-04   -0.81978E-04   640   0.538E-02
   1 F= -.28542642E+04 E0= -.28542642E+04  d E =-.563560E-23

  free  energy   TOTEN  =     -2854.26418730 eV
  energy  without entropy=    -2854.26418730  energy(sigma->0) =    -2854.26418730
```

At this charge every ion could keep its nominal one. It started from PET-MAD's structure, slightly shaken. In 8 steps F fell by 0.05 eV, E0 ended at −2854.2642 eV, and the largest force ended at 0.044 eV/Å. Its electrons are even in number, and this run had no unpaired spins.

Its atoms are H 1, Cl 2 to 9, I 10 to 41 and Au 42 to 81. These are the relaxed atoms nearest to the defect, and any others that moved far.

| Atom | From the defect (Å) | Offset x, y, z (Å) | Moved (Å) |
|---|---|---|---|
| H1 (the defect's) | 0.00 | 0.00 0.00 0.00 |  |
| Au55 | 1.72 | 1.49 −0.51 −0.69 | 0.08 |
| Au58 | 1.73 | −1.47 0.52 −0.74 | 0.06 |
| I25 | 2.88 | 0.05 0.02 −2.88 | 0.02 |
| I23 | 3.36 | −1.03 −2.88 1.40 | 0.03 |
| I13 | 3.37 | 1.02 2.92 1.33 | 0.04 |
| I17 | 3.40 | −2.92 1.06 1.38 | 0.06 |
| I21 | 3.41 | 2.91 −1.02 1.45 | 0.07 |
| Au46 | 3.49 | 0.43 −3.39 −0.71 | 0.09 |
| Au59 | 3.51 | −2.43 −2.41 −0.76 | 0.07 |
| Au54 | 3.52 | 2.43 2.42 −0.78 | 0.05 |
| Au47 | 3.54 | −0.47 3.42 −0.78 | 0.07 |
| I24 | 4.08 | −0.02 0.00 4.08 | 0.02 |
| Au62 | 4.56 | 4.27 −1.41 −0.76 | 0.02 |

VASP's levels round the last filled one were these, in eV.

```
 k-point     1 :       0.2300    0.2700   -0.2080
  band No.  band energies     occupation
    355       3.1568      2.00000
    356       3.2044      2.00000
    357       3.2440      2.00000
    358       3.2633      2.00000
    359       3.3884      2.00000
    360       3.5144      2.00000
    361       4.0331      0.00000
    362       5.2791      0.00000
    363       5.5074      0.00000
    364       5.5438      0.00000
    365       5.6023      0.00000
    366       5.6479      0.00000
```

The mean potential at the atoms differs from the perfect cell's so that +0.023 eV is added to each, and the perfect cell's highest filled level, 3.425 eV, is taken away. The shares are from VASP's projections on the atoms.

| Band | Level (eV) | Filling | Atoms spanned | Largest shares |
|---|---|---|---|---|
| 360 | 0.11 | 1.00 | 40.1 | Au73 4%, Au68 4%, Au49 4% |
| 361 | 0.63 | 0.00 | 8.3 | Au58 20%, Au55 20%, I25 13% |
| 362 | 1.88 | 0.00 | 14.2 | Au55 14%, Au58 14%, I25 12% |

VASP's potentials at the atoms were these, in eV.

```
       1 -37.0652       2 -95.6405       3 -95.6102       4 -95.7872       5 -95.5543
       6 -95.7049       7 -95.5952       8 -95.7330       9 -95.5698      10 -97.3834
      11 -97.2887      12 -97.4864      13 -97.6612      14 -97.4233      15 -97.3726
      16 -97.6170      17 -97.9628      18 -97.3848      19 -97.4075      20 -97.6136
      21 -97.9135      22 -97.4240      23 -97.5729      24 -97.4455      25 -97.9560
      26 -97.3702      27 -97.3452      28 -97.5714      29 -97.5954      30 -97.3746
      31 -97.3566      32 -97.5407      33 -97.5576      34 -97.4402      35 -97.3906
      36 -97.5190      37 -97.4739      38 -97.4415      39 -97.5138      40 -97.3983
      41 -97.4608      42 -74.5060      43 -74.5161      44 -74.3556      45 -74.3370
      46 -74.5519      47 -74.5420      48 -74.3425      49 -74.2918      50 -74.4737
      51 -74.8109      52 -74.3132      53 -74.3289      54 -74.5653      55 -75.7581
      56 -74.3440      57 -74.3452      58 -75.7315      59 -74.5540      60 -74.3370
      61 -74.3631      62 -74.8579      63 -74.4771      64 -74.3462      65 -74.3244
      66 -74.4873      67 -74.4723      68 -74.3274      69 -74.3137      70 -74.5104
      71 -74.4984      72 -74.3151      73 -74.3213      74 -74.5703      75 -74.4697
      76 -74.3282      77 -74.3229      78 -74.4575      79 -74.5869      80 -74.3333
      81 -74.3837
```

The point-charge model gives +0.204 eV for the images. Beyond 6.71 Å the 40 far atoms' potentials differ from the model's by −0.003 V, with a scatter of 0.045 V. So E_corr = 0.204 − (+1)(−0.003) = +0.207 eV.

E_defect − E_perfect = −2854.2642 − (−2847.9350) = −6.329 eV.

With the second sampling of k the same atoms gave this.

```
   1 F= -.28542998E+04 E0= -.28542998E+04  d E =-.119916E-26
```

There the difference is −2854.2998 − (−2847.9770) = −6.323 eV. The error bar is √(0.006² + 0.045² + 0.002²), which is rounded to 0.05 eV.

Against the pure elements, with E_F = 0, E_f = −6.329 + (0.207) − (−3.397) + (+1)(3.226) = 0.50 ± 0.05 eV. It becomes 0.50 − (−0.67) = 1.17 eV when Cl-rich and 0.50 − (−0.61) = 1.11 eV when Cl-poor.

##### Charge +1, another start, started as a proton on I

VASP printed this energy after each step of the relaxation, in eV, and then these last iterations.

```
   1 F= -.28529383E+04 E0= -.28529383E+04  d E =-.509044E-22
   1 F= -.28530706E+04 E0= -.28530706E+04  d E =-.285307E+04
   2 F= -.28531978E+04 E0= -.28531978E+04  d E =-.285320E+04
   3 F= -.28532800E+04 E0= -.28532800E+04  d E =-.285328E+04
   4 F= -.28532555E+04 E0= -.28532555E+04  d E =-.285326E+04
   5 F= -.28533507E+04 E0= -.28533507E+04  d E =-.285335E+04
   6 F= -.28534732E+04 E0= -.28534732E+04  d E =-.285347E+04
   7 F= -.28536130E+04 E0= -.28536130E+04  d E =-.285361E+04
   8 F= -.28537253E+04 E0= -.28537253E+04  d E =-.285373E+04
   9 F= -.28537995E+04 E0= -.28537995E+04  d E =-.285380E+04
  10 F= -.28538363E+04 E0= -.28538363E+04  d E =-.285384E+04
  11 F= -.28538631E+04 E0= -.28538631E+04  d E =-.285386E+04
  12 F= -.28538672E+04 E0= -.28538672E+04  d E =-.285387E+04
  13 F= -.28538791E+04 E0= -.28538791E+04  d E =-.285388E+04
  14 F= -.28538814E+04 E0= -.28538814E+04  d E =-.285388E+04
  15 F= -.28538823E+04 E0= -.28538823E+04  d E =-.285388E+04
  16 F= -.28538841E+04 E0= -.28538841E+04  d E =-.285388E+04
  17 F= -.28538833E+04 E0= -.28538833E+04  d E =-.285388E+04
  18 F= -.28538853E+04 E0= -.28538853E+04  d E =-.285389E+04
   1 F= -.28538854E+04 E0= -.28538854E+04  d E =-.156510E-18

       N       E                     dE             d eps       ncg     rms          rms(c)
DAV:   1    -0.285398988969E+04   -0.28540E+04   -0.82702E+00   748   0.439E+00    0.373E+00
DAV:   2    -0.285390014231E+04    0.89747E-01   -0.46238E-01   748   0.118E+00    0.125E+00
DAV:   3    -0.285388456852E+04    0.15574E-01   -0.96865E-02   760   0.585E-01    0.724E-01
DAV:   4    -0.285388509454E+04   -0.52602E-03   -0.42492E-02   984   0.336E-01    0.333E-01
DAV:   5    -0.285388551030E+04   -0.41576E-03   -0.54147E-03   776   0.120E-01    0.330E-01
DAV:   6    -0.285388544969E+04    0.60606E-04   -0.93754E-04   624   0.466E-02
   1 F= -.28538854E+04 E0= -.28538854E+04  d E =-.156510E-18

  free  energy   TOTEN  =     -2853.88544969 eV
  energy  without entropy=    -2853.88544969  energy(sigma->0) =    -2853.88544969
```

At this charge every ion could keep its nominal one. It started from the perfect crystal's positions. In 20 steps F fell by 0.95 eV, E0 ended at −2853.8855 eV, and the largest force ended at 0.022 eV/Å. Its electrons are even in number, and this run had no unpaired spins.

Its atoms are H 1, Cl 2 to 9, I 10 to 41 and Au 42 to 81. These are the relaxed atoms nearest to the defect, and any others that moved far.

| Atom | From the defect (Å) | Offset x, y, z (Å) | Moved (Å) |
|---|---|---|---|
| H1 (the defect's) | 0.00 | 0.00 0.00 0.00 |  |
| I25 | 1.72 | −0.48 −1.46 0.77 | 0.24 |
| I10 | 2.32 | 0.59 1.68 −1.48 | 0.14 |
| Cl8 | 3.52 | 3.29 0.61 1.09 | 0.06 |
| Au58 | 3.55 | −1.79 −0.70 2.99 | 0.11 |
| Au55 | 3.58 | 0.96 −1.65 3.03 | 0.10 |
| I20 | 3.66 | −2.44 2.57 0.93 | 0.04 |
| Au53 | 3.67 | 0.02 0.27 −3.66 | 0.08 |
| I34 | 3.67 | 2.38 −2.24 −1.67 | 0.04 |
| Au54 | 3.76 | 1.96 1.15 2.99 | 0.04 |
| I14 | 3.77 | −3.40 −0.20 −1.62 | 0.03 |
| Au47 | 3.79 | −0.89 2.13 3.00 | 0.06 |
| Au56 | 4.69 | −0.98 −2.66 −3.73 | 0.03 |
| Cl3 | 4.73 | −1.47 −4.08 −1.88 | 0.01 |

VASP's levels round the last filled one were these, in eV.

```
 k-point     1 :       0.2300    0.2700   -0.2080
  band No.  band energies     occupation
    355       3.1274      2.00000
    356       3.1930      2.00000
    357       3.2920      2.00000
    358       3.3135      2.00000
    359       3.3521      2.00000
    360       3.4688      2.00000
    361       5.0307      0.00000
    362       5.2751      0.00000
    363       5.4010      0.00000
    364       5.5366      0.00000
    365       5.6068      0.00000
    366       5.6182      0.00000
```

The mean potential at the atoms differs from the perfect cell's so that +0.004 eV is added to each, and the perfect cell's highest filled level, 3.425 eV, is taken away. The shares are from VASP's projections on the atoms.

| Band | Level (eV) | Filling | Atoms spanned | Largest shares |
|---|---|---|---|---|
| 360 | 0.05 | 1.00 | 42.4 | Au73 5%, Au52 4%, Au68 4% |
| 361 | 1.61 | 0.00 | 12 | Au64 19%, I25 14%, H1 10% |
| 362 | 1.85 | 0.00 | 10.4 | Au58 23%, I25 14%, I17 10% |

VASP's potentials at the atoms were these, in eV.

```
       1 -37.4294       2 -95.6223       3 -95.7121       4 -95.6320       5 -95.6233
       6 -95.6240       7 -95.6411       8 -95.7480       9 -95.5844      10 -97.6862
      11 -97.3787      12 -97.4691      13 -97.6248      14 -97.4914      15 -97.3841
      16 -97.5897      17 -97.6824      18 -97.4369      19 -97.4269      20 -97.6069
      21 -97.6034      22 -97.5210      23 -97.5143      24 -97.4663      25 -99.2078
      26 -97.3693      27 -97.3238      28 -97.3909      29 -97.5204      30 -97.3812
      31 -97.4131      32 -97.5300      33 -97.5057      34 -97.4998      35 -97.4375
      36 -97.4711      37 -97.4374      38 -97.4223      39 -97.4472      40 -97.4168
      41 -97.4017      42 -74.4532      43 -74.4332      44 -74.3576      45 -74.3684
      46 -74.5804      47 -74.5821      48 -74.4043      49 -74.4020      50 -74.4170
      51 -74.4781      52 -74.3110      53 -74.5563      54 -74.6262      55 -74.8320
      56 -74.4359      57 -74.3773      58 -74.8164      59 -74.5776      60 -74.3664
      61 -74.4257      62 -74.4940      63 -74.4457      64 -74.4775      65 -74.4297
      66 -74.4248      67 -74.3886      68 -74.3542      69 -74.3175      70 -74.4184
      71 -74.4316      72 -74.3872      73 -74.3163      74 -74.4108      75 -74.4035
      76 -74.3428      77 -74.3509      78 -74.3804      79 -74.4104      80 -74.3647
      81 -74.4042
```

The point-charge model gives +0.204 eV for the images. Beyond 6.71 Å the 39 far atoms' potentials differ from the model's by +0.002 V, with a scatter of 0.039 V. So E_corr = 0.204 − (+1)(0.002) = +0.202 eV.

E_defect − E_perfect = −2853.8855 − (−2847.9350) = −5.950 eV.

With the second sampling of k the same atoms gave this.

```
   1 F= -.28539257E+04 E0= -.28539257E+04  d E =-.254241E-20
```

There the difference is −2853.9257 − (−2847.9770) = −5.949 eV. The error bar is √(0.002² + 0.039² + 0.001²), which is rounded to 0.04 eV.

Against the pure elements, with E_F = 0, E_f = −5.950 + (0.202) − (−3.397) + (+1)(3.226) = 0.87 ± 0.04 eV. It becomes 0.87 − (−0.67) = 1.55 eV when Cl-rich and 0.87 − (−0.61) = 1.49 eV when Cl-poor. The first start shown for this charge has a formation energy lower by 0.373 eV, and that one counts.

##### Charge 0

VASP printed this energy after each step of the relaxation, in eV, and then these last iterations.

```
   1 F= -.28500038E+04 E0= -.28500038E+04  d E =-.229323E-12  mag=     1.0000
   1 F= -.28501249E+04 E0= -.28501249E+04  d E =-.285012E+04  mag=     0.9999
   2 F= -.28501652E+04 E0= -.28501652E+04  d E =-.285017E+04  mag=     0.9999
   3 F= -.28501888E+04 E0= -.28501888E+04  d E =-.285019E+04  mag=     0.9999
   4 F= -.28501959E+04 E0= -.28501959E+04  d E =-.285020E+04  mag=     0.9999
   5 F= -.28502001E+04 E0= -.28502001E+04  d E =-.285020E+04  mag=     0.9999
   6 F= -.28502018E+04 E0= -.28502018E+04  d E =-.285020E+04  mag=     1.0000
   1 F= -.28502028E+04 E0= -.28502028E+04  d E =-.175568E-15  mag=     1.0000

       N       E                     dE             d eps       ncg     rms          rms(c)
...
DAV:   2    -0.285023903098E+04    0.12700E+00   -0.59598E-01  1504   0.131E+00    0.178E+00
DAV:   3    -0.285020196766E+04    0.37063E-01   -0.14506E-01  1512   0.642E-01    0.834E-01
DAV:   4    -0.285020289900E+04   -0.93134E-03   -0.68284E-02  1976   0.346E-01    0.554E-01
DAV:   5    -0.285020304646E+04   -0.14747E-03   -0.49563E-03  1616   0.119E-01    0.432E-01
DAV:   6    -0.285020285590E+04    0.19056E-03   -0.14627E-03  1512   0.625E-02    0.167E-01
DAV:   7    -0.285020279643E+04    0.59466E-04   -0.41466E-04   976   0.431E-02
   1 F= -.28502028E+04 E0= -.28502028E+04  d E =-.175568E-15  mag=     1.0000

  free  energy   TOTEN  =     -2850.20279643 eV
  energy  without entropy=    -2850.20279643  energy(sigma->0) =    -2850.20279643
```

It has 1 electron more than the nominal charges would give. It started from PET-MAD's structure, with the bonds round one or two ions bent to hold the extra charge, slightly shaken. In 8 steps F fell by 0.20 eV, E0 ended at −2850.2028 eV, and the largest force ended at 0.028 eV/Å. The cell's moment is 1.00 μB.

Its atoms are H 1, Cl 2 to 9, I 10 to 41 and Au 42 to 81. These are the relaxed atoms nearest to the defect, and any others that moved far or hold much spin, with the moments that VASP found in their spheres.

| Atom | From the defect (Å) | Offset x, y, z (Å) | Moved (Å) | Moment (μB) |
|---|---|---|---|---|
| H1 (the defect's) | 0.00 | 0.00 0.00 0.00 |  | 0.09 |
| Au58 | 1.77 | −1.41 0.51 −0.93 | 0.16 | 0.14 |
| Au55 | 1.78 | 1.45 −0.46 −0.92 | 0.17 | 0.13 |
| I25 | 3.20 | 0.06 0.05 −3.20 | 0.04 | 0.10 |
| I23 | 3.30 | −1.02 −2.93 1.11 | 0.09 | 0.01 |
| I13 | 3.30 | 1.05 2.96 1.01 | 0.08 | 0.00 |
| I21 | 3.40 | 3.03 −1.05 1.14 | 0.16 | 0.05 |
| I17 | 3.41 | −3.02 1.13 1.10 | 0.19 | 0.05 |
| Au46 | 3.52 | 0.47 −3.33 −1.02 | 0.04 | 0.00 |
| Au59 | 3.52 | −2.39 −2.37 −1.06 | 0.04 | 0.00 |
| Au47 | 3.60 | −0.46 3.39 −1.10 | 0.04 | 0.00 |
| Au54 | 3.60 | 2.44 2.41 −1.10 | 0.03 | 0.00 |
| I24 | 3.72 | −0.01 0.00 3.72 | 0.05 | 0.00 |
| Au62 | 4.57 | 4.19 −1.36 −1.20 | 0.16 | 0.03 |

VASP's levels round the last filled one were these, in eV.

```
 spin component 1
 k-point     1 :       0.2300    0.2700   -0.2080
  band No.  band energies     occupation
    356       3.1548      1.00000
    357       3.2635      1.00000
    358       3.2910      1.00000
    359       3.3067      1.00000
    360       3.4297      1.00000
    361       4.0716      1.00000
    362       5.3981      0.00000
    363       5.5219      0.00000
    364       5.5408      0.00000
    365       5.5911      0.00000
    366       5.6131      0.00000
    367       5.7281      0.00000
 spin component 2
 k-point     1 :       0.2300    0.2700   -0.2080
  band No.  band energies     occupation
    355       3.0883      1.00000
    356       3.1602      1.00000
    357       3.2756      1.00000
    358       3.2983      1.00000
    359       3.3182      1.00000
    360       3.4334      1.00000
    361       4.5065      0.00000
    362       5.4321      0.00000
    363       5.5345      0.00000
    364       5.5568      0.00000
    365       5.6011      0.00000
    366       5.6231      0.00000
```

The mean potential at the atoms differs from the perfect cell's so that +0.003 eV is added to each, and the perfect cell's highest filled level, 3.425 eV, is taken away. The shares are from VASP's projections on the atoms.

| Spin | Band | Level (eV) | Filling | Atoms spanned | Largest shares |
|---|---|---|---|---|---|
| up | 361 | 0.65 | 1.00 | 8.5 | Au58 20%, Au55 20%, I25 11% |
| up | 362 | 1.98 | 0.00 | 33.9 | Au58 9%, Au55 8%, I25 6% |
| down | 360 | 0.01 | 1.00 | 46.1 | Au53 4%, Au73 4%, Au49 3% |
| down | 361 | 1.08 | 0.00 | 8.2 | Au58 21%, Au55 20%, I25 13% |

E_defect − E_perfect = −2850.2028 − (−2847.9350) = −2.268 eV.

With the second sampling of k the same atoms gave this.

```
   1 F= -.28502407E+04 E0= -.28502407E+04  d E =-.220324E-17  mag=     1.0000
```

There the difference is −2850.2407 − (−2847.9770) = −2.264 eV. The error bar is √(0.004² + 0.003²), which is rounded to 0.01 eV.

Against the pure elements, with E_F = 0, E_f = −2.268 − (−3.397) = 1.13 ± 0.01 eV. It becomes 1.13 − (−0.67) = 1.80 eV when Cl-rich and 1.13 − (−0.61) = 1.74 eV when Cl-poor.

##### Charge −1

VASP printed this energy after each step of the relaxation, in eV, and then these last iterations.

```
   1 F= -.28452023E+04 E0= -.28452023E+04  d E =-.546630E-18
   1 F= -.28455089E+04 E0= -.28455089E+04  d E =-.284551E+04
   2 F= -.28456345E+04 E0= -.28456345E+04  d E =-.284563E+04
   3 F= -.28457166E+04 E0= -.28457166E+04  d E =-.284572E+04
   4 F= -.28457637E+04 E0= -.28457637E+04  d E =-.284576E+04
   5 F= -.28457807E+04 E0= -.28457807E+04  d E =-.284578E+04
   6 F= -.28457986E+04 E0= -.28457986E+04  d E =-.284580E+04
   7 F= -.28458071E+04 E0= -.28458071E+04  d E =-.284581E+04
   8 F= -.28458120E+04 E0= -.28458120E+04  d E =-.284581E+04
   9 F= -.28458129E+04 E0= -.28458129E+04  d E =-.284581E+04
  10 F= -.28458154E+04 E0= -.28458154E+04  d E =-.284582E+04
  11 F= -.28458129E+04 E0= -.28458129E+04  d E =-.284581E+04
  12 F= -.28458164E+04 E0= -.28458164E+04  d E =-.284582E+04
  13 F= -.28458138E+04 E0= -.28458138E+04  d E =-.284581E+04
  14 F= -.28458172E+04 E0= -.28458172E+04  d E =-.284582E+04
   1 F= -.28458161E+04 E0= -.28458161E+04  d E =-.158404E-17

       N       E                     dE             d eps       ncg     rms          rms(c)
...
DAV:   3    -0.284581616971E+04    0.11762E+00   -0.53260E-01   768   0.143E+00    0.180E+00
DAV:   4    -0.284581442861E+04    0.17411E-02   -0.25082E-01   968   0.801E-01    0.916E-01
DAV:   5    -0.284581674674E+04   -0.23181E-02   -0.29952E-02   792   0.305E-01    0.819E-01
DAV:   6    -0.284581641140E+04    0.33535E-03   -0.35948E-03   848   0.962E-02    0.473E-01
DAV:   7    -0.284581609503E+04    0.31637E-03   -0.18711E-03   800   0.706E-02    0.123E-01
DAV:   8    -0.284581609431E+04    0.72233E-06   -0.36228E-04   480   0.296E-02
   1 F= -.28458161E+04 E0= -.28458161E+04  d E =-.158404E-17

  free  energy   TOTEN  =     -2845.81609431 eV
  energy  without entropy=    -2845.81609431  energy(sigma->0) =    -2845.81609431
```

It has 2 electrons more than the nominal charges would give. It started from PET-MAD's structure, slightly shaken. In 16 steps F fell by 0.61 eV, E0 ended at −2845.8161 eV, and the largest force ended at 0.028 eV/Å. Its electrons are even in number, and this run had no unpaired spins.

Its atoms are H 1, Cl 2 to 9, I 10 to 41 and Au 42 to 81. These are the relaxed atoms nearest to the defect, and any others that moved far.

| Atom | From the defect (Å) | Offset x, y, z (Å) | Moved (Å) |
|---|---|---|---|
| H1 (the defect's) | 0.00 | 0.00 0.00 0.00 |  |
| Au58 | 1.78 | −1.29 0.51 −1.11 | 0.46 |
| Au55 | 1.81 | 1.35 −0.37 −1.15 | 0.45 |
| I24 | 3.20 | 0.03 0.04 3.20 | 0.10 |
| I23 | 3.25 | −1.00 −3.01 0.68 | 0.22 |
| I13 | 3.30 | 1.08 3.07 0.56 | 0.15 |
| I21 | 3.43 | 3.17 −1.07 0.73 | 0.28 |
| I17 | 3.47 | −3.15 1.25 0.74 | 0.42 |
| Au59 | 3.58 | −2.30 −2.30 −1.49 | 0.08 |
| Au46 | 3.61 | 0.52 −3.27 −1.46 | 0.07 |
| I25 | 3.63 | 0.12 0.19 −3.62 | 0.15 |
| Au47 | 3.76 | −0.45 3.39 −1.56 | 0.06 |
| Au54 | 3.78 | 2.43 2.43 −1.57 | 0.07 |
| Au51 | 4.48 | −3.85 1.41 −1.79 | 0.44 |
| Au62 | 4.50 | 3.94 −1.21 −1.81 | 0.52 |

VASP's levels round the last filled one were these, in eV.

```
 k-point     1 :       0.2300    0.2700   -0.2080
  band No.  band energies     occupation
    356       3.1962      2.00000
    357       3.2174      2.00000
    358       3.3020      2.00000
    359       3.3365      2.00000
    360       3.3947      2.00000
    361       4.2397      2.00000
    362       5.4074      0.00000
    363       5.4944      0.00000
    364       5.5321      0.00000
    365       5.5692      0.00000
    366       5.6258      0.00000
    367       5.6728      0.00000
```

The mean potential at the atoms differs from the perfect cell's so that −0.013 eV is added to each, and the perfect cell's highest filled level, 3.425 eV, is taken away. The shares are from VASP's projections on the atoms.

| Band | Level (eV) | Filling | Atoms spanned | Largest shares |
|---|---|---|---|---|
| 361 | 0.80 | 1.00 | 9 | Au58 19%, Au55 18%, I25 12% |
| 362 | 1.97 | 0.00 | 58.5 | Au65 4%, Au45 3%, Au80 3% |

VASP's potentials at the atoms were these, in eV.

```
       1 -34.0463       2 -95.6378       3 -95.7775       4 -95.5291       5 -95.7601
       6 -95.6023       7 -95.8174       8 -95.5798       9 -95.7745      10 -97.5339
      11 -97.4717      12 -97.4054      13 -97.5154      14 -97.5259      15 -97.5710
      16 -97.5285      17 -97.0219      18 -97.5899      19 -97.6115      20 -97.4643
      21 -96.9747      22 -97.5987      23 -97.4359      24 -97.4811      25 -96.4121
      26 -97.5946      27 -97.4984      28 -97.3753      29 -97.6453      30 -97.6086
      31 -97.5811      32 -97.5509      33 -97.5714      34 -97.5303      35 -97.6306
      36 -97.5432      37 -97.4839      38 -97.6504      39 -97.5096      40 -97.6114
      41 -97.5431      42 -74.4621      43 -74.3913      44 -74.5658      45 -74.5440
      46 -74.3952      47 -74.3585      48 -74.5452      49 -74.5117      50 -74.4177
      51 -74.2312      52 -74.5222      53 -74.4974      54 -74.3821      55 -74.2514
      56 -74.5073      57 -74.4982      58 -74.2100      59 -74.4308      60 -74.5129
      61 -74.5690      62 -74.1845      63 -74.4185      64 -74.5398      65 -74.5598
      66 -74.3860      67 -74.3791      68 -74.5474      69 -74.5203      70 -74.4020
      71 -74.4052      72 -74.5152      73 -74.5469      74 -74.3743      75 -74.4658
      76 -74.5718      77 -74.5634      78 -74.4431      79 -74.3513      80 -74.5752
      81 -74.5799
```

The point-charge model gives +0.204 eV for the images. Beyond 6.71 Å the 41 far atoms' potentials differ from the model's by −0.019 V, with a scatter of 0.050 V. So E_corr = 0.204 − (−1)(−0.019) = +0.185 eV.

E_defect − E_perfect = −2845.8161 − (−2847.9350) = 2.119 eV.

With the second sampling of k the same atoms gave this.

```
   1 F= -.28458526E+04 E0= -.28458526E+04  d E =-.174307E-14
```

There the difference is −2845.8526 − (−2847.9770) = 2.124 eV. The error bar is √(0.005² + 0.050² + 0.002²), which is rounded to 0.05 eV.

Against the pure elements, with E_F = 0, E_f = 2.119 + (0.185) − (−3.397) + (−1)(3.226) = 2.47 ± 0.05 eV. It becomes 2.47 − (−0.67) = 3.15 eV when Cl-rich and 2.47 − (−0.61) = 3.09 eV when Cl-poor.

##### Its transition levels

Its lowest states cross where E_F = (1.13 − (0.50))/1 = 0.63 eV, from +1 to 0 and E_F = (2.47 − (1.13))/1 = 1.35 eV, from 0 to −1.

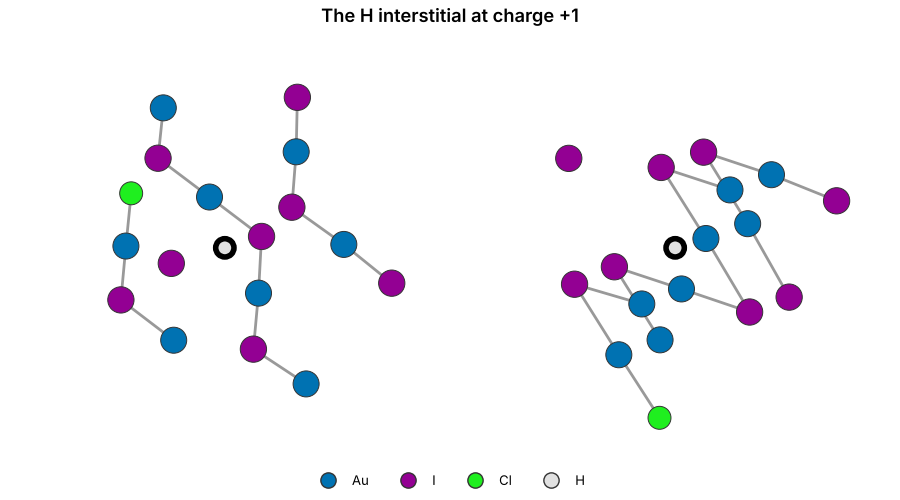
The relaxed atoms within 5.2 Å of the H interstitial at charge +1, in two views. The defect's own atom has a thick black ring. No atom here has moved over 0.1 Å.

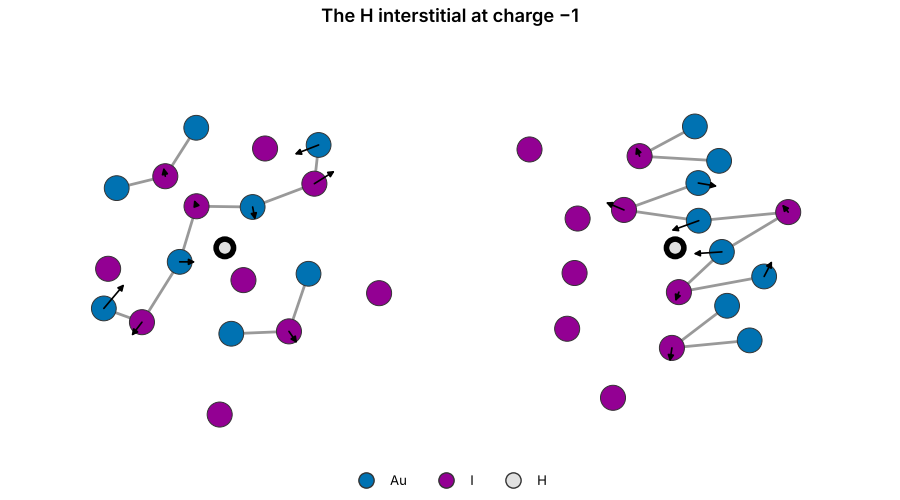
The relaxed atoms within 5.5 Å of the H interstitial at charge −1, in two views. The defect's own atom has a thick black ring. An arrow starts at an atom's new place and shows the move that brought it there, 2 times enlarged, where that is over 0.1 Å.

### All the dopants' energies

| Dopant | Charge | Cl-rich (eV) | Cl-poor (eV) | Error bar (eV) |
|---|---|---|---|---|
| Te-on-I substitute | +1 | 0.54 | 0.54 | 0.06 |
| Te-on-I substitute | 0 | 0.57 | 0.57 | 0.01 |
| Te-on-I substitute | −1 | 1.48 | 1.48 | 0.05 |
| Ba-on-Au substitute | +1 | 2.37 | 2.27 | 0.05 |
| Ba-on-Au substitute | 0 | 3.86 | 3.75 | 0.01 |
| Ba-on-Au substitute | −1 | 4.81 | 4.70 | 0.33 |
| S-on-Cl substitute | 0 | 0.89 | 0.86 | 0.01 |
| S-on-Cl substitute | −1 | 1.59 | 1.56 | 0.05 |
| H interstitial | +1 | 1.17 | 1.11 | 0.05 |
| H interstitial | 0 | 1.80 | 1.74 | 0.01 |
| H interstitial | −1 | 3.15 | 3.09 | 0.05 |

These are for a Fermi level at the valence band's top. A value that stays negative at the crystal's own Fermi level means that the dopant would alloy with it, or form a compound that wasn't counted.

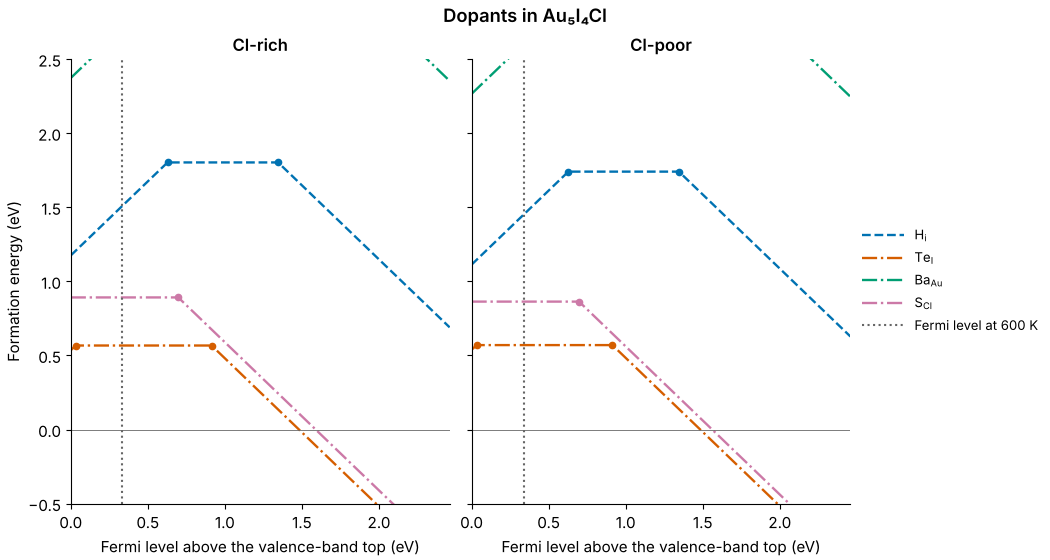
Each dopant's formation energy against the Fermi level, in the lowest of the charge states that gave an energy, under Cl-rich and Cl-poor conditions. A line's slope is the charge, and a dot is a transition level. Each dopant is as rich as its element and the binaries that were calculated allow, and its subscript is the site that it takes, or i between the sites. The dotted line is the Fermi level at which the undoped crystal is neutral at 600 K. Lines above 2.5 eV or below −0.5 eV are cut off.

| Dopant | Transition levels (eV above the valence band's top) |
|---|---|
| Te-on-I substitute | (+1/0) at 0.03 ± 0.05; (0/−1) at 0.91 ± 0.05 |
| Ba-on-Au substitute | (+1/−1) at 1.22 ± 0.17 |
| S-on-Cl substitute | (0/−1) at 0.70 ± 0.05 |
| H interstitial | (+1/0) at 0.63 ± 0.05; (0/−1) at 1.35 ± 0.05 |

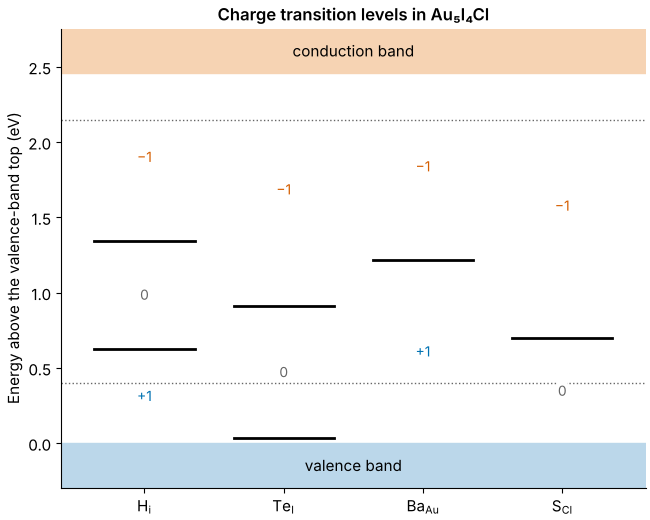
Each dopant's transition levels in the gap, as black bars, with the charge that it takes for a Fermi level between them. Only some charges were tried, so a level can be missing, most of all for a dear defect. One without a bar keeps one of those charges across the gap, and a range too narrow for a label has none. The band edges are HSE06's, and the dotted lines are those of r²SCAN+rVV10.

### What doping would give

For each dopant the neutrality of the crystal was solved again, with 1.0×10¹⁸ of its atoms per cm³ put in whether or not they would dissolve. The native defects reach equilibrium with them at 600 K, and all are then frozen and cooled to 300 K. Where native defects are cheap they take up a dopant's charge, and the carriers stay near the undoped crystal's, which has 7.4×10¹⁶ holes and under 1 electrons per cm³ when Cl-rich and 6.3×10¹⁶ holes and under 1 electrons per cm³ when Cl-poor.

| Dopant | Condition | Fermi level at 600 K (eV) | Commonest native defect (cm⁻³) | Fermi level at 300 K (eV) | Free holes (cm⁻³) | Free electrons (cm⁻³) | Self-trapped carriers (cm⁻³) | The sought free carrier, middle 68% of 150 draws from the error bars |
|---|---|---|---|---|---|---|---|---|
| Te-on-I substitute | Cl-rich | 0.34 | I-on-Cl antisite, 5.1×10²⁰ | 0.14 | 6.3×10¹⁶ | under 1 | under 1 | holes, 2.1×10¹⁶ to 8.4×10¹⁶ |
| Te-on-I substitute | Cl-poor | 0.34 | I-on-Cl antisite, 6.7×10²⁰ | 0.15 | 5.3×10¹⁶ | under 1 | under 1 | holes, 1.7×10¹⁶ to 7.1×10¹⁶ |
| Ba-on-Au substitute | Cl-rich | 0.47 | I-on-Cl antisite, 5.1×10²⁰ | 0.21 | 5.4×10¹⁵ | under 1 | under 1 | electrons, under 1 |
| Ba-on-Au substitute | Cl-poor | 0.49 | I-on-Cl antisite, 6.7×10²⁰ | 0.22 | 3.9×10¹⁵ | under 1 | under 1 | electrons, under 1 |
| S-on-Cl substitute | Cl-rich | 0.33 | I-on-Cl antisite, 5.1×10²⁰ | 0.14 | 7.3×10¹⁶ | under 1 | under 1 | holes, 5.3×10¹⁶ to 9.8×10¹⁶ |
| S-on-Cl substitute | Cl-poor | 0.34 | I-on-Cl antisite, 6.7×10²⁰ | 0.14 | 6.2×10¹⁶ | under 1 | under 1 | holes, 4.5×10¹⁶ to 8.3×10¹⁶ |
| H interstitial | Cl-rich | 0.47 | I-on-Cl antisite, 5.1×10²⁰ | 0.54 | 1.2×10¹⁰ | under 1 | under 1 | electrons, under 1 |
| H interstitial | Cl-poor | 0.48 | I-on-Cl antisite, 6.7×10²⁰ | 0.55 | 8.4×10⁹ | under 1 | under 1 | electrons, under 1 |

### Limits

Each dopant was tried on one site, from one start for each charge, or from two spin states for a second carrier on an anion or in a d shell, and all of hydrogen's charges started from its neutral structure, with +1 also started as a proton on the one anion nearest to that. One that would rather sit elsewhere, or pair with a native defect, could compensate itself, and that wasn't tested. The error bars leave out the cell's size and the functional.
